# Simulated properties of MgAlAt5, polymorph S5

The nominal charges in MgAlAt5 are Mg +2, Al +3 and At -1. A structure search gave the polymorphs and their orderings their names. “The learned potential” is the interatomic potential of that search. PET-MAD and PET-OMat are open learned potentials, and are named wherever they're used. Our DFT code, like VASP, is a plane-wave DFT code. These logs supplement a report on the compound, whose other calculations supply the inputs that aren't derived here.

S5, an ordered state, as relaxed in r²SCAN+rVV10 with no U, in fractional coordinates:
P1; a 7.386, b 8.731, c 18.065, α 83.0, β 85.9, γ 90.0
Mg 0.998 0.464 0.000
Mg 0.998 0.963 0.000
Mg 0.499 0.713 0.001
Mg 0.496 0.214 0.999
Al 0.261 0.382 0.364
Al 0.740 0.544 0.637
Al 0.761 0.115 0.364
Al 0.241 0.813 0.637
At 0.247 0.327 0.506
At 0.127 0.636 0.299
At 0.681 0.490 0.903
At 0.181 0.737 0.904
At 0.872 0.291 0.702
At 0.815 0.190 0.095
At 0.753 0.600 0.495
At 0.114 0.142 0.300
At 0.374 0.033 0.702
At 0.315 0.438 0.097
At 0.748 0.097 0.506
At 0.614 0.389 0.301
At 0.181 0.238 0.902
At 0.681 0.987 0.903
At 0.386 0.539 0.701
At 0.314 0.939 0.097
At 0.253 0.829 0.495
At 0.627 0.897 0.297
At 0.888 0.785 0.701
At 0.814 0.689 0.098
Mg has 6 At at 3.01–3.06 Å; Al has 4 At at 2.55–2.78 Å.
By those neighbours, the Mg polyhedra share edges with one another and form sheets; the Al polyhedra share corners with one another and form chains. All the bonds between cations and anions together form chains and sheets.

A calculation below may use another cell or other axes, or relax the structure again.

## Elastic constants of MgAlAt5, polymorph S5

The elastic tensor says how hard the crystal is to deform in each way, and so whether it is mechanically stable, how stiff a polycrystal or a film of it would be, and how fast sound travels in it. It is found here by straining the cell a little, relaxing the atoms and reading the stress.

### The set-up

The calculations are in VASP, with the projector augmented-wave method, plane waves up to 600 eV and r²SCAN+rVV10. The cell has 28 atoms, and its k-mesh is 3×2×1, centred on Γ. There is no spin polarisation or spin–orbit coupling. Every distorted cell keeps that mesh and the same Fourier grids, of which the finer is 150×180×384, so that the errors of the grids cancel between cells. VASP calculates one fixed geometry at a time, which is called a point, and a quasi-Newton optimiser outside it moves the atoms between points, with a first guess at the curvatures that it corrects as it goes. The first point of a run starts from rough orbitals in PBE.

These settings move the minimum a little, so the cell was relaxed again, from where an earlier relaxation had ended, and then the atoms alone. The points' volumes were 1153.23, 1130.31, 1151.54, 1151.35, 1150.59, 1151.99, 1151.99, 1151.99, 1151.99, 1151.99, 1151.99, 1151.99, 1151.99, 1151.99 and 1151.99 Å³. The second is a deliberate change, which tests the stress against the energy. A soft crystal's stress depends strongly on where its atoms sit, so the limit on forces is 3 meV/Å, or 6 after eight points. VASP's input for the last of these points was:

```
ENCUT = 600
PREC = Normal
LASPH = True
GGA_COMPAT = False
LMAXMIX = 6
LREAL = False
ISIF = 2
ALGO = Normal
EDIFF = 1.4e-06
NELM = 100
NELMIN = 14
NBANDS = 206
ISMEAR = 0
SIGMA = 0.03
NGXF = 150
NGYF = 180
NGZF = 384
NGX = 48
NGY = 54
NGZ = 120
AMIX = 0.4
AMIX_MAG = 0.6
BMIX_MAG = 0.3
AMIN = 0.1
METAGGA = R2SCAN
LUSE_VDW = True
IVDW_NL = 2
BPARAM = 11.95
CPARAM = 0.0093
```

At the first point the electrons settled in these cycles, whose columns are the step, the energy in eV, its change, the change of the band energy, the number of evaluations, and the residuals of the orbitals and of the density:

```
DAV:   1    -0.124631260404E+04   -0.12463E+04   -0.65345E+00  2336   0.126E+01    0.288E+00
DAV:   2    -0.124621165660E+04    0.10095E+00   -0.76175E-01  2912   0.479E+00    0.205E+00
DAV:   3    -0.124620617062E+04    0.54860E-02   -0.35775E-01  2824   0.221E+00    0.753E-01
DAV:   4    -0.124620292963E+04    0.32410E-02   -0.68468E-02  2720   0.148E+00    0.719E-01
DAV:   5    -0.124620422843E+04   -0.12988E-02   -0.11641E-02  2688   0.699E-01    0.463E-01
DAV:   6    -0.124620398004E+04    0.24839E-03   -0.34071E-03  2688   0.390E-01    0.326E-01
DAV:   7    -0.124620407153E+04   -0.91486E-04   -0.99992E-04  2896   0.312E-01    0.321E-01
DAV:   8    -0.124620394217E+04    0.12936E-03   -0.43809E-04  2672   0.267E-01    0.178E-01
DAV:   9    -0.124620394913E+04   -0.69665E-05   -0.75216E-05  2560   0.582E-02    0.178E-01
DAV:  10    -0.124620395664E+04   -0.75057E-05   -0.50168E-06  1528   0.476E-02    0.105E-01
DAV:  11    -0.124620396363E+04   -0.69920E-05   -0.28804E-05  2448   0.706E-02    0.273E-02
DAV:  12    -0.124620396375E+04   -0.12181E-06   -0.49352E-06  1464   0.206E-02
```

For each point the next listing has VASP's last cycle, its energy in eV and its stress, and then the largest force. The stress is in kbar, in the order xx, yy, zz, xy, yz, zx, and is positive in compression. Below, stresses are multiplied by −0.1, to be in GPa and positive in tension, and are put in the order xx, yy, zz, yz, xz, xy.

```
point 1
DAV:  12    -0.124620396375E+04   -0.12181E-06   -0.49352E-06  1464   0.206E-02
   1 F= -.12462040E+04 E0= -.12462040E+04  d E =-.393513E-27
  in kB      -0.68649    -0.89549    -0.56331    -0.05055    -0.06161    -0.05956
  largest force 30.0 meV/Å
point 2
DAV:  11    -0.124618752854E+04   -0.98487E-07   -0.78820E-07  1024   0.861E-03
   1 F= -.12461875E+04 E0= -.12461875E+04  d E =-.448658E-18
  in kB       1.89694     1.82542     1.82702    -0.04907    -0.05354    -0.02283
  largest force 30.2 meV/Å
point 3
DAV:  11    -0.124620534968E+04    0.22689E-06   -0.25803E-06  1080   0.158E-02
   1 F= -.12462053E+04 E0= -.12462053E+04  d E =-.295972E-17
  in kB      -1.05453    -0.95633    -1.04105     0.02894     0.00762     0.04034
  largest force 16.3 meV/Å
point 4
DAV:   7    -0.124620571520E+04    0.13406E-06   -0.76149E-06  1624   0.274E-02
   1 F= -.12462057E+04 E0= -.12462057E+04  d E =-.140787E-16
  in kB      -0.63951    -0.62906    -0.67388    -0.00579     0.01218    -0.03838
  largest force 11.2 meV/Å
point 5
DAV:  13    -0.124614672790E+04    0.12751E-05   -0.14198E-06  1048   0.170E-02
   1 F= -.12461467E+04 E0= -.12461467E+04  d E =-.637352E-13
  in kB       2.75827     1.92267     2.42641    -0.31028     0.04459    -0.23713
  largest force 145.7 meV/Å
point 6
DAV:  11    -0.124620538066E+04    0.91895E-06   -0.29637E-06  1208   0.196E-02
   1 F= -.12462054E+04 E0= -.12462054E+04  d E =-.630403E-16
  in kB      -0.59746    -0.64856    -0.61608    -0.02689    -0.00871    -0.01145
  largest force 13.6 meV/Å
point 7
DAV:   5    -0.124620537130E+04    0.13025E-06   -0.76647E-07   984   0.831E-03
   1 F= -.12462054E+04 E0= -.12462054E+04  d E =-.675114E-16
  in kB      -0.54719    -0.60973    -0.58770    -0.02556    -0.00760    -0.02460
  largest force 13.4 meV/Å
point 8
DAV:   9    -0.124620562265E+04    0.13888E-06   -0.13237E-06  1064   0.102E-02
   1 F= -.12462056E+04 E0= -.12462056E+04  d E =-.171888E-15
  in kB      -0.78391    -0.90340    -0.94361     0.00642    -0.00558    -0.04866
  largest force 7.6 meV/Å
point 9
DAV:   9    -0.124620566132E+04   -0.29504E-07   -0.75035E-07   976   0.100E-02
   1 F= -.12462057E+04 E0= -.12462057E+04  d E =-.126367E-15
  in kB      -0.74705    -0.85996    -0.94270    -0.00760    -0.00412    -0.04389
  largest force 4.1 meV/Å
point 10
DAV:   7    -0.124620563628E+04    0.80870E-06   -0.11311E-06  1048   0.237E-02
   1 F= -.12462056E+04 E0= -.12462056E+04  d E =-.133572E-15
  in kB      -0.78102    -0.88317    -0.99032    -0.01168    -0.00233    -0.03925
  largest force 3.5 meV/Å
point 11
DAV:  14    -0.124620566967E+04   -0.24680E-07   -0.62490E-08   880   0.254E-03
   1 F= -.12462057E+04 E0= -.12462057E+04  d E =-.137032E-15
  in kB      -0.70708    -0.81125    -0.90617    -0.00517    -0.00007    -0.04285
  largest force 1.9 meV/Å
point 12
DAV:  14    -0.124620567211E+04    0.29613E-07   -0.71643E-08   904   0.362E-03
   1 F= -.12462057E+04 E0= -.12462057E+04  d E =-.147736E-15
  in kB      -0.72695    -0.83546    -0.90885    -0.00047    -0.00471    -0.04462
  largest force 2.8 meV/Å
point 13
DAV:  14    -0.124620567763E+04   -0.76834E-08   -0.71088E-08   856   0.338E-03
   1 F= -.12462057E+04 E0= -.12462057E+04  d E =-.137094E-15
  in kB      -0.71745    -0.82463    -0.91408    -0.00358    -0.00141    -0.04513
  largest force 2.9 meV/Å
point 14
DAV:  14    -0.124620568321E+04   -0.27278E-07   -0.66772E-08   856   0.240E-03
   1 F= -.12462057E+04 E0= -.12462057E+04  d E =-.137883E-15
  in kB      -0.71107    -0.82521    -0.91286    -0.00679    -0.00085    -0.04639
  largest force 1.7 meV/Å
point 15
DAV:  14    -0.124620568324E+04    0.32014E-09   -0.69215E-09   832   0.860E-04
   1 F= -.12462057E+04 E0= -.12462057E+04  d E =-.137389E-15
  in kB      -0.71326    -0.82745    -0.91528    -0.00682    -0.00082    -0.04623
  largest force 1.2 meV/Å
```

The last point's cell, and its atoms' positions in Å and forces in eV/Å, follow. The atoms are in the order 4 Mg, 4 Al and 20 At.

```
  volume of cell :     1151.99
      direct lattice vectors                 reciprocal lattice vectors
     7.378332177 -0.001082229  0.006833566     0.135541077 -0.000036901 -0.009823206
     0.001949248  8.724312284 -0.005877262     0.000029849  0.114612725 -0.014077102
     1.297582852  2.197688377 17.895855172    -0.000051747  0.000037655  0.055877989

 POSITION                                       TOTAL-FORCE (eV/Angst)
 -----------------------------------------------------------------------------------
      7.37538      4.04292      0.00865         0.000065     -0.000051      0.000226
      7.37645      8.40499      0.00561        -0.000074      0.000074      0.000358
      3.69722      6.21823      0.01581         0.000243      0.000059      0.000166
      4.97256      4.06647     17.89101         0.000320      0.000011      0.000235
      2.40120      4.13517      6.50832        -0.000007      0.000181      0.000111
      6.26300      6.15128     11.39609         0.000722     -0.000292      0.000269
      6.08918      1.78722      6.51431         0.000383     -0.000147      0.000015
      2.57519      8.49918     11.39085        -0.000503      0.000043      0.000006
      2.48358      3.97342      9.05051         0.000033     -0.000373     -0.000021
      1.33083      6.19854      5.33820        -0.000286      0.000409      0.000570
      6.21070      6.25230     16.17131        -0.000012      0.000133     -0.000811
      2.52335      8.41356     16.18275        -0.000510      0.000281     -0.000176
      7.33388      4.08810     12.56632         0.000038     -0.000441     -0.000076
      6.14677      1.87095      1.72357        -0.000287     -0.000249      0.000171
      6.18087      6.31370      8.85387        -0.000122      0.000215      0.001163
      1.24196      1.88203      5.37069         0.000272     -0.000060     -0.000103
      3.64622      1.83670     12.56691         0.000108     -0.000201      0.000097
      2.45886      4.03233      1.73572         0.000083      0.000100     -0.000774
      6.17229      1.95157      9.05626        -0.000101      0.000102     -0.000067
      4.93326      4.04006      5.37384         0.000228     -0.000337      0.000374
      2.52454      4.05823     16.14721        -0.000458      0.000138     -0.000177
      6.21616     10.59568     16.16406         0.000015     -0.000554     -0.000370
      3.73113      6.24608     12.53111         0.000382      0.000392     -0.000928
      2.45570      8.41349      1.73680        -0.000415     -0.000039     -0.000294
      2.49188      8.33548      8.84885         0.000464     -0.000050      0.000064
      5.01844      8.44921      5.33892        -0.000079      0.000308      0.000015
      7.42242      8.40411     12.53455        -0.000165      0.000077     -0.000104
      6.14558      6.22630      1.75921        -0.000336      0.000269      0.000061
 -----------------------------------------------------------------------------------
    total drift:                               -0.001441     -0.000227     -0.000863
```

This is the unstrained structure of polymorph S5. Reduced by its symmetry, with the conventional cell in Å and degrees and one atom of each site, it is:

```
P-1; a 7.378, b 8.724, c 18.077, α 83.1, β 85.8, γ 90.0
Mg 1d 0.500 0.000 0.000
Mg 1e 0.500 0.500 0.000
Mg 2i 0.001 0.249 0.001
Al 2i 0.762 0.919 0.363
Al 2i 0.262 0.650 0.364
At 2i 0.748 0.865 0.505
At 2i 0.628 0.172 0.298
At 2i 0.183 0.026 0.903
At 2i 0.683 0.273 0.904
At 2i 0.616 0.677 0.300
At 2i 0.871 0.570 0.702
At 2i 0.248 0.633 0.506
At 2i 0.116 0.924 0.300
At 2i 0.684 0.774 0.902
At 2i 0.184 0.524 0.903
Mg has 6 At at 3.01–3.06 Å; Al has 4 At at 2.55–2.78 Å.
```

Tensors and directions refer to the frame that has x along a and y along b. In it the conventional cell's vectors, in Å, are:

```
a = 7.3783 -0.0011 0.0068
b = 0.0019 8.7243 -0.0059
c = 1.2976 2.1977 17.8959
```

### The strained cells

Hooke's law in Voigt's notation is σ = C ε, where the indices 1 to 6 stand for xx, yy, zz, yz, xz and xy, and a shear is the engineering strain, twice the tensor's entry. The symmetry of this cell leaves 21 independent constants. Each strain gives six stresses, and 6 strains fix them all. Each is taken with both signs, and half the difference of the two stresses is used, which cancels the stress at rest and the term of second order. In each run the first point has the atoms carried along by the strain, and the later ones relax them at a fixed cell. The last geometry is calculated again, from its own orbitals, since the stress settles later than the energy. The forces' change between such repeats is their noise, and can take them a little over the limit.

Strain 1 is ε₁ = 1%.

```
point 1
DAV:  12    -0.124619023995E+04    0.13155E-05   -0.22600E-06  1208   0.152E-02
   1 F= -.12461902E+04 E0= -.12461902E+04  d E =-.661297E-24
  in kB      -5.24339    -2.59191    -2.11902    -0.00770    -0.00241     0.16366
  largest force 77.0 meV/Å
point 2
DAV:  10    -0.124619483244E+04    0.60027E-06   -0.37516E-06  1216   0.138E-02
   1 F= -.12461948E+04 E0= -.12461948E+04  d E =-.890661E-26
  in kB      -3.69176    -1.76395    -1.33543    -0.00352     0.00024    -0.12998
  largest force 14.4 meV/Å
point 3
DAV:   8    -0.124619501284E+04    0.72647E-06   -0.90400E-06  1664   0.169E-02
   1 F= -.12461950E+04 E0= -.12461950E+04  d E =-.339156E-25
  in kB      -3.98528    -1.88731    -1.42721    -0.00476    -0.00103    -0.09376
  largest force 6.1 meV/Å
point 4
DAV:   8    -0.124619506820E+04    0.56953E-06   -0.49539E-06  1288   0.127E-02
   1 F= -.12461951E+04 E0= -.12461951E+04  d E =-.145265E-25
  in kB      -3.95439    -1.84707    -1.38579    -0.00515    -0.00002    -0.07048
  largest force 6.2 meV/Å
point 5
DAV:  14    -0.124619504679E+04   -0.32560E-07   -0.85130E-08   928   0.277E-03
   1 F= -.12461950E+04 E0= -.12461950E+04  d E =-.126402E-25
  in kB      -3.90009    -1.80444    -1.33132    -0.00168     0.00002    -0.07174
  largest force 3.9 meV/Å
point 6
DAV:  14    -0.124619506554E+04   -0.83310E-08   -0.78452E-08   928   0.214E-03
   1 F= -.12461951E+04 E0= -.12461951E+04  d E =-.205366E-25
  in kB      -3.90547    -1.82336    -1.34654    -0.00406    -0.00233    -0.08260
  largest force 2.4 meV/Å
point 7
DAV:  14    -0.124619506563E+04    0.50932E-10   -0.53651E-09   928   0.921E-04
   1 F= -.12461951E+04 E0= -.12461951E+04  d E =-.205264E-25
  in kB      -3.90385    -1.82129    -1.34482    -0.00393    -0.00233    -0.08248
  largest force 2.1 meV/Å
```

The last point's cell, positions and forces are:

```
  volume of cell :     1163.51
      direct lattice vectors                 reciprocal lattice vectors
     7.452115500 -0.001082200  0.006833600     0.134199086 -0.000036901 -0.009823207
     0.001968700  8.724312300 -0.005877300     0.000029553  0.114612725 -0.014077102
     1.310558700  2.197688400 17.895855200    -0.000051235  0.000037655  0.055877989

 POSITION                                       TOTAL-FORCE (eV/Angst)
 -----------------------------------------------------------------------------------
      7.44941      4.04338      0.00846         0.000074     -0.000026      0.000085
      7.45054      8.40532      0.00571         0.000057     -0.000035      0.000074
      3.73515      6.21906      0.01628         0.000059     -0.000007      0.000035
      5.02232      4.06625     17.89000         0.000127     -0.000057      0.000070
      2.41226      4.12922      6.50698        -0.000361      0.000226      0.000388
      6.33843      6.15664     11.39815         0.000281     -0.000357     -0.000276
      6.13740      1.79309      6.51257        -0.000376     -0.000273      0.000370
      2.61337      8.49316     11.39253         0.000401      0.000215     -0.000321
      2.50765      3.96521      9.04932        -0.000070     -0.000976      0.000380
      1.34386      6.19674      5.34160        -0.000081     -0.000815     -0.000448
      6.27435      6.25297     16.17763         0.000540      0.000258      0.000191
      2.55015      8.41402     16.18940         0.000180     -0.000081      0.000928
      7.40548      4.08848     12.56370         0.001330      0.001534      0.000601
      6.20728      1.87138      1.71661        -0.000649      0.000086     -0.000448
      6.24292      6.32076      8.85580         0.000162      0.000802     -0.000032
      1.22377      1.88808      5.37034         0.000363      0.000210     -0.000739
      3.68125      1.83509     12.56441         0.000920     -0.001254     -0.000025
      2.48283      4.03245      1.72840        -0.000630     -0.000570     -0.000211
      6.23332      1.95818      9.05478         0.000073      0.001072      0.000221
      4.95184      4.03431      5.37413         0.000645      0.000410     -0.000010
      2.55089      4.05868     16.15344         0.000132     -0.000190     -0.000164
      6.27981     10.59549     16.16991        -0.000003      0.000082      0.000138
      3.79896      6.25212     12.53129        -0.000429      0.000093      0.000398
      2.47976      8.41402      1.73053        -0.000655      0.000334     -0.000914
      2.51728      8.32748      8.85037         0.000028     -0.000716     -0.000191
      5.06860      8.45161      5.34081        -0.000276      0.000476      0.000149
      7.52722      8.39757     12.53515        -0.000957     -0.000660      0.000032
      6.20669      6.22655      1.75303        -0.000886      0.000218     -0.000281
 -----------------------------------------------------------------------------------
    total drift:                                0.000644      0.000722     -0.002764
```

Strain 1 reversed is ε₁ = −1%.

```
point 1
DAV:  12    -0.124618758877E+04    0.77288E-06   -0.24452E-06  1200   0.160E-02
   1 F= -.12461876E+04 E0= -.12461876E+04  d E =-.364940E-33
  in kB       4.15679     1.02215     0.33270    -0.00763     0.00095    -0.26658
  largest force 86.5 meV/Å
point 2
DAV:  10    -0.124619232915E+04    0.13820E-05   -0.31179E-06  1240   0.155E-02
   1 F= -.12461923E+04 E0= -.12461923E+04  d E =-.659211E-32
  in kB       2.55309     0.14494    -0.58242    -0.00489    -0.00503    -0.01976
  largest force 14.9 meV/Å
point 3
DAV:   9    -0.124619248570E+04    0.32311E-06   -0.69893E-07  1000   0.885E-03
   1 F= -.12461925E+04 E0= -.12461925E+04  d E =-.282300E-32
  in kB       2.79833     0.27702    -0.40811    -0.00523    -0.00019     0.00899
  largest force 8.1 meV/Å
point 4
DAV:   9    -0.124619254289E+04   -0.35092E-07   -0.15220E-06   976   0.126E-02
   1 F= -.12461925E+04 E0= -.12461925E+04  d E =-.626605E-32
  in kB       2.76696     0.26675    -0.44852    -0.00437    -0.00310    -0.01347
  largest force 6.0 meV/Å
point 5
DAV:  14    -0.124619249320E+04   -0.24054E-07   -0.12953E-07   928   0.401E-03
   1 F= -.12461925E+04 E0= -.12461925E+04  d E =-.988878E-32
  in kB       2.75410     0.27819    -0.45854    -0.00380     0.00006     0.00231
  largest force 4.5 meV/Å
point 6
DAV:  14    -0.124619253533E+04   -0.76398E-08   -0.14666E-07   928   0.277E-03
   1 F= -.12461925E+04 E0= -.12461925E+04  d E =-.636622E-32
  in kB       2.76362     0.26738    -0.44593    -0.00417     0.00012    -0.00348
  largest force 2.5 meV/Å
point 7
DAV:  14    -0.124619253449E+04   -0.32785E-07   -0.82998E-08   880   0.272E-03
   1 F= -.12461925E+04 E0= -.12461925E+04  d E =-.509334E-32
  in kB       2.75236     0.27803    -0.44620    -0.00581    -0.00192    -0.01201
  largest force 2.5 meV/Å
point 8
DAV:  14    -0.124619254366E+04   -0.97571E-08   -0.58823E-08   880   0.261E-03
   1 F= -.12461925E+04 E0= -.12461925E+04  d E =-.618772E-32
  in kB       2.75164     0.27847    -0.45128    -0.00615    -0.00238    -0.01410
  largest force 1.4 meV/Å
point 9
DAV:  14    -0.124619254370E+04   -0.23283E-09   -0.76229E-09   856   0.101E-03
   1 F= -.12461925E+04 E0= -.12461925E+04  d E =-.620976E-32
  in kB       2.75588     0.28286    -0.44774    -0.00612    -0.00241    -0.01405
  largest force 0.9 meV/Å
```

The last point's cell, positions and forces are:

```
  volume of cell :     1140.47
      direct lattice vectors                 reciprocal lattice vectors
     7.304548900 -0.001082200  0.006833600     0.136910178 -0.000036900 -0.009823207
     0.001929700  8.724312300 -0.005877300     0.000030150  0.114612725 -0.014077102
     1.284607100  2.197688400 17.895855200    -0.000052270  0.000037655  0.055877989

 POSITION                                       TOTAL-FORCE (eV/Angst)
 -----------------------------------------------------------------------------------
      7.30184      4.04356      0.00880         0.000234      0.000088      0.000173
      7.30280      8.40571      0.00596         0.000278      0.000027      0.000175
      3.66016      6.21838      0.01500         0.000247      0.000101      0.000185
      4.92346      4.06750     17.89170         0.000231      0.000024      0.000170
      2.39100      4.14163      6.51049         0.000135      0.000074      0.000129
      6.18692      6.14413     11.39422        -0.000012     -0.000296      0.000240
      6.04234      1.77992      6.51627         0.000206      0.000006      0.000109
      2.53569      8.50540     11.38838         0.000000      0.000320      0.000219
      2.45737      3.97966      9.05231         0.000671      0.000457      0.000197
      1.32253      6.20300      5.33628        -0.000139      0.000259      0.000194
      6.14658      6.25224     16.16429        -0.000588     -0.000124     -0.000649
      2.49567      8.41465     16.17600        -0.000388     -0.000297     -0.000567
      7.25596      4.08305     12.56857        -0.000055     -0.000420      0.000154
      6.08802      1.87138      1.73070        -0.000037     -0.000033      0.000098
      6.11729      6.30561      8.85245         0.000619     -0.000132      0.000082
      1.26105      1.87767      5.37065         0.000336      0.000024      0.000606
      3.60520      1.84064     12.56877        -0.000189      0.000429      0.000267
      2.43723      4.03363      1.74252        -0.000340      0.000104      0.000002
      6.10945      1.94325      9.05795         0.000349     -0.000320      0.000152
      4.91548      4.04395      5.37462        -0.000027      0.000358      0.000121
      2.49720      4.05902     16.14123        -0.000359      0.000045     -0.000416
      6.15186     10.59621     16.15791        -0.000454      0.000023     -0.000707
      3.66282      6.24184     12.53079        -0.000112     -0.000644     -0.000366
      2.43389      8.41410      1.74314        -0.000507     -0.000253     -0.000088
      2.46551      8.34183      8.84680         0.000372      0.000342     -0.000179
      4.97322      8.44468      5.33574         0.000129     -0.000427      0.000215
      7.31728      8.40783     12.53438        -0.000192      0.000337     -0.000592
      6.08663      6.22681      1.76541        -0.000408     -0.000071      0.000075
 -----------------------------------------------------------------------------------
    total drift:                               -0.000802     -0.000220     -0.002011
```

Strain 2 is ε₂ = 1%.

```
point 1
DAV:  12    -0.124618750208E+04    0.11466E-05   -0.17647E-06  1176   0.123E-02
   1 F= -.12461875E+04 E0= -.12461875E+04  d E =-.340875E-19
  in kB      -2.53158    -5.79792    -2.38561    -0.00749     0.00012    -0.49371
  largest force 136.5 meV/Å
point 2
DAV:  10    -0.124619535695E+04    0.28404E-06   -0.21694E-06  1120   0.150E-02
   1 F= -.12461954E+04 E0= -.12461954E+04  d E =-.109827E-15
  in kB      -1.60656    -3.21512    -1.33727    -0.00147     0.00354     0.01894
  largest force 17.4 meV/Å
point 3
DAV:   8    -0.124619552584E+04    0.13868E-05   -0.73984E-06  1544   0.172E-02
   1 F= -.12461955E+04 E0= -.12461955E+04  d E =-.380659E-15
  in kB      -1.75686    -3.59727    -1.40964    -0.00586     0.00143    -0.05995
  largest force 7.3 meV/Å
point 4
DAV:   8    -0.124619558836E+04    0.95690E-06   -0.11964E-05  2072   0.203E-02
   1 F= -.12461956E+04 E0= -.12461956E+04  d E =-.211111E-15
  in kB      -1.74049    -3.56982    -1.43217    -0.00511     0.00530    -0.05281
  largest force 4.0 meV/Å
point 5
DAV:  14    -0.124619557698E+04    0.10041E-07   -0.19434E-07   928   0.460E-03
   1 F= -.12461956E+04 E0= -.12461956E+04  d E =-.228875E-15
  in kB      -1.71822    -3.51297    -1.41370    -0.00422     0.00191    -0.04197
  largest force 4.5 meV/Å
point 6
DAV:  14    -0.124619558288E+04    0.36445E-07   -0.77984E-08   928   0.321E-03
   1 F= -.12461956E+04 E0= -.12461956E+04  d E =-.297301E-15
  in kB      -1.73034    -3.52193    -1.40804    -0.00471    -0.00053    -0.04042
  largest force 2.4 meV/Å
point 7
DAV:  14    -0.124619559687E+04    0.21340E-07   -0.92556E-08   920   0.285E-03
   1 F= -.12461956E+04 E0= -.12461956E+04  d E =-.302534E-15
  in kB      -1.73750    -3.54049    -1.41453    -0.00391     0.00215    -0.04685
  largest force 3.5 meV/Å
point 8
DAV:  14    -0.124619559213E+04    0.11350E-08   -0.41243E-08   880   0.231E-03
   1 F= -.12461956E+04 E0= -.12461956E+04  d E =-.277475E-15
  in kB      -1.72990    -3.53100    -1.41149    -0.00417     0.00088    -0.04403
  largest force 1.1 meV/Å
point 9
DAV:  14    -0.124619559214E+04    0.50204E-09   -0.95901E-09   856   0.109E-03
   1 F= -.12461956E+04 E0= -.12461956E+04  d E =-.277636E-15
  in kB      -1.72992    -3.53076    -1.41169    -0.00418     0.00087    -0.04403
  largest force 0.8 meV/Å
```

The last point's cell, positions and forces are:

```
  volume of cell :     1163.51
      direct lattice vectors                 reciprocal lattice vectors
     7.378332200 -0.001093000  0.006833600     0.135541076 -0.000036535 -0.009823207
     0.001949200  8.811555400 -0.005877300     0.000029848  0.113477946 -0.014077103
     1.297582900  2.219665300 17.895855200    -0.000051747  0.000037282  0.055877989

 POSITION                                       TOTAL-FORCE (eV/Angst)
 -----------------------------------------------------------------------------------
      7.37460      4.08369      0.00815        -0.000012      0.000026      0.000152
      7.37562      8.48941      0.00501        -0.000024      0.000070      0.000177
      3.69699      6.28059      0.01614        -0.000004      0.000037      0.000134
      4.97163      4.10766     17.88899        -0.000053      0.000063      0.000204
      2.40935      4.17404      6.50897        -0.000040      0.000101     -0.000265
      6.25577      6.21456     11.39690         0.000293      0.000211      0.000078
      6.09758      1.80707      6.51502        -0.000134      0.000032     -0.000265
      2.56757      8.58185     11.39100         0.000286     -0.000004      0.000096
      2.48408      4.01217      9.05226        -0.000284      0.000180     -0.000164
      1.35420      6.24633      5.33912         0.000415     -0.000316     -0.000027
      6.20992      6.31700     16.17711        -0.000079      0.000189      0.000371
      2.52214      8.49749     16.19041        -0.000113      0.000080      0.000647
      7.31063      4.14240     12.56718        -0.000008      0.000027      0.000024
      6.14624      1.89046      1.71485        -0.000148      0.000186     -0.000243
      6.18306      6.37654      8.85360        -0.000218     -0.000304     -0.000324
      1.25227      1.91616      5.37342         0.000185      0.000525     -0.000413
      3.62279      1.84098     12.56739         0.000018     -0.000191      0.000054
      2.45848      4.07135      1.72808        -0.000111     -0.000105      0.000185
      6.17300      1.97000      9.05820        -0.000350      0.000226     -0.000404
      4.94373      4.06503      5.37745         0.000374     -0.000617      0.000231
      2.52447      4.09927     16.15073        -0.000327      0.000148      0.000285
      6.21594     10.70108     16.16876         0.000007     -0.000064      0.000209
      3.72142      6.32390     12.52867         0.000042     -0.000232     -0.000585
      2.45442      8.49872      1.73035        -0.000123      0.000092     -0.000159
      2.49427      8.41863      8.84784        -0.000225      0.000026     -0.000357
      5.04169      8.54818      5.33879         0.000482      0.000283      0.000149
      7.41272      8.47259     12.53239         0.000317     -0.000624     -0.000144
      6.14402      6.28903      1.75455        -0.000164     -0.000045      0.000353
 -----------------------------------------------------------------------------------
    total drift:                               -0.001625     -0.000526     -0.001316
```

Strain 2 reversed is ε₂ = −1%.

```
point 1
DAV:  12    -0.124618713909E+04    0.49830E-06   -0.42774E-06  1424   0.185E-02
   1 F= -.12461871E+04 E0= -.12461871E+04  d E =-.457314E-26
  in kB       1.17916     4.54451     0.62865    -0.00569    -0.00110     0.41718
  largest force 149.4 meV/Å
point 2
DAV:   9    -0.124619487669E+04    0.10964E-05   -0.38844E-06  1344   0.132E-02
   1 F= -.12461949E+04 E0= -.12461949E+04  d E =-.642929E-21
  in kB       0.21997     2.00035    -0.51310    -0.00399    -0.01441    -0.06124
  largest force 17.0 meV/Å
point 3
DAV:   8    -0.124619511534E+04    0.87677E-06   -0.12332E-05  1840   0.195E-02
   1 F= -.12461951E+04 E0= -.12461951E+04  d E =-.710102E-18
  in kB       0.34093     2.20860    -0.41125    -0.00148     0.00005    -0.04700
  largest force 4.6 meV/Å
point 4
DAV:   8    -0.124619514282E+04    0.87023E-06   -0.72638E-06  1624   0.148E-02
   1 F= -.12461951E+04 E0= -.12461951E+04  d E =-.272819E-16
  in kB       0.36094     2.21737    -0.36910    -0.00240    -0.00464    -0.04896
  largest force 4.8 meV/Å
point 5
DAV:  14    -0.124619512964E+04    0.31439E-07   -0.68891E-08   928   0.302E-03
   1 F= -.12461951E+04 E0= -.12461951E+04  d E =-.999539E-16
  in kB       0.33562     2.22563    -0.35691    -0.00303    -0.00079    -0.04799
  largest force 4.0 meV/Å
point 6
DAV:  14    -0.124619514728E+04   -0.48851E-07   -0.54000E-08   928   0.283E-03
   1 F= -.12461951E+04 E0= -.12461951E+04  d E =-.137399E-15
  in kB       0.35095     2.22256    -0.37462    -0.00347    -0.00056    -0.04910
  largest force 1.8 meV/Å
point 7
DAV:  14    -0.124619514737E+04   -0.18917E-09   -0.68503E-09   928   0.746E-04
   1 F= -.12461951E+04 E0= -.12461951E+04  d E =-.148615E-15
  in kB       0.35028     2.22224    -0.37537    -0.00351    -0.00081    -0.04899
  largest force 1.8 meV/Å
```

The last point's cell, positions and forces are:

```
  volume of cell :     1140.47
      direct lattice vectors                 reciprocal lattice vectors
     7.378332200 -0.001071400  0.006833600     0.135541076 -0.000037273 -0.009823207
     0.001949200  8.637069200 -0.005877300     0.000029849  0.115770429 -0.014077102
     1.297582900  2.175711500 17.895855200    -0.000051747  0.000038035  0.055877989

 POSITION                                       TOTAL-FORCE (eV/Angst)
 -----------------------------------------------------------------------------------
      7.37423      4.00284      0.00890         0.000079      0.000051      0.000130
      7.37514      8.32130      0.00579         0.000106      0.000018      0.000131
      3.69577      6.15650      0.01380         0.000071     -0.000010      0.000117
      4.97224      4.02595     17.89221        -0.000027      0.000067      0.000152
      2.39584      4.09584      6.50917        -0.000037      0.000059     -0.000152
      6.27036      6.08719     11.39573         0.000199     -0.000011      0.000233
      6.08396      1.76716      6.51496         0.000041      0.000052     -0.000037
      2.58207      8.41591     11.39006         0.000282      0.000220      0.000283
      2.48501      3.93311      9.05017         0.000290     -0.000012     -0.000521
      1.30982      6.14984      5.33895         0.000255     -0.000227      0.000157
      6.21052      6.18839     16.16405        -0.000117     -0.000458     -0.000432
      2.52248      8.33036     16.17443         0.000784      0.000225     -0.000278
      7.35627      4.03322     12.56619         0.000113      0.000287      0.000027
      6.14497      1.85196      1.73221        -0.000506      0.000029     -0.000682
      6.18082      6.25029      8.85480         0.000053      0.000084      0.000126
      1.23418      1.84845      5.36852        -0.000118     -0.000585      0.000082
      3.66831      1.83139     12.56653         0.000109     -0.000378     -0.000025
      2.45764      3.99410      1.74208        -0.000682      0.000373      0.000613
      6.17375      1.93180      9.05576         0.000215     -0.000162      0.000220
      4.92562      4.01465      5.37226        -0.001142      0.000295      0.000224
      2.52325      4.01816     16.14365        -0.000062     -0.000136     -0.001740
      6.21511     10.49088     16.15802         0.000132     -0.000215     -0.000140
      3.74066      6.16837     12.53266         0.000468     -0.000330     -0.000108
      2.45473      8.32866      1.74201        -0.000368      0.000112      0.000734
      2.49185      8.25179      8.84924        -0.000313      0.000075      0.000880
      4.99757      8.35151      5.33910         0.000174      0.000207      0.000137
      7.43200      8.33445     12.53680         0.000228      0.000287     -0.000236
      6.14444      6.16433      1.76329        -0.000228      0.000082      0.000104
 -----------------------------------------------------------------------------------
    total drift:                               -0.000967      0.000127     -0.000323
```

Strain 3 is ε₃ = 1%.

```
point 1
DAV:  12    -0.124618099758E+04    0.19039E-06   -0.26030E-06  1128   0.146E-02
   1 F= -.12461810E+04 E0= -.12461810E+04  d E =-.587817E-27
  in kB      -1.92516    -2.26774    -7.54006    -0.00890    -0.00322    -0.19281
  largest force 240.7 meV/Å
point 2
DAV:  10    -0.124619779384E+04    0.13693E-06   -0.52501E-06  1400   0.167E-02
   1 F= -.12461978E+04 E0= -.12461978E+04  d E =-.336743E-13
  in kB      -0.99409    -1.21647    -2.40818    -0.00541    -0.00315    -0.02827
  largest force 28.2 meV/Å
point 3
DAV:   9    -0.124619811876E+04    0.17522E-06   -0.13303E-06  1000   0.127E-02
   1 F= -.12461981E+04 E0= -.12461981E+04  d E =-.145122E-12
  in kB      -1.20466    -1.33360    -2.92125    -0.00714    -0.00549    -0.03283
  largest force 11.0 meV/Å
point 4
DAV:   9    -0.124619816567E+04    0.51653E-06   -0.10454E-06   952   0.107E-02
   1 F= -.12461982E+04 E0= -.12461982E+04  d E =-.342880E-12
  in kB      -1.19225    -1.40728    -2.91662    -0.00488    -0.00485    -0.05227
  largest force 6.3 meV/Å
point 5
DAV:  14    -0.124619819702E+04   -0.72760E-08   -0.67938E-08   928   0.335E-03
   1 F= -.12461982E+04 E0= -.12461982E+04  d E =-.248464E-12
  in kB      -1.12463    -1.31381    -2.76484    -0.00549    -0.00791    -0.05664
  largest force 3.0 meV/Å
point 6
DAV:  14    -0.124619821260E+04    0.29882E-07   -0.60408E-08   928   0.295E-03
   1 F= -.12461982E+04 E0= -.12461982E+04  d E =-.199563E-12
  in kB      -1.11208    -1.29758    -2.76945    -0.00559    -0.00602    -0.04980
  largest force 1.2 meV/Å
point 7
DAV:  14    -0.124619821268E+04   -0.92405E-09   -0.95399E-09   904   0.107E-03
   1 F= -.12461982E+04 E0= -.12461982E+04  d E =-.200647E-12
  in kB      -1.11315    -1.29860    -2.77113    -0.00549    -0.00586    -0.04960
  largest force 1.3 meV/Å
```

The last point's cell, positions and forces are:

```
  volume of cell :     1163.51
      direct lattice vectors                 reciprocal lattice vectors
     7.378332200 -0.001082200  0.006901900     0.135541076 -0.000036900 -0.009725947
     0.001949200  8.724312300 -0.005936100     0.000029848  0.114612725 -0.013937725
     1.297582900  2.197688400 18.074813800    -0.000051747  0.000037655  0.055324741

 POSITION                                       TOTAL-FORCE (eV/Angst)
 -----------------------------------------------------------------------------------
      7.37499      4.04346      0.00820        -0.000111     -0.000035     -0.000094
      7.37605      8.40553      0.00518        -0.000204     -0.000009     -0.000074
      3.69628      6.21880      0.01352        -0.000142     -0.000006     -0.000062
      4.97304      4.06684     18.07073        -0.000167     -0.000051     -0.000095
      2.40030      4.13492      6.57392         0.000143      0.000041     -0.000068
      6.26482      6.15082     11.51107        -0.000115      0.000015      0.000241
      6.08866      1.78684      6.57963         0.000166     -0.000024     -0.000164
      2.57643      8.49882     11.50554        -0.000051      0.000084      0.000215
      2.48367      3.97384      9.11715        -0.000150     -0.000310      0.000399
      1.32853      6.19736      5.40251         0.000217      0.000269     -0.000134
      6.21094      6.25120     16.34502         0.000171      0.000257     -0.000688
      2.52323      8.41481     16.35572         0.000101     -0.000183     -0.001129
      7.33696      4.08841     12.68222        -0.000284     -0.000279      0.000090
      6.14584      1.87075      1.72846        -0.000132      0.000018      0.001206
      6.18075      6.31215      8.96791         0.000056     -0.000138     -0.000422
      1.24130      1.88154      5.43378         0.000124      0.000071      0.000047
      3.64868      1.83575     12.68259        -0.000229      0.000110     -0.000133
      2.45805      4.03442      1.73922         0.000068      0.000158      0.001310
      6.17243      1.94977      9.12268        -0.000017      0.000204      0.000321
      4.93230      4.04007      5.43747         0.000061     -0.000031     -0.000232
      2.52432      4.05890     16.32415         0.000020      0.000087     -0.000356
      6.21592     10.59681     16.33918         0.000038     -0.000227     -0.000974
      3.73284      6.24552     12.64765        -0.000030      0.000113      0.000086
      2.45518      8.41313      1.73907         0.000169      0.000257      0.000736
      2.49186      8.33603      8.96252         0.000175     -0.000017     -0.000462
      5.01669      8.44983      5.40257         0.000157     -0.000300     -0.000418
      7.42378      8.40421     12.65134         0.000044     -0.000143     -0.000070
      6.14476      6.22675      1.76013        -0.000078      0.000068      0.000923
 -----------------------------------------------------------------------------------
    total drift:                               -0.001488      0.000779     -0.000667
```

Strain 3 reversed is ε₃ = −1%.

```
point 1
DAV:  13    -0.124618174952E+04    0.90520E-06   -0.73859E-07  1024   0.928E-03
   1 F= -.12461817E+04 E0= -.12461817E+04  d E =-.175997E-15
  in kB       0.55846     0.67693     6.17395    -0.00412     0.00138     0.11217
  largest force 268.5 meV/Å
point 2
DAV:  10    -0.124619867900E+04   -0.11446E-06   -0.12053E-06  1072   0.111E-02
   1 F= -.12461987E+04 E0= -.12461987E+04  d E =-.214482E-34
  in kB      -0.34218    -0.37240     1.02138    -0.00132    -0.00190    -0.06523
  largest force 24.6 meV/Å
point 3
DAV:   9    -0.124619892512E+04   -0.14528E-06   -0.11489E-06  1000   0.108E-02
   1 F= -.12461989E+04 E0= -.12461989E+04  d E =-.654130E-24
  in kB      -0.23125    -0.29999     1.26072    -0.00265     0.00178    -0.04992
  largest force 8.0 meV/Å
point 4
DAV:   8    -0.124619893662E+04    0.10899E-05   -0.78057E-06  1776   0.151E-02
   1 F= -.12461989E+04 E0= -.12461989E+04  d E =-.404972E-21
  in kB      -0.24197    -0.27430     1.29690     0.00006     0.00189    -0.04031
  largest force 5.2 meV/Å
point 5
DAV:  14    -0.124619895250E+04   -0.25335E-07   -0.13330E-07   928   0.368E-03
   1 F= -.12461990E+04 E0= -.12461990E+04  d E =-.934193E-20
  in kB      -0.23804    -0.26645     1.28496    -0.00058     0.00141    -0.04263
  largest force 3.3 meV/Å
point 6
DAV:  14    -0.124619895336E+04    0.85129E-09   -0.13754E-07   928   0.288E-03
   1 F= -.12461990E+04 E0= -.12461990E+04  d E =-.120413E-19
  in kB      -0.22983    -0.27857     1.27992    -0.00196     0.00047    -0.04866
  largest force 2.9 meV/Å
point 7
DAV:  14    -0.124619895894E+04    0.18284E-07   -0.50579E-08   928   0.250E-03
   1 F= -.12461990E+04 E0= -.12461990E+04  d E =-.114253E-19
  in kB      -0.21396    -0.26534     1.29976    -0.00229    -0.00000    -0.04667
  largest force 2.1 meV/Å
point 8
DAV:  14    -0.124619895522E+04   -0.15592E-07   -0.46775E-08   904   0.249E-03
   1 F= -.12461990E+04 E0= -.12461990E+04  d E =-.102399E-19
  in kB      -0.21841    -0.25149     1.30145    -0.00113     0.00001    -0.04215
  largest force 2.3 meV/Å
point 9
DAV:  14    -0.124619895527E+04   -0.12515E-08   -0.55053E-09   880   0.716E-04
   1 F= -.12461990E+04 E0= -.12461990E+04  d E =-.102495E-19
  in kB      -0.22045    -0.25314     1.29942    -0.00116    -0.00001    -0.04215
  largest force 1.0 meV/Å
```

The last point's cell, positions and forces are:

```
  volume of cell :     1140.47
      direct lattice vectors                 reciprocal lattice vectors
     7.378332200 -0.001082200  0.006765300     0.135541076 -0.000036900 -0.009922431
     0.001949200  8.724312300 -0.005818500     0.000029848  0.114612725 -0.014219295
     1.297582900  2.197688400 17.716896600    -0.000051747  0.000037655  0.056442413

 POSITION                                       TOTAL-FORCE (eV/Angst)
 -----------------------------------------------------------------------------------
      7.37415      4.04347      0.00860         0.000076      0.000031      0.000016
      7.37498      8.40558      0.00547         0.000140      0.000045      0.000009
      3.69663      6.21889      0.01684         0.000120     -0.000066      0.000003
      4.97088      4.06672     17.71018         0.000013      0.000139      0.000051
      2.40244      4.13499      6.44300         0.000100     -0.000002     -0.000072
      6.26349      6.15051     11.28314         0.000143      0.000076     -0.000015
      6.09059      1.78713      6.44919         0.000062      0.000062     -0.000016
      2.57533      8.49869     11.27698         0.000267      0.000018     -0.000031
      2.48482      3.97147      8.98379         0.000132     -0.000051      0.000413
      1.33195      6.19923      5.27568         0.000547      0.000262     -0.000098
      6.20894      6.25424     15.99713        -0.000141     -0.000111     -0.000910
      2.52144      8.41345     16.00992        -0.000215     -0.000094     -0.000236
      7.33284      4.08600     12.45099         0.000191      0.000101      0.000069
      6.14596      1.87214      1.71724        -0.000148     -0.000003     -0.000170
      6.18359      6.31412      8.74230        -0.000667      0.000116     -0.000032
      1.24309      1.88232      5.30751        -0.000182     -0.000444      0.000401
      3.64578      1.83683     12.45102         0.000071      0.000231      0.000140
      2.45866      4.03142      1.73009        -0.000223      0.000060      0.000494
      6.17373      1.95207      8.98979         0.000102      0.000120      0.000305
      4.93484      4.03993      5.31161        -0.000156      0.000421      0.000269
      2.52287      4.05870     15.97081        -0.000031      0.000014     -0.001036
      6.21473     10.59501     15.98803        -0.000071      0.000124      0.000363
      3.73105      6.24582     12.41448        -0.000028     -0.000316     -0.000243
      2.45457      8.41491      1.73293         0.000135     -0.000122     -0.000144
      2.49483      8.33399      8.73630        -0.000870     -0.000256     -0.000036
      5.01917      8.44916      5.27569         0.000543     -0.000273      0.000068
      7.42273      8.40337     12.41845         0.000078      0.000043     -0.000266
      6.14453      6.22711      1.75641         0.000014     -0.000127      0.000704
 -----------------------------------------------------------------------------------
    total drift:                               -0.001626      0.000006     -0.000462
```

Strain 4 is ε₄ = 1.5%.

```
point 1
DAV:  13    -0.124619439206E+04    0.47970E-06   -0.24671E-06  1168   0.107E-02
   1 F= -.12461944E+04 E0= -.12461944E+04  d E =-.422562E-29
  in kB      -0.72938    -0.81157    -0.89205    -0.70178    -2.13048    -0.04291
  largest force 110.3 meV/Å
point 2
DAV:   9    -0.124620145487E+04    0.10465E-05   -0.35206E-06  1320   0.177E-02
   1 F= -.12462015E+04 E0= -.12462015E+04  d E =-.153510E-15
  in kB      -0.66943    -0.80507    -0.79546    -0.00592    -0.62605    -0.06294
  largest force 9.6 meV/Å
point 3
DAV:   9    -0.124620160982E+04    0.24564E-07   -0.49041E-07   984   0.776E-03
   1 F= -.12462016E+04 E0= -.12462016E+04  d E =-.269394E-14
  in kB      -0.71119    -0.85000    -0.86608    -0.02766    -0.75363    -0.08348
  largest force 4.6 meV/Å
point 4
DAV:   7    -0.124620164629E+04    0.82755E-06   -0.90998E-07   952   0.833E-03
   1 F= -.12462016E+04 E0= -.12462016E+04  d E =-.294656E-14
  in kB      -0.72796    -0.87581    -0.87525    -0.03820    -0.80387    -0.08023
  largest force 1.7 meV/Å
point 5
DAV:  14    -0.124620164552E+04   -0.98225E-09   -0.11062E-08   928   0.938E-04
   1 F= -.12462016E+04 E0= -.12462016E+04  d E =-.311954E-14
  in kB      -0.68693    -0.83606    -0.83643    -0.03720    -0.80365    -0.08005
  largest force 1.7 meV/Å
```

The last point's cell, positions and forces are:

```
  volume of cell :     1151.93
      direct lattice vectors                 reciprocal lattice vectors
     7.378332200 -0.001030900  0.006825500     0.135541076  0.000036776 -0.009823483
     0.001949200  8.724268200  0.059555000     0.000029848  0.114724757 -0.014937538
     1.297582900  2.331907300 17.912337900    -0.000051747 -0.000381451  0.055880849

 POSITION                                       TOTAL-FORCE (eV/Angst)
 -----------------------------------------------------------------------------------
      7.37408      4.04377      0.03868        -0.000040     -0.000097      0.000060
      7.37507      8.40578      0.06840        -0.000084     -0.000006      0.000024
      3.69581      6.22003      0.06162        -0.000074     -0.000146     -0.000012
      4.97167      4.20047     17.92124         0.000040      0.000092      0.000037
      2.39914      4.18581      6.53695        -0.000380     -0.000244      0.000081
      6.26686      6.23390     11.44598         0.001095      0.000580      0.000450
      6.08773      1.83835      6.53166        -0.000046     -0.000935     -0.000065
      2.57840      8.58156     11.45086         0.000286      0.000848      0.000371
      2.48397      4.03741      9.07971         0.000281     -0.001548     -0.000335
      1.32754      6.25090      5.37278         0.000223     -0.000551      0.000222
      6.20972      6.39398     16.21800        -0.000054      0.001078      0.000087
      2.52088      8.55569     16.24573        -0.000186      0.000943      0.000366
      7.33900      4.16921     12.61042        -0.000504      0.000639     -0.000169
      6.14651      1.86455      1.73702        -0.000128     -0.000710     -0.000094
      6.18263      6.38147      8.90318        -0.000563      0.001626     -0.000116
      1.24145      1.93435      5.39202         0.000319      0.001103      0.000034
      3.64983      1.91708     12.56670        -0.000402     -0.000235     -0.000160
      2.45759      4.02653      1.76487         0.000111     -0.001534     -0.000275
      6.17242      2.01544      9.07288        -0.000266     -0.000801     -0.000539
      4.93002      4.09282      5.39885         0.000367      0.001070     -0.000546
      2.52404      4.19941     16.17698        -0.000001      0.001321      0.000283
      6.21423     10.73646     16.24293        -0.000059      0.001148      0.000619
      3.73614      6.32725     12.58430         0.000085     -0.000840      0.000225
      2.45509      8.40819      1.79934        -0.000123     -0.001428     -0.000161
      2.49401      8.40322      8.90974         0.000379      0.001428      0.000257
      5.01677      8.50284      5.41553         0.000085      0.000001      0.000217
      7.42472      8.48576     12.59063        -0.000342     -0.001462     -0.000746
      6.14331      6.22089      1.80600        -0.000022     -0.001342     -0.000113
 -----------------------------------------------------------------------------------
    total drift:                               -0.000994     -0.000292     -0.002641
```

Strain 4 reversed is ε₄ = −1.5%.

```
point 1
DAV:  13    -0.124619431859E+04    0.10157E-05   -0.24256E-06  1096   0.110E-02
   1 F= -.12461943E+04 E0= -.12461943E+04  d E =-.307163E-17
  in kB      -0.71600    -0.80437    -0.87346     0.68762     2.12834    -0.03876
  largest force 110.3 meV/Å
point 2
DAV:   9    -0.124620136658E+04    0.77026E-06   -0.47295E-06  1336   0.171E-02
   1 F= -.12462014E+04 E0= -.12462014E+04  d E =-.597335E-31
  in kB      -0.66685    -0.80661    -0.78877    -0.00089     0.62317    -0.06731
  largest force 9.2 meV/Å
point 3
DAV:   9    -0.124620154551E+04    0.61678E-07   -0.42207E-07   960   0.680E-03
   1 F= -.12462015E+04 E0= -.12462015E+04  d E =-.108429E-23
  in kB      -0.71680    -0.85882    -0.84972     0.01882     0.76024    -0.07041
  largest force 2.6 meV/Å
point 4
DAV:   6    -0.124620155222E+04   -0.61710E-06   -0.56201E-06  1552   0.194E-02
   1 F= -.12462016E+04 E0= -.12462016E+04  d E =-.317022E-20
  in kB      -0.73745    -0.88680    -0.86856     0.02971     0.79097    -0.07122
  largest force 2.7 meV/Å
point 5
DAV:  14    -0.124618891046E+04   -0.36649E-07   -0.21138E-07   984   0.429E-03
   1 F= -.12461889E+04 E0= -.12461889E+04  d E =-.443380E-18
  in kB      -0.53915    -0.85824    -0.61554     0.25562     1.70825    -0.06119
  largest force 74.3 meV/Å
point 6
DAV:  14    -0.124620151187E+04   -0.58244E-07   -0.30593E-07   984   0.551E-03
   1 F= -.12462015E+04 E0= -.12462015E+04  d E =-.149873E-17
  in kB      -0.68487    -0.84183    -0.81491     0.03793     0.82591    -0.06653
  largest force 5.1 meV/Å
point 7
DAV:  14    -0.124620154452E+04   -0.20860E-07   -0.61670E-08   928   0.261E-03
   1 F= -.12462015E+04 E0= -.12462015E+04  d E =-.181125E-17
  in kB      -0.69149    -0.84032    -0.81852     0.03176     0.80358    -0.06847
  largest force 1.4 meV/Å
point 8
DAV:  14    -0.124620154462E+04    0.24738E-09   -0.10765E-08   928   0.916E-04
   1 F= -.12462015E+04 E0= -.12462015E+04  d E =-.186955E-17
  in kB      -0.68680    -0.83573    -0.81406     0.03162     0.80369    -0.06834
  largest force 1.7 meV/Å
```

The last point's cell, positions and forces are:

```
  volume of cell :     1151.93
      direct lattice vectors                 reciprocal lattice vectors
     7.378332200 -0.001133500  0.006841700     0.135541076 -0.000110581 -0.009824036
     0.001949200  8.724356400 -0.071309600     0.000029849  0.114513588 -0.013218251
     1.297582900  2.063469500 17.879372500    -0.000051747  0.000456765  0.055881414

 POSITION                                       TOTAL-FORCE (eV/Angst)
 -----------------------------------------------------------------------------------
      7.37290      4.04336     -0.02163        -0.000042     -0.000080      0.000075
      7.37402      8.40555     -0.05707        -0.000043     -0.000003      0.000043
      3.69520      6.21787     -0.03087        -0.000075     -0.000110      0.000032
      4.97003      3.93342     17.86036        -0.000030      0.000045      0.000099
      2.39998      4.08437      6.47881         0.000166      0.000362      0.000242
      6.26798      6.06707     11.34869        -0.000219     -0.000420     -0.000105
      6.08831      1.73700      6.49734        -0.000238      0.000090      0.000144
      2.57971      8.41455     11.33038         0.000066     -0.000251     -0.000074
      2.48430      3.90824      9.02005         0.000233     -0.000819      0.001511
      1.32926      6.14645      5.30472         0.000079     -0.001170      0.000941
      6.20805      6.11158     16.12394        -0.000115     -0.001579     -0.000634
      2.52173      8.27334     16.11959        -0.000014     -0.001022     -0.000988
      7.33862      4.00527     12.52343         0.000029      0.001159     -0.000863
      6.14337      1.87802      1.70995        -0.000105      0.001189      0.000434
      6.18390      6.24304      8.80738        -0.000053      0.000995     -0.000748
      1.23938      1.82945      5.34852        -0.000098      0.000339      0.000325
      3.65252      1.75400     12.56468         0.000034      0.000357      0.000098
      2.45703      4.03971      1.70522        -0.000104      0.001218      0.000410
      6.17396      1.88782      9.03982         0.000193     -0.001527      0.000056
      4.93368      3.98812      5.34961         0.000054     -0.000002     -0.000003
      2.52060      3.91864     16.11801         0.000294     -0.000691     -0.000024
      6.21403     10.45571     16.08510         0.000023     -0.001025     -0.000360
      3.73426      6.16338     12.47811        -0.000138     -0.000019     -0.000247
      2.45300      8.41988      1.67341         0.000254      0.001006     -0.000112
      2.49440      8.26372      8.78784        -0.000241      0.001529      0.000195
      5.01543      8.39727      5.26365        -0.000006     -0.000236     -0.000148
      7.42847      8.32202     12.47909         0.000362     -0.000223     -0.000388
      6.14451      6.23259      1.71154        -0.000268      0.000888      0.000087
 -----------------------------------------------------------------------------------
    total drift:                               -0.002224      0.000247     -0.002861
```

Strain 5 is ε₅ = 1.5%.

```
point 1
DAV:  12    -0.124619573400E+04    0.81531E-06   -0.31956E-06  1272   0.158E-02
   1 F= -.12461957E+04 E0= -.12461957E+04  d E =-.111080E-21
  in kB      -0.34296    -1.49734    -1.08770    -0.00901    -0.00324    -1.85009
  largest force 72.0 meV/Å
point 2
DAV:   9    -0.124620179586E+04    0.12508E-05   -0.37182E-06  1312   0.194E-02
   1 F= -.12462018E+04 E0= -.12462018E+04  d E =-.160224E-15
  in kB      -0.85041    -0.80399    -0.87579    -0.00096     0.00049    -0.46786
  largest force 10.5 meV/Å
point 3
DAV:   9    -0.124620204771E+04    0.16768E-06   -0.72711E-07   984   0.942E-03
   1 F= -.12462020E+04 E0= -.12462020E+04  d E =-.710836E-15
  in kB      -0.82543    -0.80964    -0.89254    -0.00343    -0.00615    -0.60727
  largest force 3.0 meV/Å
point 4
DAV:   7    -0.124620206006E+04    0.35813E-06   -0.56273E-07   976   0.102E-02
   1 F= -.12462021E+04 E0= -.12462021E+04  d E =-.758671E-15
  in kB      -0.78716    -0.80721    -0.84070    -0.00427    -0.00461    -0.62694
  largest force 2.3 meV/Å
point 5
DAV:  14    -0.124620114885E+04   -0.13904E-07   -0.17066E-07   936   0.394E-03
   1 F= -.12462011E+04 E0= -.12462011E+04  d E =-.379553E-15
  in kB      -0.53401    -0.85554    -0.56338    -0.00419     0.00589    -0.84754
  largest force 24.1 meV/Å
point 6
DAV:  14    -0.124620206199E+04   -0.37195E-07   -0.22697E-07   928   0.438E-03
   1 F= -.12462021E+04 E0= -.12462021E+04  d E =-.806713E-15
  in kB      -0.74219    -0.78648    -0.79472    -0.00351    -0.00414    -0.64661
  largest force 1.9 meV/Å
point 7
DAV:  14    -0.124620203009E+04   -0.66284E-08   -0.93275E-08   928   0.285E-03
   1 F= -.12462020E+04 E0= -.12462020E+04  d E =-.872007E-15
  in kB      -0.73060    -0.80151    -0.77874    -0.00230    -0.00334    -0.67955
  largest force 3.4 meV/Å
point 8
DAV:  14    -0.124620195807E+04   -0.39654E-08   -0.56207E-08   928   0.233E-03
   1 F= -.12462020E+04 E0= -.12462020E+04  d E =-.103723E-14
  in kB      -0.73374    -0.81551    -0.80273    -0.00203    -0.00428    -0.69293
  largest force 5.3 meV/Å
point 9
DAV:  14    -0.124620203649E+04   -0.24746E-07   -0.13323E-07   880   0.295E-03
   1 F= -.12462020E+04 E0= -.12462020E+04  d E =-.102188E-14
  in kB      -0.75457    -0.80730    -0.82668    -0.00247    -0.00497    -0.66582
  largest force 3.9 meV/Å
point 10
DAV:  14    -0.124620201735E+04   -0.70577E-08   -0.98458E-08   928   0.269E-03
   1 F= -.12462020E+04 E0= -.12462020E+04  d E =-.124791E-14
  in kB      -0.78243    -0.80391    -0.89375    -0.00449    -0.00940    -0.63934
  largest force 3.5 meV/Å
point 11
DAV:  14    -0.124620201751E+04   -0.55952E-08   -0.44563E-09   872   0.630E-04
   1 F= -.12462020E+04 E0= -.12462020E+04  d E =-.125612E-14
  in kB      -0.78398    -0.80504    -0.89486    -0.00463    -0.00888    -0.63927
  largest force 3.5 meV/Å
```

The last point's cell, positions and forces are:

```
  volume of cell :     1151.93
      direct lattice vectors                 reciprocal lattice vectors
     7.378383500 -0.001082200  0.062171100     0.135622378 -0.000036900 -0.010840375
     0.001905100  8.724312300 -0.005862700     0.000135434  0.114612725 -0.014078118
     1.431801800  2.197688400 17.905587100    -0.000470859  0.000037655  0.055881520

 POSITION                                       TOTAL-FORCE (eV/Angst)
 -----------------------------------------------------------------------------------
      0.00253      4.04822      0.00237        -0.000226      0.000049     -0.000066
      0.00339      8.40981     -0.00090        -0.000091      0.000137      0.000071
      3.70256      6.22146      0.04464        -0.000085      0.000151      0.000048
      5.11236      4.07144     17.92744        -0.000040      0.000107      0.000025
      2.45286      4.13124      6.52648         0.001429     -0.001181      0.000225
      6.33858      6.14992     11.44382        -0.001579      0.000445     -0.000262
      6.14118      1.78577      6.55958         0.001508      0.000878      0.000165
      2.65073      8.49553     11.40878        -0.001974     -0.000770     -0.000716
      2.53893      3.96510      9.06842         0.001589      0.001369     -0.001819
      1.38671      6.19628      5.35469         0.000852      0.001243     -0.000926
      6.35947      6.25666     16.21804        -0.002325     -0.001285      0.001610
      2.67096      8.41780     16.20267        -0.000878     -0.000321      0.002381
      7.40368      4.08555     12.61754         0.000471     -0.000951      0.000710
      6.14364      1.87454      1.76900        -0.000109     -0.000104     -0.001941
      6.24985      6.31086      8.90162        -0.000523     -0.000502      0.002427
      1.30033      1.88031      5.37610        -0.000495      0.000765      0.001200
      3.71607      1.83544     12.58652         0.000219      0.000820      0.000751
      2.45569      4.03652      1.75426        -0.000212     -0.001155     -0.001701
      6.22811      1.94778      9.10166         0.001280      0.001230     -0.001815
      4.99204      4.03765      5.40867        -0.001108     -0.000386      0.001023
      2.67301      4.06155     16.16537        -0.000916     -0.000030      0.001193
      6.36386     10.59877     16.21061        -0.000028      0.000192      0.001264
      3.80017      6.24569     12.56303         0.001797      0.000526     -0.001912
      2.45231      8.41807      1.75586        -0.000642     -0.000931     -0.002537
      2.56070      8.32748      8.86704         0.000427      0.001400      0.003189
      5.07451      8.44780      5.38004         0.000793     -0.001119     -0.000614
      7.49167      8.40136     12.59255         0.001199      0.000326     -0.001127
      6.14180      6.23088      1.80674        -0.000334     -0.000903     -0.000847
 -----------------------------------------------------------------------------------
    total drift:                                0.000078     -0.000642     -0.002948
```

Strain 5 reversed is ε₅ = −1.5%.

```
point 1
DAV:  11    -0.124619684299E+04    0.17331E-07   -0.90791E-06  1808   0.251E-02
   1 F= -.12461968E+04 E0= -.12461968E+04  d E =-.411177E-22
  in kB      -1.03626    -0.18177    -0.67558    -0.00559     0.00284     1.74403
  largest force 69.1 meV/Å
point 2
DAV:   9    -0.124620252838E+04    0.22700E-06   -0.39295E-06  1368   0.179E-02
   1 F= -.12462025E+04 E0= -.12462025E+04  d E =-.111055E-17
  in kB      -0.65499    -0.90341    -0.89590    -0.00372    -0.00390     0.41363
  largest force 8.9 meV/Å
point 3
DAV:   9    -0.124620280253E+04    0.21215E-06   -0.77757E-07   984   0.851E-03
   1 F= -.12462028E+04 E0= -.12462028E+04  d E =-.155925E-17
  in kB      -0.68558    -0.88621    -0.90034    -0.00168     0.00562     0.54607
  largest force 3.8 meV/Å
point 4
DAV:   9    -0.124620281266E+04    0.28942E-06   -0.11599E-06  1000   0.115E-02
   1 F= -.12462028E+04 E0= -.12462028E+04  d E =-.816287E-18
  in kB      -0.73526    -0.80354    -0.83491    -0.00284     0.00474     0.71387
  largest force 9.9 meV/Å
point 5
DAV:  14    -0.124620287237E+04   -0.17855E-07   -0.11660E-07   928   0.305E-03
   1 F= -.12462029E+04 E0= -.12462029E+04  d E =-.110645E-17
  in kB      -0.66681    -0.80400    -0.81739    -0.00170     0.00298     0.60530
  largest force 3.3 meV/Å
point 6
DAV:  14    -0.124620287570E+04   -0.20540E-07   -0.10197E-07   928   0.268E-03
   1 F= -.12462029E+04 E0= -.12462029E+04  d E =-.137199E-17
  in kB      -0.68318    -0.81085    -0.83604    -0.00297     0.00059     0.61459
  largest force 3.4 meV/Å
point 7
DAV:  14    -0.124620288404E+04   -0.64829E-08   -0.46180E-08   896   0.185E-03
   1 F= -.12462029E+04 E0= -.12462029E+04  d E =-.106115E-17
  in kB      -0.67317    -0.80880    -0.84292    -0.00145     0.00306     0.63382
  largest force 1.2 meV/Å
point 8
DAV:  14    -0.124620288416E+04   -0.33469E-09   -0.53148E-09   856   0.605E-04
   1 F= -.12462029E+04 E0= -.12462029E+04  d E =-.107718E-17
  in kB      -0.67673    -0.81213    -0.84617    -0.00153     0.00303     0.63374
  largest force 1.5 meV/Å
```

The last point's cell, positions and forces are:

```
  volume of cell :     1151.93
      direct lattice vectors                 reciprocal lattice vectors
     7.378280900 -0.001082200 -0.048503900     0.135475024 -0.000036901 -0.008807144
     0.001993300  8.724312300 -0.005891900    -0.000075734  0.114612725 -0.014077670
     1.163364000  2.197688400 17.886123300     0.000367359  0.000037655  0.055880744

 POSITION                                       TOTAL-FORCE (eV/Angst)
 -----------------------------------------------------------------------------------
      7.37418      4.04314     -0.04692        -0.000040     -0.000006     -0.000018
      7.37516      8.40521     -0.04971         0.000020     -0.000010     -0.000021
      3.69611      6.21926     -0.01334         0.000037     -0.000001     -0.000038
      4.83731      4.06564     17.85430         0.000016     -0.000027      0.000022
      2.35098      4.13736      6.49313        -0.000486     -0.000147     -0.000088
      6.18160      6.14914     11.34725        -0.000274     -0.000170     -0.000079
      6.03939      1.78684      6.47076        -0.000453      0.000085     -0.000094
      2.49333      8.49896     11.36954        -0.000324      0.000198     -0.000081
      2.42192      3.97487      9.03556         0.000715     -0.000125     -0.000321
      1.27753      6.19963      5.32497         0.000202      0.000192     -0.000137
      6.06723      6.25200     16.12406         0.000151      0.000142      0.000165
      2.38014      8.41353     16.16247        -0.000318     -0.000081      0.000226
      7.25576      4.08699     12.51517        -0.000333     -0.000102     -0.000066
      6.15338      1.87156      1.67838         0.000249     -0.000034     -0.000126
      6.10656      6.31189      8.80491         0.000265      0.000139      0.000592
      1.18613      1.88241      5.36668        -0.000705      0.000539      0.001204
      3.56803      1.83498     12.54395        -0.000156      0.000146     -0.000004
      2.46622      4.03287      1.71675        -0.000182     -0.000021     -0.000084
      6.11075      1.94950      9.01317         0.000904      0.000113     -0.000485
      4.87729      4.04240      5.34386         0.000259     -0.000389      0.000416
      2.38030      4.05857     16.12937         0.000272      0.000051      0.000082
      6.07255     10.59592     16.11720        -0.000156     -0.000047      0.000126
      3.65536      6.24367     12.49696        -0.000103      0.000459     -0.000638
      2.46285      8.41332      1.71794         0.000173      0.000076     -0.000280
      2.41771      8.33703      8.82719         0.000204     -0.000331      0.000641
      4.96517      8.45058      5.29648         0.000127     -0.000184     -0.000066
      7.34673      8.40376     12.47394         0.000123     -0.000414     -0.000690
      6.15308      6.22626      1.71167        -0.000186     -0.000048     -0.000159
 -----------------------------------------------------------------------------------
    total drift:                                0.000997     -0.000127     -0.001812
```

Strain 6 is ε₆ = 1.5%.

```
point 1
DAV:  12    -0.124619195369E+04    0.97579E-06   -0.29737E-06  1264   0.164E-02
   1 F= -.12461920E+04 E0= -.12461920E+04  d E =-.882588E-17
  in kB      -0.60713    -0.77610    -0.89691    -2.49730    -0.69632    -0.04833
  largest force 109.9 meV/Å
point 2
DAV:   9    -0.124619613771E+04    0.86326E-06   -0.19781E-06  1208   0.115E-02
   1 F= -.12461961E+04 E0= -.12461961E+04  d E =-.150720E-14
  in kB      -0.65326    -0.84234    -1.00573    -1.59447    -0.00602    -0.04169
  largest force 16.9 meV/Å
point 3
DAV:   9    -0.124619635936E+04    0.13709E-06   -0.13032E-06  1056   0.977E-03
   1 F= -.12461964E+04 E0= -.12461964E+04  d E =-.290625E-14
  in kB      -0.64512    -0.82800    -0.94930    -1.67753    -0.01388    -0.04787
  largest force 7.0 meV/Å
point 4
DAV:   9    -0.124619638126E+04    0.12769E-06   -0.51771E-07   952   0.711E-03
   1 F= -.12461964E+04 E0= -.12461964E+04  d E =-.259474E-14
  in kB      -0.62824    -0.82411    -0.94025    -1.69025    -0.03575    -0.05061
  largest force 4.4 meV/Å
point 5
DAV:  14    -0.124619639719E+04    0.91168E-08   -0.12741E-07   928   0.283E-03
   1 F= -.12461964E+04 E0= -.12461964E+04  d E =-.232326E-14
  in kB      -0.60687    -0.79563    -0.91223    -1.67981    -0.04415    -0.04710
  largest force 2.8 meV/Å
point 6
DAV:  14    -0.124619639744E+04   -0.44820E-08   -0.42061E-08   904   0.206E-03
   1 F= -.12461964E+04 E0= -.12461964E+04  d E =-.257833E-14
  in kB      -0.61700    -0.80083    -0.91081    -1.67705    -0.03854    -0.04403
  largest force 2.9 meV/Å
point 7
DAV:  14    -0.124619640706E+04    0.13417E-07   -0.47992E-08   904   0.233E-03
   1 F= -.12461964E+04 E0= -.12461964E+04  d E =-.258175E-14
  in kB      -0.61888    -0.80341    -0.91677    -1.67542    -0.03103    -0.04406
  largest force 1.9 meV/Å
point 8
DAV:  14    -0.124619640712E+04   -0.45620E-08   -0.57467E-09   856   0.649E-04
   1 F= -.12461964E+04 E0= -.12461964E+04  d E =-.258435E-14
  in kB      -0.61676    -0.80117    -0.91426    -1.67585    -0.03090    -0.04387
  largest force 1.3 meV/Å
```

The last point's cell, positions and forces are:

```
  volume of cell :     1151.93
      direct lattice vectors                 reciprocal lattice vectors
     7.378324100  0.054255300  0.006833600     0.135548977 -0.001053517 -0.009823207
     0.067381500  8.724326900 -0.005877300    -0.000829794  0.114618949 -0.014077103
     1.314065600  2.207420300 17.895855200    -0.000052032  0.000038045  0.055877989

 POSITION                                       TOTAL-FORCE (eV/Angst)
 -----------------------------------------------------------------------------------
      7.40380      4.09823      0.00831         0.000144     -0.000007      0.000096
      7.43757      8.46026      0.00552         0.000102      0.000095      0.000070
      3.74170      6.24589      0.01564         0.000119      0.000108     -0.000007
      5.00170      4.10361     17.89020         0.000257      0.000021      0.000072
      2.42395      4.16374      6.50845        -0.000409      0.000715     -0.000085
      6.32016      6.18726     11.39678         0.000615     -0.000541      0.000044
      6.11328      1.84515      6.51463         0.000394      0.000848      0.000296
      2.63072      8.50640     11.39083        -0.000869     -0.000775     -0.000358
      2.51202      3.98998      9.04952        -0.000205     -0.000068     -0.000440
      1.36039      6.23015      5.33987         0.000349     -0.000255     -0.000385
      6.25642      6.29816     16.16975        -0.000136     -0.000191      0.000453
      2.58390      8.43158     16.18309        -0.000258     -0.000233      0.000049
      7.38251      4.12051     12.56596         0.000359      0.000432      0.000016
      6.15956      1.91801      1.72262        -0.000003      0.000068      0.000368
      6.23490      6.36296      8.85577        -0.001059     -0.000636      0.000246
      1.26550      1.90724      5.36916         0.000284     -0.000452     -0.000247
      3.64471      1.84000     12.56816         0.000263      0.000467      0.000099
      2.48696      4.05150      1.73594        -0.000075      0.000032     -0.000102
      6.19252      1.99792      9.05761         0.000027      0.000256      0.000075
      4.95637      4.09458      5.37595        -0.000204     -0.000508      0.000460
      2.55420      4.07729     16.14713        -0.000028      0.000237      0.000047
      6.29360     10.64202     16.16329        -0.000007      0.000193     -0.000197
      3.78723      6.25630     12.52846         0.000625      0.000600     -0.000249
      2.51735      8.43188      1.73676        -0.000361     -0.000124      0.000064
      2.55339      8.35531      8.84772         0.000034     -0.000389     -0.000135
      5.09821      8.51115      5.33889         0.000385     -0.000350     -0.000346
      7.47839      8.44362     12.53644        -0.000242      0.000599      0.000318
      6.18924      6.27222      1.75887        -0.000100     -0.000142     -0.000223
 -----------------------------------------------------------------------------------
    total drift:                               -0.001713      0.000324     -0.001915
```

Strain 6 reversed is ε₆ = −1.5%.

```
point 1
DAV:  13    -0.124619238796E+04    0.77291E-06   -0.27219E-06  1240   0.992E-03
   1 F= -.12461924E+04 E0= -.12461924E+04  d E =-.244171E-24
  in kB      -0.58996    -0.75673    -0.87376     2.48392     0.69234    -0.04641
  largest force 106.7 meV/Å
point 2
DAV:   9    -0.124619653782E+04    0.79452E-06   -0.18319E-06  1192   0.128E-02
   1 F= -.12461965E+04 E0= -.12461965E+04  d E =-.236559E-18
  in kB      -0.64185    -0.81818    -0.96151     1.59130     0.00104    -0.03541
  largest force 12.7 meV/Å
point 3
DAV:   8    -0.124619669987E+04    0.11316E-05   -0.90254E-06  1728   0.192E-02
   1 F= -.12461967E+04 E0= -.12461967E+04  d E =-.476936E-16
  in kB      -0.64415    -0.82095    -0.92627     1.67594     0.00688    -0.05428
  largest force 5.8 meV/Å
point 4
DAV:   9    -0.124619673976E+04   -0.82509E-07   -0.15665E-06  1008   0.115E-02
   1 F= -.12461967E+04 E0= -.12461967E+04  d E =-.136199E-15
  in kB      -0.62376    -0.81251    -0.91804     1.67920     0.02546    -0.04868
  largest force 3.4 meV/Å
point 5
DAV:  14    -0.124619670502E+04    0.72323E-08   -0.10762E-07   928   0.397E-03
   1 F= -.12461967E+04 E0= -.12461967E+04  d E =-.171439E-15
  in kB      -0.61239    -0.80272    -0.91059     1.66067     0.02014    -0.04652
  largest force 3.9 meV/Å
point 6
DAV:  14    -0.124619673179E+04    0.12944E-07   -0.40183E-08   928   0.198E-03
   1 F= -.12461967E+04 E0= -.12461967E+04  d E =-.179579E-15
  in kB      -0.61670    -0.79941    -0.91037     1.66104     0.01940    -0.04711
  largest force 0.9 meV/Å
point 7
DAV:  14    -0.124619673189E+04   -0.53842E-09   -0.34969E-09   880   0.576E-04
   1 F= -.12461967E+04 E0= -.12461967E+04  d E =-.181082E-15
  in kB      -0.61567    -0.79820    -0.90902     1.66092     0.01944    -0.04705
  largest force 1.3 meV/Å
```

The last point's cell, positions and forces are:

```
  volume of cell :     1151.93
      direct lattice vectors                 reciprocal lattice vectors
     7.378340300 -0.056419700  0.006833600     0.135548424  0.000979712 -0.009823207
    -0.063483100  8.724297700 -0.005877300     0.000889494  0.114619396 -0.014077102
     1.281100200  2.187956500 17.895855200    -0.000051468  0.000037269  0.055877989

 POSITION                                       TOTAL-FORCE (eV/Angst)
 -----------------------------------------------------------------------------------
      7.34605      3.98770      0.00919         0.000393     -0.000026      0.000239
      7.31440      8.34969      0.00608         0.000284     -0.000073      0.000211
      3.65227      6.19015      0.01564         0.000277     -0.000024      0.000252
      4.94278      4.02942     17.89152         0.000334     -0.000067      0.000202
      2.37871      4.10402      6.50835         0.000094     -0.000038      0.000162
      6.20644      6.11726     11.39575         0.000709     -0.000053      0.000378
      6.06518      1.73022      6.51393         0.000395      0.000015      0.000217
      2.52028      8.49155     11.39052        -0.000097      0.000135      0.000309
      2.45716      3.95468      9.05158        -0.000033     -0.000077      0.000007
      1.29828      6.16342      5.33811         0.000688      0.000769      0.000370
      6.16496      6.20630     16.17187        -0.000462      0.000878      0.000066
      2.46212      8.39538     16.18245        -0.000109      0.000353     -0.000381
      7.28603      4.05776     12.56668         0.000210     -0.000997      0.000254
      6.13277      1.82408      1.72472        -0.000351     -0.000092     -0.000337
      6.12961      6.26678      8.85250         0.000023      0.000034      0.000037
      1.21839      1.85451      5.37237         0.000569      0.000078      0.000216
      3.64853      1.83232     12.56586         0.000693     -0.001018      0.000408
      2.43019      4.01323      1.73547        -0.000772     -0.000424     -0.000895
      6.15426      1.90704      9.05471        -0.000436      0.000016     -0.000267
      4.91033      3.98663      5.37209        -0.000030      0.000238      0.000605
      2.49457      4.03904     16.14727        -0.001015      0.000300     -0.000625
      6.13853     10.54874     16.16451        -0.000293      0.000022     -0.000670
      3.67501      6.23498     12.53227         0.000532     -0.000201     -0.000052
      2.39316      8.39510      1.73674        -0.000681     -0.000017     -0.000320
      2.43330      8.31473      8.84973        -0.000405     -0.000043     -0.000403
      4.93591      8.38957      5.33933         0.000364      0.000732      0.000222
      7.36699      8.36671     12.53183        -0.000252     -0.000169      0.000348
      6.10074      6.18065      1.76029        -0.000630     -0.000251     -0.000554
 -----------------------------------------------------------------------------------
    total drift:                               -0.000835     -0.000282     -0.001880
```

### From the stresses to their changes

With a finite basis, VASP's normal stresses carry an offset, which its energies don't, and which falls as one over the volume. It can be read from any strain that changes the volume, provided that both its cells settled and stayed in the same state. Between the two signs, Simpson's rule gives the work per volume as (σ₊ + 4σ₀ + σ₋)·ε/3, and the excess of that over the rise in energy per volume, divided by the change in relative volume, is the offset.

| strain | work (MPa) | rise in energy (MPa) | change in relative volume | offset (GPa) |
| --- | --- | --- | --- | --- |
| 1 | 1.33 | -0.35 | 0.020 | 0.084 |
| 2 | 1.54 | -0.06 | 0.020 | 0.080 |
| 3 | 1.71 | 0.10 | 0.020 | 0.080 |

Their median, 0.080 GPa, times the unstrained volume over the cell's own, is taken off every normal stress from here on. The values span 0.004 GPa. That leaves the unstrained cell with a stress of -0.009 0.002 0.011 0.000 0.005 0.001 GPa.

Strain 1. Less the offset, the relaxed stress is 0.311 0.103 0.055 0.000 0.008 0.000 GPa, and the opposite strain's -0.357 -0.109 -0.036 0.000 0.001 0.001. Half their difference is 0.334 0.106 0.046 0.000 0.003 0.000 GPa. From the first points, with the atoms clamped, it is 0.471 0.182 0.123 0.000 -0.022 0.000 GPa. The atoms relaxed away from where the strain put them. Taking half the difference between the two signs, the root mean square and the largest shift of each element are, in mÅ: Mg 0.7 and 1.1; Al 14.8 and 15.0; At 15.2 and 31.5.

Strain 2. Less the offset, the relaxed stress is 0.093 0.273 0.062 0.000 0.004 0.000 GPa, and the opposite strain's -0.116 -0.303 -0.044 0.000 0.005 0.000. Half their difference is 0.105 0.288 0.053 0.000 0.000 0.000 GPa. From the first points, with the atoms clamped, it is 0.186 0.518 0.152 0.000 0.046 0.000 GPa. The atoms relaxed away from where the strain put them. Taking half the difference between the two signs, the root mean square and the largest shift of each element are, in mÅ: Mg 1.1 and 1.7; Al 7.4 and 7.6; At 14.8 and 26.6.

Strain 3. Less the offset, the relaxed stress is 0.032 0.050 0.198 0.001 0.005 0.001 GPa, and the opposite strain's -0.059 -0.056 -0.211 0.000 0.004 0.000. Half their difference is 0.045 0.053 0.204 0.000 0.000 0.000 GPa. From the first points, with the atoms clamped, it is 0.125 0.148 0.687 0.000 0.015 0.000 GPa. The atoms relaxed away from where the strain put them. Taking half the difference between the two signs, the root mean square and the largest shift of each element are, in mÅ: Mg 1.3 and 1.8; Al 0.9 and 1.1; At 15.1 and 24.7.

Strain 4. Less the offset, the relaxed stress is -0.012 0.003 0.003 0.080 0.008 0.004 GPa, and the opposite strain's -0.012 0.003 0.001 -0.080 0.007 -0.003. Half their difference is 0.000 0.000 0.001 0.080 0.001 0.003 GPa. From the first points, with the atoms clamped, it is 0.001 0.000 0.001 0.213 0.000 0.069 GPa. The atoms relaxed away from where the strain put them. Taking half the difference between the two signs, the root mean square and the largest shift of each element are, in mÅ: Mg 0.9 and 1.1; Al 3.6 and 4.2; At 16.0 and 19.9.

Strain 5. Less the offset, the relaxed stress is -0.002 0.000 0.009 0.001 0.064 0.000 GPa, and the opposite strain's -0.013 0.001 0.004 0.000 -0.063 0.000. Half their difference is 0.005 0.000 0.002 0.001 0.064 0.000 GPa. From the first points, with the atoms clamped, it is -0.035 0.066 0.021 0.000 0.180 0.000 GPa. The atoms relaxed away from where the strain put them. Taking half the difference between the two signs, the root mean square and the largest shift of each element are, in mÅ: Mg 3.9 and 4.5; Al 5.5 and 7.1; At 18.8 and 25.3.

Strain 6. Less the offset, the relaxed stress is -0.019 0.000 0.011 0.003 0.004 0.168 GPa, and the opposite strain's -0.019 -0.001 0.011 -0.002 0.005 -0.166. Half their difference is 0.000 0.000 0.000 0.003 0.000 0.167 GPa. From the first points, with the atoms clamped, it is 0.001 0.001 0.001 0.069 0.000 0.249 GPa. The atoms relaxed away from where the strain put them. Taking half the difference between the two signs, the root mean square and the largest shift of each element are, in mÅ: Mg 1.6 and 1.9; Al 15.3 and 16.1; At 15.6 and 29.5.

### Checks

The energies give a second estimate of each strain's stiffness, ε·Cε/|ε|², which owes nothing to the stresses. It can be much noisier, since the number of plane waves changes in steps with the cell, and so is only a check against gross errors. The sag is the work done on a cell, by the trapezoid rule, less its rise in energy, as a mean over the two signs. It is near zero if the response is linear, and large if the atoms or electrons fell into another state.

| strain | stiffness from the stresses (GPa) | from the energies (GPa) | mean sag (meV/atom) | largest shift of an atom (mÅ) | largest stress that the fit misses (GPa) |
| --- | --- | --- | --- | --- | --- |
| 1 | 33.4 | 33.0 | 0.004 | 31.8 | 0.001 |
| 2 | 28.8 | 28.7 | 0.002 | 27.4 | 0.001 |
| 3 | 20.4 | 19.7 | 0.009 | 25.5 | 0.001 |
| 4 | 5.4 | 5.1 | 0.009 | 20.9 | 0.000 |
| 5 | 4.2 | 4.0 | 0.007 | 27.8 | 0.001 |
| 6 | 11.1 | 11.3 | -0.004 | 30.1 | 0.000 |

To test the k-mesh, strain 1's relaxed cells were calculated again on a 4×3×2 mesh, without relaxing further. Less the offset, the stress came out, in GPa, as:

```
strain 1          0.2949 0.2307 0.0466 0.0018 0.0043 0.0009
strain 1 reversed -0.3732 0.0224 -0.0442 0.0022 -0.0024 0.0009
```

Divided by the strain's smallest component, 1%, the change in half their difference moves a constant by at most 0.19 GPa.

To test the strain's size, strain 6 was repeated at half of it.

For ε₆ = 0.75%, the points were:

```
point 1
DAV:  11    -0.124620223638E+04   -0.67051E-06   -0.79056E-06  1720   0.221E-02
   1 F= -.12462022E+04 E0= -.12462022E+04  d E =-.251440E-17
  in kB      -0.72909    -0.85880    -0.95069    -1.24962    -0.34865    -0.04647
  largest force 56.0 meV/Å
point 2
DAV:   8    -0.124620328061E+04    0.10783E-05   -0.12561E-05  1992   0.225E-02
   1 F= -.12462033E+04 E0= -.12462033E+04  d E =-.179820E-27
  in kB      -0.74712    -0.89681    -1.02212    -0.80289    -0.00697    -0.05455
  largest force 10.7 meV/Å
point 3
DAV:   9    -0.124620328964E+04   -0.21551E-06   -0.39278E-06  1336   0.130E-02
   1 F= -.12462033E+04 E0= -.12462033E+04  d E =-.115384E-17
  in kB      -0.73673    -0.87225    -0.95979    -0.80068     0.02010    -0.04231
  largest force 9.3 meV/Å
point 4
DAV:   7    -0.124620334785E+04    0.75724E-06   -0.15534E-06  1160   0.225E-02
   1 F= -.12462033E+04 E0= -.12462033E+04  d E =-.718155E-16
  in kB      -0.76008    -0.88880    -0.97360    -0.84769    -0.01666    -0.04283
  largest force 3.6 meV/Å
point 5
DAV:  14    -0.124620322047E+04   -0.53209E-07   -0.23289E-07   928   0.491E-03
   1 F= -.12462032E+04 E0= -.12462032E+04  d E =-.318096E-15
  in kB      -0.70452    -0.78903    -0.89022    -0.90980    -0.07201    -0.03478
  largest force 14.0 meV/Å
point 6
DAV:  14    -0.124620336556E+04   -0.31687E-07   -0.26669E-07   928   0.490E-03
   1 F= -.12462034E+04 E0= -.12462034E+04  d E =-.381687E-15
  in kB      -0.69359    -0.81205    -0.90346    -0.85226    -0.02810    -0.04275
  largest force 4.3 meV/Å
point 7
DAV:  14    -0.124620329170E+04   -0.59226E-08   -0.15702E-07   928   0.395E-03
   1 F= -.12462033E+04 E0= -.12462033E+04  d E =-.355000E-15
  in kB      -0.70489    -0.80197    -0.91854    -0.84559    -0.03224    -0.03698
  largest force 6.5 meV/Å
point 8
DAV:  14    -0.124620335570E+04   -0.20635E-07   -0.14748E-07   928   0.334E-03
   1 F= -.12462034E+04 E0= -.12462034E+04  d E =-.372438E-15
  in kB      -0.70001    -0.81220    -0.91377    -0.84545    -0.02344    -0.04030
  largest force 2.1 meV/Å
point 9
DAV:  14    -0.124620335955E+04   -0.11423E-07   -0.42706E-08   928   0.174E-03
   1 F= -.12462034E+04 E0= -.12462034E+04  d E =-.393220E-15
  in kB      -0.68978    -0.81850    -0.91100    -0.84355    -0.02069    -0.04802
  largest force 1.4 meV/Å
point 10
DAV:  14    -0.124620335968E+04   -0.88039E-09   -0.80166E-09   880   0.837E-04
   1 F= -.12462034E+04 E0= -.12462034E+04  d E =-.392497E-15
  in kB      -0.69029    -0.81882    -0.91124    -0.84358    -0.02076    -0.04803
  largest force 1.7 meV/Å
```

For ε₆ = −0.75%, the points were:

```
point 1
DAV:  11    -0.124620237389E+04    0.37798E-06   -0.12474E-05  2016   0.266E-02
   1 F= -.12462024E+04 E0= -.12462024E+04  d E =-.317379E-34
  in kB      -0.76073    -0.89276    -0.99480     1.23629     0.34859    -0.04804
  largest force 58.1 meV/Å
point 2
DAV:   9    -0.124620325064E+04    0.26677E-06   -0.10287E-06  1056   0.101E-02
   1 F= -.12462033E+04 E0= -.12462033E+04  d E =-.598600E-16
  in kB      -0.78094    -0.95144    -1.10611     0.80144     0.00657    -0.06985
  largest force 15.6 meV/Å
point 3
DAV:   9    -0.124620341662E+04    0.25818E-06   -0.71845E-07  1024   0.866E-03
   1 F= -.12462034E+04 E0= -.12462034E+04  d E =-.110891E-15
  in kB      -0.74753    -0.89511    -0.97329     0.75478    -0.04669    -0.04274
  largest force 13.1 meV/Å
point 4
DAV:   9    -0.124620343125E+04    0.10432E-06   -0.64053E-07   976   0.104E-02
   1 F= -.12462034E+04 E0= -.12462034E+04  d E =-.145051E-15
  in kB      -0.70429    -0.82485    -0.88432     0.84866     0.01994    -0.04115
  largest force 7.1 meV/Å
point 5
DAV:  14    -0.124620339019E+04   -0.26826E-07   -0.26084E-07   928   0.510E-03
   1 F= -.12462034E+04 E0= -.12462034E+04  d E =-.119672E-15
  in kB      -0.67803    -0.79198    -0.87377     0.89353     0.07105    -0.03747
  largest force 8.8 meV/Å
point 6
DAV:  14    -0.124620344825E+04   -0.23152E-07   -0.22963E-07   928   0.466E-03
   1 F= -.12462034E+04 E0= -.12462034E+04  d E =-.107980E-15
  in kB      -0.69233    -0.81826    -0.91265     0.84883     0.03173    -0.04380
  largest force 3.8 meV/Å
point 7
DAV:  14    -0.124620345435E+04   -0.54642E-08   -0.36511E-08   928   0.206E-03
   1 F= -.12462035E+04 E0= -.12462035E+04  d E =-.123197E-15
  in kB      -0.70080    -0.83200    -0.92377     0.81372    -0.00696    -0.05210
  largest force 2.9 meV/Å
point 8
DAV:  14    -0.124620345445E+04    0.38563E-09   -0.40311E-09   856   0.757E-04
   1 F= -.12462035E+04 E0= -.12462035E+04  d E =-.122697E-15
  in kB      -0.70132    -0.83254    -0.92427     0.81391    -0.00668    -0.05209
  largest force 3.4 meV/Å
```

Less the offset, the relaxed stress is -0.011 0.001 0.011 0.002 0.005 0.084 GPa, and the opposite strain's -0.010 0.003 0.012 0.001 0.005 -0.081. Half their difference is -0.001 -0.001 -0.001 0.001 0.000 0.083 GPa. Doubled, that is -0.001 -0.001 -0.001 0.001 0.000 0.166 GPa, against the whole strain's 0.000 0.000 0.000 0.003 0.000 0.167. The difference has a part of 0.0014 GPa that is common to the three normal stresses, and at most 0.0011 GPa besides. The first is read as noise in the pressure, which any strain would have, and over a normal strain of 1% it is 0.14 GPa in a constant. The second holds noise as well as any curvature, and over the whole strain's smallest component, 1.5%, it is 0.07 GPa.

### The tensor

A least-squares fit of a tensor with the crystal's symmetry to all these stresses has 15 to spare. It leaves at most 0.09 GPa unexplained in a constant, and a standard deviation of 0.04 GPa. With the atoms relaxed it is, in GPa:

```
    33.4     10.5      4.6      0.0      0.4      0.0
    10.5     28.8      5.3      0.0      0.0      0.0
     4.6      5.3     20.4      0.1      0.1      0.0
     0.0      0.0      0.1      5.4      0.0      0.2
     0.4      0.0      0.1      0.0      4.2      0.0
     0.0      0.0      0.0      0.2      0.0     11.1
```

With the atoms clamped it is:

```
    47.1     18.4     12.4      0.0     -2.3      0.0
    18.4     51.8     15.0      0.0      4.4      0.0
    12.4     15.0     68.7      0.0      1.4      0.1
     0.0      0.0      0.0     14.2      0.0      4.6
    -2.3      4.4      1.4      0.0     12.0      0.0
     0.0      0.0      0.1      4.6      0.0     16.6
```

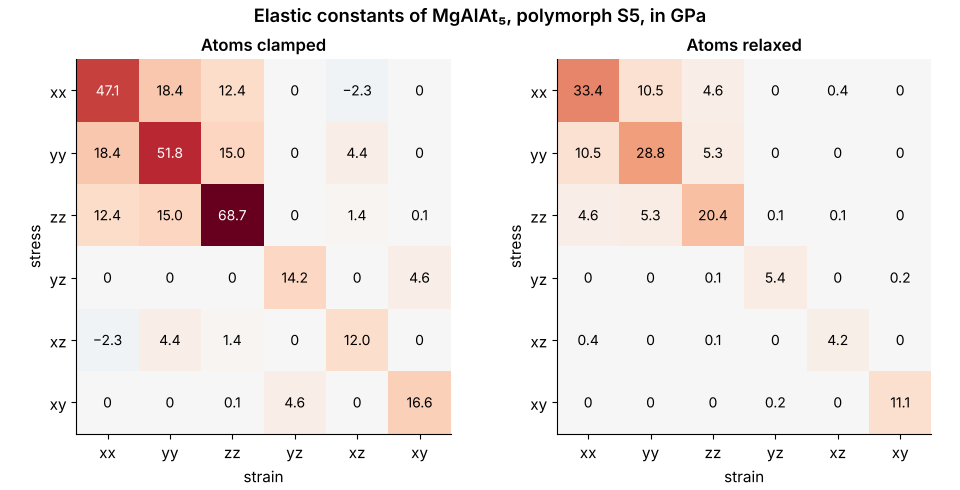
The elastic constants of polymorph S5 in GPa, with the atoms carried along by the strain (left) and after they relax (right). The atoms' own relaxation lowers the six diagonal constants by 29 to 70%.

The error bar of a constant is taken as the root of the summed squares of the fit's scatter, the change with the mesh and the change with the size of the strain, which is √(0.04² + 0.19² + 0.07²) = 0.20 GPa. A constant with an index of 1, 2 or 3 also has the noise in the pressure, which makes √(0.20² + 0.14²) = 0.25 GPa. It covers those alone, as far as the runs here test them. It leaves out the cutoff, the Fourier grids, the limit on forces, the stress left in the unstrained cell, the functional's error and the effect of temperature.

A crystal is mechanically stable if every strain costs energy, which needs all six eigenvalues to be positive in Kelvin's form, where each shear's row and column is multiplied by √2. They are 8.5, 10.7, 17.9, 20.9, 22.3 and 43.9 GPa. It is mechanically stable, since the tensor's least eigenvalue is 8.5 GPa, for a strain in the proportions ε₅ = 1. This tests uniform strains only. The atoms relax within each strained cell's own size and symmetry, so an unstable vibration need not show.

### A polycrystal's moduli

The compliance is the tensor's inverse. In 1/TPa it is:

```
   34.31   -11.70    -4.61     0.07    -2.78     0.02
  -11.70    40.38    -7.85     0.09     1.43    -0.02
   -4.61    -7.85    52.01    -0.58    -1.17    -0.07
    0.07     0.09    -0.58   186.79    -1.72    -3.33
   -2.78     1.43    -1.17    -1.72   235.95     0.03
    0.02    -0.02    -0.07    -3.33     0.03    89.97
```

Voigt's bound gives every grain the same strain. With A = C₁₁ + C₂₂ + C₃₃ = 82.7, B = C₁₂ + C₁₃ + C₂₃ = 20.4 and D = C₄₄ + C₅₅ + C₆₆ = 20.7 GPa, the bulk modulus is (A + 2B)/9 = 13.7 GPa and the shear modulus (A − B + 3D)/15 = 8.3 GPa. Reuss's bound gives every grain the same stress. The same sums of the compliance are A′ = 126.70, B′ = -24.15 and D′ = 512.71 per TPa, so the bulk modulus is 1/(A′ + 2B′) = 12.8 GPa and the shear modulus 15/(4A′ − 4B′ + 3D′) = 7.0 GPa.

Hill's means of the two bounds are K = 13.2 GPa and G = 7.7 GPa. Young's modulus is then 9KG/(3K + G) = 19.2 GPa, and Poisson's ratio (3K − 2G)/(6K + 2G) = 0.258. The universal index of anisotropy comes from the ratios of the bounds, as 5 × 8.297/7.004 + 13.713/12.755 − 6 = 1.00, where an isotropic solid has 0.

Pugh's ratio K/G is 1.73. The larger it is, the more easily the crystal shears for its resistance to compression.

### How it depends on direction

Written with four indices, C_ijkl is the entry of Voigt's matrix, and S_ijkl is that of the compliance above, halved for each of its two pairs of indices that is a shear. Along a unit vector n, Young's modulus is 1/(S_ijkl n_i n_j n_k n_l), and the linear compressibility, by which a pressure shortens that direction, is S_ijkk n_i n_j. The shear modulus and Poisson's ratio also depend on a second direction at right angles, so the table has their ranges. The squares of the three sound speeds are the eigenvalues of C_ijkl n_j n_l over the density. The directions are those of the conventional cell.

| direction | Young's modulus (GPa) | linear compressibility (1/TPa) | shear modulus (GPa) | Poisson's ratio | sound speeds (km/s) |
| --- | --- | --- | --- | --- | --- |
| [1 0 0] | 29.1 | 18.01 | 4.2 to 11.1 | 0.13 to 0.34 | 0.82, 1.32, 2.29 |
| [0 1 0] | 24.8 | 20.84 | 5.4 to 11.1 | 0.19 to 0.29 | 0.92, 1.32, 2.13 |
| [0 0 1] | 18.8 | 38.93 | 4.3 to 5.5 | 0.10 to 0.17 | 0.84, 0.94, 1.79 |
| [1 1 0] | 27.9 | 19.62 | 4.9 to 10.2 | 0.18 to 0.27 | 0.88, 1.27, 2.23 |
| [1 −1 0] | 27.9 | 19.69 | 4.8 to 10.2 | 0.18 to 0.27 | 0.87, 1.27, 2.23 |
| [1 0 1] | 14.5 | 34.25 | 5.9 to 7.0 | 0.11 to 0.39 | 1.02, 1.17, 1.73 |
| [1 0 −1] | 15.5 | 37.82 | 5.3 to 5.9 | 0.13 to 0.29 | 0.95, 1.04, 1.74 |
| [0 1 1] | 15.6 | 34.09 | 5.1 to 8.0 | 0.10 to 0.37 | 0.98, 1.18, 1.75 |
| [0 1 −1] | 16.8 | 37.24 | 4.6 to 6.6 | 0.09 to 0.28 | 0.90, 1.07, 1.76 |
| [1 1 1] | 14.5 | 31.13 | 5.9 to 9.3 | 0.09 to 0.46 | 1.04, 1.25, 1.77 |
| [1 1 −1] | 14.9 | 36.37 | 5.1 to 7.3 | 0.11 to 0.35 | 0.95, 1.15, 1.72 |
| [1 −1 1] | 14.2 | 33.26 | 5.8 to 8.2 | 0.10 to 0.43 | 1.02, 1.23, 1.73 |
| [1 −1 −1] | 14.5 | 33.61 | 5.5 to 8.6 | 0.10 to 0.41 | 1.00, 1.23, 1.74 |

Over all directions, given as Cartesian unit vectors, Young's modulus runs from 12.4 GPa along (-0.67, 0.01, 0.75) to 29.3 GPa along (0.94, -0.35, 0.02), and the linear compressibility runs from 17.93 per TPa along (1.00, 0.02, 0.06) to 39.63 per TPa along (-0.06, -0.01, 1.00). The shear modulus runs from 4.2 to 11.1 GPa, and Poisson's ratio from 0.09 to 0.52.

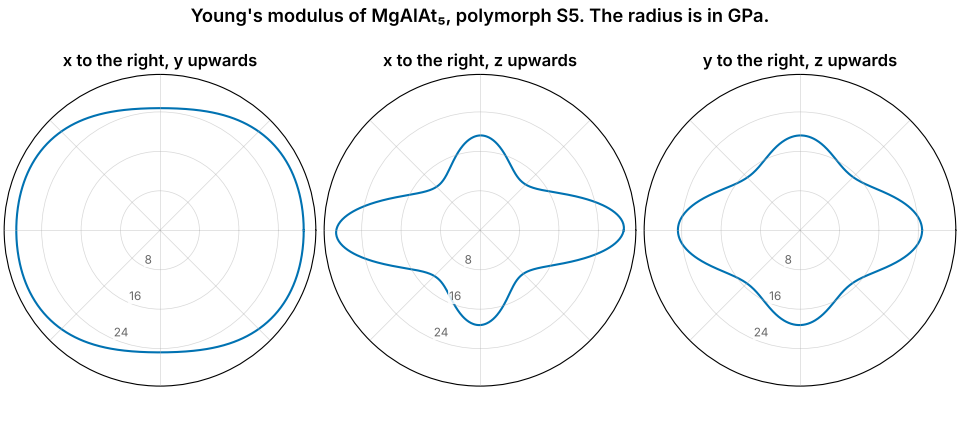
Young's modulus of polymorph S5 along each direction in the three Cartesian planes. An isotropic solid would give three equal circles. Over all directions, in these planes or not, it runs from 12.4 to 29.3 GPa.

### Sound and the Debye temperature

With the standard atomic masses, or that of one of its longest-lived isotopes for an element that has none, the cell's 4404.89 u in 1151.99 Å³ make a density ρ of 6.349 g/cm³. In a polycrystal the longitudinal speed is √((K + 4G/3)/ρ) = 1.921 km/s and the transverse √(G/ρ) = 1.098 km/s. With these as v_l and v_t, Debye's mean speed is v = [(2/v_t³ + 1/v_l³)/3]^(−1/3) = 1.220 km/s. Averaging the single crystal's own 1/v³ over directions gives 1.195 km/s instead. With 28 atoms in the cell, Debye's wave number is k_D = (6π² N/V)^(1/3) = 1.1291 per Å, and the Debye temperature is ħ k_D v/k_B = 105 K. It governs the lattice's heat capacity at low temperatures, and ignores the optical branches.

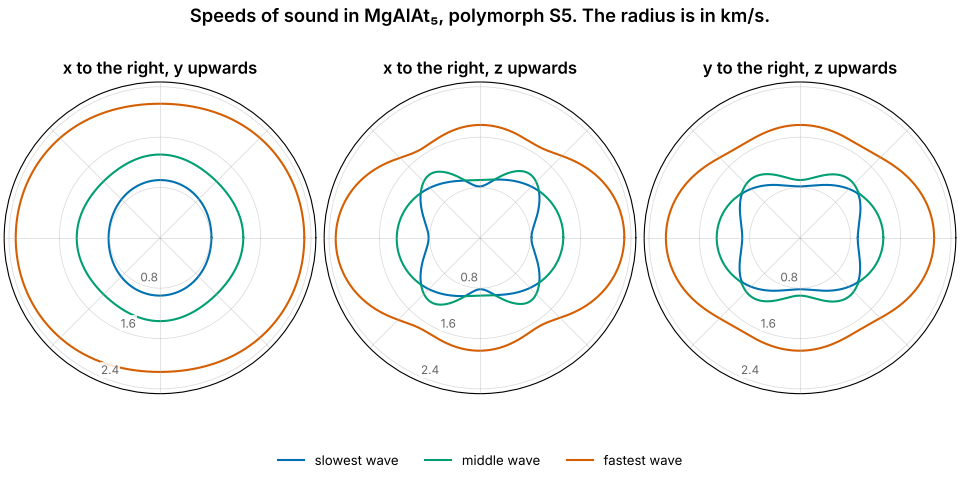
The phase speeds of the three sound waves of polymorph S5 along each direction in the three Cartesian planes. In these planes the slowest falls to 0.82 km/s, and the fastest reaches 2.29 km/s.

For error bars, the working above was repeated on 1,000 tensors. In each, every independent constant was shifted by a Gaussian draw with a standard deviation of 0.20 GPa. The noise in the pressure, 0.14 GPa, was drawn once for all the constants whose indices are both at most 3, and separately for each that has one such index. Half the range that holds the middle 68% of the results gives K = 13.2 ± 0.2 GPa, G = 7.7 ± 0.1 GPa, a Young's modulus of 19.2 ± 0.2 GPa, a Poisson's ratio of 0.258 ± 0.004, a longitudinal speed of 1.92 ± 0.01 km/s, a transverse speed of 1.10 ± 0.01 km/s and a Debye temperature of 105 ± 1 K. These leave out the uncertainty of Hill's mean itself, which the bounds put within ±0.5 GPa for K and ±0.6 GPa for G.

### Films

A film that is held to a substrate has an equal strain e in its plane and no stress on its faces. Its energy per volume is M e², where M is the plane's biaxial modulus, and its strain along the normal is proportional to e. The tensor gives these for the low-index planes:

| plane | biaxial modulus (GPa) | normal strain over e | energy at a misfit of 2% (meV/atom) |
| --- | --- | --- | --- |
| (1 0 0) | 26.3 | -0.47 | 2.7 |
| (0 1 0) | 27.0 | -0.57 | 2.8 |
| (0 0 1) | 39.3 | -0.48 | 4.0 |
| (1 1 0) | 27.2 | -0.49 | 2.8 |
| (1 0 1) | 24.3 | -0.65 | 2.5 |
| (1 0 −1) | 23.0 | -0.80 | 2.4 |
| (1 −1 0) | 27.7 | -0.45 | 2.8 |
| (0 1 1) | 26.1 | -0.67 | 2.7 |
| (0 1 −1) | 25.9 | -0.76 | 2.7 |
| (1 1 1) | 27.0 | -0.51 | 2.8 |
| (1 1 −1) | 25.1 | -0.71 | 2.6 |
| (1 −1 1) | 25.9 | -0.62 | 2.7 |
| (1 −1 −1) | 26.1 | -0.61 | 2.7 |

### How far to trust it

These are the constants of a perfect crystal at 0 K without vibrations. Warming usually softens a crystal, and pores soften a polycrystal much more. No error bar here covers the functional's own error.

## Compression and biaxial strain of MgAlAt5, polymorph S5

The elastic constants hold for small strains. These calculations go further, to see how the crystal stiffens under pressure, which of its bonds give way, and what it would cost to hold it to a substrate. They also follow its gap.

### The set-up

The settings and the unstrained structure are those of the elastic constants: VASP with plane waves up to 600 eV and r²SCAN+rVV10, in a cell of 28 atoms with a 3×2×1 k-mesh. There is no spin polarisation or spin–orbit coupling. Normal stresses first have the finite basis's offset taken off, which the strained cells put at 0.080 GPa, with tension positive, times the unstrained volume over the cell's own. The unstrained cell keeps a stress of -0.009 0.002 0.011 0.000 0.005 0.001 GPa, with tension positive and in the order xx, yy, zz, yz, xz, xy. All pressures, stresses and energies here are counted from the unstrained cell's. A gap is the least over the k-mesh and the two k-points at which an earlier k-mesh had its band edges, so an edge that moved elsewhere, or to another k-point that was equivalent before the strain, would be missed. The k-points are in the calculated cell's reciprocal vectors. A relaxation starts from a guess in the open learned potential PET-MAD, as far as that stays near the start, and DFT takes it to forces under 10 meV/Å, or 20 after eight points. One that doesn't get there may end by repeating its best geometry. For each point the listings have VASP's last cycle, its energy in eV and its stress, and then the largest force. The stress is in kbar, in the order xx, yy, zz, xy, yz, zx, and is positive in compression, so a tenth of the mean of the first three is a pressure in GPa. The unstrained cell's last point was:

```
DAV:  14    -0.124620568324E+04    0.32014E-09   -0.69215E-09   832   0.860E-04
   1 F= -.12462057E+04 E0= -.12462057E+04  d E =-.137389E-15
  in kB      -0.71326    -0.82745    -0.91528    -0.00682    -0.00082    -0.04623
```

The levels, in eV, are:

```
on the mesh  k = 0.0000 0.0000 0.0000  highest filled 1.1690  lowest empty 2.9989
at an edge   k = 0.0000 0.0000 0.0000  highest filled 1.1690  lowest empty 2.9989
```

The gap is 2.9989 − 1.1690 = 1.8299 eV.

### Under pressure

At each pressure the cell and the atoms relax to the least enthalpy, E + PV. The cell keeps its atoms and whatever symmetry it has, so a transition that needs a larger or less symmetric one would not show. Space groups are those found within 0.01 Å.

At a target of -0.30 GPa the points were:

```
point 1
DAV:  10    -0.124614885156E+04    0.25897E-06   -0.76269E-06  1832   0.168E-02
   1 F= -.12461489E+04 E0= -.12461489E+04  d E =-.247897E-11
  in kB      -5.09888    -5.50280    -4.85294    -0.01473    -0.01312    -0.09726
  largest force 17.7 meV/Å
point 2
DAV:  11    -0.124619701307E+04    0.11665E-05   -0.63351E-07  1032   0.899E-03
   1 F= -.12461970E+04 E0= -.12461970E+04  d E =-.688734E-21
  in kB      -2.56878    -2.32814    -2.90462     0.00896     0.00842     0.00322
  largest force 15.8 meV/Å
point 3
DAV:  10    -0.124617921252E+04   -0.16535E-06   -0.96476E-07  1040   0.117E-02
   1 F= -.12461792E+04 E0= -.12461792E+04  d E =-.839293E-17
  in kB      -3.55224    -3.72295    -3.84160    -0.00671    -0.00220    -0.05292
  largest force 5.4 meV/Å
```

The last point's cell, positions and forces are:

```
  volume of cell :     1180.58
      direct lattice vectors                 reciprocal lattice vectors
     7.417100522 -0.000971229  0.005821176     0.134831163 -0.000038371 -0.009676142
     0.002099238  8.779642758 -0.005564169     0.000025823  0.113891035 -0.013900826
     1.301664798  2.212433567 18.129135190    -0.000043286  0.000034968  0.055158670

 POSITION                                       TOTAL-FORCE (eV/Angst)
 -----------------------------------------------------------------------------------
      7.41465      4.06901      0.00794        -0.000124     -0.000001      0.000159
      7.41575      8.45892      0.00513        -0.000123      0.000016      0.000196
      3.71681      6.25823      0.01429        -0.000115     -0.000028      0.000187
      4.99716      4.09330     18.12470        -0.000199      0.000029      0.000292
      2.40992      4.15708      6.59460        -0.000163      0.000360     -0.000055
      6.29710      6.19514     11.54301        -0.000240     -0.000631      0.000125
      6.11771      1.80343      6.59999        -0.000319     -0.000362     -0.000267
      2.58923      8.54846     11.53772         0.000217      0.000559      0.000213
      2.49436      3.99584      9.13921        -0.000039      0.000262     -0.004636
      1.34885      6.22661      5.42394         0.000794     -0.001872      0.000255
      6.24271      6.29254     16.40561        -0.000301      0.000087      0.001262
      2.53552      8.46890     16.41767        -0.000098     -0.000256      0.001000
      7.35789      4.12538     12.71359        -0.000388      0.001876     -0.000064
      6.17817      1.88264      1.72183        -0.000139      0.000128     -0.002398
      6.21160      6.35655      8.99843         0.000172     -0.000285      0.004987
      1.23659      1.90678      5.45600        -0.000876      0.002058      0.002541
      3.65011      1.83728     12.71389        -0.000273     -0.001332      0.000015
      2.47104      4.05897      1.73345         0.000065     -0.000118     -0.001483
      6.20254      1.96644      9.14447        -0.000020     -0.000531     -0.005390
      4.94697      4.05350      5.45910        -0.000885     -0.002410      0.002621
      2.53678      4.08556     16.38437        -0.000223     -0.000036      0.000301
      6.24781     10.66467     16.39968        -0.000173     -0.000007      0.001143
      3.76000      6.29849     12.67855         0.001317      0.002177     -0.002233
      2.46801      8.46654      1.73390         0.000098      0.000176     -0.001679
      2.50331      8.38579      8.99327         0.000180      0.000444      0.005158
      5.05663      8.51458      5.42401         0.000842      0.002048      0.000277
      7.47046      8.44521     12.68187         0.000961     -0.002481     -0.002153
      6.17686      6.26599      1.75465         0.000051      0.000132     -0.000373
 -----------------------------------------------------------------------------------
    total drift:                               -0.000398      0.000149      0.000072
```

The levels, in eV, are:

```
on the mesh  k = 0.0000 0.0000 0.0000  highest filled 0.9737  lowest empty 2.8183
at an edge   k = 0.0000 0.0000 0.0000  highest filled 0.9735  lowest empty 2.8183
```

The gap is 2.8183 − 0.9737 = 1.8446 eV.

At a target of 0.30 GPa the points were:

```
point 1
DAV:  12    -0.124616969115E+04    0.48087E-06   -0.30914E-06  1272   0.118E-02
   1 F= -.12461697E+04 E0= -.12461697E+04  d E =-.454043E-26
  in kB       3.10666     3.20929     2.48256     0.00052     0.01233    -0.02033
  largest force 11.9 meV/Å
point 2
DAV:   8    -0.124618663955E+04   -0.34174E-06   -0.50623E-06  1464   0.239E-02
   1 F= -.12461866E+04 E0= -.12461866E+04  d E =-.525081E-21
  in kB       2.13865     1.87451     2.10475    -0.01270    -0.00322    -0.04605
  largest force 3.4 meV/Å
point 3
DAV:   8    -0.124618555219E+04   -0.74122E-06   -0.17714E-06  1024   0.168E-02
   1 F= -.12461856E+04 E0= -.12461856E+04  d E =-.931296E-17
  in kB       2.12906     2.04966     1.93370    -0.00689    -0.00143    -0.04443
  largest force 2.5 meV/Å
```

The last point's cell, positions and forces are:

```
  volume of cell :     1128.30
      direct lattice vectors                 reciprocal lattice vectors
     7.341975975 -0.001014208  0.008080158     0.136214056 -0.000038457 -0.009945770
     0.002011289  8.673172185 -0.005990684     0.000031571  0.115288242 -0.014215692
     1.294359175  2.184458846 17.718678520    -0.000062106  0.000038996  0.056437347

 POSITION                                       TOTAL-FORCE (eV/Angst)
 -----------------------------------------------------------------------------------
      7.33741      4.01947      0.00942        -0.000087     -0.000026     -0.000018
      7.33838      8.35613      0.00658        -0.000051     -0.000017     -0.000035
      3.67756      6.18179      0.01550         0.000114      0.000084      0.000003
      4.94958      4.04275     17.71409        -0.000045     -0.000115     -0.000084
      2.39430      4.11449      6.44541         0.000358     -0.000256      0.000182
      6.23305      6.11099     11.28375        -0.000096      0.000152     -0.000195
      6.06422      1.77261      6.45234         0.000541      0.000085      0.000144
      2.56318      8.45300     11.27735        -0.000396     -0.000309     -0.000212
      2.47432      3.95197      8.98524        -0.000101     -0.000397      0.002271
      1.31648      6.17228      5.27561        -0.000189      0.000652     -0.000521
      6.18050      6.21526     15.99183         0.000664     -0.000183     -0.000540
      2.51113      8.36391     16.00298         0.000184      0.000062     -0.000671
      7.31127      4.05338     12.45354         0.000643     -0.001141      0.000578
      6.11591      1.86070      1.72668        -0.000598      0.000318      0.000612
      6.15307      6.27373      8.74394        -0.000115      0.000767     -0.001959
      1.24832      1.85952      5.30786         0.000276      0.001209      0.000387
      3.64177      1.83580     12.45344         0.000305      0.000471      0.000313
      2.44651      4.00925      1.73774        -0.000534      0.000249      0.000786
      6.14492      1.93707      8.99197         0.000111      0.000625      0.001837
      4.92177      4.02748      5.31235         0.000151     -0.001399      0.000181
      2.51241      4.03421     15.96744         0.000453      0.000163      0.000026
      6.18615     10.53331     15.98457         0.000449      0.000155      0.000308
      3.70574      6.19798     12.41716         0.000027      0.001172     -0.000319
      2.44307      8.36448      1.73904        -0.000561      0.000037     -0.000267
      2.48244      8.28861      8.73772         0.000024     -0.000529     -0.002473
      4.98575      8.38972      5.27635        -0.000442     -0.000957     -0.000776
      7.37912      8.36570     12.42184        -0.000340     -0.001013     -0.000103
      6.11471      6.19017      1.76212        -0.000748      0.000145      0.000546
 -----------------------------------------------------------------------------------
    total drift:                               -0.000694      0.000944      0.000084
```

The levels, in eV, are:

```
on the mesh  k = 0.0000 0.0000 0.0000  highest filled 1.3411  lowest empty 3.1607
at an edge   k = 0.0000 0.0000 0.0000  highest filled 1.3411  lowest empty 3.1607
```

The gap is 3.1607 − 1.3411 = 1.8196 eV.

At a target of 0.75 GPa the points were:

```
point 1
DAV:  13    -0.124601983055E+04    0.20975E-06   -0.12622E-06  1128   0.124E-02
   1 F= -.12460198E+04 E0= -.12460198E+04  d E =-.650453E-28
  in kB       9.19616     9.50066     8.27101     0.00964     0.02297    -0.08769
  largest force 28.7 meV/Å
point 2
DAV:  11    -0.124611086097E+04    0.10091E-06   -0.56707E-07  1024   0.882E-03
   1 F= -.12461109E+04 E0= -.12461109E+04  d E =-.541177E-16
  in kB       5.63413     5.35412     5.77587    -0.01263     0.00399    -0.02754
  largest force 14.0 meV/Å
point 3
DAV:   9    -0.124609061516E+04    0.58064E-06   -0.82119E-07  1024   0.106E-02
   1 F= -.12460906E+04 E0= -.12460906E+04  d E =-.604305E-15
  in kB       6.66390     6.53853     6.41276    -0.00879    -0.00087    -0.03617
  largest force 3.4 meV/Å
```

The last point's cell, positions and forces are:

```
  volume of cell :     1098.09
      direct lattice vectors                 reciprocal lattice vectors
     7.290820975 -0.000676802  0.007466806     0.137169063 -0.000044648 -0.010059506
     0.002384910  8.605570944 -0.005674391     0.000025529  0.116194296 -0.014395120
     1.284219061  2.167973227 17.501688165    -0.000058513  0.000037692  0.057136970

 POSITION                                       TOTAL-FORCE (eV/Angst)
 -----------------------------------------------------------------------------------
      7.28649      3.98855      0.00861        -0.000079     -0.000076     -0.000142
      7.28730      8.29132      0.00680         0.000380      0.000095     -0.001016
      3.65208      6.13336      0.01527        -0.000067      0.000301      0.000625
      4.91402      4.01231     17.49655        -0.000504     -0.000132     -0.000392
      2.37848      4.08948      6.37050        -0.000409      0.001508     -0.001216
      6.18817      6.05745     11.14170         0.000510     -0.001455      0.001226
      6.02281      1.75380      6.37698        -0.000232     -0.001477     -0.001101
      2.54404      8.39298     11.13516         0.000057      0.001299      0.000883
      2.45658      3.92460      8.90704        -0.000045     -0.000979     -0.001243
      1.29310      6.14008      5.19893         0.000871     -0.001170      0.000614
      6.13490      6.16752     15.77169        -0.000514     -0.000459     -0.001630
      2.49124      8.29927     15.78382        -0.000081     -0.000242     -0.002479
      7.27378      4.00694     12.31320        -0.000838      0.000903     -0.000585
      6.07477      1.84704      1.72833        -0.000090     -0.000507      0.002334
      6.10973      6.22149      8.60508        -0.000230      0.001384      0.001567
      1.24955      1.83394      5.23117         0.000970      0.000213      0.000419
      3.63062      1.83535     12.31313        -0.000821     -0.001621     -0.000221
      2.43117      3.97828      1.74012         0.001080     -0.000318      0.002364
      6.10138      1.91881      8.91341         0.000344      0.000584     -0.001371
      4.89775      4.00975      5.23604         0.001019     -0.001128      0.000430
      2.49228      4.00332     15.74781        -0.000887      0.000422     -0.003083
      6.14073     10.45152     15.76518        -0.000490     -0.000351     -0.002126
      3.66909      6.13726     12.27647        -0.001039      0.000747     -0.000802
      2.42772      8.29967      1.74150         0.000542      0.000429      0.002286
      2.46483      8.22731      8.59872        -0.000508     -0.000382      0.001338
      4.93677      8.31137      5.19856         0.000593      0.002126      0.001128
      7.31733      8.31297     12.28099        -0.001068     -0.000277     -0.000736
      6.07364      6.14188      1.76422         0.001535      0.000563      0.002930
 -----------------------------------------------------------------------------------
    total drift:                                0.000528     -0.001489      0.002064
```

The levels, in eV, are:

```
on the mesh  k = 0.0000 0.0000 0.0000  highest filled 1.5726  lowest empty 3.3830
at an edge   k = 0.0000 0.0000 0.0000  highest filled 1.5728  lowest empty 3.3830
```

The gap is 3.3830 − 1.5728 = 1.8102 eV.

At a target of 1.00 GPa the points were:

```
point 1
DAV:  15    -0.124590225073E+04    0.61509E-06   -0.19203E-06  1104   0.121E-02
   1 F= -.12459023E+04 E0= -.12459023E+04  d E =-.944305E-17
  in kB      11.93347    12.40136    10.89650     0.01973     0.04263    -0.17318
  largest force 37.6 meV/Å
point 2
DAV:  10    -0.124603374983E+04   -0.83298E-06   -0.10711E-06  1072   0.103E-02
   1 F= -.12460337E+04 E0= -.12460337E+04  d E =-.505468E-15
  in kB       8.41604     8.16953     8.36105    -0.01760    -0.01441     0.00654
  largest force 19.2 meV/Å
point 3
DAV:   8    -0.124601055354E+04   -0.56539E-06   -0.12793E-06  1096   0.111E-02
   1 F= -.12460106E+04 E0= -.12460106E+04  d E =-.146564E-14
  in kB       9.16443     9.03834     8.99295    -0.01090     0.00161    -0.06423
  largest force 3.1 meV/Å
```

The last point's cell, positions and forces are:

```
  volume of cell :     1083.33
      direct lattice vectors                 reciprocal lattice vectors
     7.264120753 -0.000685830  0.008662166     0.137675002 -0.000045066 -0.010143722
     0.002360619  8.571726192 -0.006042570     0.000028274  0.116652404 -0.014474981
     1.282602293  2.158600201 17.398445192    -0.000068534  0.000040536  0.057476423

 POSITION                                       TOTAL-FORCE (eV/Angst)
 -----------------------------------------------------------------------------------
      7.25995      3.97267      0.00925        -0.000557      0.000184      0.000934
      7.26080      8.25860      0.00762        -0.000222     -0.000188     -0.000628
      3.63815      6.10873      0.01491         0.000712      0.000430      0.000739
      4.89956      3.99602     17.39412        -0.000189     -0.000310      0.000086
      2.37217      4.07524      6.33417        -0.000161      0.000458      0.000221
      6.16592      6.03089     11.07575         0.000526     -0.000960      0.000008
      6.00289      1.74355      6.34163         0.000345     -0.001114      0.000084
      2.53559      8.36293     11.06833        -0.000442      0.000242     -0.000341
      2.44964      3.91036      8.86875        -0.000262     -0.000197     -0.000499
      1.28219      6.12132      5.16230        -0.000119     -0.000243      0.000679
      6.11486      6.14184     15.66746        -0.000775     -0.000613     -0.000708
      2.48451      8.26555     15.67821         0.000010     -0.000068     -0.000196
      7.25614      3.98480     12.24737         0.000317     -0.000138     -0.000387
      6.05307      1.83984      1.73117         0.000653     -0.000736      0.000436
      6.08884      6.19504      8.54112        -0.000188      0.001254      0.000826
      1.25195      1.81953      5.19475         0.000969      0.000035      0.000340
      3.62646      1.83474     12.24704         0.000039     -0.000736     -0.000614
      2.42287      3.96309      1.74176         0.001247      0.000516      0.000608
      6.08134      1.90910      8.87599        -0.000218      0.001364     -0.001035
      4.88701      3.99916      5.19963         0.000477     -0.000217      0.001070
      2.48554      3.98665     15.64461        -0.000856      0.000751     -0.002914
      6.12088     10.40954     15.66149        -0.000849      0.000099     -0.002218
      3.65116      6.10712     12.21040        -0.000160      0.000045     -0.001620
      2.41970      8.26698      1.74211         0.000220     -0.000443      0.001812
      2.45707      8.19643      8.53400         0.000296     -0.000318      0.000699
      4.91221      8.27170      5.16280        -0.000360     -0.000021      0.000186
      7.28641      8.28654     12.21496        -0.001223      0.000463     -0.000106
      6.05217      6.11758      1.76500         0.000771      0.000461      0.002539
 -----------------------------------------------------------------------------------
    total drift:                               -0.000611      0.001241      0.002862
```

The levels, in eV, are:

```
on the mesh  k = 0.0000 0.0000 0.0000  highest filled 1.6919  lowest empty 3.4992
at an edge   k = 0.0000 0.0000 0.0000  highest filled 1.6920  lowest empty 3.4992
```

The gap is 3.4992 − 1.6920 = 1.8072 eV.

At a target of 2.00 GPa the points were:

```
point 1
DAV:  12    -0.124528648123E+04    0.13228E-05   -0.15661E-06  1152   0.214E-02
   1 F= -.12452865E+04 E0= -.12452865E+04  d E =-.231906E-32
  in kB      24.01475    24.93952    23.24975     0.03703     0.06281    -0.21327
  largest force 80.2 meV/Å
point 2
DAV:  10    -0.124565048145E+04    0.47919E-07   -0.12449E-06  1128   0.122E-02
   1 F= -.12456505E+04 E0= -.12456505E+04  d E =-.305244E-27
  in kB      17.72747    17.46026    17.88037    -0.02572    -0.01604    -0.08602
  largest force 18.8 meV/Å
point 3
DAV:   8    -0.124558502977E+04    0.54380E-06   -0.23245E-06  1152   0.195E-02
   1 F= -.12455850E+04 E0= -.12455850E+04  d E =-.674843E-25
  in kB      19.11558    18.94241    18.88059    -0.00165     0.00173    -0.06911
  largest force 5.8 meV/Å
```

The last point's cell, positions and forces are:

```
  volume of cell :     1037.10
      direct lattice vectors                 reciprocal lattice vectors
     7.171657215 -0.000286607  0.011462517     0.139454364 -0.000053546 -0.010373950
     0.002781912  8.453451222 -0.006236521     0.000028250  0.118284013 -0.014717423
     1.273414842  2.128250558 17.107205750    -0.000093430  0.000043157  0.058456486

 POSITION                                       TOTAL-FORCE (eV/Angst)
 -----------------------------------------------------------------------------------
      7.16786      3.91953      0.01206         0.000225     -0.000221      0.000558
      7.16940      8.14624      0.00986         0.000066     -0.000151     -0.000312
      3.59181      6.02412      0.01249         0.000738      0.000602      0.001398
      4.84589      3.94332     17.10836        -0.000563     -0.000718     -0.001315
      2.34471      4.02821      6.23442         0.001283     -0.001775     -0.003692
      6.09295      5.93914     10.88669        -0.002079     -0.002696      0.004690
      5.93006      1.71163      6.24305         0.000311     -0.003484     -0.004225
      2.50805      8.25519     10.87760        -0.001124      0.000407      0.004633
      2.42153      3.85750      8.76108        -0.001323      0.001233      0.000576
      1.24301      6.05976      5.06051        -0.001355      0.001797      0.000129
      6.04354      6.05459     15.37250        -0.001504      0.000410     -0.000865
      2.45932      8.15174     15.38060        -0.001108     -0.000784     -0.000741
      7.19425      3.90695     12.06004         0.002077     -0.001802      0.001391
      5.97861      1.81611      1.74029         0.000441     -0.000550      0.000758
      6.01159      6.10147      8.35975         0.002467      0.003289     -0.002101
      1.25506      1.77492      5.09143         0.000515      0.000363      0.000302
      3.61050      1.83025     12.05939         0.001211      0.001632     -0.000644
      2.39393      3.91273      1.74801         0.001570     -0.000814      0.001351
      6.00638      1.87430      8.77011        -0.000511      0.003318      0.000884
      4.84333      3.96402      5.09796         0.001634      0.001257      0.001004
      2.46071      3.93227     15.35359        -0.001580      0.000464     -0.002149
      6.04949     10.26792     15.37049        -0.001021     -0.001240     -0.002723
      3.59414      6.00248     12.02245        -0.001127     -0.000413      0.000578
      2.39132      8.15299      1.74436         0.000485      0.000323      0.002281
      2.42589      8.08426      8.35134         0.002426      0.001040     -0.001614
      4.82725      8.13642      5.06200        -0.002195     -0.002136     -0.001770
      7.18322      8.19145     12.03017        -0.001759      0.000419     -0.000875
      5.97694      6.03475      1.76720         0.001798      0.000229      0.002493
 -----------------------------------------------------------------------------------
    total drift:                                0.000403      0.000095     -0.001200
```

The levels, in eV, are:

```
on the mesh  k = 0.0000 0.0000 0.0000  highest filled 2.0934  lowest empty 3.8985
at an edge   k = 0.0000 0.0000 0.0000  highest filled 2.0938  lowest empty 3.8986
```

The gap is 3.8985 − 2.0938 = 1.8047 eV.

Together, the points are:

| pressure (GPa) | volume (Å³/atom) | energy (meV/atom) | a, b, c (Å) | space group | gap (eV) | Al–At (Å) | Mg–At (Å) |
| --- | --- | --- | --- | --- | --- | --- | --- |
| -0.291 | 42.164 | 0.95 | 7.4171, 8.7796, 18.3100 | P-1 | 1.845 | 2.6794 | 3.0438 |
| 0.000 | 41.142 | 0.00 | 7.3783, 8.7243, 18.0769 | P-1 | 1.830 | 2.6762 | 3.0333 |
| 0.287 | 40.296 | 0.72 | 7.3420, 8.6732, 17.8997 | P-1 | 1.820 | 2.6729 | 3.0237 |
| 0.740 | 39.218 | 4.11 | 7.2908, 8.6056, 17.6821 | P-1 | 1.810 | 2.6684 | 3.0102 |
| 0.993 | 38.690 | 6.97 | 7.2641, 8.5717, 17.5787 | P-1 | 1.807 | 2.6656 | 3.0032 |
| 1.989 | 37.039 | 22.17 | 7.1717, 8.4535, 17.2861 | P1 | 1.805 | 2.6555 | 2.9788 |

By 1.99 GPa the crystal's lengths have changed by -3.44% on average, and its mean bond lengths by -0.77% for Al–At and -1.80% for Mg–At. The columns of bonds follow the same pairs of atoms at every pressure, those that at rest are within 1.2 times an atom's nearest distance and under 1 Å longer than the sum of the covalent radii, or else under 1.1 times that sum, counting only a cation's distances to anions. No kind of bond shortens nearly as much as the cell, so the volume is lost largely by bending or from the spaces between the polyhedra.

The Birch–Murnaghan equation of third order is P = (3K/2)(x⁷ − x⁵)[1 + (3/4)(K′ − 4)(x² − 1)], with x = (V₀/V)^(1/3). With V₀ held at 41.142 Å³/atom, a fit to 6 points gives K = 12.92 ± 0.04 GPa and K′ = 7.43 ± 0.07, where the error bars are the standard errors of the fit. It returns the pressures -0.289 0.000 0.290 0.738 0.995 1.988 GPa, and misses none by more than 0.003. The same equation fitted to the energies, with V₀ free, gives V₀ = 41.137 Å³/atom, K = 12.8 GPa and K′ = 7.87. A single crystal under pressure has the same stress everywhere, so K should equal Reuss's bound from the elastic tensor, which is 12.8 GPa.

The parabola through the three points nearest to zero pressure gives the gap a slope of -43.2 ± 5.2 meV/GPa. Against the logarithm of the volume the slope, which is the gap's deformation potential, is +0.543 ± 0.004 eV. The error bar is the largest change as further points join the fit.

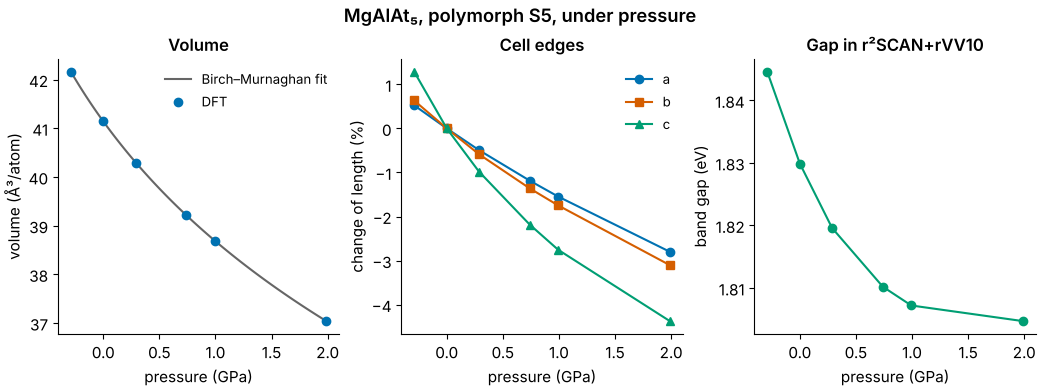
The volume of polymorph S5 against pressure (left), and the change in its cell's edges (middle) and its gap in DFT (right). That is the conventional P-1 cell of these runs, whose a, b and c at rest are 7.38, 8.72 and 18.08 Å. At 1.99 GPa the volume is 10.0% smaller than at rest.

### As a strained film

The (0 0 1) planes are the lattice's most widely spaced, with the normal (0.00, 0.00, 1.00), and are the one orientation tried for a film. That plane is stretched or squeezed equally in all directions, as a substrate would hold it, with a positive misfit for a stretch, while the atoms, the thickness and the tilt of the cell's third axis relax. The cell is bulk crystal, with no surface or interface.

At a misfit of -3.0% the points were:

```
point 1
DAV:  13    -0.124591243422E+04    0.96060E-06   -0.10669E-06  1056   0.113E-02
   1 F= -.12459124E+04 E0= -.12459124E+04  d E =-.464447E-34
  in kB      14.58568    12.86328    -1.27262    -0.00510    -0.00806    -0.04599
  largest force 32.6 meV/Å
point 2
DAV:   9    -0.124591356058E+04   -0.87799E-07   -0.13192E-06  1040   0.123E-02
   1 F= -.12459136E+04 E0= -.12459136E+04  d E =-.359577E-25
  in kB      14.39607    12.83770    -1.11880     0.00999    -0.01388    -0.00687
  largest force 12.5 meV/Å
point 3
DAV:   9    -0.124591357079E+04    0.92748E-06   -0.15463E-06   984   0.139E-02
   1 F= -.12459136E+04 E0= -.12459136E+04  d E =-.293341E-26
  in kB      14.49211    12.93198    -0.98132     0.00399     0.00003    -0.05872
  largest force 9.7 meV/Å
point 4
DAV:   8    -0.124591365527E+04   -0.16714E-06   -0.94921E-06  1904   0.156E-02
   1 F= -.12459137E+04 E0= -.12459137E+04  d E =-.997144E-26
  in kB      14.55369    13.00857    -0.86544     0.00150    -0.01418    -0.02692
  largest force 4.3 meV/Å
```

The last point's cell, positions and forces are:

```
  volume of cell :     1099.32
      direct lattice vectors                 reciprocal lattice vectors
     7.156979286 -0.001047446  0.009924936     0.139737258 -0.000037202 -0.009743414
     0.001890255  8.462583291 -0.005202160     0.000036555  0.118158680 -0.013890184
     1.266175437  2.133352981 18.150979774    -0.000076398  0.000033885  0.055094791

 POSITION                                       TOTAL-FORCE (eV/Angst)
 -----------------------------------------------------------------------------------
      7.15363      3.92149      0.01187         0.001030     -0.000414      0.000063
      7.15480      8.15281      0.01005         0.000922     -0.000475     -0.000446
      3.58307      6.03026      0.01022         0.001144     -0.000530     -0.000019
      3.56735      1.81382      0.00431         0.000934     -0.000279     -0.000142
      2.34957      4.03952      6.61569         0.000099     -0.001425     -0.000389
      6.06314      5.94021     11.54762         0.000812      0.000394      0.000796
      5.92722      1.70808      6.62228         0.000279      0.000891     -0.000205
      2.48535      8.27109     11.54232         0.000631     -0.000814      0.000395
      2.41398      3.87857      9.15437         0.001824     -0.000246      0.000594
      1.24661      6.06424      5.41928        -0.000819     -0.000373      0.000250
      6.02848      6.05879     16.38086         0.000115      0.000340      0.000492
      2.45083      8.16578     16.38690         0.000077     -0.000344     -0.000756
      7.16722      3.91530     12.74295         0.000614     -0.000787      0.000828
      5.96645      1.81190      1.77853        -0.004015      0.001646     -0.000170
      5.99592      6.10256      9.00906         0.001150     -0.001390     -0.000186
      1.26697      1.77791      5.45650         0.000120     -0.002030     -0.001579
      3.58890      1.83187     12.74403         0.000576     -0.000043      0.000469
      2.38852      3.91857      1.78409        -0.002042      0.002017      0.001307
      5.99178      1.87105      9.16086         0.002600     -0.001345      0.000325
      4.84688      3.96956      5.46147         0.000270      0.000773     -0.001675
      2.45133      3.93842     16.36871        -0.000530      0.001916     -0.000616
      6.03175     10.28289     16.38187        -0.001226      0.000257     -0.002301
      3.56627      6.00959     12.70270        -0.000030     -0.001370      0.001886
      2.38760      8.15722      1.77890        -0.002846      0.001617     -0.000565
      2.41786      8.10991      9.00372         0.001286     -0.000152     -0.000600
      4.82445      8.14693      5.42071        -0.000642     -0.000768     -0.000109
      7.14585      8.20109     12.70824         0.000272      0.001214      0.002232
      5.96585      6.03866      1.79661        -0.002604      0.001720      0.000121
 -----------------------------------------------------------------------------------
    total drift:                               -0.006348      0.010192     -0.005673
```

The levels, in eV, are:

```
on the mesh  k = 0.0000 0.0000 0.0000  highest filled 1.6973  lowest empty 3.4571
at an edge   k = 0.0000 0.0000 0.0000  highest filled 1.6973  lowest empty 3.4571
```

The gap is 3.4571 − 1.6973 = 1.7598 eV.

At a misfit of -1.5% the points were:

```
point 1
DAV:  11    -0.124613643091E+04   -0.11983E-05   -0.10175E-05  1952   0.242E-02
   1 F= -.12461364E+04 E0= -.12461364E+04  d E =-.130052E-20
  in kB       6.15122     5.20493    -1.12988    -0.00866    -0.00451    -0.04806
  largest force 16.6 meV/Å
point 2
DAV:   9    -0.124613661048E+04   -0.11458E-05   -0.15258E-06  1000   0.110E-02
   1 F= -.12461366E+04 E0= -.12461366E+04  d E =-.110050E-16
  in kB       6.13642     5.28361    -0.91560     0.00388    -0.00089    -0.01763
  largest force 10.6 meV/Å
point 3
DAV:   9    -0.124613667923E+04   -0.30790E-06   -0.94351E-07  1008   0.116E-02
   1 F= -.12461367E+04 E0= -.12461367E+04  d E =-.118450E-14
  in kB       6.19522     5.34172    -0.88134    -0.00042    -0.00637    -0.03995
  largest force 5.9 meV/Å
```

The last point's cell, positions and forces are:

```
  volume of cell :     1125.52
      direct lattice vectors                 reciprocal lattice vectors
     7.267654665 -0.001063939  0.009752913     0.137609129 -0.000037410 -0.009809001
     0.001919972  8.593447549 -0.005839339     0.000035795  0.116358224 -0.013980210
     1.285207500  2.164881363 18.021742684    -0.000074459  0.000037722  0.055489308

 POSITION                                       TOTAL-FORCE (eV/Angst)
 -----------------------------------------------------------------------------------
      7.26490      3.98243      0.01163         0.000167     -0.000291      0.000040
      7.26594      8.27924      0.00848         0.000067     -0.000233      0.000038
      3.64040      6.12446      0.01285         0.000405      0.000083     -0.000149
      4.90687      4.00640     18.02219         0.000295     -0.000580      0.000286
      2.37652      4.08705      6.56058        -0.000099      0.000833      0.001874
      6.16481      6.04450     11.47349         0.000214      0.000607     -0.000816
      6.00965      1.74677      6.56718        -0.000147     -0.000049      0.001867
      2.53128      8.38558     11.46694         0.001425      0.000279     -0.000257
      2.45134      3.92547      9.10146        -0.000189      0.001611     -0.002171
      1.28539      6.13150      5.38010         0.005683     -0.000715     -0.000179
      6.12390      6.15426     16.27519        -0.003749     -0.000009     -0.004523
      2.49124      8.28889     16.28252        -0.004064      0.000727     -0.001877
      7.25538      3.99989     12.65399        -0.000205      0.000919     -0.000200
      6.05631      1.84153      1.75271        -0.000295      0.000213      0.003075
      6.09082      6.20760      8.93287        -0.000357     -0.001823      0.000277
      1.25736      1.82701      5.41287        -0.000090     -0.000626      0.000523
      3.62221      1.83527     12.65369        -0.000388     -0.001294      0.000512
      2.42355      3.97623      1.75996         0.001192      0.000175      0.001086
      6.08428      1.91033      9.10786         0.000934     -0.001018     -0.001180
      4.89275      4.00675      5.41808        -0.000078      0.000630      0.000023
      2.49184      3.99802     16.25652        -0.005013      0.000272     -0.003077
      6.12793     10.43892     16.27154        -0.002949     -0.000117     -0.002392
      3.64856      6.12535     12.61582         0.000525     -0.000398      0.000434
      2.42132      8.28523      1.75760         0.000810      0.000801      0.000775
      2.45729      8.22283      8.92632        -0.000642      0.000669      0.000019
      4.91850      8.29694      5.38107         0.005208     -0.001061      0.001387
      7.28367      8.30486     12.62121         0.001469      0.000077      0.000475
      6.05548      6.13274      1.77823        -0.000129      0.000318      0.004127
 -----------------------------------------------------------------------------------
    total drift:                               -0.002410     -0.001452     -0.004646
```

The levels, in eV, are:

```
on the mesh  k = 0.0000 0.0000 0.0000  highest filled 1.4270  lowest empty 3.2216
at an edge   k = 0.0000 0.0000 0.0000  highest filled 1.4270  lowest empty 3.2216
```

The gap is 3.2216 − 1.4270 = 1.7946 eV.

At a misfit of +1.5% the points were:

```
point 1
DAV:  12    -0.124614778886E+04    0.66232E-06   -0.48498E-06  1464   0.140E-02
   1 F= -.12461478E+04 E0= -.12461478E+04  d E =-.494330E-15
  in kB      -6.35074    -5.65918    -0.72886    -0.00507     0.00177    -0.07243
  largest force 16.6 meV/Å
point 2
DAV:   7    -0.124614801021E+04   -0.21282E-07   -0.13815E-05  2088   0.336E-02
   1 F= -.12461480E+04 E0= -.12461480E+04  d E =-.212787E-31
  in kB      -6.41939    -5.82744    -0.93985    -0.00185     0.00503    -0.01954
  largest force 5.1 meV/Å
```

The last point's cell, positions and forces are:

```
  volume of cell :     1178.25
      direct lattice vectors                 reciprocal lattice vectors
     7.489011737 -0.001101323  0.002628144     0.133532408 -0.000036278 -0.009820286
     0.001978128  8.855177070 -0.005814557     0.000021582  0.112918974 -0.014179585
     1.307168360  2.230697220 17.766122965    -0.000019746  0.000036962  0.056283713

 POSITION                                       TOTAL-FORCE (eV/Angst)
 -----------------------------------------------------------------------------------
      7.48557      4.10355      0.00397         0.000122      0.000224      0.000313
      7.48665      8.53121      0.00002        -0.000235      0.000293      0.000548
      3.75553      6.31256      0.01235        -0.001894     -0.000353      0.004697
      5.03416      4.12634     17.75623         0.000661      0.000866     -0.001516
      2.42301      4.18365      6.45955         0.000154     -0.000363     -0.002298
      6.36195      6.25668     11.31380         0.000111      0.000356      0.001019
      6.16668      1.82736      6.46260         0.000130      0.000595     -0.001571
      2.61877      8.61352     11.30977        -0.000312     -0.000684      0.000823
      2.51482      4.01942      9.00287         0.000871     -0.000703      0.000141
      1.37837      6.26617      5.29733        -0.001399     -0.002034     -0.000257
      6.29496      6.35007     16.06257        -0.000034     -0.000654     -0.003404
      2.55135      8.53824     16.07874        -0.000835      0.000277     -0.003098
      7.40381      4.17371     12.47765        -0.000507      0.000386      0.000518
      6.23727      1.90043      1.69173         0.001271      0.000009      0.000851
      6.27224      6.42175      8.77047         0.000586      0.000522      0.001667
      1.22229      1.94206      5.32856         0.000128      0.000854      0.001053
      3.66127      1.83900     12.48061         0.000810     -0.001368      0.000505
      2.49437      4.08924      1.70784         0.000322      0.000949      0.001364
      6.25899      1.99371      9.00571         0.000904      0.000612     -0.000458
      4.96865      4.06905      5.33020        -0.000495     -0.000429      0.001363
      2.55448      4.11957     16.03321        -0.000813     -0.000329     -0.000989
      6.30147     10.75356     16.04963        -0.000777      0.000421     -0.001053
      3.81613      6.37187     12.44240         0.000474      0.000768     -0.000891
      2.48991      8.54081      1.71338         0.001024     -0.000444     -0.000167
      2.52796      8.44749      8.76660         0.001003     -0.000940      0.001582
      5.12281      8.60184      5.29284        -0.001529      0.002225     -0.000810
      7.56354      8.49780     12.44453         0.000167     -0.001554     -0.000069
      6.23444      6.32046      1.73669         0.000093      0.000498      0.000138
 -----------------------------------------------------------------------------------
    total drift:                               -0.001237      0.001517     -0.001392
```

The levels, in eV, are:

```
on the mesh  k = 0.0000 0.0000 0.0000  highest filled 0.9269  lowest empty 2.7881
at an edge   k = 0.0000 0.0000 0.0000  highest filled 0.9270  lowest empty 2.7882
```

The gap is 2.7881 − 0.9270 = 1.8611 eV.

At a misfit of +3.0% the points were:

```
point 1
DAV:  10    -0.124598306985E+04    0.13996E-05   -0.64612E-06  1648   0.158E-02
   1 F= -.12459831E+04 E0= -.12459831E+04  d E =-.149005E-27
  in kB     -11.29044    -9.76758    -0.68702     0.00138     0.01209    -0.21709
  largest force 35.3 meV/Å
point 2
DAV:  10    -0.124598411614E+04    0.54743E-06   -0.81664E-07  1024   0.969E-03
   1 F= -.12459841E+04 E0= -.12459841E+04  d E =-.384948E-19
  in kB     -11.04799    -9.66095    -0.35103    -0.01282     0.00672    -0.04874
  largest force 11.4 meV/Å
point 3
DAV:   8    -0.124598503581E+04   -0.13702E-05   -0.24649E-06  1224   0.173E-02
   1 F= -.12459850E+04 E0= -.12459850E+04  d E =-.124226E-17
  in kB     -10.99461    -9.64346    -0.76046    -0.01227    -0.00062    -0.01135
  largest force 9.8 meV/Å
point 4
DAV:   8    -0.124598506388E+04   -0.67489E-06   -0.15805E-06  1040   0.172E-02
   1 F= -.12459851E+04 E0= -.12459851E+04  d E =-.548313E-17
  in kB     -10.93321    -9.57118    -0.86136    -0.00392     0.00401    -0.06036
  largest force 2.2 meV/Å
```

The last point's cell, positions and forces are:

```
  volume of cell :     1204.89
      direct lattice vectors                 reciprocal lattice vectors
     7.599673769 -0.001118354  0.001355586     0.131586352 -0.000034777 -0.009873152
     0.002004990  8.986042461 -0.004930701     0.000018924  0.111275849 -0.014289379
     1.324342760  2.265313331 17.642455219    -0.000010105  0.000031102  0.056678218

 POSITION                                       TOTAL-FORCE (eV/Angst)
 -----------------------------------------------------------------------------------
      7.59524      4.16491      0.00370        -0.000288     -0.000137     -0.000925
      7.59633      8.65797      0.00068        -0.000134     -0.000102     -0.000200
      3.81009      6.40571      0.02444         0.000883      0.000645     -0.001821
      5.10507      4.19042     17.62265        -0.001244     -0.000751      0.001650
      2.44893      4.23383      6.41379        -0.000412      0.000695      0.001029
      6.46517      6.36127     11.23361         0.000501      0.000180     -0.000846
      6.24743      1.86810      6.41799        -0.000280     -0.000165      0.000904
      2.66674      8.72837     11.22949         0.000381     -0.000114     -0.000647
      2.54639      4.06620      8.95820        -0.000498      0.000383     -0.000798
      1.43936      6.33404      5.25107        -0.000376     -0.001195      0.000932
      6.38736      6.45545     15.96222        -0.000044      0.000176      0.001153
      2.58844      8.66400     15.98547         0.000336      0.000030      0.001289
      7.47299      4.26047     12.39663         0.000847      0.000651     -0.001110
      6.32647      1.93198      1.66209        -0.000348      0.000178     -0.000839
      6.36917      6.53002      8.68928        -0.000038     -0.000578      0.000882
      1.20335      2.00947      5.28927         0.000033     -0.000874     -0.001519
      3.67698      1.84041     12.39777         0.000566     -0.001039     -0.000607
      2.52801      4.14059      1.68500        -0.000063     -0.000142     -0.000323
      6.34599      2.03663      8.96212        -0.000305     -0.000228     -0.000634
      5.00655      4.09302      5.29092         0.000263      0.000465     -0.001294
      2.59281      4.18141     15.92387         0.000531      0.000296     -0.000547
      6.39489     10.90980     15.94793         0.000475     -0.000060      0.000449
      3.90788      6.50375     12.35687         0.000006     -0.000900      0.000980
      2.52206      8.67229      1.69460        -0.000350      0.000230     -0.000214
      2.56936      8.55947      8.68536        -0.000019      0.000253      0.000655
      5.23640      8.75644      5.24963        -0.000447      0.000714      0.000621
      7.71129      8.58505     12.35897         0.000173      0.001513      0.000746
      6.32199      6.41479      1.72348        -0.000148     -0.000122      0.001036
 -----------------------------------------------------------------------------------
    total drift:                               -0.000144     -0.000285     -0.000110
```

The levels, in eV, are:

```
on the mesh  k = 0.0000 0.0000 0.0000  highest filled 0.6967  lowest empty 2.5856
at an edge   k = 0.0000 0.0000 0.0000  highest filled 0.6970  lowest empty 2.5857
```

The gap is 2.5856 − 0.6970 = 1.8886 eV.

The stress that the unstrained cell keeps does work on any strain, which would favour one sign. So the strain energy is the energy less V₀ σ₀:ε, where ε is the whole strain of the relaxed cell. Together, the points are:

| misfit (%) | energy (meV/atom) | strain energy (meV/atom) | from the elastic tensor (meV/atom) | mean tension in the plane (GPa) | strain along the normal (%) | space group | gap (eV) |
| --- | --- | --- | --- | --- | --- | --- | --- |
| -3.0 | 10.43 | 10.34 | 9.08 | -1.459 | 1.42 | P-1 | 1.760 |
| -1.5 | 2.46 | 2.42 | 2.27 | -0.656 | 0.70 | P-1 | 1.795 |
| 0.0 | 0.00 | 0.00 | 0.00 | 0.000 | 0.00 | P-1 | 1.830 |
| 1.5 | 2.06 | 2.11 | 2.27 | 0.537 | -0.72 | P-1 | 1.861 |
| 3.0 | 7.88 | 7.97 | 9.08 | 0.952 | -1.41 | P-1 | 1.889 |

The elastic tensor gives this plane a biaxial modulus M of 39.3 GPa, an energy of M e² per volume, and a strain along the normal of -0.48 e. The strain energies depart from that as the response stops being linear.

A strain can split a band edge or change which band it is, so the gap's slope is given for each side, from the unstrained point and the nearest other. For each 1% by which the misfit rises it is +23.5 ± 0.2 meV when squeezed and +21 ± 1 meV when stretched. The error bar is the change when the further point is used instead.

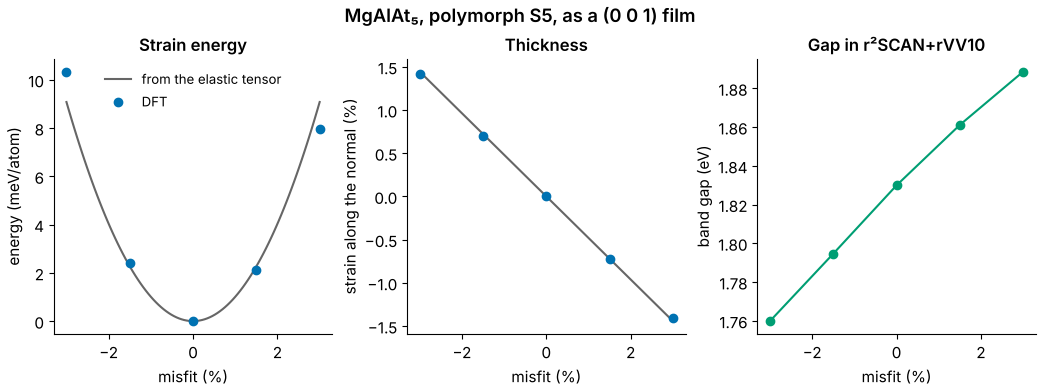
The strain energy of polymorph S5 when its (0 0 1) plane is stretched or squeezed equally in all directions (left), and its strain along the normal (middle) and its gap in DFT (right). The grey lines are what the elastic tensor predicts.

The gap's slope and its deformation potential come from the same points, yet the deformation potential has a far tighter error bar. That one is probably small by chance.

### How far to trust it

The error bars are those of the fits, and leave out the functional's error and the effect of temperature. These runs follow this polymorph alone, in its own cell and symmetry, so they would miss most transitions. These gaps are those of r²SCAN+rVV10, which are usually too small, so their changes mean more than their sizes.

## Ideal strength of MgAlAt5, polymorph S5

The ideal strength is the highest stress that a perfect crystal bears before it gives way. A real one fails at its flaws far sooner, but the ideal strength sets the limit, and shows which bonds go first and whether shear or tension is the easier way to fail.

The settings and the unstrained structure are those of the elastic constants: VASP with plane waves up to 600 eV and r²SCAN+rVV10, in a cell of 28 atoms with a 3×2×1 k-mesh. There is no spin polarisation or spin–orbit coupling. A load is applied in steps, each to the last one's relaxed cell. One strain is imposed, and the other five and the atoms relax until those stresses match the unstrained cell's, to forces under 10 meV/Å, or 20 after eight points. A relaxation starts from a guess in the open learned potential PET-MAD, where that stays near the start. That guess could break a bond too soon, so where the stress falls by over 3% straight after its highest, the step is done again without it. A load ends once its stress has fallen by about 2% from its highest, or after twelve steps, or at a step that doesn't settle. So only the first peak is found, which may be a slip or a change of structure rather than a fracture. The first pull is across the most widely spaced planes. The shear slides the most widely spaced planes along their shortest repeat, in one sense only. The cell keeps whatever symmetry the load leaves it, so a weaker way of failing that breaks that symmetry, or needs a larger cell, would be missed. The numbers of k-points and of points in the Fourier grids stay as they were, so along a stretch the k-mesh gets finer and the grids coarser.

For each point the listings have VASP's last cycle, its energy in eV and its stress, and then the largest force. The stress is in kbar, in the order xx, yy, zz, xy, yz, zx, and is positive in compression. In the tables it is multiplied by −0.1 and resolved on the load. It is the true stress, and the strain is the engineering one. Normal stresses first have the finite basis's offset taken off, which is 0.080 GPa, with tension positive, times the unstrained volume over the cell's own. The unstrained cell keeps a stress of -0.009 0.002 0.011 0.000 0.005 0.001 GPa, with tension positive and in the order xx, yy, zz, yz, xz, xy. Indices are the conventional cell's, and Cartesian directions refer to the frame that has x along a and y along b. The unstrained cell's last point was:

```
DAV:  14    -0.124620568324E+04    0.32014E-09   -0.69215E-09   832   0.860E-04
   1 F= -.12462057E+04 E0= -.12462057E+04  d E =-.137389E-15
  in kB      -0.71326    -0.82745    -0.91528    -0.00682    -0.00082    -0.04623
```

Gaps are followed on the k-mesh alone, whose points are in the calculated cell's reciprocal vectors, so the true one may be smaller.

The levels, in eV, are:

```
on the mesh  k = 0.0000 0.0000 0.0000  highest filled 1.1690  lowest empty 2.9989
```

The gap is 2.9989 − 1.1690 = 1.8299 eV.

### The pull across (0 0 1)

In Cartesian axes the pull is along (0.00, 0.00, 1.00). Each step adds a strain of 3% to the last cell. Step 3, where the stress falls, started without a guess.

Step 1:

```
point 1
DAV:  12    -0.124614923413E+04    0.43791E-06   -0.44456E-06  1360   0.133E-02
   1 F= -.12461492E+04 E0= -.12461492E+04  d E =-.364957E-13
  in kB      -0.75919    -0.78330    -5.54138    -0.00106    -0.01799    -0.09815
  largest force 18.1 meV/Å
point 2
DAV:   9    -0.124614975887E+04   -0.53893E-06   -0.73775E-06  1696   0.205E-02
   1 F= -.12461498E+04 E0= -.12461498E+04  d E =-.102391E-35
  in kB      -0.71217    -0.79284    -5.63291    -0.00101    -0.00663    -0.03402
  largest force 5.0 meV/Å
```

The last point's cell, positions and forces are:

```
  volume of cell :     1179.55
      direct lattice vectors                 reciprocal lattice vectors
     7.361865570 -0.001038337  0.008999543     0.135846832 -0.000037259 -0.009573023
     0.001989469  8.692226788 -0.005598710     0.000032940  0.115036504 -0.013672941
     1.299572783  2.190547530 18.433176440    -0.000066314  0.000034958  0.054250531

 POSITION                                       TOTAL-FORCE (eV/Angst)
 -----------------------------------------------------------------------------------
      7.36057      4.02896      0.01042         0.000244      0.000062     -0.001591
      7.36158      8.37512      0.00760         0.000264     -0.000409     -0.001717
      3.68863      6.19642      0.01154        -0.000160     -0.000195     -0.001492
      4.97048      4.05302     18.43341        -0.000089     -0.000083     -0.001561
      2.39942      4.12343      6.70115        -0.000880     -0.000181      0.000792
      6.24870      6.12502     11.74540         0.000289     -0.000201     -0.002071
      6.07979      1.77777      6.70754        -0.000923      0.000434      0.000405
      2.56814      8.47080     11.73928         0.000854     -0.000594     -0.000912
      2.47875      3.96433      9.24582         0.002046      0.000059     -0.001732
      1.31978      6.18119      5.52846         0.001906     -0.001684      0.001231
      6.20524      6.22652     16.69329         0.002116     -0.000554      0.003934
      2.52559      8.38629     16.70018         0.000654      0.001535      0.003828
      7.32839      4.06687     12.91751        -0.001703      0.002745     -0.001815
      6.13341      1.86302      1.74446        -0.001119     -0.001322     -0.001381
      6.16650      6.28351      9.20069        -0.000566      0.001269      0.000891
      1.24674      1.86850      5.55631        -0.002220     -0.000762      0.003436
      3.64798      1.83577     12.91634        -0.001822     -0.001485     -0.001287
      2.45368      4.02289      1.75120        -0.001675     -0.000051      0.000194
      6.15948      1.93733      9.25212         0.001694      0.001405     -0.001560
      4.92901      4.03252      5.56086        -0.001982      0.000721      0.003608
      2.52618      4.04552     16.67694         0.000811     -0.000001      0.002242
      6.20939     10.56068     16.69043        -0.000037      0.001173      0.002123
      3.71890      6.21568     12.88521         0.001146     -0.000265     -0.003666
      2.45159      8.38072      1.74832         0.000001     -0.000238      0.000778
      2.48620      8.31151      9.19476        -0.001577     -0.001963     -0.000439
      5.00048      8.41304      5.52962         0.001216      0.000862      0.001009
      7.40096      8.38014     12.89013         0.002331     -0.000176     -0.004434
      6.13287      6.20392      1.76753        -0.000820     -0.000102      0.001190
 -----------------------------------------------------------------------------------
    total drift:                               -0.000269      0.000593      0.011230
```

The levels, in eV, are:

```
on the mesh  k = 0.0000 0.0000 0.0000  highest filled 1.0317  lowest empty 2.8616
```

The gap is 2.8616 − 1.0317 = 1.8299 eV.

Step 2:

```
point 1
DAV:  12    -0.124598560741E+04   -0.42336E-06   -0.17438E-06  1160   0.856E-03
   1 F= -.12459856E+04 E0= -.12459856E+04  d E =-.462491E-35
  in kB      -0.79237    -0.71495    -6.20868     0.01540    -0.02758     0.19163
  largest force 52.0 meV/Å
point 2
DAV:  13    -0.124600206595E+04    0.29075E-06   -0.53347E-07  1000   0.830E-03
   1 F= -.12460021E+04 E0= -.12460021E+04  d E =-.344353E-16
  in kB      -0.60972    -0.79187    -7.58884    -0.01638     0.00156    -0.11780
  largest force 29.9 meV/Å
point 3
DAV:  12    -0.124601053453E+04    0.31124E-06   -0.89673E-06  1696   0.162E-02
   1 F= -.12460105E+04 E0= -.12460105E+04  d E =-.277856E-12
  in kB      -0.52294    -0.80503    -8.31776    -0.00522     0.02741    -0.16778
  largest force 14.9 meV/Å
point 4
DAV:   9    -0.124601127112E+04   -0.10142E-05   -0.93565E-06  1792   0.255E-02
   1 F= -.12460113E+04 E0= -.12460113E+04  d E =-.136423E-13
  in kB      -0.68920    -0.81285    -8.10110    -0.00990     0.00497    -0.08709
  largest force 8.8 meV/Å
point 5
DAV:   8    -0.124601144149E+04   -0.13160E-05   -0.62204E-06  1672   0.203E-02
   1 F= -.12460114E+04 E0= -.12460114E+04  d E =-.150281E-13
  in kB      -0.70987    -0.77865    -8.12917    -0.01034    -0.02332    -0.00855
  largest force 4.4 meV/Å
```

The last point's cell, positions and forces are:

```
  volume of cell :     1211.10
      direct lattice vectors                 reciprocal lattice vectors
     7.355512551 -0.000732143  0.020106876     0.135978407 -0.000046159 -0.009494935
     0.002332720  8.672333230 -0.008752444     0.000047655  0.115295852 -0.013234984
     1.326560738  2.179030714 18.987284958    -0.000143974  0.000053196  0.052670778

 POSITION                                       TOTAL-FORCE (eV/Angst)
 -----------------------------------------------------------------------------------
      7.35199      4.01616      0.02034         0.000172      0.000312     -0.000270
      7.35325      8.35233      0.01585        -0.000014      0.000486     -0.000226
      3.68197      6.17939      0.01172        -0.000409      0.000423      0.000001
      3.66654      1.85372      0.00861         0.000366      0.000213     -0.000338
      2.40414      4.11429      6.88226        -0.001637      0.001933     -0.001508
      6.26837      6.10927     12.12072         0.001162     -0.002424      0.003022
      6.08122      1.77701      6.89608        -0.001868     -0.002540     -0.001526
      2.59082      8.44709     12.11787         0.000808      0.000940      0.002371
      2.49422      3.96523      9.42725         0.002493     -0.000879      0.000874
      1.31554      6.17099      5.71706        -0.000076     -0.000669     -0.003386
      6.23047      6.19775     17.24585        -0.000837     -0.000942     -0.001089
      2.55386      8.35803     17.24347        -0.001288     -0.000234      0.000090
      7.35765      4.04821     13.27801        -0.000884      0.001489      0.002998
      6.12123      1.85416      1.76440         0.001191     -0.001237      0.000372
      6.17823      6.27146      9.57649        -0.002761      0.001390     -0.001666
      1.25477      1.85816      5.73506         0.000007      0.001156     -0.000380
      3.67776      1.82847     13.29644        -0.000295     -0.000719      0.002428
      2.44450      4.01443      1.76178         0.001770     -0.000443      0.000356
      6.17157      1.93500      9.44048         0.002550      0.000386      0.002237
      4.93292      4.02938      5.74149         0.001040      0.000575     -0.001350
      2.55344      4.02563     17.22984        -0.001521     -0.000474     -0.000737
      6.23375     10.52760     17.24297        -0.001442     -0.000051     -0.000676
      3.73842      6.18788     13.26017         0.000174      0.001502      0.001066
      2.44395      8.35729      1.75565         0.001651     -0.000697      0.000601
      2.50044      8.30207      9.57262        -0.001969      0.000643      0.000082
      4.99303      8.39030      5.72797         0.000510      0.000767     -0.004259
      7.41720      8.36001     13.27875        -0.000364     -0.000345      0.000442
      6.12146      6.18690      1.77783         0.001470     -0.000562      0.000473
 -----------------------------------------------------------------------------------
    total drift:                               -0.000258     -0.002264      0.000208
```

The levels, in eV, are:

```
on the mesh  k = 0.0000 0.0000 0.0000  highest filled 0.8630  lowest empty 2.7143
```

The gap is 2.7143 − 0.8630 = 1.8513 eV.

Step 3:

```
point 1
DAV:  12    -0.124565523327E+04    0.14764E-06   -0.17863E-06  1112   0.147E-02
   1 F= -.12456552E+04 E0= -.12456552E+04  d E =-.385890E-12
  in kB      -3.41251    -3.98579   -24.05493    -0.01603    -0.01757    -0.39780
  largest force 686.7 meV/Å
point 2
DAV:  12    -0.124581365787E+04    0.82025E-06   -0.12451E-06  1104   0.165E-02
   1 F= -.12458137E+04 E0= -.12458137E+04  d E =-.253261E-26
  in kB      -0.10043    -0.40060    -4.95762    -0.01203     0.00519     0.24129
  largest force 240.5 meV/Å
point 3
DAV:  10    -0.124582895411E+04    0.53195E-07   -0.12889E-06  1072   0.120E-02
   1 F= -.12458290E+04 E0= -.12458290E+04  d E =-.915679E-35
  in kB      -0.59394    -0.72999    -9.47839    -0.00653    -0.01301    -0.06309
  largest force 38.1 meV/Å
point 4
DAV:   9    -0.124582978736E+04    0.83649E-06   -0.27590E-06  1168   0.156E-02
   1 F= -.12458298E+04 E0= -.12458298E+04  d E =-.392097E-12
  in kB      -0.74871    -0.82960    -9.09624    -0.00514    -0.00084    -0.03298
  largest force 6.0 meV/Å
point 5
DAV:   8    -0.124583041815E+04   -0.13418E-05   -0.13539E-05  2096   0.282E-02
   1 F= -.12458304E+04 E0= -.12458304E+04  d E =-.903540E-14
  in kB      -0.63905    -0.76666    -8.73777    -0.00687    -0.01892     0.00025
  largest force 24.1 meV/Å
point 6
DAV:  11    -0.124583314288E+04    0.10222E-05   -0.22608E-06  1152   0.157E-02
   1 F= -.12458331E+04 E0= -.12458331E+04  d E =-.209687E-20
  in kB      -0.48639    -0.73528    -7.86713    -0.00826    -0.03336     0.01337
  largest force 57.7 meV/Å
point 7
DAV:  14    -0.124583764307E+04    0.16284E-06   -0.26327E-06  1232   0.101E-02
   1 F= -.12458376E+04 E0= -.12458376E+04  d E =-.294310E-31
  in kB      -0.33152    -0.55430    -6.36232    -0.01010    -0.03734    -0.03591
  largest force 79.4 meV/Å
point 8
DAV:  10    -0.124584129897E+04    0.63384E-06   -0.91025E-07  1056   0.135E-02
   1 F= -.12458413E+04 E0= -.12458413E+04  d E =-.893689E-33
  in kB      -0.41717    -0.59947    -6.64389     0.00057    -0.04376    -0.06689
  largest force 21.8 meV/Å
point 9
DAV:  11    -0.124584467321E+04   -0.14820E-06   -0.75043E-06  1680   0.222E-02
   1 F= -.12458447E+04 E0= -.12458447E+04  d E =-.128125E-15
  in kB      -0.73752    -0.88986    -6.20554    -0.01394     0.00097    -0.11374
  largest force 38.4 meV/Å
point 10
DAV:   9    -0.124584541621E+04   -0.59805E-06   -0.10899E-05  2240   0.283E-02
   1 F= -.12458454E+04 E0= -.12458454E+04  d E =-.103240E-14
  in kB      -0.70704    -0.80943    -6.34063    -0.00339    -0.01298    -0.09372
  largest force 27.0 meV/Å
point 11
DAV:  12    -0.124584625752E+04   -0.27649E-08   -0.17274E-06  1064   0.131E-02
   1 F= -.12458463E+04 E0= -.12458463E+04  d E =-.109697E-21
  in kB      -0.57384    -0.65318    -5.60156     0.02645    -0.00106    -0.00742
  largest force 30.7 meV/Å
point 12
DAV:   9    -0.124584715771E+04    0.75332E-06   -0.73227E-06  1784   0.220E-02
   1 F= -.12458472E+04 E0= -.12458472E+04  d E =-.168639E-22
  in kB      -0.67181    -0.77262    -5.45642     0.00421    -0.04239    -0.00691
  largest force 8.9 meV/Å
point 13
DAV:  10    -0.124584839355E+04    0.68649E-06   -0.25553E-06  1248   0.202E-02
   1 F= -.12458484E+04 E0= -.12458484E+04  d E =-.206236E-20
  in kB      -0.86551    -0.98287    -5.58539    -0.02716     0.00730     0.00089
  largest force 13.1 meV/Å
```

The last point's cell, positions and forces are:

```
  volume of cell :     1239.82
      direct lattice vectors                 reciprocal lattice vectors
     7.341212137  0.005558417  0.007542992     0.136226718 -0.000273682 -0.008977585
     0.010041335  8.637391715 -0.110943390    -0.000075742  0.115628190 -0.011490459
     1.290907310  1.941540201 19.529159769    -0.000053047  0.000656979  0.051143671

 POSITION                                       TOTAL-FORCE (eV/Angst)
 -----------------------------------------------------------------------------------
      7.33796      3.99138     -0.03132         0.000884     -0.001674     -0.000469
      7.34450      8.31281     -0.08793         0.000263     -0.001555     -0.000048
      3.67973      6.13984     -0.06112         0.000186     -0.001545      0.000355
      3.65587      1.83991     -0.01548         0.000946     -0.001390     -0.000736
      2.39097      4.10283      6.69841        -0.002671      0.001049      0.001372
      6.24701      5.87069     12.67969         0.004620     -0.000223     -0.004895
      6.06266      1.74747      6.67619         0.000224      0.000269      0.000672
      2.57241      8.22602     12.81336        -0.001951      0.003409     -0.002845
      2.47480      3.98173      9.24507         0.004171     -0.008053      0.003358
      1.28862      6.15697      5.55213        -0.000585      0.001109     -0.002466
      6.18127      5.91303     17.72964        -0.003499     -0.002683      0.001144
      2.51455      8.05722     17.72649        -0.002590     -0.004634      0.002520
      7.34824      3.75827     13.71704        -0.000446     -0.000412     -0.002592
      6.11159      1.85903      1.73511         0.002422      0.002819      0.000737
      6.15467      6.14057     10.14423        -0.005789      0.008476      0.001438
      1.26173      1.83907      5.55813        -0.002441      0.000100     -0.005828
      3.65603      1.56638     14.20554        -0.001245      0.001186     -0.005595
      2.44780      4.00284      1.72069         0.002410      0.001969      0.001265
      6.15340      1.77310      9.22479         0.000916     -0.005496      0.006016
      4.93519      4.03856      5.59630        -0.000269      0.003468     -0.002541
      2.50845      3.75406     17.75250        -0.005227      0.004341      0.011227
      6.19481     10.23055     17.68724        -0.001100     -0.000065      0.004633
      3.69815      5.88346     13.77688         0.002689     -0.005519      0.001223
      2.44585      8.32893      1.65579         0.002873      0.000555      0.001686
      2.46818      8.34844     10.26810         0.001951      0.006060     -0.005941
      4.97352      8.35416      5.37490        -0.001324     -0.000460     -0.004767
      7.37981      8.06990     13.94156         0.000488     -0.000537      0.004539
      6.11427      6.16785      1.70133         0.004094     -0.000562     -0.003464
 -----------------------------------------------------------------------------------
    total drift:                               -0.003845     -0.001039      0.003767
```

The levels, in eV, are:

```
on the mesh  k = 0.0000 0.0000 0.0000  highest filled 0.5379  lowest empty 2.6091
```

The gap is 2.6091 − 0.5379 = 2.0712 eV.

The table follows the longest of each kind of bond that the unstrained crystal has, which are the contacts within 1.2 times an atom's nearest distance and under 1 Å longer than the sum of the covalent radii, or else under 1.1 times that sum, counting only a cation's distances to anions. Together, the steps are:

| strain (%) | stress (GPa) | energy (meV/atom) | volume (Å³/atom) | space group | gap on the mesh (eV) | longest Al–At (Å) | longest Mg–At (Å) |
| --- | --- | --- | --- | --- | --- | --- | --- |
| 0.00 | 0.011 | 0.00 | 41.142 | P-1 | 1.830 | 2.778 | 3.057 |
| 3.00 | 0.485 | 2.00 | 42.127 | P1 | 1.830 | 2.779 | 3.054 |
| 6.09 | 0.736 | 6.94 | 43.253 | P1 | 1.851 | 2.780 | 3.052 |
| 9.27 | 0.484 | 12.76 | 44.279 | P1 | 2.071 | 2.777 | 3.052 |

In the relaxed steps the other five stresses stay within 0.021 GPa of the unstrained cell's. The first step's rise in stress over its strain is 15.8 GPa, where the elastic tensor, calculated separately, gives 19.2 for a very small one. The work of a step is the mean of stress times volume at its two ends, times its logarithmic strain, summed over the components. Up to step 2 that comes to 6.8 meV per atom, against a rise in energy of 6.9.

The highest stress is 0.74 GPa, at step 2, so the peak lies at a strain between 3.0 and 9.3%. If the curve bends downwards, no step rises by more than the one before it, so the peak is at most 2 × 0.736 − 0.485 = 0.99 GPa. The strength is then 0.74 to 0.99 GPa. At step 3 the bond that has stretched most in proportion, which need not be the longest, is Mg–At, from 3.01 Å at rest to 3.02.

### The pull along [0 1 0]

In Cartesian axes the pull is along (0.00, 1.00, 0.00). Each step adds a strain of 3% to the last cell. At step 4 the stress fell when the relaxation started from the guess, so that run is set aside, and from that step on the listings are of runs without one.

Step 1:

```
point 1
DAV:  14    -0.124613318134E+04    0.12736E-05   -0.17259E-06  1088   0.145E-02
   1 F= -.12461332E+04 E0= -.12461332E+04  d E =-.115679E-25
  in kB      -1.02545    -6.75073    -0.47088    -0.02877     0.00222    -0.12374
  largest force 22.8 meV/Å
point 2
DAV:  10    -0.124613483349E+04    0.71968E-06   -0.22162E-06  1104   0.117E-02
   1 F= -.12461348E+04 E0= -.12461348E+04  d E =-.155139E-12
  in kB      -0.57849    -7.04398    -0.94827    -0.00562    -0.00504    -0.04176
  largest force 12.6 meV/Å
point 3
DAV:   9    -0.124613531674E+04    0.50678E-06   -0.14418E-06   992   0.127E-02
   1 F= -.12461353E+04 E0= -.12461353E+04  d E =-.968227E-11
  in kB      -0.63015    -6.92062    -0.88369    -0.00411     0.00461    -0.03497
  largest force 4.0 meV/Å
```

The last point's cell, positions and forces are:

```
  volume of cell :     1168.76
      direct lattice vectors                 reciprocal lattice vectors
     7.312854730 -0.001235618  0.009866802     0.136758911 -0.000033840 -0.009941296
     0.001775683  8.986041388 -0.006161232     0.000037907  0.111273991 -0.014160527
     1.293456596  2.262963777 17.785923508    -0.000075854  0.000038565  0.056224848

 POSITION                                       TOTAL-FORCE (eV/Angst)
 -----------------------------------------------------------------------------------
      7.30768      4.16458      0.01132        -0.000155      0.000178     -0.000024
      7.30905      8.65750      0.00727        -0.000557      0.000183      0.000934
      3.66386      6.40390      0.02176        -0.000044      0.000109      0.000204
      4.93256      4.18949     17.77652        -0.000337      0.000096     -0.000002
      2.42382      4.25793      6.47224         0.000510     -0.000156      0.000059
      6.17381      6.33552     11.32636        -0.000682      0.000152     -0.000373
      6.07909      1.84011      6.48063         0.000435      0.000464     -0.000032
      2.51855      8.75348     11.31802        -0.000434     -0.000213     -0.000535
      2.46527      4.09805      9.01696         0.002521      0.000972     -0.000370
      1.40323      6.34499      5.29654        -0.001971     -0.001400      0.001601
      6.15951      6.44776     16.07918        -0.000411     -0.003310     -0.000071
      2.50417      8.66335     16.09583        -0.000508      0.000043      0.000102
      7.19423      4.24865     12.50246         0.002290      0.001063     -0.001873
      6.09196      1.92966      1.70219         0.000763      0.000273      0.000288
      6.13333      6.49536      8.78166        -0.002862     -0.000626     -0.000081
      1.29654      1.98193      5.34088        -0.001106     -0.001085      0.002327
      3.53990      1.85219     12.50110         0.002439     -0.000582     -0.002054
      2.43667      4.14597      1.71895         0.000342      0.002308      0.000716
      6.12147      2.00211      9.02509         0.002115     -0.000097     -0.000633
      4.95554      4.11535      5.34554        -0.001419      0.001803      0.002356
      2.50909      4.17961     16.04300        -0.000129     -0.000257     -0.000415
      6.16705     10.90872     16.06770        -0.000375      0.001326     -0.000248
      3.64194      6.47819     12.45294         0.002171     -0.002054     -0.002707
      2.43066      8.67059      1.72426         0.000686     -0.000872     -0.000003
      2.47727      8.59161      8.77353        -0.002622     -0.000534      0.001114
      5.05725      8.74127      5.29823        -0.001860      0.000800      0.001401
      7.30096      8.61158     12.45746         0.001141      0.001649     -0.001991
      6.08723      6.41414      1.75522         0.000062     -0.000234      0.000310
 -----------------------------------------------------------------------------------
    total drift:                               -0.000345     -0.000424     -0.001854
```

The levels, in eV, are:

```
on the mesh  k = 0.0000 0.0000 0.0000  highest filled 1.0597  lowest empty 2.8964
```

The gap is 2.8964 − 1.0597 = 1.8367 eV.

Step 2:

```
point 1
DAV:  12    -0.124594956112E+04    0.56456E-06   -0.23094E-06  1296   0.123E-02
   1 F= -.12459496E+04 E0= -.12459496E+04  d E =-.249150E-22
  in kB      -0.97408   -11.24325    -0.58357    -0.01977     0.01851    -0.23794
  largest force 18.3 meV/Å
point 2
DAV:   9    -0.124595048195E+04   -0.82517E-06   -0.11747E-05  2136   0.259E-02
   1 F= -.12459505E+04 E0= -.12459505E+04  d E =-.667995E-16
  in kB      -0.62054   -11.33749    -0.88084    -0.01794    -0.00145    -0.03411
  largest force 11.8 meV/Å
point 3
DAV:   7    -0.124595079348E+04    0.79801E-06   -0.75097E-06  1664   0.217E-02
   1 F= -.12459508E+04 E0= -.12459508E+04  d E =-.223610E-15
  in kB      -0.68071   -11.31083    -0.92291    -0.00574     0.00617    -0.02260
  largest force 1.7 meV/Å
```

The last point's cell, positions and forces are:

```
  volume of cell :     1185.48
      direct lattice vectors                 reciprocal lattice vectors
     7.248446856 -0.001583737  0.007627926     0.137971070 -0.000026198 -0.009965000
     0.001355671  9.255623083 -0.005562936     0.000038611  0.108033853 -0.014259452
     1.276674986  2.331838318 17.670158122    -0.000059548  0.000034023  0.056592402

 POSITION                                       TOTAL-FORCE (eV/Angst)
 -----------------------------------------------------------------------------------
      7.24326      4.28867      0.00947        -0.000207      0.000157     -0.000135
      7.24383      8.91593      0.00566         0.000085      0.000676      0.000162
      3.63536      6.59357      0.02546        -0.000483      0.000508     -0.000013
      4.87938      4.31969     17.65491        -0.000032     -0.001359     -0.000067
      2.43448      4.38101      6.43440         0.000797     -0.000639     -0.000640
      6.08186      6.53104     11.24695        -0.000859      0.000572      0.000235
      6.05706      1.90021      6.44221         0.000851      0.000677     -0.000440
      2.45913      9.01194     11.23923        -0.000730     -0.000540      0.000197
      2.43872      4.22664      8.98074         0.000562      0.000295     -0.000589
      1.45787      6.48769      5.25460         0.000671      0.000386      0.000444
      6.10086      6.65307     15.97796        -0.000301     -0.001442      0.000552
      2.47661      8.91934     16.00541        -0.000068      0.001619      0.000475
      7.05868      4.42463     12.42706        -0.000752     -0.000127     -0.000594
      6.03791      1.99079      1.67473         0.000507     -0.000291     -0.000233
      6.07810      6.68489      8.70056        -0.000643     -0.000302      0.000440
      1.33627      2.08523      5.31029         0.000368      0.000684      0.001338
      3.43760      1.85943     12.42751        -0.000529      0.000632     -0.000559
      2.41423      4.25972      1.70289         0.000573      0.000285      0.000085
      6.06231      2.05668      8.98828         0.000773     -0.000612     -0.000197
      4.96365      4.19504      5.31329         0.000268     -0.000405      0.001384
      2.48627      4.30573     15.92770        -0.000184     -0.000691      0.000008
      6.11060     11.23189     15.96234        -0.000030      0.000270      0.000327
      3.55256      6.71698     12.36771        -0.000578      0.000342     -0.001350
      2.40496      8.93561      1.71209         0.000371     -0.000624     -0.000469
      2.45466      8.85569      8.69313        -0.001016      0.000622      0.000323
      5.07846      9.05266      5.25415         0.000314     -0.000479      0.000466
      7.17965      8.82725     12.37043        -0.000458     -0.000358     -0.001187
      6.02831      6.60642      1.75307         0.000728      0.000144      0.000039
 -----------------------------------------------------------------------------------
    total drift:                                0.001101      0.000308      0.002055
```

The levels, in eV, are:

```
on the mesh  k = 0.0000 0.0000 0.0000  highest filled 0.9409  lowest empty 2.7940
```

The gap is 2.7940 − 0.9409 = 1.8531 eV.

Step 3:

```
point 1
DAV:  13    -0.124568047728E+04    0.10887E-05   -0.12898E-06  1064   0.118E-02
   1 F= -.12456805E+04 E0= -.12456805E+04  d E =-.927886E-27
  in kB      -0.89324   -14.37987    -0.34896    -0.07687    -0.02356    -0.47029
  largest force 26.6 meV/Å
point 2
DAV:  10    -0.124568328488E+04   -0.57463E-06   -0.47097E-06  1488   0.184E-02
   1 F= -.12456833E+04 E0= -.12456833E+04  d E =-.303721E-24
  in kB      -0.58439   -14.20410    -1.03038     0.02337     0.04000     0.09499
  largest force 19.4 meV/Å
point 3
DAV:  10    -0.124568468152E+04    0.41335E-07   -0.12507E-06  1024   0.103E-02
   1 F= -.12456847E+04 E0= -.12456847E+04  d E =-.141047E-25
  in kB      -0.71575   -14.28871    -0.93741    -0.00499     0.00336    -0.02501
  largest force 6.0 meV/Å
point 4
DAV:   9    -0.124568472247E+04   -0.16313E-06   -0.14347E-06  1032   0.122E-02
   1 F= -.12456847E+04 E0= -.12456847E+04  d E =-.245018E-25
  in kB      -0.65291   -14.23744    -0.85197    -0.00794     0.00559    -0.05436
  largest force 7.0 meV/Å
```

The last point's cell, positions and forces are:

```
  volume of cell :     1201.15
      direct lattice vectors                 reciprocal lattice vectors
     7.184821246 -0.003173801  0.001102107     0.139183830  0.000003970 -0.009915758
    -0.000698152  9.533292220 -0.005982959     0.000048535  0.104886547 -0.014363078
     1.249164512  2.400653450 17.535021640    -0.000008731  0.000035787  0.057024452

 POSITION                                       TOTAL-FORCE (eV/Angst)
 -----------------------------------------------------------------------------------
      7.17959      4.41627      0.00425         0.000305     -0.000582     -0.000904
      7.17935      9.18136     -0.00145         0.000552      0.001048      0.000534
      3.61725      6.79016      0.01383        -0.000108      0.000921      0.001769
      4.80655      4.45327     17.52464         0.001383     -0.003550     -0.001153
      2.45199      4.50234      6.39380         0.001095      0.001167      0.001799
      5.97002      6.73350     11.14434        -0.001170     -0.001549     -0.001125
      6.04152      1.95864      6.39930         0.001198     -0.000801      0.000978
      2.38020      9.27644     11.13984        -0.001061      0.000724     -0.001125
      2.41140      4.35790      8.94145        -0.001964     -0.001555     -0.001919
      1.52385      6.62935      5.21047        -0.002917      0.000142     -0.003266
      6.03367      6.86333     15.85413         0.002624     -0.004654     -0.000137
      2.43869      9.18263     15.89716         0.004554      0.004635      0.001398
      6.89902      4.60734     12.32855         0.002913     -0.000793      0.003151
      5.98519      2.05234      1.64168        -0.004515      0.005056     -0.001745
      6.00932      6.87792      8.59662         0.002354      0.000898      0.002522
      1.38124      2.18793      5.28010         0.001272      0.001325     -0.000732
      3.31472      1.86524     12.33251         0.001353     -0.000997      0.003017
      2.39124      4.37650      1.68614        -0.005667     -0.001352     -0.002693
      6.00265      2.11037      8.94631        -0.001408      0.000340     -0.001890
      4.97755      4.27142      5.27756         0.000780     -0.000569      0.000146
      2.45683      4.43142     15.78754         0.002058     -0.000160      0.001034
      6.04525     11.55921     15.83101         0.003861     -0.001401      0.002158
      3.44452      6.96352     12.26098        -0.001043      0.001029      0.000261
      2.37792      9.21228      1.70032        -0.003592      0.000610      0.000304
      2.41852      9.12504      8.59281         0.001694     -0.001464      0.001847
      5.10671      9.37016      5.20631        -0.001203      0.001126     -0.002592
      7.04031      9.04779     12.25859        -0.001064     -0.001731      0.000046
      5.96702      6.80538      1.75196        -0.002286      0.002139     -0.001683
 -----------------------------------------------------------------------------------
    total drift:                               -0.002153      0.005392      0.000702
```

The levels, in eV, are:

```
on the mesh  k = 0.0000 0.0000 0.0000  highest filled 0.8170  lowest empty 2.6947
```

The gap is 2.6947 − 0.8170 = 1.8777 eV.

Step 4:

```
point 1
DAV:  12    -0.124526526526E+04    0.50577E-06   -0.76211E-06  1816   0.202E-02
   1 F= -.12452653E+04 E0= -.12452653E+04  d E =-.621897E-15
  in kB      -5.60578   -24.23098    -4.80599    -0.01679     0.01284    -1.74966
  largest force 406.9 meV/Å
point 2
DAV:  12    -0.124534888154E+04   -0.39284E-06   -0.14705E-06  1096   0.110E-02
   1 F= -.12453489E+04 E0= -.12453489E+04  d E =-.112911E-31
  in kB       1.03863   -13.32147     0.48668    -0.07225     0.06834     0.53553
  largest force 105.0 meV/Å
point 3
DAV:  10    -0.124536192324E+04   -0.83361E-06   -0.20102E-06  1160   0.104E-02
   1 F= -.12453619E+04 E0= -.12453619E+04  d E =-.507208E-29
  in kB      -0.61853   -15.93178    -1.11813     0.00777    -0.04718     0.01078
  largest force 40.7 meV/Å
point 4
DAV:  10    -0.124536326790E+04   -0.44494E-06   -0.19043E-06  1088   0.118E-02
   1 F= -.12453633E+04 E0= -.12453633E+04  d E =-.383500E-32
  in kB      -0.93016   -15.95868    -0.83500    -0.02419     0.05595    -0.25201
  largest force 15.1 meV/Å
point 5
DAV:   9    -0.124536368615E+04    0.19656E-06   -0.11412E-06  1024   0.154E-02
   1 F= -.12453637E+04 E0= -.12453637E+04  d E =-.117394E-29
  in kB      -0.67925   -15.68671    -0.87033    -0.00415    -0.00112    -0.03474
  largest force 9.7 meV/Å
```

The last point's cell, positions and forces are:

```
  volume of cell :     1216.57
      direct lattice vectors                 reciprocal lattice vectors
     7.124185592 -0.009760029 -0.015727050     0.140345764  0.000134427 -0.009667382
    -0.009551941  9.819298374 -0.002130063     0.000107456  0.101837224 -0.014522509
     1.195340771  2.478323013 17.387765805     0.000126954  0.000012597  0.057501179

 POSITION                                       TOTAL-FORCE (eV/Angst)
 -----------------------------------------------------------------------------------
      1.19346      7.01744     17.38153         0.000039     -0.000918     -0.004219
      7.10281      9.44319     -0.00597        -0.000967     -0.002706      0.002473
      4.85113      9.46854     17.31474         0.002586     -0.002666     -0.004083
      3.44880      2.11313      0.06459        -0.000308      0.002313      0.001158
      2.45542      4.62927      6.34747         0.000261      0.009340      0.000005
      5.84427      6.94376     11.03025        -0.000259     -0.009164      0.000597
      6.01349      2.02652      6.34646        -0.000229     -0.008469     -0.000228
      2.28637      9.54605     11.03227        -0.000288      0.009696      0.000330
      2.37161      4.49609      8.89596        -0.001309     -0.001644      0.000167
      1.56471      6.77147      5.15849         0.001786     -0.003246      0.001204
      5.94493      7.09550     15.70373        -0.001678      0.001508      0.005079
      2.37658      9.45466     15.79352        -0.001690      0.000131      0.000881
      6.73439      4.80203     12.22044        -0.001926      0.003433     -0.002138
      5.92456      2.11524      1.58516         0.000045      0.000179     -0.000784
      5.92905      7.07697      8.48180         0.001057      0.001592      0.000781
      1.40961      2.29721      5.25022        -0.001379     -0.004631     -0.003695
      3.19135      1.86067     12.23186        -0.001338     -0.002907     -0.001914
      2.35555      4.47947      1.67787         0.000378      0.000225     -0.004098
      5.93203      2.16830      8.89399        -0.001137      0.001820      0.000189
      4.97702      4.35670      5.23466        -0.001848      0.004340     -0.002317
      2.40815      4.56519     15.62103        -0.000123      0.001501     -0.001309
      5.95718     11.86855     15.67251         0.000774     -0.000131      0.001915
      3.32293      7.21640     12.14388         0.002933     -0.004785      0.002429
      2.33309      9.52877      1.70001         0.001136     -0.003632     -0.001577
      2.36847      9.40505      8.48469         0.000956     -0.001826      0.000624
      5.10762      9.71235      5.14711         0.001831      0.003669      0.001735
      6.89013      9.27540     12.12814         0.000930      0.004887      0.004649
      5.89209      7.01586      1.75625        -0.000233      0.002091      0.002146
 -----------------------------------------------------------------------------------
    total drift:                               -0.000455     -0.002525     -0.001006
```

The levels, in eV, are:

```
on the mesh  k = 0.0000 0.0000 0.0000  highest filled 0.6846  lowest empty 2.5994
```

The gap is 2.5994 − 0.6846 = 1.9148 eV.

Step 5:

```
point 1
DAV:  15    -0.124491378670E+04    0.13473E-05   -0.11799E-06  1024   0.895E-03
   1 F= -.12449138E+04 E0= -.12449138E+04  d E =-.845251E-11
  in kB      -5.53172   -25.09314    -4.87174    -0.03506     0.00273    -1.78831
  largest force 417.7 meV/Å
point 2
DAV:  12    -0.124503196235E+04   -0.19321E-06   -0.16848E-06  1048   0.134E-02
   1 F= -.12450320E+04 E0= -.12450320E+04  d E =-.267471E-33
  in kB       0.10102   -14.42650    -0.16368    -0.04763     0.05890     0.12390
  largest force 70.6 meV/Å
point 3
DAV:  10    -0.124505816745E+04    0.32792E-06   -0.16092E-06  1112   0.127E-02
   1 F= -.12450582E+04 E0= -.12450582E+04  d E =-.451690E-11
  in kB      -0.46540   -12.98727    -0.23895     0.01124    -0.09954    -0.59202
  largest force 118.0 meV/Å
point 4
DAV:  10    -0.124509702296E+04   -0.12670E-06   -0.16505E-06  1168   0.145E-02
   1 F= -.12450970E+04 E0= -.12450970E+04  d E =-.225773E-14
  in kB      -1.19149   -13.13902    -0.89322    -0.04396    -0.02116    -1.00025
  largest force 112.0 meV/Å
point 5
DAV:  10    -0.124512453287E+04    0.66531E-06   -0.89135E-07  1056   0.890E-03
   1 F= -.12451245E+04 E0= -.12451245E+04  d E =-.197609E-14
  in kB      -1.39114   -12.07520    -1.13778    -0.06108     0.04521    -1.02426
  largest force 152.2 meV/Å
point 6
DAV:  11    -0.124509497670E+04    0.84574E-06   -0.33248E-06  1368   0.204E-02
   1 F= -.12450950E+04 E0= -.12450950E+04  d E =-.359325E-31
  in kB      -0.61917   -10.66047    -2.40420    -0.04552     0.32418     1.81717
  largest force 252.3 meV/Å
point 7
DAV:  10    -0.124514367476E+04    0.17259E-06   -0.10957E-05  1768   0.292E-02
   1 F= -.12451437E+04 E0= -.12451437E+04  d E =-.149469E-11
  in kB      -0.91774   -10.57036    -0.99838    -0.00047     0.02275    -0.36894
  largest force 86.1 meV/Å
point 8
DAV:   9    -0.124515776648E+04   -0.84571E-06   -0.72889E-06  1632   0.174E-02
   1 F= -.12451578E+04 E0= -.12451578E+04  d E =-.147986E-11
  in kB      -0.59995    -9.59898    -0.97042    -0.00901     0.02600    -0.05503
  largest force 64.9 meV/Å
point 9
DAV:  10    -0.124516483063E+04    0.76001E-06   -0.20820E-06  1200   0.133E-02
   1 F= -.12451648E+04 E0= -.12451648E+04  d E =-.109675E-12
  in kB      -0.59527    -8.69202    -0.92835     0.11930    -0.15155    -0.12997
  largest force 120.0 meV/Å
point 10
DAV:  12    -0.124516243286E+04    0.41117E-06   -0.76255E-07  1024   0.943E-03
   1 F= -.12451624E+04 E0= -.12451624E+04  d E =-.299867E-14
  in kB      -0.66916    -7.37874    -0.80009    -0.52248     0.67509    -0.07529
  largest force 186.5 meV/Å
point 11
DAV:  10    -0.124516983629E+04    0.89739E-06   -0.23755E-06  1208   0.247E-02
   1 F= -.12451698E+04 E0= -.12451698E+04  d E =-.704678E-14
  in kB      -0.64157    -8.57088    -0.83641     0.07294    -0.09604     0.04545
  largest force 77.4 meV/Å
point 12
DAV:   9    -0.124517069590E+04    0.32281E-06   -0.22719E-06  1280   0.120E-02
   1 F= -.12451707E+04 E0= -.12451707E+04  d E =-.413309E-13
  in kB      -0.55269    -8.15859    -0.77697     0.14437    -0.17775     0.09780
  largest force 126.1 meV/Å
point 13
DAV:   9    -0.124517333515E+04    0.82919E-06   -0.96938E-06  2032   0.225E-02
   1 F= -.12451733E+04 E0= -.12451733E+04  d E =-.361167E-15
  in kB      -0.55504    -7.19011    -0.79826    -0.36201     0.46127    -0.31015
  largest force 105.0 meV/Å
point 14
DAV:  10    -0.124517641394E+04    0.85919E-06   -0.13337E-06  1104   0.120E-02
   1 F= -.12451764E+04 E0= -.12451764E+04  d E =-.188208E-14
  in kB      -0.67296    -7.76267    -0.77641    -0.00096     0.02916    -0.14286
  largest force 49.5 meV/Å
point 15
DAV:   9    -0.124517677387E+04   -0.98475E-06   -0.12944E-05  2024   0.221E-02
   1 F= -.12451768E+04 E0= -.12451768E+04  d E =-.603620E-15
  in kB      -0.71895    -7.42027    -0.80778     0.26793    -0.38046    -0.19022
  largest force 90.7 meV/Å
point 16
DAV:  10    -0.124517861059E+04    0.19404E-06   -0.15315E-06  1056   0.113E-02
   1 F= -.12451786E+04 E0= -.12451786E+04  d E =-.394970E-14
  in kB      -0.70131    -7.73717    -0.85901    -0.01250     0.03657    -0.07675
  largest force 26.2 meV/Å
point 17
DAV:   9    -0.124517997849E+04   -0.29395E-06   -0.25258E-06  1208   0.131E-02
   1 F= -.12451800E+04 E0= -.12451800E+04  d E =-.193234E-14
  in kB      -0.60488    -7.48518    -0.79259     0.00171    -0.02520    -0.10297
  largest force 20.9 meV/Å
point 18
DAV:   7    -0.124518189804E+04    0.41223E-06   -0.78611E-06  1784   0.255E-02
   1 F= -.12451819E+04 E0= -.12451819E+04  d E =-.524362E-15
  in kB      -0.81370    -7.27129    -0.97006     0.01087    -0.02715    -0.18483
  largest force 40.0 meV/Å
```

The last point's cell, positions and forces are:

```
  volume of cell :     1245.00
      direct lattice vectors                 reciprocal lattice vectors
     7.111123460 -0.032387735 -0.107319396     0.140508236  0.000577587 -0.007895074
    -0.041194765 10.113931177  0.006772994     0.000228974  0.098884279 -0.014669978
     0.961418333  2.564002415 17.297890320     0.000871650 -0.000035135  0.057767280

 POSITION                                       TOTAL-FORCE (eV/Angst)
 -----------------------------------------------------------------------------------
      1.29420      7.02428     16.82734         0.011718     -0.009178     -0.003081
      6.68082      9.57538      0.37372        -0.015124     -0.008145      0.004183
      4.88037      9.74655     16.83130         0.003445      0.004242      0.016759
      3.13712      2.14396      0.33255        -0.013066      0.016593      0.007192
      2.36614      4.76955      6.32582        -0.000197      0.001220     -0.000898
      5.67131      7.18721     10.87377         0.001034     -0.002636     -0.001894
      5.91035      2.12211      6.30248        -0.001208      0.000903      0.000755
      2.12339      9.84286     10.93614         0.002552      0.001643     -0.000640
      2.26235      4.67175      8.87728         0.001227     -0.002382     -0.001027
      1.50439      6.91297      5.11625        -0.002207     -0.001393      0.001998
      5.81926      7.34376     15.54676         0.011193     -0.017937     -0.006888
      2.20926      9.66185     15.81676         0.025581      0.016068     -0.026181
      6.53328      5.03533     12.06912         0.004032      0.002010     -0.001977
      5.80859      2.10133      1.36231        -0.016578      0.023529      0.023473
      5.77729      7.30702      8.32327        -0.000366     -0.001757      0.000904
      1.30604      2.42144      5.28203        -0.005122     -0.000756     -0.000137
      3.03520      1.85437     12.15949         0.003617     -0.000071     -0.002852
      2.16886      4.48893      1.72910        -0.006212     -0.012251     -0.005669
      5.81174      2.26344      8.85011         0.002036     -0.002073     -0.001048
      4.87463      4.45302      5.18641        -0.002347     -0.000160      0.001847
      2.41419      4.79635     15.31960        -0.003894      0.000091      0.004041
      5.88214     12.08031     15.40213         0.017528      0.008246      0.005194
      3.16914      7.50723     12.01681         0.004275     -0.001597     -0.001255
      2.13647      9.88216      1.71185        -0.016788     -0.013236      0.002966
      2.22210      9.72651      8.38697        -0.000529     -0.001477      0.000849
      4.97731     10.11491      5.09423        -0.002701     -0.001637      0.002905
      6.73064      9.51390     11.95706         0.005195      0.000328     -0.000538
      5.56303      7.35101      1.87179        -0.007094      0.001813     -0.018981
 -----------------------------------------------------------------------------------
    total drift:                               -0.004254     -0.026503      0.001971
```

The levels, in eV, are:

```
on the mesh  k = 0.0000 0.0000 0.0000  highest filled 0.4353  lowest empty 2.4895
```

The gap is 2.4895 − 0.4353 = 2.0542 eV.

The table follows the longest of each kind of bond that the unstrained crystal has, which are the contacts within 1.2 times an atom's nearest distance and under 1 Å longer than the sum of the covalent radii, or else under 1.1 times that sum, counting only a cation's distances to anions. Together, the steps are:

| strain (%) | stress (GPa) | energy (meV/atom) | volume (Å³/atom) | space group | gap on the mesh (eV) | longest Al–At (Å) | longest Mg–At (Å) |
| --- | --- | --- | --- | --- | --- | --- | --- |
| 0.00 | 0.002 | 0.00 | 41.142 | P-1 | 1.830 | 2.778 | 3.057 |
| 3.00 | 0.613 | 2.51 | 41.742 | P-1 | 1.837 | 2.780 | 3.097 |
| 6.09 | 1.053 | 9.10 | 42.338 | P-1 | 1.853 | 2.782 | 3.145 |
| 9.27 | 1.347 | 18.61 | 42.898 | P-1 | 1.878 | 2.783 | 3.206 |
| 12.55 | 1.493 | 30.07 | 43.449 | P1 | 1.915 | 2.782 | 3.372 |
| 15.93 | 0.653 | 36.56 | 44.464 | P1 | 2.054 | 2.784 | 4.252 |

In the relaxed steps the other five stresses stay within 0.016 GPa of the unstrained cell's. The first step's rise in stress over its strain is 20.3 GPa, where the elastic tensor, calculated separately, gives 24.8 for a very small one. The work of a step is the mean of stress times volume at its two ends, times its logarithmic strain, summed over the components. Up to step 4 that comes to 29.6 meV per atom, against a rise in energy of 30.1.

The highest stress is 1.49 GPa, at step 4, so the peak lies at a strain between 9.3 and 15.9%. If the curve bends downwards, no step rises by more than the one before it, so the peak is at most 2 × 1.347 − 1.053 = 1.64 GPa. The strength is then 1.49 to 1.64 GPa. At step 5 the bond that has stretched most in proportion, which need not be the longest, is Mg–At, from 3.06 Å at rest to 4.25.

### The pull along [1 0 0]

In Cartesian axes the pull is along (1.00, 0.00, 0.00). Each step adds a strain of 3% to the last cell. Step 5, where the stress falls, started without a guess.

Step 1:

```
point 1
DAV:  10    -0.124611953445E+04   -0.63967E-06   -0.97164E-06  1840   0.279E-02
   1 F= -.12461195E+04 E0= -.12461195E+04  d E =-.493278E-11
  in kB      -9.61034    -1.93571    -1.56103    -0.00026     0.00184    -0.12363
  largest force 24.1 meV/Å
point 2
DAV:  10    -0.124611571622E+04    0.60900E-06   -0.15156E-06  1024   0.105E-02
   1 F= -.12461157E+04 E0= -.12461157E+04  d E =-.105827E-20
  in kB      -8.34270     0.42790     0.12725    -0.00550     0.00918    -0.01050
  largest force 17.4 meV/Å
point 3
DAV:  11    -0.124612003225E+04   -0.51349E-06   -0.10641E-06  1024   0.125E-02
   1 F= -.12461200E+04 E0= -.12461200E+04  d E =-.479227E-13
  in kB      -8.74430    -0.73740    -0.73466    -0.00335     0.00290    -0.11691
  largest force 7.8 meV/Å
point 4
DAV:   9    -0.124612026324E+04   -0.34291E-06   -0.39085E-06  1312   0.167E-02
   1 F= -.12461203E+04 E0= -.12461203E+04  d E =-.157414E-12
  in kB      -8.60237    -0.62005    -0.77768    -0.00666     0.00168    -0.05327
  largest force 4.7 meV/Å
point 5
DAV:   8    -0.124612029150E+04    0.21812E-06   -0.12533E-06   952   0.142E-02
   1 F= -.12461203E+04 E0= -.12461203E+04  d E =-.336463E-12
  in kB      -8.68809    -0.75112    -0.85114    -0.00662    -0.00452    -0.02632
  largest force 5.8 meV/Å
```

The last point's cell, positions and forces are:

```
  volume of cell :     1170.04
      direct lattice vectors                 reciprocal lattice vectors
     7.599678307 -0.000804167  0.002402930     0.131587611 -0.000041379 -0.009798112
     0.002316276  8.647024030 -0.005410192     0.000016712  0.115637863 -0.014155180
     1.326374213  2.179171321 17.803863245    -0.000017755  0.000035145  0.056164606

 POSITION                                       TOTAL-FORCE (eV/Angst)
 -----------------------------------------------------------------------------------
      7.59660      4.00775      0.00412         0.000045     -0.000174     -0.000016
      7.59765      8.33116      0.00140         0.000129     -0.000186     -0.000035
      3.81024      6.16534      0.01639         0.000073     -0.000143     -0.000105
      5.10964      4.03002     17.79325         0.000099     -0.000165      0.000084
      2.42655      4.08253      6.47035        -0.000059     -0.000591     -0.000670
      6.48840      6.11345     11.33931         0.000023      0.000178      0.000353
      6.22545      1.78819      6.47431        -0.000174      0.000187     -0.000742
      2.68942      8.40802     11.33522         0.000240     -0.000624      0.000477
      2.54999      3.91031      9.01124        -0.002583      0.001045      0.002933
      1.35698      6.15271      5.31171        -0.001824      0.000442     -0.002160
      6.38834      6.19948     16.09259        -0.002106     -0.000463      0.002530
      2.59071      8.34064     16.10660        -0.001099      0.000382      0.002354
      7.55813      4.04336     12.49808        -0.002502     -0.001065      0.000118
      6.32909      1.85473      1.70302         0.002003      0.000259     -0.001471
      6.36421      6.28546      8.79845         0.002858      0.002856     -0.003837
      1.17598      1.87216      5.33495        -0.002184      0.000200      0.003477
      3.75948      1.82969     12.49897         0.000721     -0.002093      0.001052
      2.53149      3.99588      1.71712         0.003206     -0.000094     -0.002063
      6.34986      1.96185      9.01499        -0.003104      0.001543      0.003585
      4.97850      3.99895      5.33720        -0.003616      0.000395      0.003349
      2.58906      4.02392     16.06843        -0.002892     -0.000278      0.001900
      6.39255     10.50198     16.08314        -0.001975     -0.000863      0.002865
      3.93653      6.19743     12.47270         0.003014     -0.001007     -0.003876
      2.52970      8.34040      1.72091         0.002438      0.000324     -0.000628
      2.56477      8.23381      8.79461         0.002467      0.001312     -0.004580
      5.15489      8.36681      5.31054        -0.001138      0.000658     -0.001751
      7.73872      8.32417     12.47428         0.004824     -0.002341     -0.002229
      6.33079      6.17137      1.74136         0.003116      0.000304     -0.000915
 -----------------------------------------------------------------------------------
    total drift:                               -0.000517      0.004116     -0.000286
```

The levels, in eV, are:

```
on the mesh  k = 0.0000 0.0000 0.0000  highest filled 0.9745  lowest empty 2.8105
```

The gap is 2.8105 − 0.9745 = 1.8360 eV.

Step 2:

```
point 1
DAV:  18    -0.124587499081E+04   -0.21234E-06   -0.12063E-06   992   0.114E-02
   1 F= -.12458750E+04 E0= -.12458750E+04  d E =-.162134E-20
  in kB     -15.16862    -1.00651    -0.59919    -0.00428     0.00066    -0.04504
  largest force 17.3 meV/Å
point 2
DAV:   8    -0.124587492121E+04    0.12814E-05   -0.22572E-06  1192   0.282E-02
   1 F= -.12458749E+04 E0= -.12458749E+04  d E =-.699795E-16
  in kB     -14.96693    -0.73072    -0.94137    -0.00292    -0.00258    -0.06564
  largest force 11.4 meV/Å
point 3
DAV:   9    -0.124587515817E+04   -0.12082E-06   -0.12056E-06   976   0.117E-02
   1 F= -.12458752E+04 E0= -.12458752E+04  d E =-.107832E-15
  in kB     -15.05216    -0.83608    -1.02118    -0.00754     0.00037    -0.06458
  largest force 9.0 meV/Å
```

The last point's cell, positions and forces are:

```
  volume of cell :     1192.24
      direct lattice vectors                 reciprocal lattice vectors
     7.827656727 -0.000731611  0.008875066     0.127763428 -0.000041041 -0.009948043
     0.002453458  8.592556735 -0.003939039     0.000027020  0.116373261 -0.014237630
     1.380941697  2.168430068 17.726586848    -0.000063961  0.000025880  0.056414256

 POSITION                                       TOTAL-FORCE (eV/Angst)
 -----------------------------------------------------------------------------------
      7.82412      3.98289      0.01098        -0.000476      0.000149     -0.000053
      7.82513      8.27932      0.00906        -0.000146      0.000023      0.000251
      3.92747      6.12922      0.03308         0.003251     -0.000009     -0.007525
      5.27422      4.00589     17.71202        -0.000629      0.000058      0.001593
      2.46254      4.04711      6.44231         0.000428     -0.001520     -0.000008
      6.73493      6.08856     11.29609        -0.000455     -0.000418      0.000620
      6.37503      1.79031      6.45178         0.000496      0.000395     -0.000630
      2.82233      8.34353     11.28791        -0.000819     -0.000899      0.000692
      2.61547      3.85459      8.98140         0.000829      0.002821     -0.000197
      1.44224      6.14106      5.28330        -0.005420      0.001066      0.007156
      6.58630      6.16618     16.04100         0.000612     -0.002536     -0.001799
      2.67636      8.29379     16.05244        -0.002580     -0.000332     -0.001675
      7.76088      3.99531     12.45141         0.001120     -0.001832     -0.001186
      6.52713      1.84164      1.68919         0.000474      0.000107      0.000048
      6.57704      6.27797      8.75696         0.001058      0.000480      0.001165
      1.11522      1.88988      5.30503         0.001187     -0.000024      0.004469
      3.85065      1.84274     12.44493        -0.000387      0.000684     -0.000418
      2.61510      3.96865      1.70115        -0.000130      0.001746      0.001339
      6.53030      1.98142      8.99075         0.000463     -0.000035     -0.002320
      5.03376      3.94896      5.31228        -0.000321     -0.001181      0.003723
      2.66924      4.00405     16.00594         0.000547     -0.000368      0.001382
      6.58728     10.43501     16.02788         0.000625      0.002437     -0.000558
      4.16438      6.18529     12.42806        -0.000035      0.000754     -0.003217
      2.61649      8.29304      1.71073         0.001591     -0.002324     -0.001249
      2.66277      8.15047      8.74927         0.000598      0.002446      0.001861
      5.34828      8.29118      5.29354        -0.000472     -0.000730      0.000758
      8.08215      8.24532     12.43462        -0.001025     -0.001320     -0.002683
      6.53336      6.13093      1.73523        -0.000384      0.000362     -0.001538
 -----------------------------------------------------------------------------------
    total drift:                                0.006122      0.001263     -0.005448
```

The levels, in eV, are:

```
on the mesh  k = 0.0000 0.0000 0.0000  highest filled 0.8326  lowest empty 2.6017
```

The gap is 2.6017 − 0.8326 = 1.7691 eV.

Step 3:

```
point 1
DAV:  13    -0.124549887163E+04   -0.12797E-05   -0.89048E-06  1800   0.283E-02
   1 F= -.12454989E+04 E0= -.12454989E+04  d E =-.453803E-26
  in kB     -19.73730    -1.08516     0.04115     0.00324     0.04061     0.17708
  largest force 39.9 meV/Å
point 2
DAV:  10    -0.124550323807E+04   -0.47659E-06   -0.63970E-06  1584   0.185E-02
   1 F= -.12455032E+04 E0= -.12455032E+04  d E =-.236147E-13
  in kB     -19.49772    -0.50735    -1.22099    -0.03427    -0.06421    -0.19512
  largest force 32.6 meV/Å
point 3
DAV:   9    -0.124550577156E+04   -0.55318E-06   -0.93309E-06  1728   0.275E-02
   1 F= -.12455058E+04 E0= -.12455058E+04  d E =-.358636E-14
  in kB     -19.58018    -0.88188    -0.99813    -0.00179    -0.01113    -0.07965
  largest force 6.9 meV/Å
point 4
DAV:   8    -0.124550585223E+04   -0.12242E-05   -0.16315E-06  1064   0.121E-02
   1 F= -.12455059E+04 E0= -.12455059E+04  d E =-.690109E-14
  in kB     -19.52079    -0.78417    -0.79267    -0.00038     0.01655    -0.05846
  largest force 6.1 meV/Å
```

The last point's cell, positions and forces are:

```
  volume of cell :     1213.31
      direct lattice vectors                 reciprocal lattice vectors
     8.062483383  0.000209730  0.030185994     0.124069970 -0.000054064 -0.010337931
     0.003490663  8.542664090 -0.002782381     0.000050651  0.117054810 -0.014341822
     1.469172568  2.158315503 17.620886766    -0.000212534  0.000018576  0.056766278

 POSITION                                       TOTAL-FORCE (eV/Angst)
 -----------------------------------------------------------------------------------
      8.05922      3.96037      0.03217        -0.000532      0.000160      0.000185
      9.53000     10.39006     17.64639        -0.002367      0.000194      0.005581
      4.05513      6.09479      0.04884         0.002042      0.001326     -0.000898
      5.47150      3.98424     17.61223        -0.000263     -0.001412     -0.001645
      2.50424      4.01958      6.41498        -0.000633      0.000099      0.002200
      7.01704      6.05911     11.24258         0.000534      0.001475     -0.001167
      6.53483      1.78844      6.43501        -0.000960      0.000812      0.001722
      2.98588      8.29019     11.22262         0.000711      0.000138     -0.002008
      2.67498      3.80293      8.95204         0.000612     -0.000481      0.002034
      1.56424      6.15032      5.25744         0.002638     -0.000614      0.000040
      6.81480      6.13104     15.96810        -0.001531      0.001804      0.000459
      2.78503      8.25024     15.96725        -0.001999      0.000425      0.002577
      7.95669      3.92780     12.39961        -0.001567      0.002673     -0.002043
      6.74340      1.82685      1.68749        -0.002956      0.001038     -0.002828
      6.84548      6.28038      8.70609         0.000471     -0.003584     -0.003751
      1.05837      1.92700      5.27122        -0.000478     -0.000135     -0.000520
      3.92677      1.87727     12.38002        -0.000400      0.001679      0.004118
      2.70888      3.94774      1.68960         0.003708     -0.001051     -0.000622
      6.70690      2.00921      8.97148         0.001106     -0.003650      0.000006
      5.09292      3.88068      5.28661        -0.000182      0.000547      0.001867
      2.77623      3.98816     15.91610        -0.004700     -0.000875     -0.001044
      6.80826     10.37360     15.95049         0.000978     -0.002124     -0.001514
      4.42776      6.19699     12.36939        -0.000510      0.000035     -0.000419
      2.71831      8.24802      1.70270         0.003330      0.001506      0.001914
      2.81333      8.07361      8.68578        -0.000946      0.000201      0.000362
      5.59435      8.20087      5.27799         0.002055      0.000330     -0.005770
      8.46306      8.15112     12.38783         0.000134     -0.000293     -0.000822
      6.75155      6.09217      1.73833         0.001704     -0.000221      0.001985
 -----------------------------------------------------------------------------------
    total drift:                                0.004336     -0.002025     -0.001852
```

The levels, in eV, are:

```
on the mesh  k = 0.0000 0.0000 0.0000  highest filled 0.7019  lowest empty 2.4005
```

The gap is 2.4005 − 0.7019 = 1.6986 eV.

Step 4:

```
point 1
DAV:  14    -0.124503480770E+04    0.43976E-06   -0.24170E-06  1184   0.136E-02
   1 F= -.12450348E+04 E0= -.12450348E+04  d E =-.413027E-33
  in kB     -21.07829    -0.93954    -0.05203     0.02553     0.08313     0.06843
  largest force 46.2 meV/Å
point 2
DAV:  11    -0.124504701869E+04    0.85293E-06   -0.25130E-06  1240   0.188E-02
   1 F= -.12450470E+04 E0= -.12450470E+04  d E =-.263456E-16
  in kB     -21.37714    -0.57500    -1.30552    -0.04860    -0.01684    -0.40664
  largest force 35.6 meV/Å
point 3
DAV:  10    -0.124505194148E+04   -0.49746E-07   -0.12872E-06  1104   0.121E-02
   1 F= -.12450519E+04 E0= -.12450519E+04  d E =-.147106E-18
  in kB     -21.56651    -0.85662    -1.02114    -0.02233     0.01042    -0.13454
  largest force 16.9 meV/Å
point 4
DAV:  10    -0.124505436890E+04    0.69514E-06   -0.15931E-06  1112   0.154E-02
   1 F= -.12450544E+04 E0= -.12450544E+04  d E =-.467108E-17
  in kB     -21.64166    -0.86374    -0.77335    -0.00376     0.02089     0.13507
  largest force 9.5 meV/Å
point 5
DAV:   9    -0.124505570964E+04   -0.15135E-06   -0.71211E-06  1776   0.214E-02
   1 F= -.12450557E+04 E0= -.12450557E+04  d E =-.430076E-16
  in kB     -21.39087    -0.66611    -0.69333    -0.00723    -0.01787     0.15585
  largest force 9.5 meV/Å
point 6
DAV:  11    -0.124505538354E+04   -0.11260E-06   -0.15431E-06  1024   0.121E-02
   1 F= -.12450554E+04 E0= -.12450554E+04  d E =-.132723E-17
  in kB     -20.96680    -0.82235    -0.87696    -0.00430    -0.00714     0.13168
  largest force 15.1 meV/Å
point 7
DAV:   9    -0.124505598984E+04   -0.83666E-07   -0.86004E-06  1640   0.216E-02
   1 F= -.12450560E+04 E0= -.12450560E+04  d E =-.503324E-17
  in kB     -21.09498    -0.84829    -0.97132    -0.00434     0.00718     0.01408
  largest force 9.8 meV/Å
point 8
DAV:   9    -0.124505630111E+04   -0.68804E-06   -0.14149E-06  1104   0.116E-02
   1 F= -.12450563E+04 E0= -.12450563E+04  d E =-.531359E-17
  in kB     -20.94612    -0.66787    -0.76277    -0.01650     0.02172     0.02981
  largest force 7.5 meV/Å
point 9
DAV:   9    -0.124505647327E+04    0.56562E-06   -0.22853E-06  1192   0.112E-02
   1 F= -.12450565E+04 E0= -.12450565E+04  d E =-.429597E-17
  in kB     -20.71294    -0.70790    -0.74477    -0.01788    -0.00478     0.06204
  largest force 5.3 meV/Å
```

The last point's cell, positions and forces are:

```
  volume of cell :     1237.39
      direct lattice vectors                 reciprocal lattice vectors
     8.303555857  0.003338994  0.072127093     0.120525767 -0.000063166 -0.010983746
     0.006345345  8.485512676  0.020829110     0.000080408  0.117883976 -0.014714118
     1.603325856  2.193323641 17.580845533    -0.000494564 -0.000139405  0.056942580

 POSITION                                       TOTAL-FORCE (eV/Angst)
 -----------------------------------------------------------------------------------
      0.00626      3.93219      0.01956         0.000160      0.000061      0.000083
      9.87697     10.37224     17.65458        -0.000400      0.000246      0.000174
      4.35228      6.05433      0.22225        -0.002172     -0.001059     -0.001502
      5.55906      4.00610     17.47316         0.002413      0.000988      0.001649
      2.54367      4.01875      6.44003         0.000748     -0.000832     -0.002055
      7.35606      6.04831     11.23930        -0.000227      0.000550      0.002664
      6.69745      1.80538      6.47550         0.000863      0.000543     -0.004237
      3.20324      8.26132     11.20475        -0.000266     -0.000763      0.004842
      2.70714      3.77727      8.97677        -0.001342     -0.002004      0.000735
      1.73817      6.19160      5.25780        -0.001059      0.001371     -0.000421
      7.07964      6.13571     16.00243         0.003612     -0.001291     -0.000220
      2.82477      8.25524     15.96080        -0.002783      0.000224     -0.001457
      8.16161      3.87639     12.42332         0.001439     -0.001545      0.000455
      7.06960      1.80668      1.71806         0.004822     -0.000704      0.002049
      7.19317      6.28802      8.70252         0.001125      0.002945     -0.001634
      1.00238      2.00495      5.28342        -0.001572     -0.000461      0.001113
      4.01476      1.94257     12.36575         0.001489      0.000256     -0.000189
      2.81185      3.92636      1.68513        -0.003347      0.001628      0.000288
      6.85720      2.04855      9.01204        -0.000571      0.001325      0.003398
      5.15290      3.82029      5.31836        -0.001552     -0.000133     -0.000426
      2.93084      4.02229     15.84416        -0.003625      0.000026     -0.003588
      7.07719     10.35122     15.98606        -0.000858     -0.000314     -0.001730
      4.74813      6.24772     12.36280         0.001692      0.000011      0.000670
      2.85041      8.19307      1.70940        -0.001639      0.000105      0.001522
      3.04476      8.01760      8.66830        -0.000072     -0.001402     -0.004262
      5.88456      8.12487      5.31492        -0.000862     -0.000356     -0.000026
      8.89789      8.06174     12.39524         0.000947      0.000243     -0.000629
      6.97481      6.03836      1.84109         0.003036      0.000342      0.002731
 -----------------------------------------------------------------------------------
    total drift:                               -0.000603      0.000169     -0.001034
```

The levels, in eV, are:

```
on the mesh  k = 0.0000 0.0000 0.0000  highest filled 0.5584  lowest empty 2.1920
```

The gap is 2.1920 − 0.5584 = 1.6336 eV.

Step 5:

```
point 1
DAV:  15    -0.124450935308E+04    0.13462E-05   -0.53054E-06  1552   0.199E-02
   1 F= -.12445094E+04 E0= -.12445094E+04  d E =-.257506E-23
  in kB     -27.88867    -4.55198    -4.20205    -0.01963     0.00696     1.42984
  largest force 155.2 meV/Å
point 2
DAV:  12    -0.124458972918E+04    0.13761E-05   -0.16886E-06  1048   0.118E-02
   1 F= -.12445897E+04 E0= -.12445897E+04  d E =-.684331E-20
  in kB     -21.33866    -0.20500     0.23033     0.01707     0.12687    -0.58383
  largest force 68.4 meV/Å
point 3
DAV:  12    -0.124461006574E+04   -0.40264E-06   -0.10186E-06  1024   0.923E-03
   1 F= -.12446101E+04 E0= -.12446101E+04  d E =-.289223E-33
  in kB     -18.86354    -0.89696    -0.55045    -0.01523     0.05788    -0.01827
  largest force 146.8 meV/Å
point 4
DAV:  12    -0.124460744831E+04    0.26724E-06   -0.57962E-07  1024   0.833E-03
   1 F= -.12446074E+04 E0= -.12446074E+04  d E =-.694001E-30
  in kB     -18.31411    -1.01591    -1.20376     0.00091    -0.14519     0.28949
  largest force 193.0 meV/Å
point 5
DAV:  12    -0.124462009052E+04    0.30230E-06   -0.59259E-07  1024   0.844E-03
   1 F= -.12446201E+04 E0= -.12446201E+04  d E =-.172749E-27
  in kB     -19.44355    -0.85320    -1.00904    -0.02269     0.04837    -0.26825
  largest force 69.1 meV/Å
point 6
DAV:   9    -0.124462810163E+04    0.57317E-06   -0.28716E-06  1256   0.127E-02
   1 F= -.12446281E+04 E0= -.12446281E+04  d E =-.241610E-28
  in kB     -19.31162    -0.80875    -0.96603    -0.02208    -0.00646    -0.06013
  largest force 42.6 meV/Å
point 7
DAV:   9    -0.124463842642E+04    0.18773E-06   -0.11527E-05  2128   0.193E-02
   1 F= -.12446384E+04 E0= -.12446384E+04  d E =-.241402E-28
  in kB     -18.61558    -0.73966    -0.72583     0.01970    -0.06832     0.15775
  largest force 81.3 meV/Å
point 8
DAV:  11    -0.124464570201E+04    0.12686E-06   -0.54869E-06  1696   0.262E-02
   1 F= -.12446457E+04 E0= -.12446457E+04  d E =-.253475E-29
  in kB     -17.84573    -0.83071    -0.75342     0.03743    -0.12571     0.25565
  largest force 115.8 meV/Å
point 9
DAV:  11    -0.124463891758E+04    0.11592E-05   -0.99909E-07  1056   0.127E-02
   1 F= -.12446389E+04 E0= -.12446389E+04  d E =-.104772E-31
  in kB     -18.11292    -0.79448    -0.94627     0.04061    -0.24211    -0.15502
  largest force 133.1 meV/Å
point 10
DAV:  11    -0.124465459695E+04    0.42729E-06   -0.15213E-06  1024   0.104E-02
   1 F= -.12446546E+04 E0= -.12446546E+04  d E =-.149575E-28
  in kB     -17.91150    -0.75012    -0.78340    -0.00065    -0.13044    -0.08191
  largest force 33.2 meV/Å
point 11
DAV:  10    -0.124465593569E+04   -0.18817E-06   -0.14818E-06  1064   0.112E-02
   1 F= -.12446559E+04 E0= -.12446559E+04  d E =-.112699E-24
  in kB     -17.33067    -0.80193    -0.82602     0.01624    -0.02573    -0.13569
  largest force 59.8 meV/Å
point 12
DAV:  10    -0.124465674817E+04    0.98023E-06   -0.15603E-06  1104   0.136E-02
   1 F= -.12446567E+04 E0= -.12446567E+04  d E =-.111299E-24
  in kB     -17.05286    -0.85224    -0.80495    -0.00275     0.10114    -0.12639
  largest force 38.5 meV/Å
point 13
DAV:   9    -0.124465697101E+04   -0.36806E-06   -0.12663E-05  1984   0.205E-02
   1 F= -.12446570E+04 E0= -.12446570E+04  d E =-.979404E-26
  in kB     -17.24501    -0.74851    -0.94504     0.02776     0.00324    -0.30825
  largest force 32.8 meV/Å
point 14
DAV:   9    -0.124465795983E+04    0.98946E-07   -0.55023E-06  1544   0.156E-02
   1 F= -.12446580E+04 E0= -.12446580E+04  d E =-.715806E-25
  in kB     -17.02130    -0.73371    -0.91522    -0.05284    -0.03702    -0.22421
  largest force 17.5 meV/Å
point 15
DAV:   9    -0.124465851575E+04   -0.34956E-06   -0.60150E-06  1608   0.181E-02
   1 F= -.12446585E+04 E0= -.12446585E+04  d E =-.438469E-25
  in kB     -17.03286    -0.80707    -0.82936     0.01612    -0.00039    -0.17257
  largest force 11.1 meV/Å
```

The last point's cell, positions and forces are:

```
  volume of cell :     1267.82
      direct lattice vectors                 reciprocal lattice vectors
     8.553652340  0.000365915  0.222613486     0.117246547 -0.000017941 -0.012965055
     0.003958750  8.394682246  0.024183653     0.000376920  0.119165140 -0.014678551
     1.959092466  2.175733311 17.713599969    -0.001473996 -0.000162466  0.056636775

 POSITION                                       TOTAL-FORCE (eV/Angst)
 -----------------------------------------------------------------------------------
      0.31611      3.88271      0.22336        -0.002385      0.001065     -0.001359
     10.11723     10.25162     17.69613         0.001059     -0.006566     -0.008863
      4.63497      5.93833      0.39465        -0.004646      0.005154      0.001143
      5.86159      3.92794     17.58533        -0.001865     -0.006573      0.003373
      2.60954      3.97360      6.50134         0.004374      0.001567     -0.000218
      7.87158      6.03502     11.46369        -0.002425     -0.002524     -0.000656
      6.89052      1.82600      6.61293         0.004931     -0.003684     -0.000329
      3.59382      8.16301     11.35259        -0.004403      0.002845     -0.000682
      2.74767      3.62453      9.02731        -0.003464     -0.002815     -0.001084
      1.95702      6.22567      5.37288         0.001340     -0.003325      0.000888
      7.41330      6.00109     16.25173         0.007290      0.005682      0.001293
      3.12946      8.19806     16.14544         0.002248      0.001769      0.000169
      8.52649      3.77745     12.58021        -0.000479      0.002716     -0.001126
      7.45039      1.74689      1.84263        -0.002274      0.002834      0.005647
      7.74862      6.40151      8.93974        -0.001716      0.002118      0.002778
      0.97233      2.07267      5.28963        -0.004521     -0.001425      0.006926
      4.24971      2.01665     12.45986        -0.001903     -0.004548     -0.003885
      2.87126      3.88319      1.80944         0.000969      0.000403     -0.001200
      7.00927      2.20597      9.13535         0.001891      0.001745     -0.002093
      5.23987      3.71233      5.37890        -0.006162      0.001919      0.000062
      3.32079      3.97788     15.98081        -0.000063     -0.000723     -0.000642
      7.58138     10.18438     16.10899         0.002113      0.002114     -0.000070
      5.24042      6.27701     12.57628         0.005067     -0.001044      0.000473
      3.27640      8.10003      1.83223         0.002065     -0.003605     -0.005787
      3.46825      7.81811      8.82554        -0.001775     -0.002342      0.001234
      6.24616      7.97196      5.50874         0.001946      0.004378      0.004386
      9.52317      7.90866     12.69991         0.003245      0.000674     -0.002578
      7.19383      5.92380      1.97336        -0.000456      0.002190      0.002200
 -----------------------------------------------------------------------------------
    total drift:                                0.005902      0.001381     -0.000529
```

The levels, in eV, are:

```
on the mesh  k = 0.0000 0.0000 0.0000  highest filled 0.3560  lowest empty 1.9719
```

The gap is 1.9719 − 0.3560 = 1.6159 eV.

The table follows the longest of each kind of bond that the unstrained crystal has, which are the contacts within 1.2 times an atom's nearest distance and under 1 Å longer than the sum of the covalent radii, or else under 1.1 times that sum, counting only a cation's distances to anions. Together, the steps are:

| strain (%) | stress (GPa) | energy (meV/atom) | volume (Å³/atom) | space group | gap on the mesh (eV) | longest Al–At (Å) | longest Mg–At (Å) |
| --- | --- | --- | --- | --- | --- | --- | --- |
| 0.00 | -0.009 | 0.00 | 41.142 | P-1 | 1.830 | 2.778 | 3.057 |
| 3.00 | 0.790 | 3.05 | 41.787 | P-1 | 1.836 | 2.794 | 3.069 |
| 6.09 | 1.428 | 11.80 | 42.580 | P-1 | 1.769 | 2.810 | 3.137 |
| 9.27 | 1.876 | 24.99 | 43.332 | P1 | 1.699 | 2.827 | 3.225 |
| 12.54 | 1.996 | 41.04 | 44.192 | P1 | 1.634 | 2.847 | 3.633 |
| 15.93 | 1.630 | 55.26 | 45.279 | P1 | 1.616 | 2.872 | 4.216 |

In the relaxed steps the other five stresses stay within 0.013 GPa of the unstrained cell's. The first step's rise in stress over its strain is 26.6 GPa, where the elastic tensor, calculated separately, gives 29.1 for a very small one. The work of a step is the mean of stress times volume at its two ends, times its logarithmic strain, summed over the components. Up to step 4 that comes to 40.3 meV per atom, against a rise in energy of 41.0.

The highest stress is 2.00 GPa, at step 4, so the peak lies at a strain between 9.3 and 15.9%. If the curve bends downwards, no step rises by more than the one before it, so the peak is at most 2 × 1.876 − 1.428 = 2.32 GPa. The strength is then 2.00 to 2.32 GPa. At step 5 the bond that has stretched most in proportion, which need not be the longest, is Mg–At, from 3.01 Å at rest to 4.22.

### The shear on (0 0 −1) along [1 0 0]

In Cartesian axes the plane's normal is (0.00, 0.00, -1.00), and the side that it faces slides along (1.00, 0.00, 0.00). Each step adds a strain of 4% to the last cell. Step 4, where the stress falls, started without a guess.

Step 1:

```
point 1
DAV:  11    -0.124617886348E+04   -0.65028E-06   -0.11772E-05  1968   0.291E-02
   1 F= -.12461789E+04 E0= -.12461789E+04  d E =-.345603E-29
  in kB      -0.81257    -0.80552    -0.96172     0.00073     0.01703     1.93719
  largest force 22.7 meV/Å
point 2
DAV:  10    -0.124617982980E+04    0.16938E-06   -0.12685E-06  1008   0.100E-02
   1 F= -.12461798E+04 E0= -.12461798E+04  d E =-.913961E-24
  in kB      -0.67470    -0.88147    -0.94523    -0.00530    -0.01330     1.80001
  largest force 20.4 meV/Å
point 3
DAV:   9    -0.124618024271E+04    0.16681E-06   -0.13428E-06   976   0.127E-02
   1 F= -.12461802E+04 E0= -.12461802E+04  d E =-.562847E-23
  in kB      -0.68143    -0.84422    -0.91590    -0.00536     0.00050     1.80991
  largest force 6.7 meV/Å
point 4
DAV:   9    -0.124618023110E+04   -0.15352E-06   -0.70687E-07   960   0.949E-03
   1 F= -.12461802E+04 E0= -.12461802E+04  d E =-.550715E-23
  in kB      -0.76767    -0.79348    -0.90034    -0.00623     0.00541     1.84383
  largest force 9.9 meV/Å
point 5
DAV:   9    -0.124618027971E+04   -0.54720E-06   -0.13046E-06   976   0.119E-02
   1 F= -.12461803E+04 E0= -.12461803E+04  d E =-.543256E-23
  in kB      -0.71815    -0.81754    -0.88966    -0.00761    -0.00396     1.82917
  largest force 5.7 meV/Å
point 6
DAV:   8    -0.124618030459E+04    0.42659E-06   -0.73347E-07   952   0.100E-02
   1 F= -.12461803E+04 E0= -.12461803E+04  d E =-.300262E-23
  in kB      -0.75806    -0.77509    -0.85232    -0.00736    -0.00076     1.85914
  largest force 10.1 meV/Å
point 7
DAV:   7    -0.124618028585E+04   -0.10323E-05   -0.15394E-06   968   0.984E-03
   1 F= -.12461803E+04 E0= -.12461803E+04  d E =-.609094E-23
  in kB      -0.72105    -0.80343    -0.90051    -0.00595    -0.00134     1.84465
  largest force 8.5 meV/Å
point 8
DAV:   7    -0.124618032302E+04    0.13491E-05   -0.80591E-07   952   0.876E-03
   1 F= -.12461803E+04 E0= -.12461803E+04  d E =-.342916E-23
  in kB      -0.82265    -0.85350    -0.90553    -0.00651    -0.00151     1.86204
  largest force 7.0 meV/Å
```

The last point's cell, positions and forces are:

```
  volume of cell :     1154.80
      direct lattice vectors                 reciprocal lattice vectors
     7.376890345 -0.001077212  0.006832235     0.135562536 -0.000032708 -0.004391220
     0.001954092  8.726681918 -0.004674776     0.000029754  0.114583552 -0.014059841
     0.581583865  2.200890612 17.937839460    -0.000051626  0.000029874  0.055746082

 POSITION                                       TOTAL-FORCE (eV/Angst)
 -----------------------------------------------------------------------------------
      7.37210      4.04395      0.01022         0.000244     -0.000206     -0.000250
      7.37308      8.40733      0.00776         0.000539      0.000122      0.000146
      3.69422      6.22197      0.01407        -0.000627      0.000093     -0.000230
      4.25495      4.06771     17.93683         0.000347     -0.000001      0.000598
      2.14594      4.14236      6.53168         0.002209     -0.001288     -0.003709
      5.80355      6.14965     11.41504        -0.002223      0.000797      0.002599
      5.83340      1.78528      6.53648         0.002515      0.000669     -0.003223
      2.11600      8.50675     11.41038        -0.001980     -0.000627      0.003924
      2.13934      3.98150      9.07490         0.004070     -0.000755      0.005686
      1.09476      6.20267      5.34259        -0.000087      0.002526     -0.001981
      5.50545      6.25559     16.21314        -0.000362     -0.000188     -0.000920
      1.81873      8.41838     16.22263         0.000143     -0.000310     -0.001655
      6.85444      4.08974     12.60540         0.000262     -0.002295      0.001107
      6.13031      1.87154      1.72881        -0.000694      0.000396     -0.001069
      5.80802      6.31115      8.87166        -0.003139     -0.000434     -0.003450
      0.99626      1.88285      5.40399        -0.003843     -0.001900     -0.000142
      3.16780      1.83799     12.60618         0.000326      0.002091      0.001830
      2.44385      4.03415      1.73777        -0.000108      0.000508     -0.000622
      5.82797      1.94691      9.07972         0.003246      0.001137      0.005316
      4.68681      4.04557      5.40866        -0.003944      0.003030      0.000849
      1.81926      4.06276     16.19363        -0.000175      0.000162     -0.000372
      5.51076     10.60243     16.20780        -0.000342      0.000296     -0.001190
      3.26265      6.24614     12.53763         0.003536     -0.002364      0.001580
      2.44032      8.41410      1.73872        -0.000342     -0.000420     -0.001064
      2.11999      8.34498      8.86720        -0.002766     -0.000163     -0.005124
      4.78145      8.45363      5.34167         0.000228     -0.002670     -0.001509
      6.95329      8.40912     12.54277         0.002970      0.001808      0.002312
      6.12967      6.22712      1.75746        -0.000003     -0.000015      0.000561
 -----------------------------------------------------------------------------------
    total drift:                               -0.000156      0.000756     -0.002906
```

The levels, in eV, are:

```
on the mesh  k = 0.0000 0.0000 0.0000  highest filled 1.1357  lowest empty 2.9793
```

The gap is 2.9793 − 1.1357 = 1.8436 eV.

Step 2:

```
point 1
DAV:  11    -0.124609863211E+04   -0.10484E-05   -0.12417E-05  2128   0.300E-02
   1 F= -.12460986E+04 E0= -.12460986E+04  d E =-.606494E-14
  in kB      -1.08657    -0.71433    -1.06883     0.00641     0.01759     3.59149
  largest force 34.9 meV/Å
point 2
DAV:   9    -0.124610022452E+04    0.37338E-06   -0.91623E-06  1792   0.259E-02
   1 F= -.12461002E+04 E0= -.12461002E+04  d E =-.254865E-34
  in kB      -0.59508    -0.90586    -0.88629    -0.00651     0.00017     3.61796
  largest force 12.9 meV/Å
point 3
DAV:   8    -0.124610053960E+04   -0.13504E-07   -0.11826E-06  1040   0.150E-02
   1 F= -.12461005E+04 E0= -.12461005E+04  d E =-.156695E-30
  in kB      -0.60164    -0.72237    -0.80248    -0.00519    -0.00186     3.58932
  largest force 2.2 meV/Å
```

The last point's cell, positions and forces are:

```
  volume of cell :     1160.81
      direct lattice vectors                 reciprocal lattice vectors
     7.367786371 -0.001016469  0.006823590     0.135725022 -0.000030488  0.001025969
     0.001974122  8.731500032 -0.001684713     0.000028782  0.114525147 -0.014017179
    -0.135898648  2.208461667 18.043608774    -0.000051325  0.000010705  0.055419589

 POSITION                                       TOTAL-FORCE (eV/Angst)
 -----------------------------------------------------------------------------------
      7.36313      4.04680      0.01023        -0.000168     -0.000065      0.000209
      7.36421      8.41257      0.00942        -0.000386      0.000055      0.000079
      3.68799      6.22814      0.01027         0.000222      0.000131      0.000084
      3.67049      1.86646      0.00339        -0.000142     -0.000107     -0.000002
      1.90323      4.15252      6.58370        -0.000424      0.000404      0.000387
      5.31855      6.15063     11.47394         0.000514     -0.000148     -0.000316
      5.58628      1.78503      6.58690        -0.000391      0.000011      0.000443
      1.63546      8.51812     11.47039         0.000447      0.000208     -0.000279
      1.80079      3.99024      9.12621         0.000234      0.000139     -0.000397
      0.88155      6.21243      5.37065         0.000165      0.000090     -0.000539
      4.79325      6.26373     16.31713         0.000289      0.000197      0.000476
      1.11090      8.43050     16.32322         0.000359      0.000113      0.000064
      6.34134      4.09092     12.68653        -0.000252      0.000486     -0.000155
      6.11160      1.87258      1.73420        -0.000561     -0.000381      0.000461
      5.41997      6.31345      8.93140        -0.000424     -0.000416      0.000223
      0.76527      1.88573      5.46548        -0.001097      0.001170      0.001265
      2.65879      1.84387     12.68691        -0.000397     -0.000809     -0.000675
      2.42928      4.03932      1.74008        -0.000190     -0.000239     -0.000089
      5.48449      1.94703      9.12950        -0.000064     -0.000364     -0.000159
      4.45110      4.05444      5.47204        -0.001234     -0.001531      0.000942
      1.11248      4.07260     16.30258         0.000049     -0.000159      0.001146
      4.79891     10.61850     16.31475         0.000486      0.000187     -0.000638
      2.77077      6.24890     12.58582         0.001575      0.001009     -0.000977
      2.42565      8.41606      1.74080        -0.000427     -0.000162     -0.000225
      1.73620      8.35629      8.92769        -0.000212     -0.000074      0.000666
      4.56388      8.45914      5.36999         0.000501      0.000576      0.000160
      6.45659      8.41752     12.59213         0.001577     -0.000568     -0.001004
      6.11003      6.23049      1.75468        -0.000049      0.000248     -0.001149
 -----------------------------------------------------------------------------------
    total drift:                                0.001129     -0.000138     -0.002283
```

The levels, in eV, are:

```
on the mesh  k = 0.0000 0.0000 0.0000  highest filled 1.0922  lowest empty 2.9462
```

The gap is 2.9462 − 1.0922 = 1.8540 eV.

Step 3:

```
point 1
DAV:  14    -0.124597677672E+04    0.46914E-06   -0.22794E-06  1088   0.154E-02
   1 F= -.12459768E+04 E0= -.12459768E+04  d E =-.369585E-35
  in kB      -0.87772    -0.65375    -1.17848    -0.00181     0.01890     4.63647
  largest force 11.3 meV/Å
point 2
DAV:   9    -0.124597742889E+04    0.11178E-05   -0.25332E-06  1208   0.256E-02
   1 F= -.12459774E+04 E0= -.12459774E+04  d E =-.764554E-34
  in kB      -0.69702    -0.93147    -0.89733    -0.00810     0.01094     4.74135
  largest force 4.4 meV/Å
```

The last point's cell, positions and forces are:

```
  volume of cell :     1172.88
      direct lattice vectors                 reciprocal lattice vectors
     7.355507133 -0.000808648  0.006812076     0.135946635 -0.000031109  0.006389905
     0.002051519  8.745796890 -0.001068212     0.000025426  0.114338937 -0.013881222
    -0.856416904  2.213538229 18.231235582    -0.000050795  0.000006711  0.054847717

 POSITION                                       TOTAL-FORCE (eV/Angst)
 -----------------------------------------------------------------------------------
      7.35285      4.05513      0.01012         0.000291     -0.000069     -0.000545
      7.35373      8.42817      0.00860         0.000133     -0.000064     -0.000188
      3.68212      6.24236      0.00404        -0.000429     -0.001313     -0.000547
      3.66815      1.86901      0.00813         0.000639      0.001128     -0.000104
      1.64940      4.16200      6.67475         0.000434      0.000431      0.000687
      4.83690      6.15814     11.57278        -0.001026     -0.002112     -0.000222
      5.32644      1.78422      6.67794         0.000139     -0.000273      0.000146
      1.15972      8.53508     11.57039        -0.000589      0.000437     -0.000666
      1.45264      3.99947      9.21303        -0.000755      0.000989      0.000295
      0.66071      6.21994      5.43404        -0.002353      0.003550     -0.000915
      4.07363      6.27339     16.50299        -0.001532     -0.001356     -0.001595
      0.39698      8.44790     16.50380        -0.001813      0.000594     -0.002476
      5.82637      4.09894     12.81116         0.002197     -0.000787      0.001033
      6.09694      1.87623      1.74010         0.001420      0.000267      0.001303
      5.02954      6.32028      9.03412         0.001062     -0.000298      0.000629
      0.52478      1.88654      5.56925         0.000382     -0.001317     -0.002318
      2.14970      1.84613     12.81166         0.001400      0.001110      0.001225
      2.42075      4.05129      1.74083         0.000259      0.000865      0.001025
      5.12974      1.94706      9.21627        -0.000332     -0.001549      0.000408
      4.20363      4.06119      5.57408        -0.000200      0.001880     -0.001600
      0.39959      4.08207     16.49542        -0.000293     -0.000517     -0.000160
      4.07962     10.64316     16.50279        -0.000808      0.000170     -0.002002
      2.28264      6.25793     12.67374         0.000751     -0.000777      0.001990
      2.41609      8.42735      1.73871         0.001350     -0.000112      0.003347
      1.35216      8.37180      9.03173         0.001028      0.001665     -0.000321
      4.33795      8.47417      5.43391        -0.001801     -0.003164     -0.000993
      5.96144      8.43308     12.67938         0.000213      0.000456      0.001999
      6.09424      6.24302      1.74779         0.000233      0.000165      0.000563
 -----------------------------------------------------------------------------------
    total drift:                                0.001549     -0.000761      0.001527
```

The levels, in eV, are:

```
on the mesh  k = 0.0000 0.0000 0.0000  highest filled 1.0159  lowest empty 2.8848
```

The gap is 2.8848 − 1.0159 = 1.8689 eV.

Step 4:

```
point 1
DAV:  11    -0.124577425642E+04    0.27706E-06   -0.12454E-05  2008   0.263E-02
   1 F= -.12457743E+04 E0= -.12457743E+04  d E =-.192321E-30
  in kB      -1.31586     1.15725     0.31774    -0.00249     0.01868     9.12640
  largest force 196.8 meV/Å
point 2
DAV:  12    -0.124582581644E+04    0.99572E-06   -0.11694E-06  1024   0.969E-03
   1 F= -.12458258E+04 E0= -.12458258E+04  d E =-.391012E-14
  in kB       0.09273    -0.81706    -0.35233     0.01424     0.01032     4.90935
  largest force 32.9 meV/Å
point 3
DAV:  10    -0.124582865924E+04   -0.40532E-06   -0.17362E-06  1032   0.108E-02
   1 F= -.12458287E+04 E0= -.12458287E+04  d E =-.606893E-14
  in kB      -0.89038    -0.83484    -0.99147    -0.00148     0.02524     5.23937
  largest force 9.7 meV/Å
point 4
DAV:   9    -0.124582951334E+04    0.35433E-06   -0.54472E-06  1488   0.183E-02
   1 F= -.12458295E+04 E0= -.12458295E+04  d E =-.413459E-13
  in kB      -0.85754    -0.82608    -0.96625     0.00426     0.06538     5.27351
  largest force 9.3 meV/Å
point 5
DAV:  10    -0.124583072419E+04   -0.32953E-07   -0.95632E-07  1056   0.126E-02
   1 F= -.12458307E+04 E0= -.12458307E+04  d E =-.472475E-12
  in kB      -0.69275    -0.78630    -0.94562     0.01064     0.10232     5.16237
  largest force 6.2 meV/Å
point 6
DAV:  11    -0.124583991249E+04    0.53391E-06   -0.94954E-06  1920   0.241E-02
   1 F= -.12458399E+04 E0= -.12458399E+04  d E =-.387881E-34
  in kB      -0.54749    -0.86929    -1.06191    -0.00081     0.23703     4.56370
  largest force 21.8 meV/Å
point 7
DAV:  12    -0.124586044853E+04    0.11989E-05   -0.24050E-06  1112   0.123E-02
   1 F= -.12458604E+04 E0= -.12458604E+04  d E =-.798710E-31
  in kB      -0.06675    -0.65280    -0.63803     0.03144     0.38906     3.93017
  largest force 40.6 meV/Å
point 8
DAV:  12    -0.124589340905E+04    0.34465E-06   -0.17279E-06  1144   0.131E-02
   1 F= -.12458934E+04 E0= -.12458934E+04  d E =-.255996E-30
  in kB      -0.19339    -0.96201    -0.79157     0.01902     0.60578     3.29572
  largest force 52.3 meV/Å
point 9
DAV:  12    -0.124593492059E+04    0.70220E-06   -0.17520E-06  1104   0.108E-02
   1 F= -.12459349E+04 E0= -.12459349E+04  d E =-.496271E-33
  in kB      -0.17553    -0.78271    -0.90779     0.01585     0.61331     2.82206
  largest force 55.4 meV/Å
point 10
DAV:  12    -0.124598500006E+04    0.14548E-06   -0.24662E-06  1208   0.124E-02
   1 F= -.12459850E+04 E0= -.12459850E+04  d E =-.574616E-11
  in kB      -0.16874    -0.80644    -0.80641     0.02032     0.69872     2.29220
  largest force 60.4 meV/Å
point 11
DAV:  12    -0.124603895184E+04   -0.17363E-06   -0.17195E-06  1128   0.146E-02
   1 F= -.12460390E+04 E0= -.12460390E+04  d E =-.449299E-11
  in kB      -0.22352    -0.79792    -0.82019    -0.00911     0.69368     1.75531
  largest force 58.2 meV/Å
point 12
DAV:  11    -0.124609675527E+04    0.93566E-06   -0.54906E-06  1504   0.175E-02
   1 F= -.12460968E+04 E0= -.12460968E+04  d E =-.519879E-27
  in kB      -0.38917    -0.77455    -1.00606     0.00859     0.66706     1.22147
  largest force 55.1 meV/Å
point 13
DAV:  11    -0.124615300839E+04    0.12021E-05   -0.58446E-06  1600   0.171E-02
   1 F= -.12461530E+04 E0= -.12461530E+04  d E =-.485668E-18
  in kB      -0.48673    -0.65949    -0.54759    -0.08123     0.32661     0.62871
  largest force 41.0 meV/Å
point 14
DAV:  11    -0.124618662405E+04    0.10872E-05   -0.56119E-06  1688   0.172E-02
   1 F= -.12461866E+04 E0= -.12461866E+04  d E =-.124289E-10
  in kB      -0.73218    -0.51440    -0.52360    -0.10116    -0.07736     0.22333
  largest force 28.6 meV/Å
point 15
DAV:  10    -0.124619012115E+04    0.62941E-06   -0.13202E-06  1080   0.135E-02
   1 F= -.12461901E+04 E0= -.12461901E+04  d E =-.393368E-34
  in kB      -0.91142    -1.01629    -1.00562     0.09521    -0.13078     0.10388
  largest force 40.8 meV/Å
point 16
DAV:  10    -0.124619097632E+04   -0.79795E-06   -0.23576E-06  1056   0.133E-02
   1 F= -.12461910E+04 E0= -.12461910E+04  d E =-.247670E-35
  in kB      -0.74277    -0.68335    -1.16900     0.00721    -0.02296     0.26270
  largest force 29.3 meV/Å
point 17
DAV:   9    -0.124619173060E+04    0.13479E-06   -0.61797E-06  1512   0.169E-02
   1 F= -.12461917E+04 E0= -.12461917E+04  d E =-.117068E-10
  in kB      -0.80837    -0.90177    -0.98843     0.01015     0.00616     0.27408
  largest force 13.8 meV/Å
```

The last point's cell, positions and forces are:

```
  volume of cell :     1152.76
      direct lattice vectors                 reciprocal lattice vectors
     7.379619948 -0.002483849  0.006867994     0.135496734 -0.001429844  0.011946561
    -0.001109191  8.656757166  1.048678582     0.000066116  0.118912893 -0.028035253
    -1.591400644  4.379880776 18.573725230    -0.000053835 -0.006713332  0.055417958

 POSITION                                       TOTAL-FORCE (eV/Angst)
 -----------------------------------------------------------------------------------
      7.36800      4.01363      0.50181         0.004613     -0.009947     -0.008403
      7.37162      8.33916      1.01831        -0.002956      0.003949      0.003123
      2.08743     10.56047     19.31679        -0.001432      0.001678     -0.000913
      3.68150      1.84404      0.24451         0.002402     -0.003508     -0.002241
      0.97763      5.50006      7.22573        -0.004130      0.006029     -0.000573
      4.80190      6.90536     12.33720         0.002145     -0.007793     -0.000795
      4.66709      3.16893      6.94824        -0.002360      0.002818      0.003982
      1.11194      9.23643     12.61147         0.003852      0.000820      0.003025
      1.04440      5.03206      9.73059         0.000087     -0.002505     -0.004078
     -0.10033      7.68792      6.31458         0.001805     -0.009345      0.001391
      3.32843      8.58834     17.35290        -0.002828      0.002521     -0.002919
     -0.37896     10.77198     17.59765        -0.002594      0.004777     -0.001522
      5.87847      4.71659     13.24827        -0.002592      0.012159     -0.002611
      6.14789      1.62978      1.96359         0.004598     -0.002231     -0.001866
      4.73436      7.37273      9.83206         0.001884     -0.001682      0.002798
     -0.17465      3.39051      5.83316         0.001636      0.001309     -0.003443
      2.19042     11.14363     14.01654         0.000035      0.001043      0.000440
      2.44223      3.81505      2.20897         0.000452      0.001382      0.005629
      4.73534      3.02360      9.49221        -0.000886     -0.002403      0.000177
      3.51700      5.55084      6.09906        -0.001030     -0.001791     -0.002245
     -0.35608      6.43374     17.08973        -0.005073      0.004021      0.002483
      3.31635      4.27453     16.81686        -0.002070     -0.000212     -0.001820
      2.26228      6.85652     13.46450         0.002533     -0.002476      0.000124
      2.45278      8.12888      2.74360         0.001824      0.001419      0.003688
      1.04478      9.37998     10.06774        -0.000544      0.002316     -0.002551
      3.58625      9.91904      6.59309        -0.001127     -0.002799     -0.002313
      5.95365      9.01592     13.72762         0.000274     -0.002572      0.002932
      6.12608      5.97132      2.47072         0.001484      0.003023      0.008501
 -----------------------------------------------------------------------------------
    total drift:                               -0.001749      0.000072      0.000112
```

The levels, in eV, are:

```
on the mesh  k = 0.0000 0.0000 0.0000  highest filled 1.1704  lowest empty 2.9838
```

The gap is 2.9838 − 1.1704 = 1.8134 eV.

The table follows the longest of each kind of bond that the unstrained crystal has, which are the contacts within 1.2 times an atom's nearest distance and under 1 Å longer than the sum of the covalent radii, or else under 1.1 times that sum, counting only a cation's distances to anions. Together, the steps are:

| strain (%) | stress (GPa) | energy (meV/atom) | volume (Å³/atom) | space group | gap on the mesh (eV) | longest Al–At (Å) | longest Mg–At (Å) |
| --- | --- | --- | --- | --- | --- | --- | --- |
| 0.00 | -0.005 | 0.00 | 41.142 | P-1 | 1.830 | 2.778 | 3.057 |
| 4.00 | 0.186 | 0.91 | 41.243 | P-1 | 1.844 | 2.780 | 3.060 |
| 8.00 | 0.359 | 3.76 | 41.458 | P-1 | 1.854 | 2.782 | 3.063 |
| 12.01 | 0.474 | 8.15 | 41.889 | P1 | 1.869 | 2.783 | 3.067 |
| 16.14 | 0.027 | 0.50 | 41.170 | P1 | 1.813 | 2.779 | 3.053 |

In the relaxed steps the other five stresses stay within 0.012 GPa of the unstrained cell's. The first step's rise in stress over its strain is 4.8 GPa, where the elastic tensor, calculated separately, gives 4.2 for a very small one. The work of a step is the mean of stress times volume at its two ends, times its logarithmic strain, summed over the components. Up to step 3 that comes to 8.1 meV per atom, against a rise in energy of 8.2.

The highest stress is 0.47 GPa, at step 3, so the peak lies at a strain between 8.0 and 16.1%. If the curve bends downwards, no step rises by more than the one before it, so the peak is at most 2 × 0.474 − 0.359 = 0.59 GPa. The strength is then 0.47 to 0.59 GPa. At step 4 the bond that has stretched most in proportion, which need not be the longest, is Mg–At, from 3.03 Å at rest to 3.05.

### All the loads

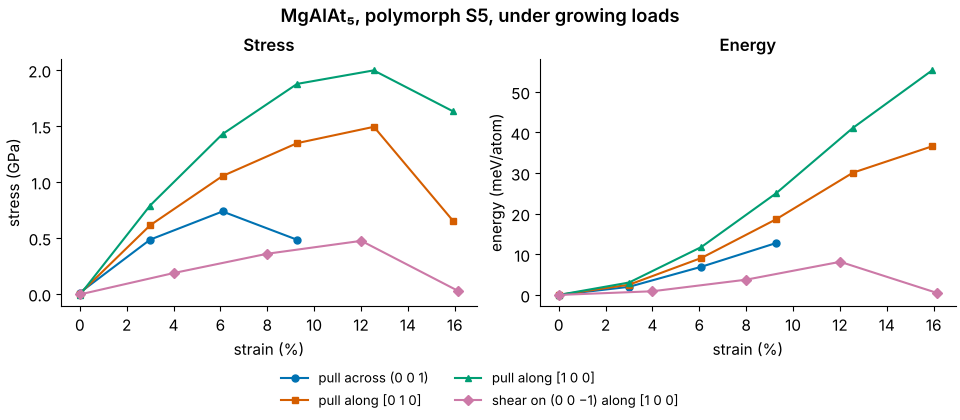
The stress (left) and the energy (right) of polymorph S5 along each load, with the other strains and the atoms relaxed at every step. A curve's peak, which lies near its highest point, is its ideal strength.

In the pull along [0 1 0], step 5 stopped short of the limits, with a force of 40 meV/Å. These strengths are for a perfect crystal at 0 K, with its symmetry kept, and along these loads alone. The weakest direction may be another, and vibrations and flaws would lower them all. Their ranges come from the steps' size alone, and leave out the k-mesh and the functional's error.

In the pull along [0 1 0], a step that was done again may have stopped on a shoulder of the energy, as the run that was set aside had fallen further in DFT itself. So that strength may lie below its range.

## Vibrations at the zone centre, in DFT: polymorph S5 of MgAlAt5

### The relaxed cell

Frequencies are curvatures of the energy at its minimum, and a low one moves a lot with a small error in the structure. So the cell and the atoms were relaxed again with the settings that give the forces: r²SCAN+rVV10 in our DFT code, with projector-augmented waves up to 500 eV and a mesh of 4×4×2 k-points through Γ. All the runs here are without spin polarisation or spin–orbit coupling. Our DFT code's steps follow, between which the energy can also shift slightly as the basis follows the cell. The aim was forces under 0.004 eV/Å and stresses under 0.01 GPa.

| Step | Energy above the lowest (meV/atom) | Largest force component (eV/Å) | Pressure (GPa) |
| --- | --- | --- | --- |
| 1 | 1.297 | 0.0425 | -0.004 |
| 2 | 0.039 | 0.0114 | 0.010 |
| 3 | 0.000 | 0.0061 | 0.002 |
| 4 | 0.012 | 0.0031 | 0.001 |
| 5 | 1.065 | 0.0031 | -0.046 |
| 6 | 0.446 | 0.0022 | -0.001 |
| 7 | 0.999 | 0.0022 | -0.027 |
| 8 | 0.624 | 0.0009 | -0.008 |
| 9 | 0.395 | 0.0015 | 0.004 |
| 10 | 0.970 | 0.0015 | -0.010 |
| 11 | 0.677 | 0.0036 | 0.006 |
| 12 | 0.788 | 0.0013 | 0.000 |
| 13 | 0.996 | 0.0013 | -0.003 |
| 14 | 0.932 | 0.0008 | -0.001 |
| 15 | 0.990 | 0.0008 | -0.002 |

The volume went from 41.187 to 40.950 Å³ per atom. The total energy at rest is -13040.6813 eV per atom, which compares only with runs of the same build and settings. The space group is P-1 and the point group -1. The gap on this mesh is 1.82 eV. The primitive cell that it returned, averaged over that symmetry, has these vectors, as rows in Å. They fix the Cartesian axes x, y and z of every tensor below:

```
 7.3972  -0.0013   0.0029
 0.0017   8.6656  -0.0052
 1.2913   2.1842  17.8867
```

| Atom | Fractional coordinates in the primitive cell |
| --- | --- |
| Mg1 | 0.99922 0.46353 1.00024 |
| Mg2 | 0.99922 0.96353 1.00024 |
| Mg3 | 0.50051 0.71273 0.00081 |
| Mg4 | 0.49793 0.21434 0.99967 |
| Al1 | 0.26015 0.38244 0.36368 |
| Al2 | 0.73828 0.54463 0.63680 |
| Al3 | 0.76008 0.11305 0.36374 |
| Al4 | 0.23836 0.81402 0.63674 |
| At1 | 0.24783 0.32771 0.50585 |
| At2 | 0.12458 0.63656 0.29853 |
| At3 | 0.68240 0.48923 0.90303 |
| At4 | 0.18241 0.73699 0.90385 |
| At5 | 0.87385 0.29051 0.70194 |
| At6 | 0.81603 0.19008 0.09662 |
| At7 | 0.75061 0.59936 0.49462 |
| At8 | 0.11400 0.13825 0.30005 |
| At9 | 0.37404 0.03526 0.70196 |
| At10 | 0.31604 0.43784 0.09744 |
| At11 | 0.74782 0.09649 0.50590 |
| At12 | 0.61417 0.38916 0.30007 |
| At13 | 0.18290 0.23816 0.90197 |
| At14 | 0.68289 0.98742 0.90283 |
| At15 | 0.38427 0.53791 0.70040 |
| At16 | 0.31554 0.93965 0.09764 |
| At17 | 0.25061 0.83057 0.49457 |
| At18 | 0.62439 0.89181 0.29851 |
| At19 | 0.88443 0.78882 0.70042 |
| At20 | 0.81554 0.68891 0.09850 |

### Displaced cells and force constants

Each atom that symmetry doesn't relate to an earlier one was moved by 0.015 Å, in as many directions as its site's symmetry needs, and in both senses unless symmetry turns one into the other. That takes 84 cells, where there would be 168 without symmetry. Our DFT code returned these energies in eV (at zero smearing) and forces along x, y and z in eV/Å, with the shifts in Å:

```
at rest; energy -365139.076213
Mg1 0.00000 0.00000 0.00000
Mg2 0.00000 0.00000 0.00000
Mg3 -0.00029 -0.00021 0.00019
Mg4 0.00029 0.00021 -0.00019
Al1 0.00042 -0.00078 -0.00035
Al2 -0.00042 0.00078 0.00035
Al3 0.00038 0.00076 -0.00040
Al4 -0.00038 -0.00076 0.00040
At1 -0.00020 0.00011 -0.00039
At2 0.00002 -0.00002 0.00038
At3 0.00013 -0.00030 -0.00008
At4 0.00000 -0.00002 -0.00002
At5 -0.00002 0.00002 -0.00038
At6 0.00000 0.00002 0.00002
At7 0.00020 -0.00011 0.00039
At8 -0.00045 0.00042 0.00066
At9 0.00004 0.00009 -0.00011
At10 -0.00013 0.00030 0.00008
At11 -0.00007 0.00007 0.00001
At12 -0.00052 -0.00032 0.00072
At13 0.00004 0.00005 -0.00012
At14 -0.00002 0.00025 -0.00007
At15 0.00052 0.00032 -0.00072
At16 0.00002 -0.00025 0.00007
At17 0.00007 -0.00007 -0.00001
At18 -0.00004 -0.00009 0.00011
At19 0.00045 -0.00042 -0.00066
At20 -0.00004 -0.00005 0.00012

Mg1 moved by 0.01500 0.00000 0.00001; energy -365139.075873
Mg1 -0.04531 -0.00163 -0.00078
Mg2 -0.00529 0.00013 0.00564
Mg3 0.00862 -0.00022 -0.00317
Mg4 0.00920 0.00014 -0.00356
Al1 0.00060 -0.00092 0.00015
Al2 -0.00024 0.00064 0.00085
Al3 -0.00029 -0.00013 -0.00070
Al4 -0.00104 -0.00165 0.00010
At1 -0.00026 0.00018 -0.00039
At2 -0.00002 -0.00015 0.00006
At3 0.00928 -0.00024 0.01153
At4 0.00388 0.00454 -0.00570
At5 -0.00005 -0.00010 -0.00069
At6 0.00387 0.00447 -0.00556
At7 0.00013 -0.00003 0.00038
At8 -0.00028 0.00045 0.00075
At9 0.00024 0.00044 0.00037
At10 0.00983 0.00035 0.01236
At11 0.00009 0.00022 0.00001
At12 -0.00063 0.00013 0.00038
At13 0.00327 -0.00369 -0.00500
At14 -0.00013 0.00027 -0.00072
At15 0.00040 0.00077 -0.00106
At16 -0.00009 -0.00023 -0.00058
At17 0.00024 0.00009 -0.00001
At18 0.00017 0.00026 0.00059
At19 0.00062 -0.00039 -0.00058
At20 0.00317 -0.00367 -0.00467

Mg1 moved by 0.00000 0.01500 -0.00001; energy -365139.075892
Mg1 -0.00165 -0.04283 0.00244
Mg2 -0.00012 0.01191 0.00006
Mg3 -0.00027 -0.00027 0.00023
Mg4 0.00030 0.00018 -0.00016
Al1 0.00044 -0.00124 -0.00035
Al2 -0.00040 0.00032 0.00035
Al3 0.00078 0.00071 -0.00081
Al4 0.00002 -0.00080 -0.00002
At1 -0.00022 0.00019 -0.00035
At2 -0.00006 0.00028 0.00047
At3 0.00022 0.00255 -0.00015
At4 0.00379 0.00867 -0.01012
At5 -0.00010 0.00032 -0.00029
At6 0.00346 0.00823 -0.00959
At7 0.00017 -0.00002 0.00042
At8 -0.00043 0.00066 0.00064
At9 -0.00034 -0.00040 0.00040
At10 -0.00016 0.00315 -0.00008
At11 -0.00013 0.00008 -0.00008
At12 -0.00075 -0.00049 0.00088
At13 -0.00231 0.00695 0.00806
At14 0.00001 -0.00215 -0.00005
At15 0.00028 0.00015 -0.00056
At16 0.00005 -0.00265 0.00008
At17 0.00001 -0.00006 -0.00010
At18 -0.00041 -0.00058 0.00062
At19 0.00047 -0.00017 -0.00069
At20 -0.00269 0.00730 0.00874

Mg1 moved by 0.00107 0.00181 0.01485; energy -365139.075864
Mg1 -0.00418 -0.00291 -0.04639
Mg2 0.00525 0.00131 -0.01300
Mg3 -0.00298 -0.00023 -0.01229
Mg4 -0.00240 0.00020 -0.01267
Al1 0.00009 -0.00089 0.00159
Al2 -0.00076 0.00067 0.00229
Al3 0.00076 0.00070 0.00148
Al4 0.00000 -0.00081 0.00228
At1 -0.00017 0.00011 -0.00136
At2 -0.00003 0.00024 -0.00001
At3 0.00851 -0.00005 0.01378
At4 -0.00371 -0.00533 0.01124
At5 -0.00006 0.00029 -0.00075
At6 -0.00383 -0.00547 0.01135
At7 0.00022 -0.00010 -0.00059
At8 -0.00028 0.00014 0.00039
At9 -0.00023 -0.00023 -0.00057
At10 0.00877 0.00052 0.01419
At11 -0.00018 0.00010 -0.00103
At12 -0.00039 0.00002 0.00057
At13 -0.00366 0.00615 0.01245
At14 0.00112 0.00004 0.00364
At15 0.00064 0.00067 -0.00087
At16 0.00118 -0.00045 0.00376
At17 -0.00004 -0.00003 -0.00106
At18 -0.00030 -0.00040 -0.00036
At19 0.00062 -0.00070 -0.00093
At20 -0.00400 0.00645 0.01294

Mg2 moved by 0.01500 0.00000 0.00001; energy -365139.075875
Mg1 -0.00529 -0.00011 0.00569
Mg2 -0.04512 0.00108 -0.00162
Mg3 0.00862 -0.00021 -0.00313
Mg4 0.00920 0.00028 -0.00352
Al1 0.00138 -0.00085 -0.00024
Al2 0.00053 0.00070 0.00045
Al3 -0.00013 0.00139 -0.00066
Al4 -0.00088 -0.00012 0.00014
At1 -0.00038 0.00008 -0.00033
At2 -0.00021 0.00008 0.00029
At3 -0.00006 -0.00032 -0.00069
At4 0.00367 -0.00420 -0.00532
At5 -0.00025 0.00012 -0.00046
At6 0.00366 -0.00403 -0.00518
At7 0.00001 -0.00013 0.00045
At8 -0.00051 0.00056 0.00091
At9 -0.00005 -0.00038 -0.00014
At10 -0.00034 0.00028 -0.00054
At11 0.00002 -0.00003 -0.00002
At12 -0.00073 -0.00049 0.00061
At13 0.00319 0.00370 -0.00494
At14 0.00946 0.00025 0.01160
At15 0.00030 0.00015 -0.00083
At16 0.01033 -0.00025 0.01241
At17 0.00017 -0.00016 -0.00004
At18 -0.00011 -0.00056 0.00007
At19 0.00039 -0.00028 -0.00042
At20 0.00308 0.00350 -0.00461

Mg2 moved by 0.00000 0.01500 -0.00001; energy -365139.075902
Mg1 0.00013 0.01191 -0.00014
Mg2 0.00106 -0.04154 -0.00142
Mg3 -0.00030 -0.00023 0.00017
Mg4 0.00028 0.00017 -0.00022
Al1 0.00036 -0.00036 -0.00035
Al2 -0.00048 0.00119 0.00035
Al3 -0.00001 0.00084 0.00000
Al4 -0.00077 -0.00067 0.00079
At1 -0.00017 0.00003 -0.00041
At2 0.00011 -0.00030 0.00031
At3 0.00011 -0.00268 -0.00003
At4 -0.00320 0.00726 0.00893
At5 0.00007 -0.00026 -0.00045
At6 -0.00352 0.00779 0.00945
At7 0.00023 -0.00018 0.00037
At8 -0.00046 0.00017 0.00065
At9 0.00029 0.00025 -0.00040
At10 -0.00017 -0.00208 0.00012
At11 0.00000 0.00003 0.00012
At12 -0.00017 -0.00029 0.00041
At13 0.00271 0.00704 -0.00863
At14 -0.00003 0.00314 0.00003
At15 0.00087 0.00034 -0.00104
At16 -0.00009 0.00264 0.00007
At17 0.00015 -0.00011 0.00010
At18 0.00022 0.00007 -0.00019
At19 0.00043 -0.00066 -0.00067
At20 0.00233 0.00650 -0.00795

Mg2 moved by 0.00107 0.00181 0.01485; energy -365139.075862
Mg1 0.00523 0.00148 -0.01302
Mg2 -0.00467 -0.00638 -0.04617
Mg3 -0.00293 -0.00023 -0.01228
Mg4 -0.00236 0.00020 -0.01267
Al1 0.00026 -0.00074 0.00135
Al2 -0.00059 0.00081 0.00205
Al3 0.00068 0.00111 0.00159
Al4 -0.00008 -0.00040 0.00239
At1 -0.00018 0.00007 -0.00141
At2 -0.00010 0.00025 0.00015
At3 0.00141 -0.00067 0.00364
At4 -0.00423 0.00682 0.01288
At5 -0.00014 0.00030 -0.00060
At6 -0.00448 0.00729 0.01317
At7 0.00021 -0.00015 -0.00064
At8 -0.00040 0.00018 0.00052
At9 -0.00023 -0.00039 -0.00059
At10 0.00115 -0.00008 0.00378
At11 -0.00018 0.00002 -0.00099
At12 -0.00021 -0.00015 0.00053
At13 -0.00315 -0.00452 0.01039
At14 0.00835 0.00068 0.01399
At15 0.00083 0.00050 -0.00091
At16 0.00893 0.00018 0.01439
At17 -0.00003 -0.00011 -0.00102
At18 -0.00029 -0.00057 -0.00038
At19 0.00050 -0.00067 -0.00081
At20 -0.00335 -0.00481 0.01071

Mg3 moved by 0.01500 0.00000 0.00001; energy -365139.075870
Mg1 0.00891 -0.00002 -0.00337
Mg2 0.00891 0.00002 -0.00332
Mg3 -0.04548 0.00008 -0.00099
Mg4 -0.00500 0.00022 0.00548
Al1 -0.00011 -0.00141 -0.00064
Al2 -0.00105 0.00165 0.00007
Al3 0.00136 0.00087 -0.00029
Al4 -0.00021 -0.00065 0.00088
At1 -0.00004 0.00019 -0.00041
At2 -0.00006 0.00046 0.00034
At3 0.00392 -0.00468 -0.00563
At4 0.00888 -0.00014 0.01131
At5 0.00018 -0.00031 0.00011
At6 -0.00022 0.00005 -0.00059
At7 0.00030 -0.00025 0.00038
At8 -0.00067 0.00058 0.00056
At9 -0.00002 0.00021 -0.00044
At10 0.00348 0.00422 -0.00503
At11 -0.00028 0.00000 0.00006
At12 -0.00060 -0.00046 0.00097
At13 -0.00005 0.00003 -0.00081
At14 0.00325 0.00411 -0.00502
At15 0.00071 0.00028 -0.00064
At16 0.00325 -0.00399 -0.00474
At17 0.00003 -0.00004 0.00001
At18 -0.00026 -0.00019 0.00004
At19 0.00034 -0.00086 -0.00099
At20 0.01051 0.00005 0.01271

Mg3 moved by -0.01500 0.00000 -0.00001; energy -365139.075879
Mg1 -0.00891 -0.00005 0.00337
Mg2 -0.00891 0.00005 0.00332
Mg3 0.04490 -0.00050 0.00136
Mg4 0.00557 0.00021 -0.00586
Al1 0.00094 -0.00014 -0.00006
Al2 0.00021 -0.00010 0.00063
Al3 -0.00059 0.00064 -0.00051
Al4 -0.00055 -0.00087 -0.00009
At1 -0.00034 0.00002 -0.00034
At2 0.00009 -0.00051 0.00040
At3 -0.00365 0.00398 0.00540
At4 -0.00970 0.00009 -0.01203
At5 -0.00023 0.00036 -0.00089
At6 0.00019 0.00001 0.00062
At7 0.00010 0.00003 0.00041
At8 -0.00021 0.00026 0.00075
At9 0.00008 -0.00003 0.00021
At10 -0.00378 -0.00373 0.00529
At11 0.00014 0.00014 -0.00001
At12 -0.00042 -0.00018 0.00046
At13 0.00013 0.00007 0.00054
At14 -0.00330 -0.00351 0.00482
At15 0.00034 0.00035 -0.00082
At16 -0.00323 0.00360 0.00499
At17 0.00013 -0.00009 0.00000
At18 0.00017 0.00001 0.00015
At19 0.00058 0.00003 -0.00035
At20 -0.00978 -0.00013 -0.01179

Mg3 moved by 0.00000 0.01500 -0.00001; energy -365139.075894
Mg1 -0.00004 -0.00003 0.00000
Mg2 0.00003 -0.00005 -0.00001
Mg3 -0.00001 -0.04239 -0.00026
Mg4 0.00029 0.01212 -0.00017
Al1 0.00081 -0.00075 -0.00075
Al2 -0.00082 0.00077 0.00077
Al3 0.00045 0.00117 -0.00037
Al4 -0.00040 -0.00122 0.00037
At1 -0.00027 0.00012 -0.00049
At2 -0.00024 0.00015 0.00066
At3 -0.00319 0.00773 0.00942
At4 -0.00004 0.00283 0.00007
At5 0.00034 -0.00047 -0.00093
At6 0.00005 -0.00237 -0.00001
At7 0.00028 -0.00015 0.00050
At8 -0.00080 0.00045 0.00096
At9 0.00011 0.00041 -0.00020
At10 0.00284 0.00723 -0.00859
At11 -0.00005 0.00002 0.00001
At12 -0.00049 -0.00055 0.00070
At13 -0.00004 -0.00234 -0.00014
At14 0.00284 0.00794 -0.00901
At15 0.00051 0.00055 -0.00070
At16 -0.00282 0.00696 0.00869
At17 0.00006 0.00001 0.00002
At18 -0.00014 -0.00039 0.00015
At19 0.00071 -0.00058 -0.00083
At20 0.00001 0.00285 0.00009

Mg3 moved by 0.00000 -0.01500 0.00001; energy -365139.075900
Mg1 0.00004 0.00006 0.00000
Mg2 -0.00004 0.00002 0.00001
Mg3 -0.00056 0.04199 0.00069
Mg4 0.00029 -0.01170 -0.00022
Al1 0.00004 -0.00081 0.00005
Al2 -0.00002 0.00078 -0.00007
Al3 0.00032 0.00035 -0.00042
Al4 -0.00036 -0.00030 0.00043
At1 -0.00011 0.00009 -0.00027
At2 0.00027 -0.00019 0.00007
At3 0.00376 -0.00880 -0.01004
At4 0.00014 -0.00287 -0.00004
At5 -0.00039 0.00052 0.00015
At6 -0.00007 0.00242 0.00004
At7 0.00012 -0.00006 0.00028
At8 -0.00009 0.00039 0.00035
At9 -0.00005 -0.00023 -0.00004
At10 -0.00344 -0.00709 0.00921
At11 -0.00008 0.00012 0.00003
At12 -0.00053 -0.00009 0.00072
At13 0.00012 0.00243 -0.00012
At14 -0.00260 -0.00698 0.00845
At15 0.00054 0.00009 -0.00076
At16 0.00255 -0.00700 -0.00810
At17 0.00010 -0.00014 -0.00001
At18 0.00006 0.00021 0.00005
At19 0.00020 -0.00025 -0.00051
At20 -0.00022 -0.00294 0.00004

Mg3 moved by 0.00107 0.00181 0.01485; energy -365139.075863
Mg1 -0.00270 0.00002 -0.01248
Mg2 -0.00265 -0.00003 -0.01248
Mg3 -0.00465 -0.00577 -0.04623
Mg4 0.00553 0.00167 -0.01320
Al1 0.00080 -0.00113 0.00155
Al2 -0.00013 0.00081 0.00234
Al3 0.00025 0.00083 0.00131
Al4 -0.00072 -0.00078 0.00233
At1 -0.00031 0.00014 -0.00143
At2 -0.00029 0.00051 -0.00005
At3 -0.00430 0.00685 0.01356
At4 0.00812 0.00036 0.01359
At5 -0.00018 0.00021 -0.00098
At6 0.00131 -0.00019 0.00372
At7 0.00009 -0.00014 -0.00063
At8 -0.00023 0.00025 0.00054
At9 0.00000 -0.00010 -0.00051
At10 -0.00363 -0.00479 0.01083
At11 -0.00006 0.00007 -0.00101
At12 -0.00046 -0.00013 0.00057
At13 0.00116 -0.00028 0.00354
At14 -0.00331 -0.00446 0.01072
At15 0.00069 0.00066 -0.00098
At16 -0.00404 0.00639 0.01269
At17 0.00011 -0.00002 -0.00098
At18 -0.00018 -0.00043 -0.00010
At19 0.00063 -0.00081 -0.00084
At20 0.00912 0.00031 0.01468

Mg3 moved by -0.00107 -0.00181 -0.01485; energy -365139.075859
Mg1 0.00270 -0.00002 0.01248
Mg2 0.00264 0.00003 0.01247
Mg3 0.00401 0.00539 0.04664
Mg4 -0.00496 -0.00124 0.01281
Al1 0.00004 -0.00043 -0.00225
Al2 -0.00070 0.00074 -0.00163
Al3 0.00052 0.00069 -0.00210
Al4 -0.00004 -0.00073 -0.00153
At1 -0.00008 0.00006 0.00068
At2 0.00033 -0.00056 0.00077
At3 0.00482 -0.00787 -0.01395
At4 -0.00865 -0.00040 -0.01390
At5 0.00013 -0.00016 0.00021
At6 -0.00133 0.00025 -0.00370
At7 0.00031 -0.00008 0.00141
At8 -0.00066 0.00059 0.00077
At9 0.00005 0.00028 0.00028
At10 0.00323 0.00520 -0.01060
At11 -0.00007 0.00007 0.00106
At12 -0.00056 -0.00051 0.00085
At13 -0.00109 0.00039 -0.00378
At14 0.00337 0.00515 -0.01090
At15 0.00036 -0.00002 -0.00048
At16 0.00383 -0.00649 -0.01229
At17 0.00005 -0.00010 0.00098
At18 0.00009 0.00025 0.00028
At19 0.00028 -0.00004 -0.00049
At20 -0.00868 -0.00041 -0.01418

Al1 moved by 0.01500 0.00000 0.00001; energy -365139.075616
Mg1 0.00017 0.00002 -0.00035
Mg2 0.00095 -0.00006 -0.00022
Mg3 -0.00081 0.00017 0.00057
Mg4 -0.00034 -0.00019 0.00019
Al1 -0.08049 0.01925 -0.01289
Al2 -0.00143 0.00092 0.00053
Al3 0.01669 -0.01087 0.00455
Al4 0.00029 -0.00067 0.00008
At1 0.00283 -0.00036 0.00471
At2 0.02090 -0.03192 0.01869
At3 0.00028 -0.00029 -0.00015
At4 -0.00024 -0.00016 0.00001
At5 0.00050 -0.00013 -0.00084
At6 -0.00007 0.00032 0.00041
At7 0.00194 0.00030 0.00020
At8 0.00402 0.01281 0.00779
At9 -0.00005 -0.00007 0.00033
At10 -0.00009 0.00030 0.00004
At11 -0.00122 0.00108 -0.00113
At12 0.03704 0.00697 -0.02085
At13 -0.00027 0.00018 -0.00016
At14 0.00040 0.00025 -0.00009
At15 0.00063 0.00029 -0.00038
At16 0.00012 -0.00015 -0.00073
At17 -0.00067 -0.00019 -0.00003
At18 -0.00126 0.00303 0.00007
At19 0.00021 -0.00059 -0.00086
At20 -0.00006 -0.00022 0.00051

Al1 moved by -0.01500 0.00000 -0.00001; energy -365139.075618
Mg1 -0.00018 -0.00002 0.00035
Mg2 -0.00096 0.00006 0.00023
Mg3 0.00024 -0.00060 -0.00018
Mg4 0.00092 0.00061 -0.00057
Al1 0.07845 -0.02090 0.01499
Al2 0.00058 0.00062 0.00021
Al3 -0.01583 0.01229 -0.00537
Al4 -0.00104 -0.00084 0.00071
At1 -0.00326 0.00061 -0.00631
At2 -0.02070 0.03247 -0.01832
At3 -0.00002 -0.00030 0.00001
At4 0.00022 0.00011 -0.00007
At5 -0.00055 0.00018 0.00005
At6 0.00005 -0.00026 -0.00037
At7 -0.00154 -0.00050 0.00056
At8 -0.00493 -0.01232 -0.00666
At9 0.00010 0.00025 -0.00056
At10 -0.00019 0.00030 0.00013
At11 0.00108 -0.00093 0.00117
At12 -0.03531 -0.00772 0.02087
At13 0.00035 -0.00008 -0.00010
At14 -0.00046 0.00024 -0.00002
At15 0.00042 0.00035 -0.00109
At16 -0.00009 -0.00034 0.00089
At17 0.00083 0.00005 0.00002
At18 0.00113 -0.00320 0.00011
At19 0.00070 -0.00024 -0.00048
At20 -0.00004 0.00013 -0.00029

Al1 moved by 0.00000 0.01500 -0.00001; energy -365139.075378
Mg1 -0.00014 -0.00046 -0.00004
Mg2 -0.00008 0.00042 -0.00001
Mg3 -0.00092 -0.00018 -0.00012
Mg4 0.00116 0.00020 -0.00022
Al1 0.02213 -0.11070 0.03037
Al2 -0.00027 0.00051 0.00123
Al3 0.01192 0.00049 -0.00402
Al4 -0.00049 -0.00181 0.00047
At1 -0.00058 0.00376 -0.00982
At2 -0.03355 0.06734 -0.03509
At3 0.00008 -0.00005 0.00000
At4 -0.00014 -0.00002 -0.00009
At5 -0.00017 0.00010 -0.00031
At6 -0.00045 0.00006 -0.00036
At7 -0.00062 0.00025 0.00002
At8 0.00475 0.03548 0.02006
At9 -0.00038 0.00036 -0.00079
At10 -0.00016 0.00050 0.00013
At11 -0.00107 0.00012 0.00186
At12 -0.00155 0.00440 -0.00176
At13 0.00028 0.00005 0.00002
At14 -0.00007 0.00000 -0.00004
At15 0.00110 0.00056 -0.00075
At16 0.00006 -0.00056 0.00007
At17 0.00036 0.00249 0.00037
At18 -0.00204 -0.00285 -0.00087
At19 0.00045 -0.00045 -0.00081
At20 0.00035 0.00002 0.00045

Al1 moved by 0.00000 -0.01500 0.00001; energy -365139.075407
Mg1 0.00014 0.00046 0.00004
Mg2 0.00007 -0.00042 0.00001
Mg3 0.00035 -0.00024 0.00051
Mg4 -0.00058 0.00022 -0.00017
Al1 -0.01795 0.10811 -0.02723
Al2 -0.00057 0.00104 -0.00052
Al3 -0.01121 0.00105 0.00324
Al4 -0.00027 0.00030 0.00036
At1 0.00015 -0.00341 0.00825
At2 0.03169 -0.06465 0.03379
At3 0.00018 -0.00054 -0.00014
At4 0.00013 -0.00003 0.00004
At5 0.00011 -0.00005 -0.00047
At6 0.00044 0.00000 0.00040
At7 0.00102 -0.00046 0.00077
At8 -0.00670 -0.03648 -0.01986
At9 0.00043 -0.00018 0.00054
At10 -0.00013 0.00010 0.00005
At11 0.00095 0.00001 -0.00181
At12 0.00026 -0.00505 0.00331
At13 -0.00021 0.00005 -0.00029
At14 0.00001 0.00049 -0.00008
At15 -0.00005 0.00008 -0.00073
At16 -0.00002 0.00007 0.00008
At17 -0.00020 -0.00262 -0.00040
At18 0.00191 0.00266 0.00106
At19 0.00047 -0.00038 -0.00053
At20 -0.00045 -0.00011 -0.00022

Al1 moved by 0.00107 0.00181 0.01485; energy -365139.074852
Mg1 0.00048 -0.00005 0.00187
Mg2 0.00016 0.00005 0.00168
Mg3 -0.00069 -0.00057 0.00215
Mg4 0.00007 0.00060 0.00178
Al1 -0.01651 0.01636 -0.18502
Al2 -0.00032 0.00162 0.00175
Al3 0.00784 0.00348 -0.01641
Al4 -0.00065 -0.00093 0.00189
At1 0.00483 -0.00844 0.13097
At2 0.01750 -0.03064 0.02374
At3 0.00026 -0.00023 -0.00104
At4 -0.00012 0.00005 -0.00099
At5 0.00025 0.00005 -0.00049
At6 -0.00003 0.00003 -0.00049
At7 0.00054 -0.00029 -0.00104
At8 0.00559 0.02358 0.02055
At9 -0.00019 0.00019 -0.00007
At10 -0.00022 0.00041 -0.00057
At11 -0.00063 0.00018 0.00707
At12 -0.01659 -0.00399 0.01585
At13 -0.00002 -0.00003 -0.00109
At14 0.00001 0.00021 -0.00091
At15 0.00045 0.00024 0.00004
At16 -0.00009 -0.00037 -0.00044
At17 -0.00030 0.00038 -0.00157
At18 -0.00241 -0.00107 0.00159
At19 0.00066 -0.00075 -0.00040
At20 0.00011 -0.00004 -0.00035

Al1 moved by -0.00107 -0.00181 -0.01485; energy -365139.074901
Mg1 -0.00049 0.00005 -0.00187
Mg2 -0.00017 -0.00005 -0.00167
Mg3 0.00012 0.00016 -0.00176
Mg4 0.00051 -0.00018 -0.00216
Al1 0.01749 -0.01688 0.17664
Al2 -0.00052 -0.00007 -0.00100
Al3 -0.00711 -0.00194 0.01551
Al4 -0.00011 -0.00059 -0.00104
At1 -0.00499 0.00788 -0.12425
At2 -0.01766 0.03104 -0.02278
At3 -0.00001 -0.00034 0.00090
At4 0.00011 -0.00012 0.00092
At5 -0.00030 0.00001 -0.00028
At6 0.00002 0.00004 0.00054
At7 -0.00014 0.00007 0.00180
At8 -0.00682 -0.02349 -0.01933
At9 0.00024 -0.00003 -0.00015
At10 -0.00007 0.00018 0.00074
At11 0.00050 -0.00003 -0.00699
At12 0.01579 0.00335 -0.01426
At13 0.00010 0.00015 0.00083
At14 -0.00007 0.00027 0.00079
At15 0.00060 0.00041 -0.00153
At16 0.00013 -0.00012 0.00060
At17 0.00046 -0.00050 0.00153
At18 0.00231 0.00089 -0.00139
At19 0.00025 -0.00010 -0.00096
At20 -0.00021 -0.00007 0.00057

Al3 moved by 0.01500 0.00000 0.00001; energy -365139.075615
Mg1 -0.00067 0.00040 0.00038
Mg2 -0.00050 -0.00039 0.00039
Mg3 0.00069 -0.00015 -0.00002
Mg4 0.00046 0.00019 -0.00055
Al1 0.01674 0.01084 0.00459
Al2 0.00025 0.00067 0.00004
Al3 -0.08056 -0.01926 -0.01298
Al4 -0.00138 -0.00091 0.00057
At1 -0.00135 -0.00090 -0.00153
At2 -0.00120 -0.00314 0.00035
At3 -0.00021 -0.00042 -0.00009
At4 0.00044 -0.00002 -0.00007
At5 -0.00010 0.00020 0.00004
At6 0.00004 0.00003 -0.00002
At7 -0.00055 0.00002 0.00036
At8 0.03710 -0.00689 -0.02093
At9 0.00056 0.00025 -0.00057
At10 -0.00022 -0.00001 0.00049
At11 0.00295 0.00054 0.00514
At12 0.00395 -0.01272 0.00788
At13 0.00019 0.00003 -0.00021
At14 -0.00026 0.00038 -0.00003
At15 0.00028 0.00050 -0.00093
At16 0.00002 -0.00008 0.00046
At17 0.00182 -0.00047 -0.00019
At18 0.02089 0.03186 0.01845
At19 0.00056 -0.00038 -0.00031
At20 0.00006 -0.00014 -0.00073

Al3 moved by -0.01500 0.00000 -0.00001; energy -365139.075618
Mg1 0.00066 -0.00040 -0.00038
Mg2 0.00050 0.00039 -0.00038
Mg3 -0.00126 -0.00028 0.00041
Mg4 0.00011 0.00023 0.00016
Al1 -0.01580 -0.01229 -0.00532
Al2 -0.00108 0.00088 0.00066
Al3 0.07844 0.02088 0.01500
Al4 0.00062 -0.00060 0.00026
At1 0.00096 0.00110 0.00077
At2 0.00119 0.00308 0.00039
At3 0.00046 -0.00016 -0.00005
At4 -0.00045 -0.00002 0.00001
At5 0.00005 -0.00015 -0.00082
At6 -0.00005 0.00002 0.00007
At7 0.00095 -0.00023 0.00043
At8 -0.03524 0.00784 0.02085
At9 -0.00051 -0.00007 0.00032
At10 -0.00007 0.00061 -0.00032
At11 -0.00313 -0.00044 -0.00593
At12 -0.00499 0.01243 -0.00664
At13 -0.00011 0.00006 -0.00006
At14 0.00019 0.00011 -0.00008
At15 0.00077 0.00014 -0.00054
At16 0.00001 -0.00042 -0.00031
At17 -0.00166 0.00033 0.00017
At18 -0.02080 -0.03263 -0.01862
At19 0.00035 -0.00045 -0.00103
At20 -0.00016 0.00006 0.00096

Al3 moved by 0.00000 0.01500 -0.00001; energy -365139.075406
Mg1 -0.00089 -0.00004 0.00001
Mg2 0.00063 0.00008 0.00030
Mg3 -0.00017 0.00020 0.00021
Mg4 0.00040 -0.00025 -0.00017
Al1 -0.01118 -0.00106 0.00327
Al2 -0.00034 -0.00028 0.00032
Al3 -0.01804 -0.10820 -0.02715
Al4 -0.00053 -0.00107 -0.00048
At1 0.00082 0.00016 -0.00221
At2 0.00197 -0.00278 0.00134
At3 -0.00013 -0.00028 -0.00022
At4 0.00002 -0.00027 -0.00009
At5 0.00038 0.00029 0.00027
At6 0.00000 0.00021 -0.00001
At7 -0.00007 0.00245 -0.00001
At8 0.00033 0.00516 0.00327
At9 0.00017 0.00019 -0.00017
At10 0.00031 0.00036 0.00047
At11 0.00028 0.00359 0.00866
At12 -0.00678 0.03664 -0.01992
At13 0.00013 0.00029 -0.00016
At14 0.00010 0.00024 0.00000
At15 0.00054 0.00030 -0.00060
At16 -0.00037 -0.00020 -0.00025
At17 0.00091 0.00030 0.00037
At18 0.03167 0.06454 0.03348
At19 -0.00012 -0.00018 -0.00067
At20 -0.00008 -0.00038 0.00012

Al3 moved by 0.00000 -0.01500 0.00001; energy -365139.075378
Mg1 0.00089 0.00005 -0.00001
Mg2 -0.00064 -0.00009 -0.00030
Mg3 -0.00040 -0.00062 0.00018
Mg4 0.00018 0.00067 -0.00022
Al1 0.01198 -0.00051 -0.00396
Al2 -0.00050 0.00183 0.00042
Al3 0.02214 0.11075 0.03020
Al4 -0.00022 -0.00044 0.00129
At1 -0.00120 0.00005 0.00146
At2 -0.00198 0.00275 -0.00060
At3 0.00038 -0.00031 0.00009
At4 -0.00003 0.00022 0.00003
At5 -0.00042 -0.00024 -0.00105
At6 -0.00002 -0.00016 0.00006
At7 0.00047 -0.00266 0.00076
At8 -0.00149 -0.00431 -0.00183
At9 -0.00012 -0.00001 -0.00007
At10 -0.00060 0.00024 -0.00030
At11 -0.00046 -0.00360 -0.00943
At12 0.00470 -0.03545 0.02021
At13 -0.00006 -0.00019 -0.00010
At14 -0.00016 0.00026 -0.00012
At15 0.00051 0.00034 -0.00087
At16 0.00041 -0.00030 0.00040
At17 -0.00075 -0.00043 -0.00039
At18 -0.03364 -0.06745 -0.03532
At19 0.00103 -0.00066 -0.00068
At20 -0.00002 0.00029 0.00010

Al3 moved by 0.00107 0.00181 0.01485; energy -365139.074745
Mg1 -0.00046 -0.00038 0.00198
Mg2 -0.00022 0.00037 0.00202
Mg3 -0.00010 -0.00013 0.00187
Mg4 0.00079 0.00013 0.00168
Al1 0.00510 -0.00359 -0.01549
Al2 -0.00067 0.00070 0.00182
Al3 -0.02131 -0.04196 -0.19214
Al4 -0.00031 -0.00168 0.00157
At1 -0.00051 0.00001 0.00624
At2 -0.00188 0.00030 0.00209
At3 -0.00002 -0.00013 -0.00106
At4 -0.00001 -0.00009 -0.00087
At5 -0.00014 -0.00001 -0.00017
At6 -0.00007 -0.00003 -0.00064
At7 -0.00025 0.00007 -0.00127
At8 -0.01634 0.00529 0.01642
At9 0.00033 0.00008 -0.00023
At10 -0.00007 0.00031 -0.00036
At11 0.00508 0.00947 0.13374
At12 0.00429 -0.01514 0.01596
At13 0.00024 0.00010 -0.00114
At14 -0.00009 0.00010 -0.00100
At15 0.00072 0.00064 -0.00043
At16 0.00008 -0.00025 -0.00044
At17 0.00062 0.00021 -0.00134
At18 0.02508 0.04593 0.03153
At19 0.00025 -0.00028 0.00011
At20 -0.00018 -0.00001 -0.00041

Al3 moved by -0.00107 -0.00181 -0.01485; energy -365139.074790
Mg1 0.00046 0.00039 -0.00198
Mg2 0.00022 -0.00038 -0.00202
Mg3 -0.00048 -0.00030 -0.00148
Mg4 -0.00022 0.00030 -0.00206
Al1 -0.00426 0.00202 0.01468
Al2 -0.00017 0.00086 -0.00107
Al3 0.02251 0.04438 0.18360
Al4 -0.00045 0.00017 -0.00073
At1 0.00013 0.00017 -0.00695
At2 0.00189 -0.00034 -0.00135
At3 0.00028 -0.00044 0.00093
At4 0.00000 0.00002 0.00080
At5 0.00009 0.00008 -0.00059
At6 0.00005 0.00011 0.00068
At7 0.00065 -0.00028 0.00201
At8 0.01565 -0.00442 -0.01494
At9 -0.00028 0.00009 0.00000
At10 -0.00022 0.00028 0.00053
At11 -0.00497 -0.00890 -0.12592
At12 -0.00536 0.01466 -0.01437
At13 -0.00017 0.00002 0.00088
At14 0.00002 0.00039 0.00089
At15 0.00032 0.00001 -0.00106
At16 -0.00004 -0.00024 0.00059
At17 -0.00046 -0.00033 0.00131
At18 -0.02596 -0.04763 -0.03160
At19 0.00066 -0.00057 -0.00147
At20 0.00008 -0.00009 0.00063

At1 moved by 0.01500 0.00000 0.00001; energy -365139.076044
Mg1 -0.00007 -0.00003 0.00003
Mg2 -0.00019 0.00003 0.00002
Mg3 -0.00014 -0.00030 0.00008
Mg4 0.00039 0.00030 -0.00032
Al1 0.00350 -0.00117 0.00487
Al2 0.00131 -0.00003 0.00067
Al3 -0.00078 0.00176 -0.00076
Al4 -0.00113 -0.00103 0.00003
At1 -0.02241 0.00027 -0.00559
At2 -0.00047 -0.00148 0.00251
At3 0.00010 -0.00027 0.00000
At4 0.00003 0.00001 -0.00006
At5 -0.00037 0.00054 -0.00118
At6 0.00004 -0.00004 -0.00004
At7 0.00595 -0.00019 0.00028
At8 -0.00010 0.00201 0.00292
At9 0.00042 0.00022 0.00034
At10 -0.00015 0.00030 0.00009
At11 0.01072 -0.00009 0.00008
At12 0.00219 -0.00087 -0.00360
At13 0.00009 0.00003 -0.00012
At14 -0.00011 0.00024 -0.00001
At15 0.00037 0.00065 -0.00025
At16 -0.00003 -0.00027 0.00027
At17 0.00026 -0.00001 0.00024
At18 0.00003 -0.00034 0.00006
At19 0.00051 -0.00022 -0.00067
At20 0.00001 0.00001 0.00006

At1 moved by -0.01500 0.00000 -0.00001; energy -365139.076050
Mg1 0.00007 0.00003 -0.00004
Mg2 0.00018 -0.00003 -0.00002
Mg3 -0.00043 -0.00013 0.00031
Mg4 0.00019 0.00013 -0.00007
Al1 -0.00258 -0.00044 -0.00480
Al2 -0.00217 0.00162 0.00004
Al3 0.00153 -0.00026 -0.00003
Al4 0.00038 -0.00048 0.00076
At1 0.02187 0.00008 0.00409
At2 0.00050 0.00144 -0.00177
At3 0.00015 -0.00032 -0.00013
At4 -0.00005 -0.00005 0.00001
At5 0.00032 -0.00050 0.00040
At6 -0.00005 0.00010 0.00008
At7 -0.00554 0.00012 0.00051
At8 -0.00077 -0.00117 -0.00160
At9 -0.00036 -0.00005 -0.00056
At10 -0.00014 0.00030 0.00008
At11 -0.01085 -0.00001 -0.00003
At12 -0.00318 0.00022 0.00497
At13 -0.00001 0.00007 -0.00014
At14 0.00005 0.00026 -0.00010
At15 0.00069 -0.00001 -0.00122
At16 0.00006 -0.00022 -0.00012
At17 -0.00009 -0.00012 -0.00025
At18 -0.00011 0.00017 0.00014
At19 0.00040 -0.00062 -0.00068
At20 -0.00010 -0.00010 0.00017

At1 moved by 0.00000 0.01500 -0.00001; energy -365139.076057
Mg1 0.00007 0.00009 -0.00001
Mg2 -0.00003 -0.00007 -0.00003
Mg3 -0.00020 -0.00020 0.00023
Mg4 0.00015 0.00017 -0.00021
Al1 -0.00005 0.00273 -0.00869
Al2 -0.00001 0.00112 0.00010
Al3 -0.00062 0.00081 -0.00040
Al4 -0.00025 0.00179 0.00027
At1 -0.00008 -0.02095 0.00786
At2 -0.00129 0.00110 -0.00359
At3 0.00010 -0.00034 -0.00010
At4 0.00001 -0.00006 0.00000
At5 0.00011 0.00009 -0.00058
At6 0.00008 0.00004 0.00011
At7 0.00004 0.00197 0.00079
At8 0.00183 0.00191 0.00429
At9 -0.00019 -0.00054 -0.00052
At10 -0.00013 0.00029 0.00010
At11 -0.00003 0.00269 0.00006
At12 -0.00037 -0.00127 0.00087
At13 0.00000 0.00006 -0.00014
At14 0.00000 0.00029 -0.00003
At15 0.00049 0.00004 0.00017
At16 0.00001 -0.00015 0.00006
At17 0.00002 0.00898 -0.00011
At18 0.00013 0.00008 0.00015
At19 0.00031 -0.00058 -0.00069
At20 -0.00015 -0.00007 0.00004

At1 moved by 0.00000 -0.01500 0.00001; energy -365139.076052
Mg1 -0.00008 -0.00009 0.00001
Mg2 0.00002 0.00007 0.00002
Mg3 -0.00037 -0.00023 0.00016
Mg4 0.00043 0.00026 -0.00018
Al1 0.00091 -0.00444 0.00872
Al2 -0.00082 0.00041 0.00061
Al3 0.00138 0.00069 -0.00037
Al4 -0.00050 -0.00332 0.00055
At1 -0.00025 0.02137 -0.00934
At2 0.00130 -0.00114 0.00430
At3 0.00015 -0.00025 -0.00003
At4 -0.00003 0.00002 -0.00005
At5 -0.00017 -0.00003 -0.00021
At6 -0.00010 0.00002 -0.00007
At7 0.00035 -0.00216 -0.00001
At8 -0.00273 -0.00108 -0.00301
At9 0.00023 0.00071 0.00027
At10 -0.00016 0.00031 0.00007
At11 -0.00011 -0.00257 -0.00003
At12 -0.00066 0.00064 0.00058
At13 0.00007 0.00003 -0.00012
At14 -0.00007 0.00020 -0.00008
At15 0.00055 0.00060 -0.00164
At16 0.00002 -0.00035 0.00010
At17 0.00014 -0.00911 0.00012
At18 -0.00022 -0.00026 0.00005
At19 0.00060 -0.00025 -0.00065
At20 0.00005 -0.00002 0.00019

At1 moved by 0.00107 0.00181 0.01485; energy -365139.075148
Mg1 -0.00001 0.00003 -0.00099
Mg2 0.00004 -0.00004 -0.00104
Mg3 -0.00030 -0.00032 -0.00086
Mg4 0.00026 0.00032 -0.00125
Al1 0.00587 -0.00886 0.12352
Al2 -0.00043 0.00038 -0.00098
Al3 -0.00095 -0.00097 0.00643
Al4 -0.00045 -0.00085 -0.00119
At1 -0.00639 0.00560 -0.14204
At2 0.00062 -0.00225 0.00413
At3 0.00014 -0.00030 0.00043
At4 0.00000 0.00001 0.00043
At5 -0.00150 -0.00016 0.00187
At6 0.00005 0.00011 0.00062
At7 0.00049 0.00051 0.00066
At8 0.00283 0.00385 0.00526
At9 0.00096 -0.00092 0.00235
At10 -0.00010 0.00027 0.00041
At11 0.00076 0.00036 -0.00466
At12 -0.00422 0.00065 0.00453
At13 0.00004 0.00002 0.00033
At14 -0.00007 0.00026 0.00052
At15 0.00138 0.00174 0.00133
At16 -0.00010 -0.00024 0.00073
At17 0.00034 0.00114 0.00038
At18 0.00042 0.00004 -0.00092
At19 0.00033 -0.00027 -0.00075
At20 -0.00003 -0.00011 0.00070

At1 moved by -0.00107 -0.00181 -0.01485; energy -365139.075122
Mg1 0.00001 -0.00003 0.00099
Mg2 -0.00004 0.00004 0.00105
Mg3 -0.00027 -0.00010 0.00125
Mg4 0.00032 0.00010 0.00086
Al1 -0.00526 0.00808 -0.13171
Al2 -0.00041 0.00115 0.00175
Al3 0.00174 0.00250 -0.00733
Al4 -0.00030 -0.00066 0.00207
At1 0.00622 -0.00617 0.14891
At2 -0.00061 0.00226 -0.00350
At3 0.00011 -0.00027 -0.00056
At4 -0.00002 -0.00007 -0.00049
At5 0.00138 0.00023 -0.00257
At6 -0.00006 -0.00004 -0.00058
At7 -0.00008 -0.00075 0.00007
At8 -0.00379 -0.00311 -0.00408
At9 -0.00088 0.00102 -0.00249
At10 -0.00019 0.00032 -0.00024
At11 -0.00090 -0.00017 0.00474
At12 0.00332 -0.00131 -0.00320
At13 0.00003 0.00009 -0.00059
At14 0.00000 0.00022 -0.00064
At15 -0.00029 -0.00102 -0.00273
At16 0.00013 -0.00024 -0.00058
At17 -0.00017 -0.00126 -0.00043
At18 -0.00051 -0.00021 0.00111
At19 0.00058 -0.00058 -0.00062
At20 -0.00007 0.00001 -0.00048

At2 moved by 0.01500 0.00000 0.00001; energy -365139.075958
Mg1 -0.00003 -0.00007 -0.00003
Mg2 -0.00023 0.00009 -0.00011
Mg3 -0.00035 -0.00047 -0.00008
Mg4 0.00049 0.00057 -0.00041
Al1 0.02117 -0.03377 0.02009
Al2 0.00010 0.00064 0.00061
Al3 -0.00081 0.00275 -0.00247
Al4 -0.00046 -0.00036 0.00024
At1 -0.00069 -0.00119 0.00044
At2 -0.03400 0.03763 -0.02087
At3 0.00009 -0.00021 -0.00002
At4 0.00006 0.00004 0.00001
At5 -0.00009 0.00010 -0.00036
At6 -0.00007 -0.00005 -0.00005
At7 -0.00015 0.00003 -0.00104
At8 0.00046 0.00148 0.00048
At9 0.00005 -0.00003 0.00006
At10 0.00005 -0.00030 -0.00073
At11 0.00000 -0.00010 0.00047
At12 0.00819 -0.00654 0.00230
At13 0.00011 -0.00006 -0.00011
At14 -0.00016 0.00015 0.00015
At15 0.00082 0.00023 -0.00109
At16 -0.00001 -0.00011 -0.00002
At17 0.00047 0.00015 0.00093
At18 0.00375 -0.00001 0.00098
At19 0.00035 -0.00047 -0.00066
At20 0.00086 -0.00009 0.00129

At2 moved by -0.01500 0.00000 -0.00001; energy -365139.075957
Mg1 0.00003 0.00007 0.00003
Mg2 0.00022 -0.00010 0.00011
Mg3 -0.00021 0.00005 0.00047
Mg4 0.00009 -0.00015 0.00002
Al1 -0.02043 0.03147 -0.02042
Al2 -0.00095 0.00092 0.00009
Al3 0.00158 -0.00119 0.00165
Al4 -0.00030 -0.00116 0.00057
At1 0.00029 0.00141 -0.00120
At2 0.03413 -0.03691 0.02122
At3 0.00016 -0.00038 -0.00011
At4 -0.00007 -0.00008 -0.00007
At5 0.00004 -0.00005 -0.00042
At6 0.00005 0.00011 0.00008
At7 0.00055 -0.00024 0.00185
At8 -0.00133 -0.00061 0.00085
At9 0.00000 0.00021 -0.00030
At10 -0.00035 0.00090 0.00090
At11 -0.00013 0.00024 -0.00042
At12 -0.00913 0.00572 -0.00083
At13 -0.00003 0.00016 -0.00015
At14 0.00010 0.00034 -0.00026
At15 0.00023 0.00041 -0.00037
At16 0.00003 -0.00039 0.00018
At17 -0.00032 -0.00027 -0.00093
At18 -0.00384 -0.00009 -0.00079
At19 0.00057 -0.00036 -0.00068
At20 -0.00098 0.00001 -0.00110

At2 moved by 0.00000 0.01500 -0.00001; energy -365139.075568
Mg1 -0.00013 0.00030 0.00024
Mg2 0.00010 -0.00028 0.00030
Mg3 0.00020 -0.00004 0.00067
Mg4 -0.00005 -0.00029 0.00008
Al1 -0.03082 0.06384 -0.03622
Al2 -0.00057 0.00085 0.00038
Al3 -0.00272 -0.00203 0.00048
Al4 -0.00020 -0.00049 0.00031
At1 -0.00165 0.00123 -0.00268
At2 0.03628 -0.08547 0.03738
At3 0.00002 -0.00048 -0.00018
At4 0.00007 -0.00006 -0.00013
At5 0.00005 -0.00002 -0.00040
At6 0.00004 0.00003 0.00003
At7 0.00072 -0.00004 0.00014
At8 0.00127 0.01301 0.00023
At9 0.00015 0.00062 0.00004
At10 -0.00076 0.00130 0.00155
At11 0.00019 0.00024 -0.00010
At12 -0.00287 0.00410 -0.00044
At13 -0.00009 0.00021 -0.00028
At14 0.00007 0.00036 -0.00029
At15 0.00039 0.00028 -0.00053
At16 0.00042 0.00083 -0.00134
At17 -0.00006 -0.00068 0.00093
At18 -0.00008 0.00332 0.00083
At19 0.00041 -0.00047 -0.00062
At20 -0.00041 -0.00012 -0.00037

At2 moved by 0.00000 -0.01500 0.00001; energy -365139.075554
Mg1 0.00012 -0.00030 -0.00025
Mg2 -0.00010 0.00028 -0.00030
Mg3 -0.00077 -0.00038 -0.00029
Mg4 0.00063 0.00070 -0.00046
Al1 0.03357 -0.06814 0.03760
Al2 -0.00027 0.00070 0.00033
Al3 0.00350 0.00349 -0.00128
Al4 -0.00055 -0.00102 0.00049
At1 0.00128 -0.00101 0.00193
At2 -0.03825 0.08838 -0.03870
At3 0.00023 -0.00011 0.00004
At4 -0.00009 0.00001 0.00007
At5 -0.00010 0.00007 -0.00038
At6 -0.00006 0.00002 0.00001
At7 -0.00032 -0.00017 0.00063
At8 -0.00214 -0.01236 0.00111
At9 -0.00010 -0.00043 -0.00027
At10 0.00048 -0.00070 -0.00140
At11 -0.00032 -0.00010 0.00015
At12 0.00190 -0.00475 0.00186
At13 0.00016 -0.00010 0.00001
At14 -0.00013 0.00013 0.00018
At15 0.00067 0.00035 -0.00094
At16 -0.00037 -0.00131 0.00146
At17 0.00021 0.00055 -0.00092
At18 -0.00005 -0.00343 -0.00062
At19 0.00050 -0.00036 -0.00072
At20 0.00032 0.00003 0.00061

At2 moved by 0.00107 0.00181 0.01485; energy -365139.075980
Mg1 -0.00032 0.00013 -0.00033
Mg2 -0.00008 -0.00009 -0.00017
Mg3 -0.00026 0.00008 -0.00021
Mg4 0.00075 -0.00035 -0.00074
Al1 0.01643 -0.02947 0.02266
Al2 -0.00084 0.00085 0.00029
Al3 -0.00011 0.00152 0.00117
Al4 0.00006 -0.00004 0.00048
At1 0.00173 -0.00379 0.00359
At2 -0.01883 0.03002 -0.03402
At3 -0.00011 -0.00037 0.00024
At4 0.00002 -0.00007 0.00008
At5 0.00001 0.00001 -0.00046
At6 -0.00012 0.00004 -0.00001
At7 -0.00057 -0.00027 0.00258
At8 -0.00045 0.00171 -0.00126
At9 0.00023 0.00000 0.00050
At10 -0.00113 0.00221 0.00282
At11 -0.00007 0.00003 -0.00098
At12 0.00023 -0.00086 -0.00042
At13 0.00026 0.00016 0.00029
At14 -0.00003 0.00022 0.00013
At15 0.00028 0.00023 -0.00074
At16 -0.00037 -0.00120 0.00137
At17 0.00056 0.00030 0.00267
At18 0.00110 -0.00040 -0.00032
At19 0.00038 -0.00042 -0.00080
At20 0.00121 -0.00018 0.00153

At2 moved by -0.00107 -0.00181 -0.01485; energy -365139.075968
Mg1 0.00032 -0.00013 0.00033
Mg2 0.00008 0.00009 0.00017
Mg3 -0.00031 -0.00051 0.00060
Mg4 -0.00019 0.00079 0.00035
Al1 -0.01537 0.02738 -0.02352
Al2 0.00000 0.00070 0.00043
Al3 0.00085 -0.00003 -0.00195
Al4 -0.00082 -0.00147 0.00034
At1 -0.00208 0.00393 -0.00425
At2 0.01866 -0.02955 0.03488
At3 0.00037 -0.00022 -0.00038
At4 -0.00004 0.00003 -0.00013
At5 -0.00005 0.00004 -0.00033
At6 0.00010 0.00001 0.00004
At7 0.00093 0.00006 -0.00174
At8 -0.00044 -0.00085 0.00257
At9 -0.00017 0.00018 -0.00073
At10 0.00088 -0.00168 -0.00275
At11 -0.00006 0.00011 0.00102
At12 -0.00126 0.00027 0.00182
At13 -0.00019 -0.00007 -0.00056
At14 -0.00004 0.00027 -0.00025
At15 0.00077 0.00040 -0.00073
At16 0.00041 0.00074 -0.00126
At17 -0.00036 -0.00038 -0.00258
At18 -0.00119 0.00022 0.00052
At19 0.00053 -0.00042 -0.00055
At20 -0.00135 0.00009 -0.00136

At3 moved by 0.01500 0.00000 0.00001; energy -365139.075880
Mg1 0.00995 0.00004 0.00838
Mg2 -0.00019 -0.00002 0.00130
Mg3 0.00349 -0.00360 -0.00419
Mg4 0.00390 0.00326 -0.00423
Al1 0.00057 -0.00083 -0.00022
Al2 -0.00037 0.00076 0.00027
Al3 0.00004 0.00051 -0.00049
Al4 -0.00046 -0.00030 0.00043
At1 -0.00021 0.00008 -0.00036
At2 -0.00002 -0.00013 0.00014
At3 -0.04468 -0.00003 -0.00089
At4 0.01101 0.00006 -0.00004
At5 0.00017 -0.00059 -0.00135
At6 -0.00004 -0.00240 0.00261
At7 0.00019 -0.00009 0.00044
At8 -0.00031 0.00046 0.00059
At9 -0.00004 0.00003 -0.00023
At10 0.00400 0.00048 -0.00539
At11 -0.00001 0.00010 0.00003
At12 -0.00051 -0.00023 0.00068
At13 0.01057 0.00012 -0.00031
At14 0.00053 0.00030 0.00016
At15 0.00159 0.00001 0.00077
At16 -0.00004 -0.00023 0.00013
At17 0.00015 -0.00015 0.00004
At18 0.00003 0.00004 0.00035
At19 0.00079 0.00005 -0.00141
At20 -0.00013 0.00232 0.00273

At3 moved by -0.01500 0.00000 -0.00001; energy -365139.075879
Mg1 -0.00918 -0.00004 -0.00771
Mg2 0.00020 0.00002 -0.00134
Mg3 -0.00408 0.00335 0.00471
Mg4 -0.00335 -0.00301 0.00397
Al1 0.00027 -0.00073 -0.00048
Al2 -0.00046 0.00079 0.00043
Al3 0.00072 0.00101 -0.00030
Al4 -0.00031 -0.00121 0.00037
At1 -0.00017 0.00013 -0.00040
At2 0.00005 0.00009 0.00060
At3 0.04435 -0.00057 -0.00016
At4 -0.01102 0.00009 0.00000
At5 -0.00023 0.00064 0.00056
At6 -0.00001 0.00246 -0.00258
At7 0.00021 -0.00013 0.00035
At8 -0.00058 0.00038 0.00072
At9 0.00009 0.00014 -0.00001
At10 -0.00431 0.00012 0.00562
At11 -0.00012 0.00003 0.00001
At12 -0.00051 -0.00041 0.00074
At13 -0.01050 -0.00020 0.00006
At14 -0.00060 0.00020 -0.00027
At15 -0.00055 0.00063 -0.00227
At16 0.00007 -0.00027 0.00003
At17 0.00001 0.00002 -0.00004
At18 -0.00012 -0.00022 -0.00016
At19 0.00012 -0.00089 0.00006
At20 0.00001 -0.00242 -0.00252

At3 moved by 0.00000 0.01500 -0.00001; energy -365139.075896
Mg1 0.00002 0.00285 -0.00014
Mg2 -0.00003 -0.00238 -0.00010
Mg3 -0.00478 0.00828 0.00716
Mg4 0.00411 0.00715 -0.00619
Al1 0.00042 -0.00053 -0.00032
Al2 -0.00042 0.00097 0.00044
Al3 0.00025 0.00077 -0.00023
Al4 -0.00069 -0.00070 0.00043
At1 -0.00017 0.00006 -0.00039
At2 0.00010 -0.00021 0.00031
At3 0.00068 -0.04199 -0.00132
At4 0.00001 0.00300 0.00049
At5 -0.00062 0.00102 0.00148
At6 -0.00252 0.00274 -0.00480
At7 0.00020 -0.00012 0.00037
At8 -0.00049 0.00028 0.00064
At9 0.00011 0.00009 -0.00013
At10 0.00006 -0.00158 -0.00007
At11 -0.00006 0.00003 0.00002
At12 -0.00045 -0.00026 0.00068
At13 0.00015 0.00312 -0.00052
At14 -0.00007 0.01431 0.00014
At15 0.00049 0.00027 -0.00086
At16 0.00000 0.00023 0.00011
At17 0.00015 -0.00009 -0.00009
At18 0.00008 0.00006 -0.00002
At19 0.00120 0.00017 -0.00193
At20 0.00225 0.00246 0.00479

At3 moved by 0.00000 -0.01500 0.00001; energy -365139.075905
Mg1 -0.00008 -0.00285 0.00010
Mg2 0.00002 0.00238 0.00009
Mg3 0.00387 -0.00824 -0.00630
Mg4 -0.00386 -0.00717 0.00625
Al1 0.00042 -0.00102 -0.00037
Al2 -0.00042 0.00058 0.00026
Al3 0.00051 0.00074 -0.00056
Al4 -0.00007 -0.00082 0.00037
At1 -0.00021 0.00015 -0.00037
At2 -0.00007 0.00017 0.00043
At3 0.00018 0.04133 0.00028
At4 -0.00001 -0.00304 -0.00054
At5 0.00058 -0.00098 -0.00230
At6 0.00253 -0.00268 0.00488
At7 0.00020 -0.00010 0.00042
At8 -0.00039 0.00056 0.00068
At9 -0.00006 0.00009 -0.00011
At10 -0.00031 0.00219 0.00020
At11 -0.00008 0.00011 0.00002
At12 -0.00056 -0.00038 0.00074
At13 -0.00007 -0.00303 0.00026
At14 0.00000 -0.01379 -0.00022
At15 0.00056 0.00037 -0.00061
At16 0.00003 -0.00072 0.00005
At17 0.00001 -0.00004 0.00009
At18 -0.00017 -0.00024 0.00021
At19 -0.00027 -0.00100 0.00056
At20 -0.00233 -0.00256 -0.00453

At3 moved by 0.00107 0.00181 0.01485; energy -365139.075795
Mg1 0.01281 0.00022 0.01382
Mg2 -0.00063 -0.00025 0.00382
Mg3 -0.00616 0.01044 0.01379
Mg4 -0.00417 -0.00763 0.01095
Al1 0.00035 -0.00068 -0.00131
Al2 -0.00047 0.00084 -0.00031
Al3 0.00032 0.00059 -0.00136
Al4 -0.00003 -0.00035 -0.00012
At1 -0.00013 0.00006 0.00012
At2 0.00007 -0.00016 0.00065
At3 -0.00343 -0.00624 -0.05528
At4 0.00075 -0.00013 -0.00221
At5 -0.00087 0.00153 0.00240
At6 0.00241 -0.00467 0.00450
At7 0.00021 -0.00010 0.00072
At8 -0.00054 0.00057 0.00088
At9 -0.00004 0.00008 -0.00013
At10 -0.00533 -0.00005 0.00498
At11 -0.00009 0.00007 0.00051
At12 -0.00053 -0.00039 0.00077
At13 0.00080 0.00100 -0.00243
At14 0.00027 0.00172 -0.00223
At15 0.00194 -0.00013 0.00106
At16 0.00012 -0.00022 -0.00097
At17 0.00004 -0.00016 0.00062
At18 0.00000 0.00011 0.00053
At19 -0.00047 -0.00115 0.00065
At20 0.00276 0.00509 0.00560

At3 moved by -0.00107 -0.00181 -0.01485; energy -365139.075802
Mg1 -0.01220 -0.00024 -0.01356
Mg2 0.00063 0.00025 -0.00382
Mg3 0.00528 -0.01035 -0.01314
Mg4 0.00459 0.00778 -0.01126
Al1 0.00049 -0.00087 0.00063
Al2 -0.00037 0.00071 0.00101
Al3 0.00044 0.00093 0.00058
Al4 -0.00075 -0.00119 0.00092
At1 -0.00026 0.00014 -0.00087
At2 -0.00004 0.00012 0.00006
At3 0.00354 0.00544 0.05435
At4 -0.00076 0.00003 0.00218
At5 0.00086 -0.00154 -0.00326
At6 -0.00238 0.00465 -0.00435
At7 0.00019 -0.00012 0.00008
At8 -0.00034 0.00027 0.00043
At9 0.00009 0.00010 -0.00008
At10 0.00493 0.00063 -0.00470
At11 -0.00004 0.00007 -0.00046
At12 -0.00048 -0.00025 0.00064
At13 -0.00073 -0.00085 0.00221
At14 -0.00034 -0.00123 0.00215
At15 -0.00095 0.00079 -0.00261
At16 -0.00008 -0.00027 0.00114
At17 0.00012 0.00004 -0.00062
At18 -0.00008 -0.00029 -0.00036
At19 0.00141 0.00034 -0.00205
At20 -0.00280 -0.00508 -0.00521

At4 moved by 0.01500 0.00000 0.00001; energy -365139.075879
Mg1 0.00387 0.00353 -0.00445
Mg2 0.00366 -0.00327 -0.00418
Mg3 0.00939 -0.00030 0.00834
Mg4 0.00009 0.00027 0.00113
Al1 0.00019 -0.00091 -0.00043
Al2 -0.00048 0.00033 0.00038
Al3 0.00082 0.00078 -0.00044
Al4 -0.00033 -0.00074 0.00033
At1 -0.00015 0.00012 -0.00038
At2 0.00008 0.00006 0.00039
At3 0.01114 -0.00038 -0.00009
At4 -0.04470 -0.00014 -0.00053
At5 -0.00009 0.00007 -0.00050
At6 -0.00008 0.00002 0.00008
At7 0.00024 -0.00002 0.00044
At8 -0.00056 0.00048 0.00068
At9 0.00021 0.00070 -0.00108
At10 -0.00017 -0.00223 0.00281
At11 -0.00015 0.00009 0.00003
At12 -0.00050 -0.00035 0.00079
At13 0.00060 0.00003 0.00010
At14 0.01070 0.00017 -0.00025
At15 0.00085 -0.00013 -0.00142
At16 -0.00016 0.00217 0.00266
At17 0.00008 -0.00006 0.00005
At18 -0.00018 -0.00019 0.00009
At19 0.00148 -0.00011 0.00077
At20 0.00413 -0.00001 -0.00536

At4 moved by -0.01500 0.00000 -0.00001; energy -365139.075882
Mg1 -0.00389 -0.00371 0.00458
Mg2 -0.00368 0.00344 0.00430
Mg3 -0.00919 -0.00012 -0.00729
Mg4 0.00050 0.00015 -0.00155
Al1 0.00065 -0.00064 -0.00026
Al2 -0.00037 0.00122 0.00032
Al3 -0.00006 0.00073 -0.00035
Al4 -0.00042 -0.00077 0.00047
At1 -0.00023 0.00008 -0.00038
At2 -0.00005 -0.00010 0.00035
At3 -0.01089 -0.00040 -0.00003
At4 0.04412 0.00012 -0.00045
At5 0.00004 -0.00002 -0.00028
At6 0.00006 0.00003 -0.00004
At7 0.00016 -0.00020 0.00035
At8 -0.00032 0.00036 0.00063
At9 -0.00017 -0.00052 0.00083
At10 -0.00014 0.00283 -0.00265
At11 0.00002 0.00004 0.00001
At12 -0.00052 -0.00029 0.00063
At13 -0.00054 0.00007 -0.00036
At14 -0.01077 0.00051 0.00015
At15 0.00019 0.00076 -0.00006
At16 0.00017 -0.00268 -0.00252
At17 0.00008 -0.00007 -0.00004
At18 0.00009 0.00000 0.00010
At19 -0.00058 -0.00073 -0.00215
At20 -0.00425 -0.00008 0.00565

At4 moved by 0.00000 0.01500 -0.00001; energy -365139.075895
Mg1 0.00434 0.00821 -0.00658
Mg2 -0.00428 0.00775 0.00672
Mg3 -0.00043 0.00264 0.00022
Mg4 0.00031 -0.00219 -0.00013
Al1 0.00028 -0.00077 -0.00025
Al2 -0.00013 0.00081 0.00032
Al3 0.00038 0.00051 -0.00042
Al4 -0.00038 -0.00057 0.00031
At1 -0.00016 0.00006 -0.00034
At2 0.00007 -0.00005 0.00032
At3 0.00012 0.00273 -0.00051
At4 0.00016 -0.04232 0.00047
At5 -0.00010 0.00003 -0.00036
At6 -0.00001 0.00049 0.00001
At7 0.00013 -0.00010 0.00047
At8 -0.00033 0.00039 0.00060
At9 0.00062 0.00105 -0.00199
At10 -0.00256 0.00301 -0.00476
At11 -0.00009 0.00011 0.00003
At12 -0.00057 -0.00022 0.00064
At13 0.00005 0.01408 -0.00032
At14 -0.00014 0.00335 0.00031
At15 -0.00016 0.00088 0.00042
At16 0.00238 0.00257 0.00496
At17 0.00009 -0.00007 0.00001
At18 0.00006 0.00004 0.00014
At19 0.00050 -0.00046 -0.00054
At20 -0.00015 -0.00191 0.00023

At4 moved by 0.00000 -0.01500 0.00001; energy -365139.075896
Mg1 -0.00469 -0.00869 0.00706
Mg2 0.00395 -0.00729 -0.00626
Mg3 -0.00019 -0.00306 0.00014
Mg4 0.00026 0.00261 -0.00026
Al1 0.00056 -0.00078 -0.00044
Al2 -0.00071 0.00075 0.00038
Al3 0.00038 0.00100 -0.00037
Al4 -0.00038 -0.00094 0.00049
At1 -0.00022 0.00014 -0.00042
At2 -0.00004 0.00001 0.00042
At3 0.00014 -0.00332 0.00038
At4 0.00045 0.04236 -0.00145
At5 0.00006 0.00002 -0.00041
At6 -0.00001 -0.00043 0.00002
At7 0.00027 -0.00012 0.00032
At8 -0.00055 0.00045 0.00071
At9 -0.00055 -0.00086 0.00171
At10 0.00230 -0.00241 0.00497
At11 -0.00004 0.00003 0.00001
At12 -0.00044 -0.00042 0.00078
At13 0.00002 -0.01399 0.00007
At14 0.00008 -0.00284 -0.00042
At15 0.00122 -0.00025 -0.00192
At16 -0.00232 -0.00308 -0.00476
At17 0.00007 -0.00006 -0.00001
At18 -0.00015 -0.00022 0.00005
At19 0.00042 -0.00038 -0.00080
At20 0.00008 0.00182 -0.00004

At4 moved by 0.00107 0.00181 0.01485; energy -365139.075804
Mg1 -0.00484 -0.00861 0.01177
Mg2 -0.00558 0.01003 0.01289
Mg3 0.01221 0.00017 0.01379
Mg4 -0.00032 -0.00010 0.00367
Al1 0.00043 -0.00085 -0.00130
Al2 -0.00002 0.00039 -0.00016
Al3 0.00038 0.00067 -0.00123
Al4 -0.00042 -0.00077 -0.00028
At1 -0.00022 0.00012 0.00008
At2 0.00007 -0.00012 0.00046
At3 0.00089 0.00061 -0.00236
At4 -0.00328 -0.00436 -0.05446
At5 -0.00010 0.00003 -0.00040
At6 0.00005 0.00008 -0.00101
At7 0.00014 -0.00001 0.00100
At8 -0.00058 0.00054 0.00079
At9 -0.00068 -0.00116 0.00220
At10 0.00215 -0.00439 0.00456
At11 -0.00002 0.00011 0.00059
At12 -0.00051 -0.00043 0.00089
At13 0.00033 0.00195 -0.00235
At14 0.00070 0.00006 -0.00230
At15 -0.00049 0.00112 0.00076
At16 0.00281 0.00515 0.00575
At17 0.00010 -0.00006 0.00033
At18 0.00016 0.00015 0.00027
At19 0.00182 0.00002 0.00107
At20 -0.00519 -0.00035 0.00503

At4 moved by -0.00107 -0.00181 -0.01485; energy -365139.075808
Mg1 0.00467 0.00832 -0.01171
Mg2 0.00528 -0.00953 -0.01265
Mg3 -0.01218 -0.00062 -0.01314
Mg4 0.00090 0.00052 -0.00405
Al1 0.00042 -0.00070 0.00062
Al2 -0.00084 0.00119 0.00086
Al3 0.00039 0.00085 0.00045
Al4 -0.00034 -0.00074 0.00108
At1 -0.00017 0.00008 -0.00085
At2 -0.00004 0.00008 0.00025
At3 -0.00065 -0.00115 0.00226
At4 0.00313 0.00408 0.05373
At5 0.00006 0.00001 -0.00036
At6 -0.00006 -0.00002 0.00106
At7 0.00026 -0.00021 -0.00022
At8 -0.00030 0.00030 0.00053
At9 0.00076 0.00138 -0.00249
At10 -0.00240 0.00490 -0.00429
At11 -0.00011 0.00003 -0.00056
At12 -0.00050 -0.00021 0.00054
At13 -0.00026 -0.00185 0.00211
At14 -0.00076 0.00038 0.00220
At15 0.00159 -0.00053 -0.00230
At16 -0.00271 -0.00552 -0.00543
At17 0.00006 -0.00006 -0.00032
At18 -0.00025 -0.00033 -0.00010
At19 -0.00097 -0.00087 -0.00250
At20 0.00499 0.00024 -0.00470

At8 moved by 0.01500 0.00000 0.00001; energy -365139.075687
Mg1 0.00016 0.00002 0.00015
Mg2 -0.00007 -0.00002 0.00005
Mg3 -0.00052 -0.00057 0.00047
Mg4 0.00017 0.00047 -0.00004
Al1 0.00495 0.00514 0.00498
Al2 -0.00067 0.00077 0.00058
Al3 0.03527 0.00160 -0.01860
Al4 -0.00028 -0.00133 0.00026
At1 0.00013 0.00238 0.00267
At2 0.00090 0.00167 0.00009
At3 0.00026 -0.00035 -0.00017
At4 -0.00013 0.00009 -0.00017
At5 -0.00013 -0.00002 -0.00045
At6 0.00101 0.00006 0.00134
At7 0.00025 -0.00025 0.00028
At8 -0.06931 -0.01331 0.01520
At9 0.00033 0.00023 -0.00038
At10 0.00019 0.00103 -0.00098
At11 0.00261 -0.00008 -0.00398
At12 0.01490 0.00061 -0.00093
At13 0.00004 -0.00002 -0.00017
At14 -0.00004 0.00031 -0.00006
At15 0.00074 0.00041 -0.00055
At16 0.00020 -0.00061 -0.00041
At17 -0.00008 -0.00003 0.00086
At18 0.00862 0.00221 0.00051
At19 0.00044 -0.00039 -0.00061
At20 -0.00001 0.00001 0.00006

At8 moved by -0.01500 0.00000 -0.00001; energy -365139.075688
Mg1 -0.00016 -0.00001 -0.00015
Mg2 0.00006 0.00002 -0.00005
Mg3 -0.00006 0.00014 -0.00008
Mg4 0.00041 -0.00004 -0.00035
Al1 -0.00400 -0.00631 -0.00552
Al2 -0.00017 0.00079 0.00013
Al3 -0.03706 -0.00019 0.01916
Al4 -0.00049 -0.00018 0.00055
At1 -0.00053 -0.00218 -0.00341
At2 -0.00089 -0.00173 0.00064
At3 -0.00001 -0.00024 0.00004
At4 0.00011 -0.00013 0.00011
At5 0.00008 0.00007 -0.00033
At6 -0.00105 -0.00001 -0.00133
At7 0.00015 0.00004 0.00051
At8 0.07093 0.01390 -0.01539
At9 -0.00027 -0.00005 0.00014
At10 -0.00048 -0.00043 0.00114
At11 -0.00275 0.00022 0.00405
At12 -0.01588 -0.00109 0.00239
At13 0.00004 0.00012 -0.00010
At14 -0.00003 0.00019 -0.00005
At15 0.00031 0.00023 -0.00092
At16 -0.00017 0.00011 0.00056
At17 0.00024 -0.00010 -0.00086
At18 -0.00875 -0.00255 -0.00033
At19 0.00047 -0.00044 -0.00073
At20 -0.00009 -0.00010 0.00016

At8 moved by 0.00000 0.01500 -0.00001; energy -365139.075764
Mg1 0.00002 0.00024 -0.00032
Mg2 0.00014 -0.00025 -0.00022
Mg3 -0.00012 -0.00018 0.00001
Mg4 -0.00016 0.00004 -0.00053
Al1 0.01353 0.03604 0.01867
Al2 -0.00060 0.00074 0.00004
Al3 -0.00688 0.00543 0.00441
Al4 -0.00034 -0.00052 0.00051
At1 0.00140 0.00159 0.00284
At2 0.00108 0.01275 0.00004
At3 0.00016 -0.00044 0.00010
At4 0.00005 -0.00005 0.00009
At5 -0.00008 -0.00003 -0.00038
At6 0.00031 -0.00001 0.00045
At7 0.00040 -0.00027 0.00055
At8 -0.01472 -0.06064 -0.02475
At9 0.00012 0.00005 -0.00004
At10 0.00033 0.00089 -0.00079
At11 0.00048 -0.00088 -0.00112
At12 -0.00138 0.00047 0.00128
At13 -0.00005 0.00010 -0.00006
At14 -0.00002 0.00035 0.00008
At15 0.00044 0.00059 -0.00082
At16 -0.00035 0.00047 0.00104
At17 -0.00025 -0.00034 -0.00140
At18 0.00604 0.00432 0.00075
At19 0.00048 -0.00038 -0.00065
At20 -0.00006 -0.00013 0.00014

At8 moved by 0.00000 -0.01500 0.00001; energy -365139.075760
Mg1 -0.00003 -0.00024 0.00031
Mg2 -0.00013 0.00025 0.00023
Mg3 -0.00045 -0.00024 0.00038
Mg4 0.00073 0.00037 0.00014
Al1 -0.01161 -0.03591 -0.01826
Al2 -0.00025 0.00081 0.00067
Al3 0.00782 -0.00404 -0.00527
Al4 -0.00041 -0.00100 0.00028
At1 -0.00178 -0.00139 -0.00359
At2 -0.00101 -0.01262 0.00071
At3 0.00009 -0.00015 -0.00024
At4 -0.00007 0.00000 -0.00015
At5 0.00003 0.00008 -0.00040
At6 -0.00031 0.00007 -0.00040
At7 0.00000 0.00006 0.00023
At8 0.01256 0.05970 0.02504
At9 -0.00006 0.00013 -0.00020
At10 -0.00061 -0.00029 0.00094
At11 -0.00059 0.00102 0.00114
At12 0.00037 -0.00109 0.00014
At13 0.00012 0.00000 -0.00021
At14 -0.00004 0.00014 -0.00019
At15 0.00061 0.00004 -0.00064
At16 0.00040 -0.00098 -0.00092
At17 0.00041 0.00022 0.00142
At18 -0.00622 -0.00453 -0.00056
At19 0.00043 -0.00046 -0.00069
At20 -0.00003 0.00004 0.00009

At8 moved by 0.00107 0.00181 0.01485; energy -365139.075856
Mg1 0.00010 0.00001 -0.00029
Mg2 0.00026 -0.00003 -0.00018
Mg3 -0.00038 0.00007 0.00005
Mg4 -0.00009 0.00005 -0.00035
Al1 0.00959 0.02417 0.01929
Al2 -0.00065 0.00063 0.00064
Al3 -0.01877 0.00393 0.01562
Al4 -0.00001 -0.00076 0.00118
At1 0.00229 0.00410 0.00436
At2 0.00003 0.00117 -0.00154
At3 0.00008 -0.00033 0.00017
At4 0.00001 -0.00008 0.00010
At5 -0.00003 0.00006 -0.00052
At6 0.00152 0.00015 0.00180
At7 0.00023 -0.00016 0.00033
At8 0.00800 -0.03290 -0.04535
At9 -0.00030 -0.00011 -0.00012
At10 -0.00078 -0.00079 0.00144
At11 -0.00408 -0.00020 0.00379
At12 -0.00114 -0.00075 -0.00102
At13 0.00001 0.00008 -0.00007
At14 0.00003 0.00033 0.00012
At15 0.00071 0.00046 -0.00072
At16 -0.00046 0.00063 0.00109
At17 0.00052 -0.00101 0.00180
At18 0.00287 0.00176 -0.00087
At19 0.00052 -0.00039 -0.00097
At20 -0.00010 -0.00008 0.00013

At8 moved by -0.00107 -0.00181 -0.01485; energy -365139.075837
Mg1 -0.00011 -0.00001 0.00029
Mg2 -0.00026 0.00004 0.00018
Mg3 -0.00020 -0.00050 0.00034
Mg4 0.00067 0.00038 -0.00003
Al1 -0.00838 -0.02488 -0.01993
Al2 -0.00019 0.00092 0.00007
Al3 0.01920 -0.00243 -0.01658
Al4 -0.00075 -0.00076 -0.00035
At1 -0.00262 -0.00382 -0.00498
At2 0.00001 -0.00126 0.00227
At3 0.00018 -0.00025 -0.00031
At4 -0.00003 0.00003 -0.00016
At5 -0.00002 -0.00001 -0.00025
At6 -0.00159 -0.00010 -0.00183
At7 0.00017 -0.00006 0.00045
At8 -0.00896 0.03294 0.04659
At9 0.00035 0.00028 -0.00011
At10 0.00052 0.00142 -0.00131
At11 0.00388 0.00033 -0.00365
At12 0.00014 0.00007 0.00244
At13 0.00007 0.00002 -0.00019
At14 -0.00009 0.00016 -0.00024
At15 0.00034 0.00019 -0.00074
At16 0.00052 -0.00116 -0.00098
At17 -0.00034 0.00084 -0.00176
At18 -0.00295 -0.00192 0.00110
At19 0.00040 -0.00045 -0.00037
At20 0.00001 -0.00002 0.00010

At9 moved by 0.01500 0.00000 0.00001; energy -365139.075958
Mg1 0.00021 -0.00037 -0.00023
Mg2 -0.00008 0.00026 -0.00028
Mg3 -0.00033 -0.00013 0.00016
Mg4 0.00008 0.00011 -0.00031
Al1 0.00035 -0.00118 -0.00052
Al2 -0.00162 -0.00118 -0.00169
Al3 0.00092 0.00091 -0.00015
Al4 0.02051 0.03152 0.02050
At1 0.00020 -0.00010 0.00055
At2 0.00004 0.00010 0.00056
At3 0.00006 -0.00021 -0.00014
At4 0.00019 0.00056 -0.00084
At5 0.00377 0.00005 0.00050
At6 -0.00015 0.00013 0.00022
At7 0.00027 0.00006 0.00083
At8 -0.00014 0.00051 0.00029
At9 -0.03408 -0.03683 -0.02094
At10 -0.00006 0.00042 0.00010
At11 -0.00041 -0.00007 -0.00144
At12 -0.00063 -0.00027 0.00072
At13 0.00002 -0.00010 -0.00024
At14 0.00086 0.00029 0.00111
At15 0.00141 -0.00072 -0.00092
At16 0.00008 -0.00032 0.00012
At17 -0.00039 0.00125 0.00082
At18 -0.00011 -0.00017 0.00012
At19 0.00911 0.00562 0.00087
At20 -0.00008 -0.00013 0.00016

At9 moved by -0.01500 0.00000 -0.00001; energy -365139.075957
Mg1 -0.00022 0.00037 0.00023
Mg2 0.00006 -0.00026 0.00028
Mg3 -0.00023 -0.00029 0.00023
Mg4 0.00051 0.00031 -0.00008
Al1 0.00049 -0.00038 -0.00019
Al2 0.00077 0.00278 0.00242
Al3 -0.00015 0.00061 -0.00065
Al4 -0.02117 -0.03378 -0.02007
At1 -0.00058 0.00032 -0.00130
At2 -0.00001 -0.00014 0.00018
At3 0.00019 -0.00038 0.00000
At4 -0.00019 -0.00060 0.00078
At5 -0.00382 0.00008 -0.00127
At6 0.00013 -0.00008 -0.00018
At7 0.00013 -0.00028 -0.00005
At8 -0.00074 0.00033 0.00102
At9 0.03410 0.03778 0.02110
At10 -0.00022 0.00018 0.00006
At11 0.00028 0.00021 0.00147
At12 -0.00039 -0.00037 0.00070
At13 0.00006 0.00020 -0.00003
At14 -0.00091 0.00021 -0.00119
At15 -0.00037 0.00138 -0.00056
At16 -0.00005 -0.00018 0.00003
At17 0.00057 -0.00136 -0.00082
At18 0.00002 -0.00001 0.00007
At19 -0.00826 -0.00664 -0.00226
At20 -0.00001 0.00003 0.00006

At9 moved by 0.00000 0.01500 -0.00001; energy -365139.075570
Mg1 0.00034 -0.00050 -0.00028
Mg2 -0.00048 0.00016 -0.00047
Mg3 -0.00017 0.00011 -0.00004
Mg4 0.00019 -0.00009 -0.00049
Al1 0.00026 -0.00050 -0.00026
Al2 0.00268 -0.00201 -0.00052
Al3 0.00054 0.00086 -0.00042
Al4 0.03091 0.06386 0.03622
At1 -0.00006 -0.00052 -0.00130
At2 -0.00011 0.00051 0.00022
At3 0.00007 -0.00030 -0.00007
At4 0.00060 0.00094 -0.00147
At5 0.00003 0.00343 -0.00112
At6 -0.00011 0.00015 0.00025
At7 -0.00005 0.00006 0.00052
At8 -0.00030 0.00038 0.00045
At9 -0.03628 -0.08538 -0.03714
At10 -0.00001 0.00045 0.00026
At11 -0.00059 0.00013 0.00027
At12 -0.00047 -0.00039 0.00068
At13 -0.00038 0.00118 0.00134
At14 0.00032 0.00018 0.00041
At15 -0.00118 0.01293 -0.00031
At16 -0.00006 -0.00028 0.00015
At17 0.00153 0.00105 0.00229
At18 -0.00013 -0.00016 0.00010
At19 0.00282 0.00400 0.00048
At20 0.00004 -0.00023 0.00022

At9 moved by 0.00000 -0.01500 0.00001; energy -365139.075552
Mg1 -0.00035 0.00048 0.00028
Mg2 0.00047 -0.00015 0.00047
Mg3 -0.00040 -0.00053 0.00043
Mg4 0.00038 0.00052 0.00010
Al1 0.00058 -0.00105 -0.00044
Al2 -0.00355 0.00351 0.00124
Al3 0.00022 0.00065 -0.00038
Al4 -0.03358 -0.06813 -0.03750
At1 -0.00032 0.00073 0.00053
At2 0.00013 -0.00054 0.00051
At3 0.00018 -0.00029 -0.00007
At4 -0.00062 -0.00098 0.00143
At5 -0.00005 -0.00332 0.00033
At6 0.00008 -0.00010 -0.00021
At7 0.00046 -0.00027 0.00027
At8 -0.00059 0.00045 0.00086
At9 0.03835 0.08853 0.03895
At10 -0.00028 0.00015 -0.00009
At11 0.00046 0.00001 -0.00021
At12 -0.00054 -0.00025 0.00075
At13 0.00044 -0.00107 -0.00157
At14 -0.00039 0.00032 -0.00053
At15 0.00221 -0.01249 -0.00118
At16 0.00009 -0.00022 0.00000
At17 -0.00139 -0.00117 -0.00229
At18 0.00004 -0.00003 0.00010
At19 -0.00194 -0.00485 -0.00181
At20 -0.00014 0.00014 0.00000

At9 moved by 0.00107 0.00181 0.01485; energy -365139.075829
Mg1 0.00055 0.00043 -0.00060
Mg2 -0.00009 -0.00025 -0.00051
Mg3 -0.00060 -0.00025 -0.00020
Mg4 0.00021 0.00022 -0.00042
Al1 0.00084 -0.00142 -0.00028
Al2 -0.00014 -0.00066 0.00170
Al3 -0.00001 0.00073 -0.00047
Al4 0.02295 0.04282 0.03224
At1 0.00028 -0.00035 0.00199
At2 0.00018 0.00020 0.00094
At3 0.00000 -0.00030 -0.00010
At4 -0.00088 -0.00172 0.00240
At5 0.00114 0.00115 -0.00099
At6 -0.00003 0.00009 0.00024
At7 0.00013 -0.00003 -0.00059
At8 -0.00066 0.00050 0.00061
At9 -0.02732 -0.04998 -0.04348
At10 0.00014 0.00021 0.00055
At11 -0.00092 0.00025 0.00224
At12 -0.00056 -0.00035 0.00058
At13 -0.00047 0.00137 0.00160
At14 0.00132 0.00036 0.00147
At15 0.00012 0.00209 -0.00254
At16 0.00002 -0.00020 0.00020
At17 0.00231 0.00402 0.00438
At18 -0.00003 -0.00010 0.00002
At19 0.00179 0.00123 -0.00150
At20 -0.00027 -0.00004 0.00048

At9 moved by -0.00107 -0.00181 -0.01485; energy -365139.075828
Mg1 -0.00054 -0.00042 0.00060
Mg2 0.00008 0.00025 0.00051
Mg3 0.00002 -0.00018 0.00059
Mg4 0.00037 0.00021 0.00004
Al1 0.00000 -0.00012 -0.00044
Al2 -0.00068 0.00219 -0.00100
Al3 0.00077 0.00078 -0.00035
Al4 -0.02452 -0.04592 -0.03173
At1 -0.00069 0.00061 -0.00280
At2 -0.00015 -0.00025 -0.00021
At3 0.00025 -0.00029 -0.00004
At4 0.00084 0.00162 -0.00239
At5 -0.00117 -0.00110 0.00020
At6 0.00002 -0.00004 -0.00020
At7 0.00026 -0.00019 0.00137
At8 -0.00022 0.00034 0.00071
At9 0.02818 0.05173 0.04367
At10 -0.00042 0.00039 -0.00037
At11 0.00084 -0.00011 -0.00224
At12 -0.00045 -0.00030 0.00085
At13 0.00053 -0.00122 -0.00181
At14 -0.00133 0.00014 -0.00153
At15 0.00093 -0.00143 0.00108
At16 0.00001 -0.00030 -0.00005
At17 -0.00220 -0.00423 -0.00451
At18 -0.00005 -0.00008 0.00018
At19 -0.00086 -0.00202 0.00019
At20 0.00017 -0.00005 -0.00025

At11 moved by 0.01500 0.00000 0.00001; energy -365139.076045
Mg1 0.00016 -0.00007 -0.00012
Mg2 0.00009 0.00007 -0.00013
Mg3 -0.00049 -0.00020 0.00021
Mg4 0.00023 0.00019 -0.00016
Al1 -0.00073 -0.00178 -0.00071
Al2 -0.00117 0.00105 -0.00002
Al3 0.00346 0.00116 0.00485
Al4 0.00135 0.00005 0.00072
At1 0.01060 0.00026 -0.00032
At2 0.00008 0.00023 0.00033
At3 0.00018 -0.00028 -0.00010
At4 -0.00009 -0.00005 0.00003
At5 0.00037 -0.00010 0.00007
At6 -0.00001 0.00004 0.00003
At7 0.00038 -0.00017 0.00064
At8 0.00226 0.00095 -0.00365
At9 -0.00032 -0.00043 -0.00092
At10 -0.00007 0.00037 0.00003
At11 -0.02230 -0.00010 -0.00522
At12 -0.00017 -0.00191 0.00297
At13 0.00002 0.00007 -0.00008
At14 0.00001 0.00023 -0.00005
At15 0.00058 0.00012 -0.00073
At16 0.00005 -0.00030 0.00002
At17 0.00583 0.00002 -0.00011
At18 -0.00052 0.00137 0.00223
At19 0.00030 -0.00075 -0.00019
At20 -0.00011 -0.00003 0.00031

At11 moved by -0.01500 0.00000 -0.00001; energy -365139.076048
Mg1 -0.00016 0.00007 0.00012
Mg2 -0.00009 -0.00007 0.00012
Mg3 -0.00008 -0.00023 0.00017
Mg4 0.00034 0.00023 -0.00023
Al1 0.00157 0.00024 0.00002
Al2 0.00033 0.00050 0.00072
Al3 -0.00262 0.00041 -0.00487
Al4 -0.00213 -0.00160 0.00009
At1 -0.01098 0.00019 -0.00043
At2 -0.00005 -0.00028 0.00041
At3 0.00007 -0.00030 -0.00004
At4 0.00008 0.00000 -0.00008
At5 -0.00042 0.00016 -0.00084
At6 -0.00001 0.00002 0.00001
At7 0.00003 -0.00005 0.00014
At8 -0.00311 -0.00011 0.00491
At9 0.00037 0.00062 0.00068
At10 -0.00022 0.00023 0.00014
At11 0.02200 0.00009 0.00452
At12 -0.00083 0.00127 -0.00154
At13 0.00006 0.00003 -0.00018
At14 -0.00007 0.00027 -0.00006
At15 0.00047 0.00052 -0.00074
At16 -0.00001 -0.00020 0.00014
At17 -0.00567 -0.00029 0.00012
At18 0.00044 -0.00155 -0.00204
At19 0.00062 -0.00008 -0.00116
At20 0.00001 -0.00006 -0.00008

At11 moved by 0.00000 0.01500 -0.00001; energy -365139.076055
Mg1 0.00015 0.00001 0.00002
Mg2 -0.00010 -0.00004 -0.00004
Mg3 -0.00036 -0.00027 0.00021
Mg4 0.00031 0.00029 -0.00016
Al1 0.00142 -0.00072 -0.00032
Al2 -0.00054 0.00334 0.00050
Al3 0.00088 0.00443 0.00869
Al4 -0.00078 -0.00038 0.00066
At1 -0.00023 0.00274 -0.00043
At2 -0.00016 0.00015 0.00031
At3 0.00016 -0.00033 -0.00007
At4 0.00002 0.00002 0.00001
At5 0.00019 -0.00059 0.00001
At6 0.00000 0.00002 0.00002
At7 0.00026 0.00894 0.00049
At8 -0.00059 -0.00053 0.00052
At9 -0.00012 0.00014 0.00006
At10 -0.00023 0.00027 -0.00001
At11 -0.00014 -0.02121 -0.00892
At12 -0.00279 0.00118 -0.00296
At13 0.00000 0.00001 -0.00016
At14 -0.00005 0.00026 -0.00007
At15 0.00067 0.00015 -0.00071
At16 0.00010 -0.00024 0.00015
At17 0.00023 0.00199 -0.00041
At18 0.00125 0.00102 0.00401
At19 0.00049 -0.00070 -0.00158
At20 -0.00007 0.00005 0.00012

At11 moved by 0.00000 -0.01500 0.00001; energy -365139.076054
Mg1 -0.00016 -0.00001 -0.00002
Mg2 0.00010 0.00004 0.00003
Mg3 -0.00021 -0.00016 0.00018
Mg4 0.00027 0.00014 -0.00022
Al1 -0.00058 -0.00082 -0.00036
Al2 -0.00030 -0.00178 0.00022
Al3 -0.00009 -0.00276 -0.00875
Al4 0.00002 -0.00111 0.00015
At1 -0.00015 -0.00252 -0.00034
At2 0.00018 -0.00019 0.00042
At3 0.00009 -0.00026 -0.00007
At4 -0.00003 -0.00006 -0.00006
At5 -0.00024 0.00065 -0.00079
At6 -0.00002 0.00003 0.00002
At7 0.00014 -0.00915 0.00029
At8 -0.00031 0.00137 0.00082
At9 0.00016 0.00003 -0.00030
At10 -0.00006 0.00032 0.00018
At11 0.00005 0.02112 0.00825
At12 0.00176 -0.00180 0.00435
At13 0.00008 0.00009 -0.00010
At14 -0.00001 0.00023 -0.00004
At15 0.00038 0.00048 -0.00076
At16 -0.00007 -0.00026 0.00001
At17 -0.00008 -0.00214 0.00040
At18 -0.00136 -0.00121 -0.00386
At19 0.00042 -0.00014 0.00023
At20 -0.00003 -0.00014 0.00011

At11 moved by 0.00107 0.00181 0.01485; energy -365139.075124
Mg1 0.00002 -0.00010 -0.00106
Mg2 -0.00005 0.00009 -0.00105
Mg3 -0.00028 -0.00023 -0.00085
Mg4 0.00029 0.00024 -0.00117
Al1 -0.00067 0.00097 0.00648
Al2 -0.00052 0.00149 -0.00121
Al3 0.00597 0.01003 0.12547
Al4 -0.00049 -0.00027 -0.00086
At1 0.00064 0.00043 -0.00508
At2 0.00044 -0.00011 -0.00066
At3 0.00015 -0.00029 0.00041
At4 0.00000 -0.00002 0.00055
At5 0.00097 0.00089 0.00220
At6 0.00004 0.00004 0.00034
At7 0.00047 0.00087 0.00080
At8 -0.00419 -0.00076 0.00444
At9 -0.00149 0.00029 0.00220
At10 -0.00011 0.00020 0.00070
At11 -0.00632 -0.01086 -0.14363
At12 0.00223 -0.00340 0.00446
At13 0.00001 0.00005 0.00037
At14 -0.00004 0.00024 0.00038
At15 0.00043 0.00013 -0.00080
At16 0.00006 -0.00018 0.00065
At17 0.00040 -0.00019 0.00017
At18 0.00087 0.00238 0.00477
At19 0.00132 -0.00191 0.00118
At20 -0.00017 -0.00001 0.00078

At11 moved by -0.00107 -0.00181 -0.01485; energy -365139.075084
Mg1 -0.00002 0.00010 0.00106
Mg2 0.00004 -0.00009 0.00105
Mg3 -0.00030 -0.00020 0.00124
Mg4 0.00028 0.00019 0.00079
Al1 0.00153 -0.00254 -0.00727
Al2 -0.00032 0.00007 0.00198
Al3 -0.00545 -0.00896 -0.13404
Al4 -0.00028 -0.00122 0.00174
At1 -0.00101 -0.00028 0.00434
At2 -0.00041 0.00006 0.00139
At3 0.00011 -0.00028 -0.00055
At4 -0.00001 -0.00004 -0.00061
At5 -0.00098 -0.00077 -0.00287
At6 -0.00005 0.00002 -0.00030
At7 -0.00007 -0.00108 -0.00006
At8 0.00341 0.00163 -0.00322
At9 0.00147 -0.00013 -0.00236
At10 -0.00018 0.00038 -0.00053
At11 0.00640 0.01145 0.15158
At12 -0.00330 0.00284 -0.00313
At13 0.00007 0.00006 -0.00063
At14 -0.00003 0.00025 -0.00049
At15 0.00062 0.00052 -0.00069
At16 -0.00003 -0.00031 -0.00050
At17 -0.00024 0.00009 -0.00022
At18 -0.00100 -0.00264 -0.00472
At19 -0.00037 0.00099 -0.00247
At20 0.00007 -0.00009 -0.00056

At12 moved by 0.01500 0.00000 0.00001; energy -365139.075686
Mg1 -0.00012 -0.00025 0.00015
Mg2 -0.00023 0.00034 0.00028
Mg3 -0.00038 -0.00019 0.00025
Mg4 0.00047 0.00020 -0.00004
Al1 0.03532 -0.00165 -0.01853
Al2 -0.00032 0.00135 0.00020
Al3 0.00490 -0.00518 0.00495
Al4 -0.00063 -0.00074 0.00062
At1 0.00249 0.00024 -0.00438
At2 0.00866 -0.00233 0.00078
At3 0.00012 -0.00024 -0.00010
At4 0.00000 -0.00009 -0.00003
At5 0.00027 -0.00012 -0.00064
At6 0.00032 -0.00066 -0.00097
At7 0.00004 -0.00014 0.00125
At8 0.01496 -0.00054 -0.00098
At9 -0.00009 0.00013 -0.00017
At10 0.00092 0.00026 0.00146
At11 0.00025 -0.00221 0.00307
At12 -0.06939 0.01344 0.01510
At13 0.00016 0.00011 -0.00024
At14 -0.00014 0.00015 -0.00021
At15 0.00051 0.00029 -0.00067
At16 0.00006 -0.00030 0.00002
At17 0.00013 0.00008 -0.00012
At18 0.00084 -0.00178 -0.00017
At19 0.00067 -0.00050 -0.00049
At20 0.00013 0.00033 -0.00040

At12 moved by -0.01500 0.00000 -0.00001; energy -365139.075689
Mg1 0.00012 0.00025 -0.00015
Mg2 0.00022 -0.00034 -0.00028
Mg3 -0.00019 -0.00023 0.00014
Mg4 0.00010 0.00022 -0.00035
Al1 -0.03703 0.00020 0.01918
Al2 -0.00053 0.00020 0.00050
Al3 -0.00404 0.00631 -0.00558
Al4 -0.00013 -0.00077 0.00018
At1 -0.00288 -0.00004 0.00365
At2 -0.00867 0.00245 -0.00005
At3 0.00013 -0.00035 -0.00004
At4 -0.00002 0.00005 -0.00003
At5 -0.00032 0.00016 -0.00014
At6 -0.00034 0.00071 0.00100
At7 0.00036 -0.00008 -0.00047
At8 -0.01582 0.00122 0.00233
At9 0.00015 0.00005 -0.00007
At10 -0.00122 0.00034 -0.00133
At11 -0.00041 0.00235 -0.00302
At12 0.07087 -0.01383 -0.01518
At13 -0.00008 -0.00002 -0.00002
At14 0.00008 0.00034 0.00009
At15 0.00054 0.00035 -0.00079
At16 -0.00002 -0.00020 0.00013
At17 0.00003 -0.00021 0.00011
At18 -0.00094 0.00162 0.00036
At19 0.00024 -0.00033 -0.00085
At20 -0.00023 -0.00042 0.00063

At12 moved by 0.00000 0.01500 -0.00001; energy -365139.075761
Mg1 0.00045 -0.00016 0.00034
Mg2 -0.00017 0.00002 0.00019
Mg3 -0.00042 -0.00044 0.00042
Mg4 0.00025 0.00044 0.00012
Al1 0.00788 0.00401 -0.00521
Al2 -0.00045 0.00102 0.00023
Al3 -0.01165 0.03596 -0.01839
Al4 -0.00020 -0.00078 0.00071
At1 -0.00072 -0.00085 0.00075
At2 -0.00616 0.00442 -0.00030
At3 0.00021 -0.00023 -0.00016
At4 -0.00003 0.00007 -0.00015
At5 -0.00011 -0.00001 -0.00047
At6 -0.00045 0.00059 0.00081
At7 0.00053 -0.00039 0.00181
At8 0.00042 0.00119 0.00008
At9 0.00008 0.00002 -0.00014
At10 -0.00044 0.00024 -0.00034
At11 -0.00165 0.00156 -0.00319
At12 0.01245 -0.05968 0.02530
At13 0.00000 -0.00008 -0.00031
At14 -0.00009 0.00022 -0.00016
At15 0.00049 0.00035 -0.00075
At16 0.00003 -0.00033 0.00005
At17 -0.00012 -0.00024 -0.00017
At18 -0.00107 0.01253 0.00041
At19 0.00055 -0.00014 -0.00058
At20 0.00035 0.00071 -0.00093

At12 moved by 0.00000 -0.01500 0.00001; energy -365139.075762
Mg1 -0.00046 0.00017 -0.00034
Mg2 0.00016 -0.00003 -0.00018
Mg3 -0.00014 0.00002 -0.00003
Mg4 0.00032 -0.00002 -0.00051
Al1 -0.00686 -0.00544 0.00444
Al2 -0.00039 0.00054 0.00046
Al3 0.01350 -0.03613 0.01872
Al4 -0.00056 -0.00074 0.00009
At1 0.00036 0.00105 -0.00153
At2 0.00609 -0.00444 0.00103
At3 0.00004 -0.00036 0.00002
At4 0.00002 -0.00012 0.00010
At5 0.00006 0.00006 -0.00031
At6 0.00044 -0.00054 -0.00079
At7 -0.00013 0.00017 -0.00100
At8 -0.00129 -0.00037 0.00122
At9 -0.00003 0.00016 -0.00010
At10 0.00017 0.00035 0.00052
At11 0.00152 -0.00142 0.00324
At12 -0.01475 0.06081 -0.02490
At13 0.00007 0.00018 0.00005
At14 0.00003 0.00028 0.00005
At15 0.00055 0.00028 -0.00072
At16 0.00001 -0.00016 0.00010
At17 0.00028 0.00010 0.00016
At18 0.00102 -0.01289 -0.00020
At19 0.00037 -0.00069 -0.00076
At20 -0.00044 -0.00079 0.00112

At12 moved by 0.00107 0.00181 0.01485; energy -365139.075949
Mg1 -0.00028 0.00013 -0.00008
Mg2 -0.00014 -0.00028 -0.00009
Mg3 -0.00005 -0.00025 0.00007
Mg4 0.00038 0.00027 -0.00040
Al1 -0.01690 -0.00278 0.01448
Al2 -0.00006 0.00084 0.00110
Al3 0.00640 -0.01528 0.01473
Al4 -0.00057 -0.00063 0.00077
At1 -0.00435 0.00014 0.00368
At2 0.00145 -0.00081 -0.00076
At3 0.00011 -0.00031 -0.00001
At4 0.00007 -0.00009 0.00013
At5 -0.00037 0.00021 -0.00042
At6 -0.00070 0.00119 0.00146
At7 0.00072 0.00078 0.00255
At8 -0.00087 0.00103 -0.00120
At9 0.00004 0.00005 -0.00025
At10 0.00137 0.00016 0.00184
At11 0.00202 -0.00356 0.00398
At12 0.01123 0.01832 -0.03920
At13 -0.00003 0.00005 0.00006
At14 -0.00002 0.00029 0.00004
At15 0.00058 0.00030 -0.00105
At16 -0.00003 -0.00023 0.00009
At17 0.00006 -0.00005 -0.00009
At18 -0.00028 0.00177 -0.00174
At19 0.00067 -0.00048 -0.00064
At20 -0.00046 -0.00079 0.00095

At12 moved by -0.00107 -0.00181 -0.01485; energy -365139.075929
Mg1 0.00028 -0.00013 0.00008
Mg2 0.00013 0.00028 0.00009
Mg3 -0.00052 -0.00018 0.00031
Mg4 0.00019 0.00016 0.00002
Al1 0.01745 0.00121 -0.01536
Al2 -0.00077 0.00072 -0.00037
Al3 -0.00556 0.01653 -0.01568
Al4 -0.00019 -0.00089 0.00004
At1 0.00389 0.00006 -0.00432
At2 -0.00141 0.00074 0.00152
At3 0.00014 -0.00027 -0.00011
At4 -0.00008 0.00004 -0.00019
At5 0.00032 -0.00016 -0.00035
At6 0.00071 -0.00117 -0.00148
At7 -0.00029 -0.00095 -0.00168
At8 0.00001 -0.00017 0.00253
At9 0.00002 0.00013 0.00002
At10 -0.00172 0.00044 -0.00173
At11 -0.00211 0.00364 -0.00382
At12 -0.01204 -0.01869 0.04079
At13 0.00011 0.00005 -0.00032
At14 -0.00005 0.00020 -0.00015
At15 0.00047 0.00034 -0.00042
At16 0.00007 -0.00026 0.00008
At17 0.00010 -0.00008 0.00009
At18 0.00020 -0.00192 0.00193
At19 0.00025 -0.00036 -0.00070
At20 0.00038 0.00072 -0.00075

At13 moved by 0.01500 0.00000 0.00001; energy -365139.075887
Mg1 0.00321 -0.00241 -0.00372
Mg2 0.00313 0.00244 -0.00375
Mg3 -0.00037 -0.00029 0.00133
Mg4 0.01084 0.00034 0.00840
Al1 0.00011 -0.00053 -0.00042
Al2 -0.00043 0.00118 0.00046
Al3 0.00053 0.00085 -0.00021
Al4 -0.00027 -0.00078 0.00026
At1 -0.00014 0.00007 -0.00037
At2 0.00009 -0.00015 0.00061
At3 0.01066 -0.00010 -0.00006
At4 0.00056 -0.00001 0.00023
At5 0.00089 -0.00033 0.00087
At6 0.00417 -0.00009 -0.00537
At7 0.00025 -0.00020 0.00043
At8 -0.00044 0.00033 0.00064
At9 0.00000 -0.00032 -0.00057
At10 -0.00023 0.00258 0.00261
At11 -0.00009 0.00003 0.00000
At12 -0.00039 -0.00035 0.00063
At13 -0.04368 -0.00012 -0.00232
At14 0.01075 0.00019 -0.00019
At15 0.00070 0.00071 -0.00122
At16 -0.00021 -0.00243 0.00248
At17 0.00002 -0.00009 -0.00012
At18 -0.00008 0.00000 -0.00013
At19 0.00049 -0.00043 -0.00073
At20 -0.00009 -0.00005 0.00021

At13 moved by -0.01500 0.00000 -0.00001; energy -365139.075889
Mg1 -0.00324 0.00258 0.00384
Mg2 -0.00316 -0.00260 0.00386
Mg3 -0.00019 -0.00014 -0.00097
Mg4 -0.00946 0.00009 -0.00810
Al1 0.00073 -0.00102 -0.00027
Al2 -0.00042 0.00037 0.00024
Al3 0.00023 0.00067 -0.00058
Al4 -0.00049 -0.00073 0.00053
At1 -0.00024 0.00014 -0.00039
At2 -0.00006 0.00010 0.00013
At3 -0.01041 -0.00031 -0.00006
At4 -0.00058 -0.00003 -0.00028
At5 -0.00095 0.00039 -0.00168
At6 -0.00421 0.00015 0.00547
At7 0.00015 -0.00001 0.00036
At8 -0.00044 0.00050 0.00068
At9 0.00004 0.00050 0.00033
At10 -0.00009 -0.00200 -0.00246
At11 -0.00005 0.00011 0.00004
At12 -0.00063 -0.00029 0.00079
At13 0.04315 0.00020 0.00112
At14 -0.01082 0.00012 0.00009
At15 0.00034 -0.00007 -0.00025
At16 0.00022 0.00195 -0.00234
At17 0.00014 -0.00004 0.00012
At18 -0.00001 -0.00018 0.00033
At19 0.00042 -0.00040 -0.00061
At20 -0.00001 -0.00004 0.00002

At13 moved by 0.00000 0.01500 -0.00001; energy -365139.075914
Mg1 -0.00384 0.00734 0.00597
Mg2 0.00346 0.00655 -0.00560
Mg3 -0.00031 -0.00260 0.00014
Mg4 0.00035 0.00311 -0.00022
Al1 0.00055 -0.00078 -0.00045
Al2 -0.00060 0.00084 0.00037
Al3 0.00037 0.00100 -0.00038
Al4 -0.00048 -0.00109 0.00049
At1 -0.00021 0.00012 -0.00042
At2 -0.00009 0.00013 0.00047
At3 0.00029 0.00278 0.00048
At4 -0.00003 0.01402 0.00019
At5 -0.00007 -0.00005 -0.00051
At6 0.00005 -0.00184 -0.00007
At7 0.00026 -0.00013 0.00033
At8 -0.00051 0.00047 0.00069
At9 -0.00012 0.00121 0.00104
At10 0.00224 0.00281 0.00476
At11 -0.00005 0.00003 0.00002
At12 -0.00044 -0.00045 0.00072
At13 0.00014 -0.04002 -0.00086
At14 -0.00006 0.00338 -0.00058
At15 0.00091 0.00108 -0.00162
At16 -0.00225 0.00237 -0.00458
At17 0.00009 0.00004 0.00003
At18 -0.00012 -0.00027 0.00013
At19 0.00051 -0.00050 -0.00070
At20 -0.00005 0.00045 0.00012

At13 moved by 0.00000 -0.01500 0.00001; energy -365139.075912
Mg1 0.00353 -0.00691 -0.00553
Mg2 -0.00376 -0.00698 0.00603
Mg3 -0.00027 0.00217 0.00024
Mg4 0.00017 -0.00268 -0.00021
Al1 0.00029 -0.00077 -0.00025
Al2 -0.00024 0.00071 0.00033
Al3 0.00039 0.00051 -0.00041
Al4 -0.00028 -0.00042 0.00031
At1 -0.00017 0.00009 -0.00034
At2 0.00012 -0.00018 0.00026
At3 -0.00003 -0.00336 -0.00061
At4 0.00000 -0.01405 -0.00022
At5 0.00003 0.00010 -0.00026
At6 -0.00003 0.00189 0.00007
At7 0.00014 -0.00008 0.00046
At8 -0.00037 0.00037 0.00063
At9 0.00018 -0.00104 -0.00132
At10 -0.00250 -0.00221 -0.00455
At11 -0.00008 0.00011 0.00002
At12 -0.00057 -0.00019 0.00070
At13 0.00049 0.04006 -0.00026
At14 0.00000 -0.00289 0.00047
At15 0.00015 -0.00043 0.00013
At16 0.00231 -0.00286 0.00478
At17 0.00007 -0.00016 -0.00002
At18 0.00004 0.00009 0.00006
At19 0.00040 -0.00033 -0.00065
At20 -0.00004 -0.00053 0.00010

At13 moved by 0.00107 0.00181 0.01485; energy -365139.075814
Mg1 -0.00515 0.00926 0.01258
Mg2 -0.00415 -0.00733 0.01097
Mg3 -0.00096 -0.00052 0.00398
Mg4 0.01346 0.00059 0.01408
Al1 0.00038 -0.00060 -0.00135
Al2 -0.00006 0.00114 -0.00018
Al3 0.00032 0.00076 -0.00139
Al4 -0.00120 -0.00079 -0.00007
At1 -0.00018 0.00009 0.00008
At2 0.00003 -0.00016 0.00083
At3 0.00072 -0.00032 -0.00226
At4 0.00026 0.00147 -0.00221
At5 0.00119 -0.00049 0.00109
At6 -0.00521 -0.00007 0.00491
At7 0.00016 -0.00019 0.00100
At8 -0.00049 0.00050 0.00071
At9 -0.00009 0.00161 0.00151
At10 0.00277 0.00544 0.00555
At11 -0.00001 0.00003 0.00052
At12 -0.00060 -0.00052 0.00093
At13 -0.00485 -0.00523 -0.05275
At14 0.00058 0.00108 -0.00251
At15 0.00008 -0.00056 0.00012
At16 0.00225 -0.00476 0.00439
At17 0.00027 -0.00005 0.00065
At18 -0.00001 0.00000 0.00042
At19 0.00042 -0.00040 -0.00066
At20 0.00004 0.00002 -0.00096

At13 moved by -0.00107 -0.00181 -0.01485; energy -365139.075822
Mg1 0.00485 -0.00877 -0.01233
Mg2 0.00398 0.00705 -0.01088
Mg3 0.00040 0.00009 -0.00359
Mg4 -0.01225 -0.00018 -0.01419
Al1 0.00046 -0.00095 0.00066
Al2 -0.00080 0.00040 0.00088
Al3 0.00044 0.00075 0.00061
Al4 0.00048 -0.00072 0.00088
At1 -0.00021 0.00011 -0.00083
At2 0.00000 0.00011 -0.00011
At3 -0.00046 -0.00031 0.00214
At4 -0.00028 -0.00153 0.00217
At5 -0.00129 0.00056 -0.00191
At6 0.00509 0.00012 -0.00477
At7 0.00024 -0.00002 -0.00021
At8 -0.00040 0.00035 0.00059
At9 0.00015 -0.00148 -0.00180
At10 -0.00299 -0.00474 -0.00524
At11 -0.00012 0.00011 -0.00047
At12 -0.00041 -0.00012 0.00049
At13 0.00475 0.00514 0.05171
At14 -0.00065 -0.00055 0.00243
At15 0.00099 0.00123 -0.00161
At16 -0.00218 0.00419 -0.00414
At17 -0.00012 -0.00008 -0.00065
At18 -0.00008 -0.00018 -0.00025
At19 0.00050 -0.00044 -0.00068
At20 -0.00014 -0.00012 0.00119

At14 moved by 0.01500 0.00000 0.00001; energy -365139.075886
Mg1 -0.00010 0.00004 0.00116
Mg2 0.01030 -0.00005 0.00837
Mg3 0.00298 0.00241 -0.00368
Mg4 0.00351 -0.00238 -0.00401
Al1 0.00085 -0.00082 -0.00033
Al2 -0.00032 0.00082 0.00022
Al3 0.00015 0.00089 -0.00045
Al4 -0.00038 -0.00115 0.00051
At1 -0.00027 0.00014 -0.00041
At2 -0.00012 0.00007 0.00037
At3 0.00069 -0.00033 0.00020
At4 0.01073 -0.00023 -0.00004
At5 -0.00005 0.00042 -0.00083
At6 -0.00019 0.00237 0.00252
At7 0.00015 -0.00011 0.00028
At8 -0.00045 0.00043 0.00071
At9 0.00090 0.00044 0.00109
At10 -0.00020 0.00028 0.00019
At11 -0.00003 0.00005 0.00002
At12 -0.00061 -0.00038 0.00074
At13 0.01082 0.00011 -0.00028
At14 -0.04368 0.00027 -0.00191
At15 0.00056 0.00033 -0.00079
At16 0.00422 -0.00036 -0.00533
At17 0.00011 0.00002 0.00003
At18 0.00002 -0.00016 0.00010
At19 0.00064 -0.00080 -0.00113
At20 -0.00028 -0.00232 0.00264

At14 moved by -0.01500 0.00000 -0.00001; energy -365139.075890
Mg1 0.00011 -0.00004 -0.00119
Mg2 -0.00951 0.00005 -0.00770
Mg3 -0.00358 -0.00300 0.00419
Mg4 -0.00296 0.00298 0.00374
Al1 -0.00001 -0.00074 -0.00036
Al2 -0.00052 0.00074 0.00048
Al3 0.00061 0.00063 -0.00034
Al4 -0.00039 -0.00037 0.00029
At1 -0.00011 0.00007 -0.00035
At2 0.00014 -0.00012 0.00036
At3 -0.00044 -0.00025 -0.00034
At4 -0.01074 0.00000 0.00000
At5 -0.00001 -0.00037 0.00005
At6 0.00014 -0.00233 -0.00250
At7 0.00025 -0.00010 0.00050
At8 -0.00044 0.00041 0.00060
At9 -0.00087 -0.00027 -0.00137
At10 -0.00009 0.00032 -0.00002
At11 -0.00010 0.00009 0.00002
At12 -0.00040 -0.00026 0.00068
At13 -0.01075 0.00017 0.00003
At14 0.04302 0.00022 0.00086
At15 0.00048 0.00031 -0.00068
At16 -0.00422 -0.00014 0.00555
At17 0.00005 -0.00015 -0.00003
At18 -0.00011 -0.00002 0.00009
At19 0.00027 -0.00004 -0.00021
At20 0.00015 0.00224 -0.00243

At14 moved by 0.00000 0.01500 -0.00001; energy -365139.075911
Mg1 0.00002 -0.00240 0.00007
Mg2 -0.00004 0.00289 0.00006
Mg3 0.00338 0.00703 -0.00563
Mg4 -0.00367 0.00742 0.00594
Al1 0.00042 -0.00102 -0.00035
Al2 -0.00032 0.00046 0.00025
Al3 0.00051 0.00075 -0.00055
Al4 -0.00021 -0.00070 0.00037
At1 -0.00020 0.00015 -0.00037
At2 -0.00008 0.00009 0.00034
At3 0.00017 0.01375 -0.00028
At4 -0.00016 0.00307 -0.00055
At5 0.00012 0.00111 -0.00153
At6 0.00243 0.00285 0.00491
At7 0.00018 -0.00001 0.00038
At8 -0.00038 0.00052 0.00073
At9 0.00007 0.00002 -0.00001
At10 -0.00012 0.00077 0.00005
At11 -0.00008 0.00008 0.00001
At12 -0.00060 -0.00035 0.00077
At13 0.00007 0.00319 0.00031
At14 0.00026 -0.04049 -0.00023
At15 0.00048 0.00023 -0.00070
At16 -0.00007 -0.00208 0.00013
At17 0.00003 -0.00006 0.00007
At18 -0.00011 -0.00012 0.00015
At19 0.00010 0.00030 0.00016
At20 -0.00223 0.00258 -0.00455

At14 moved by 0.00000 -0.01500 0.00001; energy -365139.075904
Mg1 -0.00003 0.00240 -0.00008
Mg2 -0.00002 -0.00289 -0.00010
Mg3 -0.00426 -0.00790 0.00647
Mg4 0.00393 -0.00655 -0.00589
Al1 0.00042 -0.00053 -0.00034
Al2 -0.00051 0.00109 0.00045
Al3 0.00025 0.00077 -0.00024
Al4 -0.00055 -0.00081 0.00042
At1 -0.00018 0.00006 -0.00039
At2 0.00011 -0.00014 0.00040
At3 0.00007 -0.01436 0.00017
At4 0.00016 -0.00312 0.00050
At5 -0.00016 -0.00104 0.00071
At6 -0.00242 -0.00280 -0.00482
At7 0.00022 -0.00021 0.00040
At8 -0.00050 0.00031 0.00059
At9 -0.00002 0.00016 -0.00023
At10 -0.00017 -0.00017 0.00012
At11 -0.00005 0.00006 0.00003
At12 -0.00041 -0.00028 0.00065
At13 0.00001 -0.00309 -0.00057
At14 0.00024 0.04104 -0.00074
At15 0.00057 0.00040 -0.00076
At16 0.00014 0.00158 -0.00002
At17 0.00013 -0.00007 -0.00007
At18 0.00002 -0.00007 0.00004
At19 0.00082 -0.00115 -0.00152
At20 0.00215 -0.00266 0.00482

At14 moved by 0.00107 0.00181 0.01485; energy -365139.075819
Mg1 -0.00066 -0.00028 0.00383
Mg2 0.01288 0.00038 0.01403
Mg3 -0.00455 -0.00789 0.01144
Mg4 -0.00491 0.00943 0.01219
Al1 0.00042 -0.00079 -0.00120
Al2 -0.00119 0.00074 -0.00014
Al3 0.00041 0.00083 -0.00138
Al4 0.00001 -0.00110 -0.00011
At1 -0.00016 0.00014 0.00019
At2 0.00020 -0.00024 0.00056
At3 0.00039 0.00158 -0.00230
At4 0.00054 0.00072 -0.00237
At5 -0.00011 -0.00118 0.00093
At6 0.00287 0.00541 0.00567
At7 0.00038 -0.00011 0.00102
At8 -0.00044 0.00057 0.00083
At9 0.00121 0.00057 0.00133
At10 -0.00009 0.00038 -0.00098
At11 -0.00006 0.00005 0.00046
At12 -0.00068 -0.00044 0.00084
At13 0.00068 -0.00012 -0.00248
At14 -0.00456 -0.00456 -0.05226
At15 0.00047 0.00029 -0.00072
At16 -0.00513 -0.00040 0.00498
At17 0.00002 0.00001 0.00057
At18 -0.00001 -0.00002 0.00021
At19 -0.00004 0.00059 0.00034
At20 0.00207 -0.00456 0.00443

At14 moved by -0.00107 -0.00181 -0.01485; energy -365139.075825
Mg1 0.00066 0.00028 -0.00382
Mg2 -0.01227 -0.00040 -0.01376
Mg3 0.00382 0.00718 -0.01096
Mg4 0.00519 -0.00852 -0.01233
Al1 0.00043 -0.00077 0.00052
Al2 0.00038 0.00081 0.00085
Al3 0.00035 0.00069 0.00060
Al4 -0.00079 -0.00040 0.00091
At1 -0.00023 0.00007 -0.00095
At2 -0.00017 0.00019 0.00016
At3 -0.00014 -0.00217 0.00219
At4 -0.00056 -0.00073 0.00234
At5 0.00006 0.00127 -0.00173
At6 -0.00282 -0.00524 -0.00548
At7 0.00001 -0.00010 -0.00024
At8 -0.00044 0.00027 0.00047
At9 -0.00121 -0.00041 -0.00161
At10 -0.00019 0.00021 0.00115
At11 -0.00008 0.00008 -0.00041
At12 -0.00034 -0.00021 0.00058
At13 -0.00060 0.00017 0.00223
At14 0.00433 0.00485 0.05128
At15 0.00058 0.00035 -0.00075
At16 0.00507 -0.00010 -0.00473
At17 0.00014 -0.00014 -0.00059
At18 -0.00008 -0.00016 -0.00004
At19 0.00098 -0.00148 -0.00171
At20 -0.00214 0.00439 -0.00412
```

The force constants are Φ(iα, jβ) = −ΔF(jβ)/Δu(iα), with the forces at rest taken off. In the first cell the force on Mg1 changes by -0.04531 eV/Å along its shift, so its spring that way is 0.04531/0.015 = 3.020 eV/Å² from this one sense. The two senses are averaged, and symmetry supplies the other atoms.

An exact Φ is symmetric, and each row sums to zero over the atoms, since moving the whole crystal costs nothing. The raw one is asymmetric by 0.00024 eV/Å² in root mean square and 0.0013 at most, and its sums miss zero by up to 0.0053. Both faults were taken out. That repair, weighted by the masses and applied to a mode's eigenvector, measures the mode's noise, which is taken as no less than the root-mean-square asymmetry divided by the mode's mean mass, weighted by the squared displacements. For the lowest mode its size is 2.56e-05 eV/Å²/amu, which is worth 521.47 × √2.56e-05 = 2.6 cm⁻¹. A mode whose frequency is under its own noise can't be told from zero.

Each site's own block of Φ gives the springs that hold it when all other atoms stand still, and the frequencies at which it would rattle alone:

| Site | Atoms | Principal springs (eV/Å²) | Lone frequencies (cm⁻¹) |
| --- | --- | --- | --- |
| Mg1 | 1 | 2.73 3.07 3.21 | 175 185 190 |
| Mg2 | 1 | 2.71 2.99 3.17 | 174 183 188 |
| Mg3 | 2 | 2.81 2.98 3.16 | 177 183 188 |
| Al1 | 2 | 4.63 7.10 13.20 | 216 268 365 |
| Al3 | 2 | 4.63 7.10 13.22 | 216 268 365 |
| At1 | 2 | 1.37 1.47 9.89 | 42 44 113 |
| At2 | 2 | 0.95 1.15 8.48 | 35 39 105 |
| At3 | 2 | 2.77 2.97 3.69 | 60 62 69 |
| At4 | 2 | 2.82 2.96 3.65 | 60 62 69 |
| At8 | 2 | 1.21 5.10 5.34 | 40 81 83 |
| At9 | 2 | 0.96 1.15 8.49 | 35 39 105 |
| At11 | 2 | 1.37 1.47 9.90 | 42 44 113 |
| At12 | 2 | 1.21 5.10 5.35 | 40 81 83 |
| At13 | 2 | 2.67 2.87 3.53 | 59 61 68 |
| At14 | 2 | 2.72 2.88 3.49 | 59 61 67 |

### The modes

Where an element has no stable isotope, one isotope's mass is used: At-210. Dividing Φ by the square roots of the two masses gives the dynamical matrix, whose eigenvalues are the squared frequencies. Three are the crystal's rigid translations, which leaves 81 optical modes. The matrix was first split by the point group's representations, so that each mode has a label however close two frequencies lie. By symmetry the optical modes are 39Ag, allowed in Raman spectra alone; 42Au, allowed in infrared spectra alone.

For the highest mode the eigenvalue is 0.5610 eV/Å²/amu, and 521.47 × √0.5610 = 390.6 cm⁻¹. These are transverse frequencies, without the field of a long polar wave. The number of atoms that take part is the inverse of the sum of the squares of their shares of the kinetic energy.

| Mode | cm⁻¹ | THz | Symmetry | Allowed in | Atoms taking part | Kinetic energy and motion |
| --- | --- | --- | --- | --- | --- | --- |
| 1 | 12.1 | 0.36 | Au | infrared | 18.1 | At 95% |
| 2 | 12.9 | 0.39 | Au | infrared | 17.3 | At 96% |
| 3 | 17.2 | 0.52 | Ag | Raman | 8.6 | At 96% |
| 4 | 18.0 | 0.54 | Ag | Raman | 8.7 | At 96% |
| 5 | 21.6 | 0.65 | Au | infrared | 13.3 | At 99% |
| 6 | 22.3 | 0.67 | Au | infrared | 10.8 | At 99% |
| 7 | 26.8 | 0.80 | Au | infrared | 19.5 | At 95% |
| 8 | 27.5 | 0.82 | Ag | Raman | 9.6 | At 97% |
| 9 | 28.7 | 0.86 | Ag | Raman | 10.3 | At 97% |
| 10 | 29.3 | 0.88 | Au | infrared | 8.9 | At 99% |
| 11 | 29.6 | 0.89 | Ag | Raman | 7.7 | At 97% |
| 12 | 30.2 | 0.91 | Au | infrared | 8.0 | At 98% |
| 13 | 32.5 | 0.97 | Ag | Raman | 9.1 | At 98% |
| 14 | 36.3 | 1.09 | Ag | Raman | 5.8 | At 99% |
| 15 | 37.1 | 1.11 | Ag | Raman | 11.5 | At 97% |
| 16 | 39.1 | 1.17 | Ag | Raman | 11.0 | At 99% |
| 17 | 40.1 | 1.20 | Au | infrared | 11.9 | At 99% |
| 18 | 40.9 | 1.23 | Au | infrared | 18.7 | At 96% |
| 19 | 41.5 | 1.24 | Ag | Raman | 14.1 | At 95% |
| 20 | 42.1 | 1.26 | Au | infrared | 15.6 | At 95% |
| 21 | 43.4 | 1.30 | Au | infrared | 9.1 | At 97% |
| 22 | 44.1 | 1.32 | Ag | Raman | 16.1 | At 98% |
| 23 | 46.2 | 1.39 | Au | infrared | 9.3 | At 94% |
| 24 | 46.5 | 1.39 | Ag | Raman | 8.0 | At 100% |
| 25 | 47.1 | 1.41 | Ag | Raman | 8.0 | At 100% |
| 26 | 47.5 | 1.42 | Au | infrared | 14.9 | At 96% |
| 27 | 48.1 | 1.44 | Ag | Raman | 8.5 | At 100% |
| 28 | 49.0 | 1.47 | Ag | Raman | 10.4 | At 96% |
| 29 | 49.1 | 1.47 | Au | infrared | 18.9 | At 97% |
| 30 | 50.5 | 1.51 | Au | infrared | 11.0 | At 98% |
| 31 | 52.2 | 1.57 | Au | infrared | 14.7 | At 96% |
| 32 | 53.2 | 1.60 | Ag | Raman | 10.0 | At 98% |
| 33 | 53.7 | 1.61 | Ag | Raman | 17.4 | At 97% |
| 34 | 55.0 | 1.65 | Au | infrared | 5.8 | At 99% |
| 35 | 55.3 | 1.66 | Ag | Raman | 7.2 | At 99% |
| 36 | 56.4 | 1.69 | Au | infrared | 12.3 | At 97% |
| 37 | 57.0 | 1.71 | Ag | Raman | 11.1 | At 97% |
| 38 | 57.6 | 1.73 | Ag | Raman | 8.0 | At 99% |
| 39 | 58.7 | 1.76 | Au | infrared | 18.1 | At 97% |
| 40 | 60.0 | 1.80 | Au | infrared | 11.3 | At 93% |
| 41 | 60.2 | 1.81 | Ag | Raman | 16.9 | At 95% |
| 42 | 60.8 | 1.82 | Ag | Raman | 12.7 | At 98% |
| 43 | 63.2 | 1.89 | Au | infrared | 9.7 | At 94% |
| 44 | 63.3 | 1.90 | Ag | Raman | 9.6 | At 94% |
| 45 | 63.8 | 1.91 | Au | infrared | 4.3 | At 99% |
| 46 | 63.9 | 1.91 | Ag | Raman | 4.3 | At 99% |
| 47 | 67.7 | 2.03 | Au | infrared | 8.9 | At 95% |
| 48 | 70.7 | 2.12 | Ag | Raman | 8.2 | At 96% |
| 49 | 71.5 | 2.14 | Au | infrared | 7.5 | At 96% |
| 50 | 74.8 | 2.24 | Ag | Raman | 6.8 | At 100% |
| 51 | 74.8 | 2.24 | Au | infrared | 6.9 | At 100% |
| 52 | 79.5 | 2.38 | Ag | Raman | 8.1 | At 100% |
| 53 | 80.3 | 2.41 | Ag | Raman | 8.0 | At 100% |
| 54 | 99.5 | 2.98 | Ag | Raman | 11.9 | At 99% |
| 55 | 101.1 | 3.03 | Au | infrared | 11.7 | At 99% |
| 56 | 103.7 | 3.11 | Ag | Raman | 11.3 | At 99% |
| 57 | 103.9 | 3.11 | Au | infrared | 11.4 | At 99% |
| 58 | 147.3 | 4.42 | Au | infrared | 2.3 | Mg 93% |
| 59 | 152.0 | 4.56 | Ag | Raman | 2.3 | Mg 92% |
| 60 | 154.6 | 4.63 | Au | infrared | 2.3 | Mg 94% |
| 61 | 158.3 | 4.75 | Au | infrared | 2.6 | Mg 93% |
| 62 | 160.6 | 4.82 | Au | infrared | 4.3 | Mg 94% |
| 63 | 161.0 | 4.83 | Au | infrared | 4.4 | Mg 92% |
| 64 | 185.9 | 5.57 | Ag | Raman | 2.2 | Mg 95% |
| 65 | 186.0 | 5.58 | Au | infrared | 2.2 | Mg 94% |
| 66 | 187.7 | 5.63 | Ag | Raman | 5.0 | Al 89% |
| 67 | 187.8 | 5.63 | Au | infrared | 5.0 | Al 89% |
| 68 | 204.1 | 6.12 | Au | infrared | 2.2 | Mg 96% |
| 69 | 204.2 | 6.12 | Ag | Raman | 2.2 | Mg 96% |
| 70 | 234.0 | 7.02 | Au | infrared | 4.4 | Mg 95% |
| 71 | 251.9 | 7.55 | Ag | Raman | 4.5 | Al 94% |
| 72 | 256.6 | 7.69 | Au | infrared | 4.6 | Al 93% |
| 73 | 258.2 | 7.74 | Au | infrared | 4.6 | Mg 94% |
| 74 | 265.1 | 7.95 | Ag | Raman | 4.9 | Al 90% |
| 75 | 266.4 | 7.99 | Au | infrared | 4.9 | Al 90% |
| 76 | 291.7 | 8.74 | Au | infrared | 4.8 | Al 91% |
| 77 | 294.0 | 8.82 | Ag | Raman | 4.8 | Al 92% |
| 78 | 367.9 | 11.03 | Ag | Raman | 4.6 | Al 93% |
| 79 | 369.6 | 11.08 | Au | infrared | 4.6 | Al 93% |
| 80 | 387.1 | 11.60 | Au | infrared | 4.6 | Al 93% |
| 81 | 390.6 | 11.71 | Ag | Raman | 4.6 | Al 93% |

The eigenvectors of the lowest and highest modes follow, weighted by mass and of unit length, with one partner of any degenerate set:

| Atom | 12 cm⁻¹ (Au) | 13 cm⁻¹ (Au) | 17 cm⁻¹ (Ag) | 387 cm⁻¹ (Au) | 391 cm⁻¹ (Ag) |
| --- | --- | --- | --- | --- | --- |
| Mg1 | 0.091 -0.005 0.001 | -0.007 -0.091 0.000 | 0.000 0.000 0.000 | 0.000 0.002 -0.032 | 0.000 0.000 0.000 |
| Mg2 | 0.091 -0.008 -0.002 | -0.006 -0.087 -0.001 | 0.000 0.000 0.000 | -0.001 -0.002 -0.032 | 0.000 0.000 0.000 |
| Mg3 | 0.091 -0.006 -0.001 | -0.006 -0.089 0.000 | 0.000 -0.002 0.003 | -0.001 0.000 -0.032 | 0.000 -0.001 0.000 |
| Mg4 | 0.091 -0.006 -0.001 | -0.006 -0.089 0.000 | 0.000 0.002 -0.003 | -0.001 0.000 -0.032 | 0.000 0.001 0.000 |
| Al1 | -0.056 0.005 0.001 | 0.006 0.055 -0.007 | 0.102 0.009 0.007 | 0.059 -0.137 0.456 | -0.054 0.126 -0.461 |
| Al2 | -0.056 0.005 0.001 | 0.006 0.055 -0.007 | -0.102 -0.009 -0.007 | 0.059 -0.137 0.456 | 0.054 -0.126 0.461 |
| Al3 | -0.056 0.003 0.001 | 0.002 0.055 0.008 | 0.101 -0.009 0.008 | 0.060 0.139 0.460 | -0.055 -0.127 -0.464 |
| Al4 | -0.056 0.003 0.001 | 0.002 0.055 0.008 | -0.101 0.009 -0.008 | 0.060 0.139 0.460 | 0.055 0.127 0.464 |
| At1 | -0.243 0.023 0.005 | 0.019 0.267 -0.014 | 0.054 0.024 0.029 | -0.004 0.008 -0.109 | 0.004 -0.008 0.113 |
| At2 | -0.142 0.006 -0.022 | 0.016 0.127 -0.061 | 0.375 0.037 -0.035 | -0.025 0.049 -0.032 | 0.023 -0.046 0.031 |
| At3 | 0.258 -0.020 0.003 | -0.021 -0.257 0.001 | -0.021 0.007 -0.003 | 0.000 0.000 0.005 | 0.000 0.000 -0.001 |
| At4 | 0.261 -0.020 -0.003 | -0.017 -0.258 0.002 | -0.020 -0.003 0.005 | 0.000 0.000 0.005 | 0.000 0.000 -0.001 |
| At5 | -0.142 0.006 -0.022 | 0.016 0.127 -0.061 | -0.375 -0.037 0.035 | -0.025 0.049 -0.032 | -0.023 0.046 -0.031 |
| At6 | 0.261 -0.020 -0.003 | -0.017 -0.258 0.002 | 0.020 0.003 -0.005 | 0.000 0.000 0.005 | 0.000 0.000 0.001 |
| At7 | -0.243 0.023 0.005 | 0.019 0.267 -0.014 | -0.054 -0.024 -0.029 | -0.004 0.008 -0.109 | -0.004 0.008 -0.113 |
| At8 | -0.146 0.003 0.020 | 0.012 0.126 0.032 | 0.299 0.012 0.041 | 0.008 -0.011 -0.021 | -0.008 0.012 0.020 |
| At9 | -0.145 0.016 -0.018 | 0.006 0.126 0.062 | -0.375 0.038 0.033 | -0.025 -0.049 -0.032 | -0.023 -0.047 -0.031 |
| At10 | 0.258 -0.020 0.003 | -0.021 -0.257 0.001 | 0.021 -0.007 0.003 | 0.000 0.000 0.005 | 0.000 0.000 0.001 |
| At11 | -0.243 0.009 0.006 | 0.012 0.268 0.014 | 0.053 -0.023 0.030 | -0.004 -0.008 -0.110 | 0.004 0.008 0.114 |
| At12 | -0.144 0.019 0.019 | 0.009 0.125 -0.031 | 0.299 -0.015 0.039 | 0.008 0.011 -0.021 | -0.008 -0.012 0.020 |
| At13 | 0.260 -0.016 -0.003 | -0.021 -0.250 -0.002 | -0.020 0.004 -0.005 | 0.000 0.000 0.005 | 0.000 0.000 -0.001 |
| At14 | 0.262 -0.017 -0.009 | -0.014 -0.252 -0.004 | -0.019 -0.006 0.003 | 0.000 0.000 0.005 | 0.000 0.000 0.000 |
| At15 | -0.144 0.019 0.019 | 0.009 0.125 -0.031 | -0.299 0.015 -0.039 | 0.008 0.011 -0.021 | 0.008 0.012 -0.020 |
| At16 | 0.262 -0.017 -0.009 | -0.014 -0.252 -0.004 | 0.019 0.006 -0.003 | 0.000 0.000 0.005 | 0.000 0.000 0.000 |
| At17 | -0.243 0.009 0.006 | 0.012 0.268 0.014 | -0.053 0.023 -0.030 | -0.004 -0.008 -0.110 | -0.004 -0.008 -0.114 |
| At18 | -0.145 0.016 -0.018 | 0.006 0.126 0.062 | 0.375 -0.038 -0.033 | -0.025 -0.049 -0.032 | 0.023 0.047 0.031 |
| At19 | -0.146 0.003 0.020 | 0.012 0.126 0.032 | -0.299 -0.012 -0.041 | 0.008 -0.011 -0.021 | 0.008 -0.012 -0.020 |
| At20 | 0.260 -0.016 -0.003 | -0.021 -0.250 -0.002 | 0.020 -0.004 0.005 | 0.000 0.000 0.005 | 0.000 0.000 0.001 |

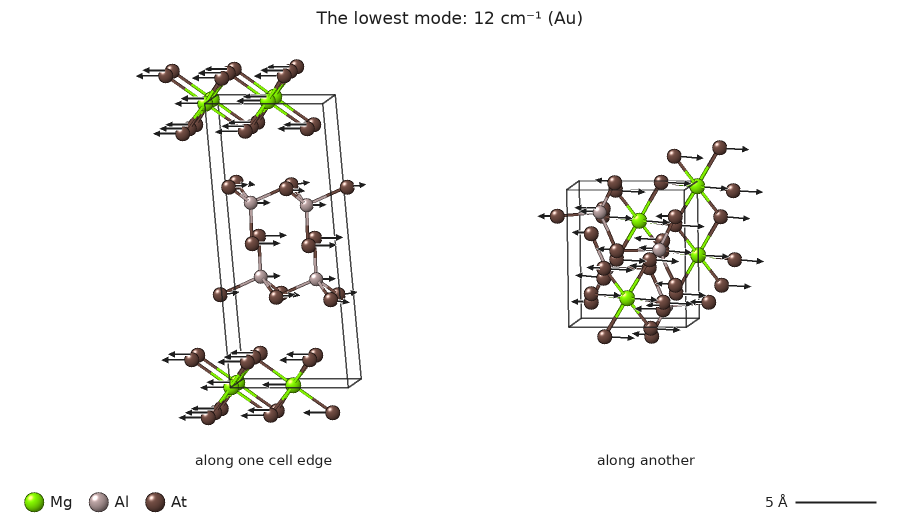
The lowest mode of polymorph S5 of MgAlAt5, at 12 cm⁻¹ (Au). Its kinetic energy and motion: At 95%. The arrows give the atoms' displacements, much enlarged and seen along two edges of the cell. Those under 15% of the largest are left out.

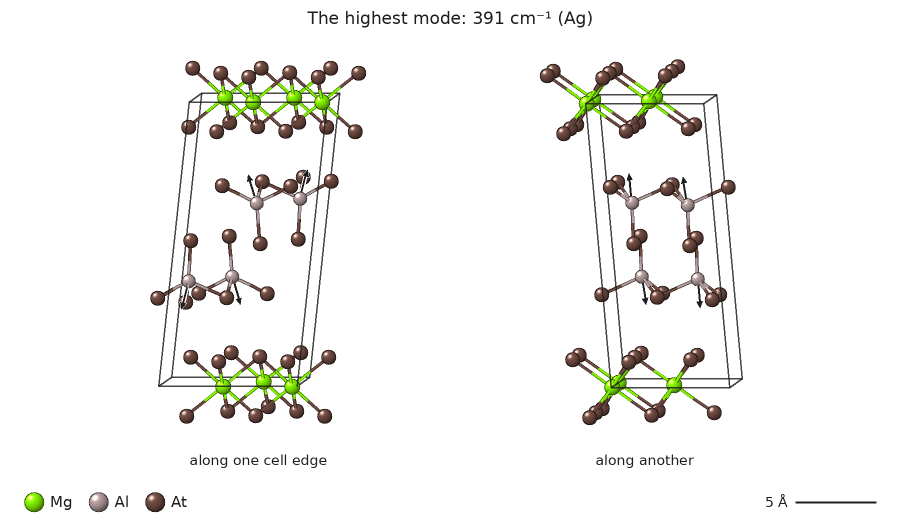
The highest mode of polymorph S5 of MgAlAt5, at 391 cm⁻¹ (Ag). Its kinetic energy and motion: Al 93%. The arrows give the atoms' displacements, much enlarged and seen along two edges of the cell. Those under 15% of the largest are left out.

### Convergence and error bars

To test the settings, a mode was frozen in, by 0.03 Å for the atom that moves most, in both senses. The table has its normal coordinate Q in Å √amu, and the returned forces projected on it, in eV/(Å √amu). The frequency is 521.47 times the root of (F₋ − F₊)/2Q.

| Mode | k-mesh | Cutoff (eV) | Q | F₊ | F₋ | cm⁻¹ |
| --- | --- | --- | --- | --- | --- | --- |
| 161 cm⁻¹ (Au) | 4×4×2 | 500 | 0.25981 | -0.024658 | 0.024658 | 160.65 |
| 161 cm⁻¹ (Au) | 6×5×3 | 500 | 0.25981 | -0.024659 | 0.024659 | 160.65 |
| 161 cm⁻¹ (Au) | 4×4×2 | 650 | 0.25981 | -0.024666 | 0.024666 | 160.68 |
| 391 cm⁻¹ (Ag) | 4×4×2 | 500 | 0.32203 | -0.174594 | 0.187093 | 390.78 |
| 391 cm⁻¹ (Ag) | 6×5×3 | 500 | 0.32203 | -0.174629 | 0.187055 | 390.78 |
| 391 cm⁻¹ (Ag) | 4×4×2 | 650 | 0.32203 | -0.174578 | 0.187047 | 390.75 |

So the mode at 161 cm⁻¹ (Au) moves by 0.00 for the finer mesh, 0.02 for the higher cutoff, 0.04 for freezing the mode in place of single atoms and 0.04 for the noise in the force constants, which add in quadrature to ±0.1 cm⁻¹.

So the mode at 391 cm⁻¹ (Ag) moves by 0.00 for the finer mesh, 0.03 for the higher cutoff, 0.20 for freezing the mode in place of single atoms and 0.01 for the noise in the force constants, which add in quadrature to ±0.2 cm⁻¹.

The error bars are numerical, and rounded up. They leave out the functional's own error, which is usually the larger, and all effects of temperature.

### Against the learned potential

The search for structures calculated the same modes in its learned interatomic potential, PET-MAD (pet-mad-s v1.6.0), an open potential that learned r²SCAN, and returned the frequencies in the last column.

| Place | DFT (cm⁻¹) | Potential (cm⁻¹) |
| --- | --- | --- |
| 1 | 12 | 10 |
| 2 | 13 | 10 |
| 3 | 17 | 15 |
| 4 | 18 | 17 |
| 5 | 22 | 18 |
| 6 | 22 | 21 |
| 7 | 27 | 22 |
| 8 | 28 | 24 |
| 9 | 29 | 25 |
| 10 | 29 | 26 |
| 11 | 30 | 26 |
| 12 | 30 | 27 |
| 13 | 33 | 30 |
| 14 | 36 | 32 |
| 15 | 37 | 33 |
| 16 | 39 | 34 |
| 17 | 40 | 35 |
| 18 | 41 | 35 |
| 19 | 42 | 36 |
| 20 | 42 | 37 |
| 21 | 43 | 38 |
| 22 | 44 | 38 |
| 23 | 46 | 38 |
| 24 | 46 | 38 |
| 25 | 47 | 40 |
| 26 | 48 | 40 |
| 27 | 48 | 41 |
| 28 | 49 | 43 |
| 29 | 49 | 43 |
| 30 | 50 | 44 |
| 31 | 52 | 45 |
| 32 | 53 | 46 |
| 33 | 54 | 46 |
| 34 | 55 | 46 |
| 35 | 55 | 47 |
| 36 | 56 | 47 |
| 37 | 57 | 47 |
| 38 | 58 | 50 |
| 39 | 59 | 50 |
| 40 | 60 | 50 |
| 41 | 60 | 52 |
| 42 | 61 | 52 |
| 43 | 63 | 53 |
| 44 | 63 | 53 |
| 45 | 64 | 54 |
| 46 | 64 | 54 |
| 47 | 68 | 57 |
| 48 | 71 | 59 |
| 49 | 72 | 59 |
| 50 | 75 | 65 |
| 51 | 75 | 65 |
| 52 | 80 | 67 |
| 53 | 80 | 68 |
| 54 | 100 | 96 |
| 55 | 101 | 97 |
| 56 | 104 | 100 |
| 57 | 104 | 100 |
| 58 | 147 | 115 |
| 59 | 152 | 119 |
| 60 | 155 | 121 |
| 61 | 158 | 124 |
| 62 | 161 | 126 |
| 63 | 161 | 127 |
| 64 | 186 | 150 |
| 65 | 186 | 150 |
| 66 | 188 | 169 |
| 67 | 188 | 169 |
| 68 | 204 | 181 |
| 69 | 204 | 183 |
| 70 | 234 | 195 |
| 71 | 252 | 211 |
| 72 | 257 | 237 |
| 73 | 258 | 241 |
| 74 | 265 | 264 |
| 75 | 266 | 265 |
| 76 | 292 | 283 |
| 77 | 294 | 287 |
| 78 | 368 | 359 |
| 79 | 370 | 361 |
| 80 | 387 | 372 |
| 81 | 391 | 376 |

Paired in order of frequency, the learned potential's 81 optical modes differ from DFT's by 15 cm⁻¹ in root mean square, and by 41 at most. Above 100 cm⁻¹ the potential is 9.8% lower at the median. Its lowest is 10 cm⁻¹ and its highest 376. Each method is on its own relaxed cell.

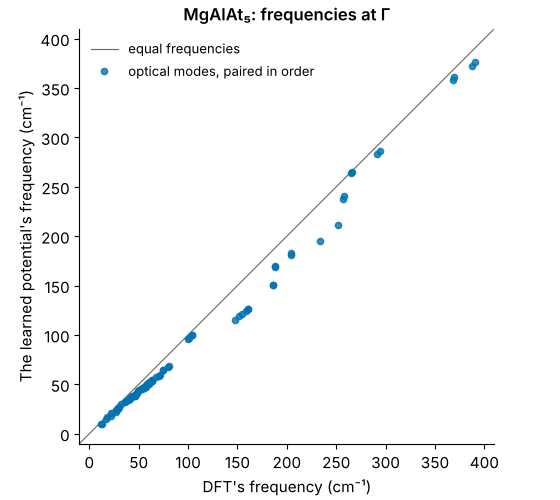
The optical frequencies at Γ of polymorph S5 of MgAlAt5, in the learned potential against DFT, paired in order of frequency and not by symmetry. An imaginary frequency is drawn as negative.

```
Our DFT code, r²SCAN+rVV10, a relaxation of the cell and the atoms: 28 atoms (P-1 at rest), 4×4×2 k-points, 500 eV, 126 s on one NVIDIA H100 GPU
Our DFT code, r²SCAN+rVV10, the forces and stress at rest: 28 atoms (P-1 at rest), 4×4×2 k-points, 500 eV, 10 s on one NVIDIA H100 GPU
Our DFT code, r²SCAN+rVV10, the forces of a displaced cell: 28 atoms (P-1 at rest), 4×4×2 k-points, 500 eV, 10 s (median of 84 runs) on one NVIDIA H100 GPU
Our DFT code, r²SCAN+rVV10, the forces of a frozen mode: 28 atoms (P-1 at rest), 4×4×2 k-points, 500 eV, 9 s (median of 4 runs) on one NVIDIA H100 GPU
Our DFT code, r²SCAN+rVV10, the forces of a frozen mode: 28 atoms (P-1 at rest), 6×5×3 k-points, 500 eV, 16 s (median of 4 runs) on one NVIDIA H100 GPU
Our DFT code, r²SCAN+rVV10, the forces of a frozen mode: 28 atoms (P-1 at rest), 4×4×2 k-points, 650 eV, 13 s (median of 4 runs) on one NVIDIA H100 GPU
```

### Limits

Only Γ was calculated, so these modes say nothing of distortions that enlarge the cell. They are harmonic, at 0 K.

## The vibrations under pressure: polymorph S5 of MgAlAt5

The modes are from r²SCAN+rVV10, in our DFT code.

Pressure shortens bonds and usually raises their frequencies, and a mode that falls instead may point to a coming distortion. The elastic constants and the atoms' shifts under strain, from strained cells, gave the cell and the atoms for a small pressure of each sign. Each of those cells then had its force constants calculated as the relaxed one had, by displacements of 0.015 Å in r²SCAN+rVV10, in our DFT code.

### The squeezed cell

Its vectors, as rows in Å, are:

```
 7.3771  -0.0013   0.0034
 0.0016   8.6360  -0.0053
 1.2889   2.1765  17.7817
```

It returned this stress in GPa, positive in tension:

```
-0.1635   0.0002  -0.0005
 0.0002  -0.1547   0.0010
-0.0005   0.0010  -0.1638
```

So its pressure is +0.1625 GPa from the relaxed cell's -0.0018, at a volume -1.20% from it. The largest force left on an atom is 1.6 meV/Å. Its displaced cells returned these forces in eV/Å, with the shifts in Å:

```
at rest
Mg1 0.00000 0.00000 0.00000
Mg2 0.00000 0.00000 0.00000
Mg3 -0.00028 -0.00021 0.00019
Mg4 0.00028 0.00021 -0.00019
Al1 0.00040 -0.00083 -0.00020
Al2 -0.00040 0.00083 0.00020
Al3 0.00035 0.00082 -0.00025
Al4 -0.00035 -0.00082 0.00025
At1 -0.00023 0.00012 -0.00123
At2 0.00029 -0.00049 0.00065
At3 0.00018 -0.00031 0.00061
At4 0.00005 -0.00002 0.00069
At5 -0.00029 0.00049 -0.00065
At6 -0.00005 0.00002 -0.00069
At7 0.00023 -0.00012 0.00123
At8 -0.00069 0.00090 0.00115
At9 -0.00024 -0.00040 -0.00040
At10 -0.00018 0.00031 -0.00061
At11 -0.00009 0.00004 -0.00085
At12 -0.00075 -0.00082 0.00120
At13 0.00011 0.00006 0.00077
At14 0.00004 0.00025 0.00080
At15 0.00075 0.00082 -0.00120
At16 -0.00004 -0.00025 -0.00080
At17 0.00009 -0.00004 0.00085
At18 0.00024 0.00040 0.00040
At19 0.00069 -0.00090 -0.00115
At20 -0.00011 -0.00006 -0.00077

Mg1 moved by 0.01500 0.00000 0.00001
Mg1 -0.04614 -0.00168 -0.00063
Mg2 -0.00528 0.00013 0.00562
Mg3 0.00865 -0.00022 -0.00317
Mg4 0.00921 0.00013 -0.00355
Al1 0.00058 -0.00097 0.00033
Al2 -0.00021 0.00069 0.00071
Al3 -0.00034 -0.00008 -0.00055
Al4 -0.00103 -0.00172 -0.00007
At1 -0.00030 0.00019 -0.00124
At2 0.00025 -0.00061 0.00038
At3 0.00961 -0.00027 0.01244
At4 0.00399 0.00475 -0.00515
At5 -0.00031 0.00035 -0.00100
At6 0.00389 0.00466 -0.00645
At7 0.00016 -0.00004 0.00119
At8 -0.00051 0.00091 0.00124
At9 -0.00003 -0.00004 0.00007
At10 0.01007 0.00037 0.01191
At11 0.00008 0.00020 -0.00086
At12 -0.00087 -0.00034 0.00085
At13 0.00338 -0.00387 -0.00425
At14 -0.00006 0.00029 0.00014
At15 0.00062 0.00127 -0.00156
At16 -0.00015 -0.00024 -0.00146
At17 0.00027 0.00012 0.00081
At18 0.00045 0.00074 0.00096
At19 0.00086 -0.00085 -0.00105
At20 0.00314 -0.00387 -0.00568

Mg1 moved by 0.00000 0.01500 -0.00001
Mg1 -0.00170 -0.04390 0.00251
Mg2 -0.00012 0.01193 0.00006
Mg3 -0.00026 -0.00025 0.00022
Mg4 0.00030 0.00020 -0.00015
Al1 0.00042 -0.00130 -0.00020
Al2 -0.00037 0.00037 0.00020
Al3 0.00076 0.00078 -0.00067
Al4 0.00007 -0.00087 -0.00017
At1 -0.00025 0.00021 -0.00121
At2 0.00021 -0.00018 0.00076
At3 0.00026 0.00246 0.00053
At4 0.00405 0.00898 -0.00969
At5 -0.00037 0.00079 -0.00055
At6 0.00362 0.00853 -0.01059
At7 0.00021 -0.00003 0.00125
At8 -0.00066 0.00115 0.00113
At9 -0.00063 -0.00092 0.00012
At10 -0.00021 0.00309 -0.00078
At11 -0.00016 0.00005 -0.00096
At12 -0.00100 -0.00099 0.00138
At13 -0.00242 0.00724 0.00920
At14 0.00007 -0.00211 0.00081
At15 0.00050 0.00064 -0.00102
At16 -0.00001 -0.00262 -0.00080
At17 0.00003 -0.00003 0.00073
At18 -0.00015 -0.00012 0.00093
At19 0.00072 -0.00065 -0.00116
At20 -0.00294 0.00757 0.00812

Mg1 moved by 0.00108 0.00182 0.01485
Mg1 -0.00411 -0.00299 -0.04749
Mg2 0.00523 0.00131 -0.01304
Mg3 -0.00296 -0.00022 -0.01233
Mg4 -0.00239 0.00020 -0.01269
Al1 0.00005 -0.00094 0.00178
Al2 -0.00074 0.00072 0.00216
Al3 0.00073 0.00076 0.00167
Al4 0.00005 -0.00088 0.00216
At1 -0.00020 0.00012 -0.00221
At2 0.00024 -0.00021 0.00032
At3 0.00886 -0.00009 0.01462
At4 -0.00382 -0.00559 0.01213
At5 -0.00032 0.00075 -0.00105
At6 -0.00403 -0.00576 0.01080
At7 0.00026 -0.00012 0.00021
At8 -0.00051 0.00060 0.00089
At9 -0.00050 -0.00071 -0.00089
At10 0.00903 0.00053 0.01367
At11 -0.00021 0.00008 -0.00191
At12 -0.00063 -0.00045 0.00107
At13 -0.00378 0.00647 0.01356
At14 0.00118 0.00006 0.00448
At15 0.00086 0.00116 -0.00133
At16 0.00111 -0.00046 0.00287
At17 -0.00002 -0.00001 -0.00025
At18 -0.00002 0.00008 -0.00002
At19 0.00086 -0.00117 -0.00140
At20 -0.00426 0.00677 0.01229

Mg2 moved by 0.01500 0.00000 0.00001
Mg1 -0.00528 -0.00012 0.00567
Mg2 -0.04594 0.00111 -0.00151
Mg3 0.00864 -0.00021 -0.00312
Mg4 0.00921 0.00027 -0.00350
Al1 0.00138 -0.00090 -0.00008
Al2 0.00058 0.00076 0.00030
Al3 -0.00018 0.00148 -0.00051
Al4 -0.00086 -0.00016 -0.00003
At1 -0.00042 0.00009 -0.00117
At2 0.00004 -0.00038 0.00061
At3 -0.00001 -0.00035 0.00000
At4 0.00377 -0.00439 -0.00475
At5 -0.00051 0.00058 -0.00077
At6 0.00367 -0.00424 -0.00605
At7 0.00004 -0.00015 0.00126
At8 -0.00074 0.00102 0.00142
At9 -0.00032 -0.00088 -0.00047
At10 -0.00038 0.00030 -0.00122
At11 0.00001 -0.00006 -0.00089
At12 -0.00098 -0.00098 0.00111
At13 0.00329 0.00389 -0.00418
At14 0.00983 0.00026 0.01268
At15 0.00051 0.00063 -0.00130
At16 0.01058 -0.00026 0.01177
At17 0.00019 -0.00014 0.00078
At18 0.00016 -0.00010 0.00041
At19 0.00063 -0.00074 -0.00088
At20 0.00305 0.00368 -0.00562

Mg2 moved by 0.00000 0.01500 -0.00001
Mg1 0.00013 0.01193 -0.00014
Mg2 0.00109 -0.04255 -0.00147
Mg3 -0.00029 -0.00021 0.00016
Mg4 0.00027 0.00018 -0.00021
Al1 0.00034 -0.00042 -0.00019
Al2 -0.00046 0.00125 0.00021
Al3 -0.00005 0.00091 0.00016
Al4 -0.00075 -0.00074 0.00067
At1 -0.00020 0.00005 -0.00127
At2 0.00038 -0.00077 0.00058
At3 0.00015 -0.00267 0.00065
At4 -0.00336 0.00753 0.00991
At5 -0.00020 0.00021 -0.00072
At6 -0.00378 0.00806 0.00900
At7 0.00026 -0.00019 0.00119
At8 -0.00071 0.00064 0.00115
At9 0.00003 -0.00023 -0.00069
At10 -0.00022 -0.00204 -0.00056
At11 -0.00002 0.00000 -0.00076
At12 -0.00039 -0.00080 0.00088
At13 0.00295 0.00730 -0.00796
At14 0.00003 0.00308 0.00089
At15 0.00111 0.00083 -0.00152
At16 -0.00016 0.00257 -0.00081
At17 0.00017 -0.00008 0.00094
At18 0.00052 0.00057 0.00011
At19 0.00067 -0.00115 -0.00114
At20 0.00244 0.00674 -0.00905

Mg2 moved by 0.00108 0.00182 0.01485
Mg1 0.00520 0.00149 -0.01306
Mg2 -0.00463 -0.00656 -0.04725
Mg3 -0.00291 -0.00022 -0.01232
Mg4 -0.00235 0.00019 -0.01270
Al1 0.00023 -0.00079 0.00154
Al2 -0.00057 0.00087 0.00192
Al3 0.00065 0.00118 0.00178
Al4 -0.00004 -0.00046 0.00227
At1 -0.00021 0.00008 -0.00227
At2 0.00017 -0.00021 0.00048
At3 0.00146 -0.00070 0.00432
At4 -0.00438 0.00716 0.01382
At5 -0.00040 0.00075 -0.00089
At6 -0.00473 0.00762 0.01268
At7 0.00025 -0.00016 0.00016
At8 -0.00063 0.00064 0.00102
At9 -0.00050 -0.00087 -0.00090
At10 0.00110 -0.00006 0.00308
At11 -0.00020 0.00000 -0.00187
At12 -0.00043 -0.00063 0.00103
At13 -0.00323 -0.00477 0.01143
At14 0.00872 0.00070 0.01501
At15 0.00107 0.00098 -0.00137
At16 0.00918 0.00017 0.01368
At17 -0.00001 -0.00009 -0.00021
At18 -0.00002 -0.00009 -0.00004
At19 0.00074 -0.00113 -0.00127
At20 -0.00356 -0.00507 0.00998

Mg3 moved by 0.01500 0.00000 0.00001
Mg1 0.00892 -0.00002 -0.00336
Mg2 0.00892 0.00002 -0.00331
Mg3 -0.04631 0.00009 -0.00087
Mg4 -0.00499 0.00021 0.00546
Al1 -0.00015 -0.00149 -0.00050
Al2 -0.00104 0.00172 -0.00009
Al3 0.00135 0.00094 -0.00013
Al4 -0.00017 -0.00072 0.00076
At1 -0.00007 0.00021 -0.00127
At2 0.00020 0.00001 0.00062
At3 0.00402 -0.00490 -0.00512
At4 0.00921 -0.00015 0.01225
At5 -0.00009 0.00015 -0.00014
At6 -0.00026 0.00004 -0.00129
At7 0.00034 -0.00026 0.00120
At8 -0.00092 0.00107 0.00105
At9 -0.00029 -0.00027 -0.00073
At10 0.00348 0.00443 -0.00588
At11 -0.00030 -0.00003 -0.00082
At12 -0.00084 -0.00096 0.00147
At13 0.00002 0.00004 0.00010
At14 0.00336 0.00431 -0.00432
At15 0.00095 0.00078 -0.00111
At16 0.00323 -0.00418 -0.00577
At17 0.00005 -0.00001 0.00085
At18 0.00002 0.00030 0.00035
At19 0.00057 -0.00135 -0.00148
At20 0.01075 0.00004 0.01208

Mg3 moved by -0.01500 0.00000 -0.00001
Mg1 -0.00893 -0.00005 0.00336
Mg2 -0.00893 0.00005 0.00331
Mg3 0.04573 -0.00050 0.00122
Mg4 0.00556 0.00021 -0.00583
Al1 0.00093 -0.00018 0.00011
Al2 0.00026 -0.00005 0.00050
Al3 -0.00065 0.00071 -0.00036
Al4 -0.00053 -0.00093 -0.00024
At1 -0.00038 0.00003 -0.00120
At2 0.00037 -0.00099 0.00069
At3 -0.00367 0.00416 0.00625
At4 -0.00995 0.00009 -0.01155
At5 -0.00050 0.00083 -0.00118
At6 0.00014 0.00000 -0.00010
At7 0.00013 0.00002 0.00124
At8 -0.00044 0.00073 0.00125
At9 -0.00019 -0.00052 -0.00007
At10 -0.00389 -0.00392 0.00476
At11 0.00013 0.00012 -0.00089
At12 -0.00065 -0.00068 0.00093
At13 0.00019 0.00008 0.00144
At14 -0.00328 -0.00369 0.00582
At15 0.00056 0.00085 -0.00130
At16 -0.00334 0.00379 0.00425
At17 0.00016 -0.00006 0.00084
At18 0.00046 0.00050 0.00045
At19 0.00083 -0.00044 -0.00080
At20 -0.01016 -0.00015 -0.01290

Mg3 moved by 0.00000 0.01500 -0.00001
Mg1 -0.00004 -0.00001 0.00000
Mg2 0.00003 -0.00003 -0.00001
Mg3 0.00000 -0.04343 -0.00028
Mg4 0.00028 0.01214 -0.00016
Al1 0.00079 -0.00080 -0.00061
Al2 -0.00081 0.00083 0.00064
Al3 0.00041 0.00124 -0.00022
Al4 -0.00037 -0.00129 0.00023
At1 -0.00031 0.00013 -0.00135
At2 0.00001 -0.00031 0.00095
At3 -0.00335 0.00801 0.01038
At4 0.00000 0.00275 0.00079
At5 0.00009 -0.00004 -0.00121
At6 0.00001 -0.00235 -0.00073
At7 0.00032 -0.00017 0.00134
At8 -0.00105 0.00092 0.00147
At9 -0.00016 -0.00007 -0.00049
At10 0.00299 0.00751 -0.00953
At11 -0.00007 -0.00001 -0.00087
At12 -0.00072 -0.00105 0.00119
At13 0.00002 -0.00230 0.00076
At14 0.00308 0.00823 -0.00841
At15 0.00074 0.00105 -0.00117
At16 -0.00307 0.00723 0.00805
At17 0.00008 0.00004 0.00086
At18 0.00014 0.00009 0.00046
At19 0.00096 -0.00107 -0.00131
At20 -0.00005 0.00276 -0.00078

Mg3 moved by 0.00000 -0.01500 0.00001
Mg1 0.00004 0.00004 0.00000
Mg2 -0.00004 0.00000 0.00001
Mg3 -0.00056 0.04304 0.00070
Mg4 0.00028 -0.01172 -0.00021
Al1 0.00000 -0.00087 0.00022
Al2 0.00002 0.00084 -0.00023
Al3 0.00028 0.00041 -0.00028
Al4 -0.00033 -0.00036 0.00029
At1 -0.00014 0.00010 -0.00113
At2 0.00055 -0.00066 0.00035
At3 0.00402 -0.00912 -0.00965
At4 0.00019 -0.00281 0.00068
At5 -0.00067 0.00102 -0.00011
At6 -0.00012 0.00239 -0.00067
At7 0.00015 -0.00007 0.00110
At8 -0.00031 0.00087 0.00083
At9 -0.00033 -0.00072 -0.00031
At10 -0.00370 -0.00735 0.00879
At11 -0.00011 0.00010 -0.00085
At12 -0.00077 -0.00058 0.00122
At13 0.00018 0.00242 0.00079
At14 -0.00271 -0.00725 0.00954
At15 0.00077 0.00058 -0.00124
At16 0.00266 -0.00727 -0.00922
At17 0.00012 -0.00012 0.00082
At18 0.00035 0.00071 0.00034
At19 0.00043 -0.00073 -0.00097
At20 -0.00030 -0.00288 -0.00083

Mg3 moved by 0.00108 0.00182 0.01485
Mg1 -0.00268 0.00002 -0.01251
Mg2 -0.00263 -0.00004 -0.01251
Mg3 -0.00458 -0.00592 -0.04734
Mg4 0.00550 0.00167 -0.01322
Al1 0.00078 -0.00118 0.00174
Al2 -0.00010 0.00088 0.00221
Al3 0.00020 0.00089 0.00149
Al4 -0.00070 -0.00085 0.00221
At1 -0.00034 0.00016 -0.00229
At2 -0.00004 0.00006 0.00028
At3 -0.00446 0.00716 0.01448
At4 0.00847 0.00036 0.01448
At5 -0.00045 0.00066 -0.00129
At6 0.00127 -0.00020 0.00300
At7 0.00012 -0.00015 0.00017
At8 -0.00046 0.00071 0.00104
At9 -0.00026 -0.00057 -0.00082
At10 -0.00383 -0.00504 0.01029
At11 -0.00008 0.00005 -0.00189
At12 -0.00069 -0.00062 0.00108
At13 0.00122 -0.00028 0.00443
At14 -0.00339 -0.00470 0.01171
At15 0.00092 0.00115 -0.00145
At16 -0.00429 0.00670 0.01201
At17 0.00013 0.00000 -0.00016
At18 0.00010 0.00006 0.00026
At19 0.00087 -0.00128 -0.00131
At20 0.00937 0.00029 0.01399

Mg3 moved by -0.00108 -0.00182 -0.01485
Mg1 0.00269 -0.00003 0.01252
Mg2 0.00262 0.00004 0.01250
Mg3 0.00396 0.00554 0.04774
Mg4 -0.00494 -0.00125 0.01285
Al1 0.00001 -0.00048 -0.00211
Al2 -0.00068 0.00078 -0.00182
Al3 0.00049 0.00075 -0.00197
Al4 0.00000 -0.00079 -0.00171
At1 -0.00011 0.00008 -0.00015
At2 0.00060 -0.00102 0.00109
At3 0.00508 -0.00825 -0.01353
At4 -0.00891 -0.00039 -0.01335
At5 -0.00013 0.00031 -0.00009
At6 -0.00138 0.00023 -0.00442
At7 0.00035 -0.00009 0.00223
At8 -0.00091 0.00106 0.00125
At9 -0.00021 -0.00020 -0.00004
At10 0.00333 0.00549 -0.01144
At11 -0.00010 0.00004 0.00020
At12 -0.00079 -0.00100 0.00133
At13 -0.00102 0.00038 -0.00288
At14 0.00357 0.00542 -0.01020
At15 0.00059 0.00046 -0.00095
At16 0.00395 -0.00681 -0.01337
At17 0.00007 -0.00008 0.00181
At18 0.00037 0.00073 0.00061
At19 0.00052 -0.00049 -0.00097
At20 -0.00906 -0.00041 -0.01521

Al1 moved by 0.01500 0.00000 0.00001
Mg1 0.00018 0.00002 -0.00036
Mg2 0.00098 -0.00006 -0.00023
Mg3 -0.00082 0.00019 0.00057
Mg4 -0.00037 -0.00020 0.00021
Al1 -0.08119 0.01919 -0.01267
Al2 -0.00143 0.00098 0.00038
Al3 0.01661 -0.01077 0.00469
Al4 0.00034 -0.00074 -0.00006
At1 0.00266 -0.00033 0.00385
At2 0.02128 -0.03262 0.01916
At3 0.00033 -0.00031 0.00053
At4 -0.00020 -0.00017 0.00073
At5 0.00026 0.00034 -0.00113
At6 -0.00011 0.00032 -0.00028
At7 0.00204 0.00030 0.00101
At8 0.00377 0.01343 0.00836
At9 -0.00031 -0.00057 0.00007
At10 -0.00016 0.00032 -0.00065
At11 -0.00122 0.00104 -0.00201
At12 0.03744 0.00652 -0.02065
At13 -0.00022 0.00019 0.00075
At14 0.00048 0.00026 0.00076
At15 0.00087 0.00079 -0.00083
At16 0.00007 -0.00015 -0.00167
At17 -0.00068 -0.00016 0.00081
At18 -0.00095 0.00351 0.00037
At19 0.00044 -0.00107 -0.00135
At20 -0.00012 -0.00025 -0.00033

Al1 moved by -0.01500 0.00000 -0.00001
Mg1 -0.00019 -0.00002 0.00036
Mg2 -0.00098 0.00006 0.00023
Mg3 0.00026 -0.00060 -0.00019
Mg4 0.00093 0.00062 -0.00058
Al1 0.07908 -0.02097 0.01512
Al2 0.00063 0.00068 0.00005
Al3 -0.01582 0.01231 -0.00521
Al4 -0.00103 -0.00090 0.00056
At1 -0.00316 0.00061 -0.00715
At2 -0.02054 0.03226 -0.01819
At3 0.00002 -0.00032 0.00069
At4 0.00028 0.00012 0.00065
At5 -0.00084 0.00064 -0.00022
At6 0.00000 -0.00029 -0.00111
At7 -0.00157 -0.00053 0.00139
At8 -0.00515 -0.01200 -0.00624
At9 -0.00017 -0.00021 -0.00091
At10 -0.00023 0.00032 -0.00055
At11 0.00103 -0.00095 0.00030
At12 -0.03616 -0.00825 0.02165
At13 0.00042 -0.00008 0.00080
At14 -0.00041 0.00026 0.00083
At15 0.00065 0.00082 -0.00158
At16 -0.00016 -0.00036 0.00006
At17 0.00088 0.00008 0.00085
At18 0.00138 -0.00271 0.00047
At19 0.00094 -0.00071 -0.00094
At20 -0.00012 0.00014 -0.00117

Al1 moved by 0.00000 0.01500 -0.00001
Mg1 -0.00014 -0.00046 -0.00004
Mg2 -0.00007 0.00042 -0.00001
Mg3 -0.00093 -0.00018 -0.00012
Mg4 0.00117 0.00020 -0.00020
Al1 0.02212 -0.11090 0.03046
Al2 -0.00024 0.00056 0.00111
Al3 0.01185 0.00054 -0.00385
Al4 -0.00045 -0.00189 0.00033
At1 -0.00060 0.00364 -0.01070
At2 -0.03348 0.06678 -0.03487
At3 0.00012 -0.00007 0.00068
At4 -0.00010 -0.00001 0.00062
At5 -0.00043 0.00056 -0.00060
At6 -0.00052 0.00005 -0.00109
At7 -0.00061 0.00024 0.00081
At8 0.00464 0.03630 0.02076
At9 -0.00066 -0.00010 -0.00113
At10 -0.00022 0.00051 -0.00057
At11 -0.00109 0.00010 0.00098
At12 -0.00174 0.00384 -0.00129
At13 0.00035 0.00005 0.00092
At14 -0.00001 0.00002 0.00081
At15 0.00135 0.00106 -0.00120
At16 0.00000 -0.00058 -0.00082
At17 0.00039 0.00260 0.00119
At18 -0.00172 -0.00235 -0.00053
At19 0.00068 -0.00092 -0.00129
At20 0.00031 0.00002 -0.00040

Al1 moved by 0.00000 -0.01500 0.00001
Mg1 0.00014 0.00046 0.00004
Mg2 0.00007 -0.00042 0.00001
Mg3 0.00037 -0.00024 0.00050
Mg4 -0.00060 0.00021 -0.00017
Al1 -0.01797 0.10822 -0.02699
Al2 -0.00054 0.00110 -0.00070
Al3 -0.01120 0.00113 0.00337
Al4 -0.00024 0.00025 0.00021
At1 0.00010 -0.00326 0.00743
At2 0.03214 -0.06502 0.03417
At3 0.00022 -0.00057 0.00054
At4 0.00018 -0.00003 0.00076
At5 -0.00015 0.00042 -0.00074
At6 0.00042 -0.00002 -0.00031
At7 0.00108 -0.00048 0.00160
At8 -0.00707 -0.03637 -0.01960
At9 0.00018 -0.00068 0.00028
At10 -0.00018 0.00013 -0.00064
At11 0.00092 -0.00002 -0.00268
At12 -0.00002 -0.00548 0.00383
At13 -0.00015 0.00006 0.00062
At14 0.00007 0.00051 0.00078
At15 0.00015 0.00056 -0.00121
At16 -0.00009 0.00007 -0.00080
At17 -0.00019 -0.00268 0.00043
At18 0.00216 0.00313 0.00137
At19 0.00071 -0.00086 -0.00100
At20 -0.00055 -0.00013 -0.00111

Al1 moved by 0.00108 0.00182 0.01485
Mg1 0.00050 -0.00006 0.00190
Mg2 0.00017 0.00005 0.00170
Mg3 -0.00070 -0.00058 0.00217
Mg4 0.00006 0.00061 0.00182
Al1 -0.01654 0.01619 -0.18560
Al2 -0.00030 0.00171 0.00159
Al3 0.00780 0.00352 -0.01623
Al4 -0.00062 -0.00100 0.00173
At1 0.00480 -0.00851 0.13066
At2 0.01792 -0.03116 0.02400
At3 0.00031 -0.00026 -0.00038
At4 -0.00008 0.00005 -0.00028
At5 0.00000 0.00051 -0.00079
At6 -0.00008 0.00002 -0.00119
At7 0.00059 -0.00031 -0.00021
At8 0.00543 0.02431 0.02109
At9 -0.00046 -0.00028 -0.00038
At10 -0.00027 0.00044 -0.00121
At11 -0.00065 0.00016 0.00613
At12 -0.01705 -0.00449 0.01635
At13 0.00004 -0.00003 -0.00020
At14 0.00007 0.00022 -0.00007
At15 0.00067 0.00071 -0.00040
At16 -0.00017 -0.00038 -0.00131
At17 -0.00029 0.00043 -0.00073
At18 -0.00214 -0.00058 0.00192
At19 0.00090 -0.00122 -0.00085
At20 0.00005 -0.00005 -0.00118

Al1 moved by -0.00108 -0.00182 -0.01485
Mg1 -0.00051 0.00006 -0.00189
Mg2 -0.00017 -0.00005 -0.00169
Mg3 0.00014 0.00018 -0.00180
Mg4 0.00052 -0.00020 -0.00219
Al1 0.01746 -0.01680 0.17749
Al2 -0.00049 -0.00005 -0.00116
Al3 -0.00714 -0.00186 0.01565
Al4 -0.00007 -0.00064 -0.00119
At1 -0.00502 0.00799 -0.12561
At2 -0.01756 0.03066 -0.02239
At3 0.00003 -0.00037 0.00159
At4 0.00016 -0.00012 0.00166
At5 -0.00058 0.00047 -0.00058
At6 -0.00003 0.00003 -0.00020
At7 -0.00012 0.00006 0.00259
At8 -0.00714 -0.02331 -0.01888
At9 -0.00001 -0.00051 -0.00048
At10 -0.00012 0.00019 0.00000
At11 0.00048 -0.00005 -0.00779
At12 0.01579 0.00288 -0.01376
At13 0.00017 0.00015 0.00174
At14 -0.00001 0.00029 0.00165
At15 0.00083 0.00090 -0.00203
At16 0.00008 -0.00012 -0.00031
At17 0.00049 -0.00050 0.00233
At18 0.00260 0.00137 -0.00104
At19 0.00048 -0.00056 -0.00146
At20 -0.00029 -0.00007 -0.00033

Al3 moved by 0.01500 0.00000 0.00001
Mg1 -0.00069 0.00042 0.00039
Mg2 -0.00052 -0.00040 0.00039
Mg3 0.00072 -0.00014 -0.00004
Mg4 0.00046 0.00019 -0.00055
Al1 0.01666 0.01074 0.00474
Al2 0.00029 0.00072 -0.00011
Al3 -0.08127 -0.01919 -0.01278
Al4 -0.00137 -0.00098 0.00043
At1 -0.00135 -0.00088 -0.00239
At2 -0.00090 -0.00359 0.00062
At3 -0.00017 -0.00045 0.00059
At4 0.00050 -0.00003 0.00065
At5 -0.00037 0.00068 -0.00020
At6 -0.00002 0.00002 -0.00074
At7 -0.00054 0.00001 0.00118
At8 0.03749 -0.00646 -0.02074
At9 0.00032 -0.00023 -0.00088
At10 -0.00027 -0.00001 -0.00017
At11 0.00279 0.00050 0.00425
At12 0.00370 -0.01337 0.00846
At13 0.00025 0.00004 0.00070
At14 -0.00020 0.00039 0.00083
At15 0.00050 0.00099 -0.00141
At16 -0.00004 -0.00007 -0.00040
At17 0.00191 -0.00046 0.00063
At18 0.02128 0.03259 0.01894
At19 0.00081 -0.00087 -0.00076
At20 0.00000 -0.00017 -0.00165

Al3 moved by -0.01500 0.00000 -0.00001
Mg1 0.00068 -0.00042 -0.00039
Mg2 0.00052 0.00040 -0.00040
Mg3 -0.00128 -0.00027 0.00041
Mg4 0.00010 0.00023 0.00018
Al1 -0.01577 -0.01231 -0.00516
Al2 -0.00108 0.00094 0.00052
Al3 0.07906 0.02096 0.01511
Al4 0.00067 -0.00066 0.00012
At1 0.00090 0.00111 -0.00009
At2 0.00143 0.00261 0.00068
At3 0.00052 -0.00018 0.00063
At4 -0.00042 -0.00003 0.00073
At5 -0.00022 0.00031 -0.00111
At6 -0.00009 0.00002 -0.00065
At7 0.00101 -0.00025 0.00126
At8 -0.03609 0.00836 0.02162
At9 -0.00081 -0.00056 0.00007
At10 -0.00012 0.00063 -0.00103
At11 -0.00302 -0.00046 -0.00681
At12 -0.00522 0.01207 -0.00622
At13 -0.00005 0.00007 0.00085
At14 0.00026 0.00012 0.00076
At15 0.00101 0.00063 -0.00100
At16 -0.00005 -0.00043 -0.00122
At17 -0.00170 0.00037 0.00102
At18 -0.02063 -0.03239 -0.01851
At19 0.00059 -0.00093 -0.00152
At20 -0.00025 0.00005 0.00014

Al3 moved by 0.00000 0.01500 -0.00001
Mg1 -0.00091 -0.00004 0.00001
Mg2 0.00065 0.00008 0.00030
Mg3 -0.00017 0.00020 0.00020
Mg4 0.00039 -0.00026 -0.00016
Al1 -0.01117 -0.00113 0.00341
Al2 -0.00031 -0.00024 0.00016
Al3 -0.01807 -0.10831 -0.02692
Al4 -0.00050 -0.00114 -0.00066
At1 0.00078 0.00018 -0.00306
At2 0.00220 -0.00322 0.00163
At3 -0.00008 -0.00030 0.00045
At4 0.00006 -0.00028 0.00063
At5 0.00013 0.00078 0.00003
At6 -0.00004 0.00020 -0.00072
At7 -0.00004 0.00251 0.00081
At8 0.00005 0.00556 0.00379
At9 -0.00009 -0.00030 -0.00045
At10 0.00029 0.00038 -0.00021
At11 0.00024 0.00343 0.00781
At12 -0.00715 0.03653 -0.01966
At13 0.00019 0.00031 0.00075
At14 0.00016 0.00025 0.00087
At15 0.00077 0.00079 -0.00107
At16 -0.00046 -0.00019 -0.00115
At17 0.00095 0.00033 0.00121
At18 0.03214 0.06493 0.03388
At19 0.00009 -0.00064 -0.00115
At20 -0.00015 -0.00040 -0.00074

Al3 moved by 0.00000 -0.01500 0.00001
Mg1 0.00090 0.00005 -0.00001
Mg2 -0.00066 -0.00009 -0.00030
Mg3 -0.00039 -0.00062 0.00018
Mg4 0.00018 0.00067 -0.00021
Al1 0.01191 -0.00056 -0.00378
Al2 -0.00048 0.00190 0.00027
Al3 0.02212 0.11096 0.03028
Al4 -0.00019 -0.00049 0.00117
At1 -0.00122 0.00007 0.00060
At2 -0.00168 0.00227 -0.00029
At3 0.00042 -0.00033 0.00077
At4 0.00002 0.00023 0.00075
At5 -0.00071 0.00020 -0.00138
At6 -0.00007 -0.00017 -0.00067
At7 0.00052 -0.00276 0.00157
At8 -0.00168 -0.00376 -0.00137
At9 -0.00039 -0.00049 -0.00038
At10 -0.00067 0.00025 -0.00100
At11 -0.00047 -0.00349 -0.01034
At12 0.00459 -0.03630 0.02093
At13 0.00001 -0.00020 0.00080
At14 -0.00010 0.00027 0.00072
At15 0.00074 0.00082 -0.00134
At16 0.00037 -0.00032 -0.00047
At17 -0.00075 -0.00041 0.00043
At18 -0.03356 -0.06686 -0.03507
At19 0.00129 -0.00114 -0.00114
At20 -0.00009 0.00029 -0.00077

Al3 moved by 0.00108 0.00182 0.01485
Mg1 -0.00047 -0.00039 0.00201
Mg2 -0.00023 0.00038 0.00205
Mg3 -0.00008 -0.00013 0.00189
Mg4 0.00080 0.00013 0.00172
Al1 0.00507 -0.00364 -0.01531
Al2 -0.00065 0.00076 0.00167
Al3 -0.02137 -0.04187 -0.19274
Al4 -0.00028 -0.00178 0.00140
At1 -0.00054 0.00003 0.00533
At2 -0.00163 -0.00016 0.00241
At3 0.00002 -0.00016 -0.00040
At4 0.00003 -0.00009 -0.00015
At5 -0.00041 0.00044 -0.00045
At6 -0.00012 -0.00005 -0.00131
At7 -0.00022 0.00005 -0.00044
At8 -0.01681 0.00575 0.01693
At9 0.00008 -0.00039 -0.00054
At10 -0.00011 0.00033 -0.00103
At11 0.00506 0.00952 0.13342
At12 0.00410 -0.01580 0.01644
At13 0.00031 0.00010 -0.00026
At14 -0.00002 0.00011 -0.00016
At15 0.00096 0.00112 -0.00088
At16 0.00002 -0.00025 -0.00130
At17 0.00066 0.00024 -0.00050
At18 0.02559 0.04650 0.03185
At19 0.00047 -0.00073 -0.00034
At20 -0.00026 -0.00002 -0.00126

Al3 moved by -0.00108 -0.00182 -0.01485
Mg1 0.00047 0.00040 -0.00201
Mg2 0.00023 -0.00039 -0.00205
Mg3 -0.00048 -0.00029 -0.00150
Mg4 -0.00024 0.00030 -0.00209
Al1 -0.00429 0.00196 0.01482
Al2 -0.00014 0.00090 -0.00123
Al3 0.02250 0.04442 0.18446
Al4 -0.00041 0.00014 -0.00087
At1 0.00010 0.00019 -0.00774
At2 0.00217 -0.00079 -0.00102
At3 0.00032 -0.00048 0.00162
At4 0.00005 0.00003 0.00153
At5 -0.00016 0.00054 -0.00092
At6 0.00001 0.00010 -0.00009
At7 0.00070 -0.00028 0.00280
At8 0.01565 -0.00396 -0.01446
At9 -0.00056 -0.00039 -0.00032
At10 -0.00028 0.00030 -0.00018
At11 -0.00499 -0.00899 -0.12732
At12 -0.00565 0.01435 -0.01386
At13 -0.00011 0.00002 0.00180
At14 0.00009 0.00041 0.00175
At15 0.00055 0.00049 -0.00156
At16 -0.00011 -0.00025 -0.00032
At17 -0.00045 -0.00031 0.00211
At18 -0.02592 -0.04724 -0.03124
At19 0.00091 -0.00105 -0.00197
At20 0.00002 -0.00010 -0.00025

At1 moved by 0.01500 0.00000 0.00001
Mg1 -0.00008 -0.00003 0.00003
Mg2 -0.00020 0.00003 0.00002
Mg3 -0.00013 -0.00029 0.00007
Mg4 0.00039 0.00030 -0.00032
Al1 0.00335 -0.00121 0.00504
Al2 0.00140 0.00000 0.00053
Al3 -0.00078 0.00182 -0.00060
Al4 -0.00112 -0.00110 -0.00013
At1 -0.02297 0.00027 -0.00646
At2 -0.00019 -0.00193 0.00281
At3 0.00015 -0.00030 0.00068
At4 0.00008 0.00001 0.00066
At5 -0.00059 0.00101 -0.00161
At6 -0.00001 -0.00006 -0.00076
At7 0.00622 -0.00021 0.00108
At8 -0.00035 0.00247 0.00340
At9 0.00017 -0.00028 0.00008
At10 -0.00020 0.00032 -0.00060
At11 0.01102 -0.00012 -0.00079
At12 0.00195 -0.00134 -0.00309
At13 0.00015 0.00003 0.00078
At14 -0.00005 0.00025 0.00084
At15 0.00059 0.00117 -0.00065
At16 -0.00010 -0.00028 -0.00060
At17 0.00028 0.00002 0.00108
At18 0.00030 0.00014 0.00040
At19 0.00074 -0.00069 -0.00114
At20 -0.00006 0.00001 -0.00081

At1 moved by -0.01500 0.00000 -0.00001
Mg1 0.00007 0.00003 -0.00004
Mg2 0.00019 -0.00003 -0.00003
Mg3 -0.00043 -0.00012 0.00030
Mg4 0.00018 0.00012 -0.00006
Al1 -0.00248 -0.00050 -0.00464
Al2 -0.00220 0.00170 -0.00012
Al3 0.00147 -0.00019 0.00013
Al4 0.00044 -0.00054 0.00062
At1 0.02236 0.00010 0.00326
At2 0.00075 0.00099 -0.00143
At3 0.00019 -0.00035 0.00055
At4 0.00000 -0.00005 0.00073
At5 0.00002 -0.00006 0.00023
At6 -0.00010 0.00009 -0.00064
At7 -0.00575 0.00012 0.00133
At8 -0.00099 -0.00071 -0.00109
At9 -0.00064 -0.00050 -0.00094
At10 -0.00019 0.00032 -0.00061
At11 -0.01119 -0.00003 -0.00090
At12 -0.00340 -0.00027 0.00545
At13 0.00005 0.00007 0.00076
At14 0.00012 0.00028 0.00075
At15 0.00093 0.00043 -0.00176
At16 0.00000 -0.00023 -0.00101
At17 -0.00008 -0.00010 0.00056
At18 0.00017 0.00065 0.00048
At19 0.00064 -0.00108 -0.00114
At20 -0.00018 -0.00011 -0.00069

At1 moved by 0.00000 0.01500 -0.00001
Mg1 0.00007 0.00009 -0.00001
Mg2 -0.00003 -0.00007 -0.00003
Mg3 -0.00019 -0.00019 0.00022
Mg4 0.00014 0.00016 -0.00020
Al1 -0.00006 0.00254 -0.00862
Al2 0.00002 0.00118 -0.00005
Al3 -0.00065 0.00088 -0.00025
Al4 -0.00022 0.00181 0.00011
At1 -0.00012 -0.02147 0.00707
At2 -0.00103 0.00064 -0.00326
At3 0.00014 -0.00036 0.00057
At4 0.00006 -0.00007 0.00072
At5 -0.00016 0.00055 -0.00084
At6 0.00004 0.00003 -0.00060
At7 0.00007 0.00203 0.00158
At8 0.00158 0.00240 0.00478
At9 -0.00049 -0.00100 -0.00090
At10 -0.00018 0.00031 -0.00059
At11 -0.00004 0.00274 -0.00083
At12 -0.00061 -0.00176 0.00136
At13 0.00007 0.00007 0.00076
At14 0.00007 0.00030 0.00083
At15 0.00075 0.00055 -0.00018
At16 -0.00005 -0.00015 -0.00083
At17 0.00004 0.00941 0.00073
At18 0.00041 0.00056 0.00045
At19 0.00055 -0.00106 -0.00116
At20 -0.00022 -0.00009 -0.00083

At1 moved by 0.00000 -0.01500 0.00001
Mg1 -0.00008 -0.00009 0.00001
Mg2 0.00003 0.00007 0.00003
Mg3 -0.00037 -0.00022 0.00015
Mg4 0.00042 0.00026 -0.00017
Al1 0.00088 -0.00436 0.00896
Al2 -0.00081 0.00046 0.00047
Al3 0.00134 0.00076 -0.00022
Al4 -0.00047 -0.00346 0.00043
At1 -0.00027 0.02194 -0.01027
At2 0.00157 -0.00160 0.00453
At3 0.00020 -0.00027 0.00065
At4 0.00002 0.00001 0.00067
At5 -0.00044 0.00045 -0.00047
At6 -0.00015 0.00001 -0.00079
At7 0.00039 -0.00225 0.00085
At8 -0.00296 -0.00062 -0.00251
At9 0.00000 0.00020 0.00009
At10 -0.00021 0.00032 -0.00062
At11 -0.00013 -0.00267 -0.00090
At12 -0.00090 0.00013 0.00107
At13 0.00013 0.00004 0.00079
At14 -0.00001 0.00021 0.00077
At15 0.00075 0.00107 -0.00223
At16 -0.00004 -0.00036 -0.00079
At17 0.00016 -0.00949 0.00095
At18 0.00007 0.00024 0.00035
At19 0.00085 -0.00072 -0.00113
At20 -0.00002 -0.00003 -0.00068

At1 moved by 0.00108 0.00182 0.01485
Mg1 -0.00001 0.00004 -0.00100
Mg2 0.00004 -0.00004 -0.00106
Mg3 -0.00029 -0.00033 -0.00087
Mg4 0.00026 0.00033 -0.00125
Al1 0.00583 -0.00897 0.12418
Al2 -0.00041 0.00043 -0.00111
Al3 -0.00099 -0.00089 0.00652
Al4 -0.00042 -0.00091 -0.00132
At1 -0.00648 0.00561 -0.14398
At2 0.00088 -0.00269 0.00442
At3 0.00018 -0.00033 0.00112
At4 0.00005 0.00001 0.00116
At5 -0.00195 0.00029 0.00180
At6 0.00001 0.00009 -0.00009
At7 0.00053 0.00048 0.00142
At8 0.00257 0.00432 0.00576
At9 0.00080 -0.00154 0.00227
At10 -0.00015 0.00029 -0.00029
At11 0.00077 0.00035 -0.00551
At12 -0.00443 0.00015 0.00503
At13 0.00011 0.00002 0.00123
At14 0.00000 0.00028 0.00138
At15 0.00172 0.00241 0.00112
At16 -0.00017 -0.00025 -0.00014
At17 0.00037 0.00121 0.00115
At18 0.00069 0.00052 -0.00056
At19 0.00056 -0.00073 -0.00123
At20 -0.00009 -0.00012 -0.00015

At1 moved by -0.00108 -0.00182 -0.01485
Mg1 0.00001 -0.00004 0.00100
Mg2 -0.00004 0.00004 0.00106
Mg3 -0.00027 -0.00009 0.00125
Mg4 0.00031 0.00009 0.00088
Al1 -0.00526 0.00808 -0.13207
Al2 -0.00038 0.00121 0.00157
Al3 0.00170 0.00254 -0.00711
Al4 -0.00027 -0.00073 0.00190
At1 0.00623 -0.00615 0.14918
At2 -0.00035 0.00179 -0.00314
At3 0.00016 -0.00030 0.00010
At4 0.00003 -0.00007 0.00023
At5 0.00130 0.00069 -0.00309
At6 -0.00011 -0.00005 -0.00131
At7 -0.00006 -0.00074 0.00093
At8 -0.00400 -0.00265 -0.00359
At9 -0.00124 0.00069 -0.00304
At10 -0.00024 0.00034 -0.00092
At11 -0.00095 -0.00020 0.00385
At12 0.00306 -0.00178 -0.00271
At13 0.00010 0.00009 0.00031
At14 0.00007 0.00024 0.00020
At15 -0.00017 -0.00072 -0.00346
At16 0.00007 -0.00025 -0.00147
At17 -0.00017 -0.00128 0.00044
At18 -0.00023 0.00027 0.00143
At19 0.00082 -0.00105 -0.00108
At20 -0.00015 0.00001 -0.00136

At2 moved by 0.01500 0.00000 0.00001
Mg1 -0.00003 -0.00008 -0.00003
Mg2 -0.00024 0.00010 -0.00011
Mg3 -0.00036 -0.00048 -0.00009
Mg4 0.00049 0.00059 -0.00041
Al1 0.02125 -0.03402 0.02044
Al2 0.00016 0.00069 0.00047
Al3 -0.00081 0.00278 -0.00232
Al4 -0.00042 -0.00040 0.00008
At1 -0.00070 -0.00118 -0.00041
At2 -0.03454 0.03730 -0.02068
At3 0.00013 -0.00024 0.00065
At4 0.00011 0.00004 0.00074
At5 -0.00035 0.00056 -0.00066
At6 -0.00012 -0.00007 -0.00077
At7 -0.00007 0.00002 -0.00042
At8 0.00022 0.00191 0.00095
At9 -0.00021 -0.00051 -0.00025
At10 0.00002 -0.00035 -0.00151
At11 -0.00003 -0.00012 -0.00040
At12 0.00812 -0.00695 0.00278
At13 0.00017 -0.00006 0.00078
At14 -0.00010 0.00016 0.00101
At15 0.00106 0.00071 -0.00159
At16 -0.00008 -0.00008 -0.00096
At17 0.00051 0.00022 0.00185
At18 0.00431 0.00052 0.00137
At19 0.00058 -0.00094 -0.00114
At20 0.00091 -0.00010 0.00059

At2 moved by -0.01500 0.00000 -0.00001
Mg1 0.00003 0.00008 0.00003
Mg2 0.00023 -0.00010 0.00011
Mg3 -0.00019 0.00006 0.00047
Mg4 0.00008 -0.00017 0.00003
Al1 -0.02056 0.03160 -0.02044
Al2 -0.00095 0.00098 -0.00007
Al3 0.00152 -0.00109 0.00181
Al4 -0.00027 -0.00125 0.00043
At1 0.00023 0.00143 -0.00206
At2 0.03522 -0.03749 0.02161
At3 0.00021 -0.00040 0.00056
At4 -0.00003 -0.00009 0.00065
At5 -0.00023 0.00042 -0.00068
At6 0.00001 0.00010 -0.00063
At7 0.00054 -0.00026 0.00286
At8 -0.00157 -0.00010 0.00135
At9 -0.00027 -0.00027 -0.00060
At10 -0.00042 0.00098 0.00030
At11 -0.00015 0.00021 -0.00130
At12 -0.00955 0.00514 -0.00032
At13 0.00003 0.00017 0.00076
At14 0.00016 0.00036 0.00058
At15 0.00044 0.00091 -0.00082
At16 -0.00003 -0.00043 -0.00065
At17 -0.00031 -0.00029 -0.00019
At18 -0.00384 0.00036 -0.00053
At19 0.00081 -0.00083 -0.00115
At20 -0.00117 0.00000 -0.00214

At2 moved by 0.00000 0.01500 -0.00001
Mg1 -0.00014 0.00030 0.00024
Mg2 0.00010 -0.00028 0.00030
Mg3 0.00022 -0.00003 0.00067
Mg4 -0.00006 -0.00033 0.00008
Al1 -0.03108 0.06369 -0.03612
Al2 -0.00055 0.00090 0.00022
Al3 -0.00274 -0.00195 0.00063
Al4 -0.00016 -0.00054 0.00015
At1 -0.00168 0.00124 -0.00352
At2 0.03665 -0.08642 0.03763
At3 0.00005 -0.00052 0.00050
At4 0.00012 -0.00005 0.00059
At5 -0.00021 0.00043 -0.00070
At6 0.00000 0.00002 -0.00069
At7 0.00077 -0.00007 0.00094
At8 0.00104 0.01371 0.00074
At9 -0.00011 0.00017 -0.00028
At10 -0.00088 0.00143 0.00101
At11 0.00016 0.00021 -0.00097
At12 -0.00298 0.00363 0.00004
At13 -0.00003 0.00022 0.00062
At14 0.00014 0.00038 0.00055
At15 0.00061 0.00076 -0.00100
At16 0.00041 0.00093 -0.00239
At17 -0.00001 -0.00064 0.00190
At18 0.00016 0.00388 0.00117
At19 0.00064 -0.00094 -0.00110
At20 -0.00050 -0.00014 -0.00126

At2 moved by 0.00000 -0.01500 0.00001
Mg1 0.00013 -0.00030 -0.00025
Mg2 -0.00010 0.00028 -0.00030
Mg3 -0.00078 -0.00038 -0.00030
Mg4 0.00062 0.00073 -0.00046
Al1 0.03378 -0.06809 0.03782
Al2 -0.00024 0.00075 0.00017
Al3 0.00346 0.00354 -0.00113
Al4 -0.00053 -0.00110 0.00034
At1 0.00124 -0.00099 0.00108
At2 -0.03811 0.08833 -0.03830
At3 0.00028 -0.00013 0.00072
At4 -0.00004 0.00001 0.00080
At5 -0.00036 0.00053 -0.00068
At6 -0.00011 0.00001 -0.00071
At7 -0.00030 -0.00016 0.00144
At8 -0.00238 -0.01213 0.00159
At9 -0.00036 -0.00093 -0.00059
At10 0.00049 -0.00079 -0.00225
At11 -0.00034 -0.00012 -0.00072
At12 0.00153 -0.00526 0.00237
At13 0.00023 -0.00011 0.00091
At14 -0.00007 0.00015 0.00103
At15 0.00090 0.00084 -0.00141
At16 -0.00049 -0.00143 0.00074
At17 0.00021 0.00056 -0.00025
At18 0.00028 -0.00303 -0.00028
At19 0.00074 -0.00082 -0.00119
At20 0.00027 0.00004 -0.00023

At2 moved by 0.00108 0.00182 0.01485
Mg1 -0.00033 0.00014 -0.00033
Mg2 -0.00008 -0.00009 -0.00016
Mg3 -0.00026 0.00009 -0.00021
Mg4 0.00077 -0.00037 -0.00074
Al1 0.01656 -0.02963 0.02275
Al2 -0.00084 0.00091 0.00015
Al3 -0.00015 0.00158 0.00131
Al4 0.00012 -0.00007 0.00035
At1 0.00168 -0.00373 0.00270
At2 -0.01872 0.02942 -0.03472
At3 -0.00008 -0.00040 0.00093
At4 0.00007 -0.00007 0.00079
At5 -0.00025 0.00047 -0.00077
At6 -0.00017 0.00003 -0.00073
At7 -0.00066 -0.00029 0.00361
At8 -0.00070 0.00220 -0.00078
At9 -0.00002 -0.00047 0.00021
At10 -0.00128 0.00241 0.00235
At11 -0.00009 0.00000 -0.00183
At12 0.00000 -0.00135 0.00006
At13 0.00034 0.00017 0.00121
At14 0.00004 0.00024 0.00099
At15 0.00049 0.00071 -0.00121
At16 -0.00050 -0.00135 0.00065
At17 0.00065 0.00044 0.00377
At18 0.00144 0.00010 -0.00001
At19 0.00062 -0.00089 -0.00128
At20 0.00132 -0.00019 0.00086

At2 moved by -0.00108 -0.00182 -0.01485
Mg1 0.00032 -0.00014 0.00032
Mg2 0.00008 0.00010 0.00016
Mg3 -0.00030 -0.00051 0.00059
Mg4 -0.00021 0.00080 0.00037
Al1 -0.01555 0.02743 -0.02330
Al2 0.00005 0.00075 0.00027
Al3 0.00083 0.00003 -0.00180
Al4 -0.00081 -0.00156 0.00018
At1 -0.00210 0.00390 -0.00507
At2 0.01908 -0.02988 0.03611
At3 0.00042 -0.00024 0.00029
At4 0.00001 0.00002 0.00060
At5 -0.00033 0.00050 -0.00058
At6 0.00006 0.00000 -0.00067
At7 0.00108 0.00005 -0.00114
At8 -0.00066 -0.00039 0.00308
At9 -0.00046 -0.00031 -0.00104
At10 0.00093 -0.00185 -0.00367
At11 -0.00008 0.00009 0.00012
At12 -0.00151 -0.00023 0.00233
At13 -0.00014 -0.00006 0.00033
At14 0.00003 0.00028 0.00059
At15 0.00102 0.00090 -0.00120
At16 0.00042 0.00087 -0.00231
At17 -0.00041 -0.00046 -0.00201
At18 -0.00097 0.00070 0.00085
At19 0.00077 -0.00089 -0.00101
At20 -0.00161 0.00009 -0.00242

At3 moved by 0.01500 0.00000 0.00001
Mg1 0.01024 0.00004 0.00867
Mg2 -0.00018 -0.00002 0.00130
Mg3 0.00356 -0.00380 -0.00439
Mg4 0.00396 0.00346 -0.00441
Al1 0.00055 -0.00088 -0.00005
Al2 -0.00035 0.00081 0.00011
Al3 0.00000 0.00057 -0.00034
Al4 -0.00042 -0.00034 0.00028
At1 -0.00025 0.00009 -0.00121
At2 0.00024 -0.00059 0.00045
At3 -0.04571 -0.00006 -0.00014
At4 0.01130 0.00004 0.00069
At5 -0.00007 -0.00021 -0.00174
At6 -0.00007 -0.00239 0.00189
At7 0.00023 -0.00010 0.00125
At8 -0.00053 0.00092 0.00108
At9 -0.00030 -0.00044 -0.00056
At10 0.00392 0.00051 -0.00606
At11 -0.00003 0.00008 -0.00084
At12 -0.00074 -0.00071 0.00118
At13 0.01086 0.00014 0.00059
At14 0.00061 0.00031 0.00102
At15 0.00193 0.00048 0.00046
At16 -0.00010 -0.00024 -0.00076
At17 0.00018 -0.00013 0.00087
At18 0.00031 0.00053 0.00071
At19 0.00105 -0.00035 -0.00197
At20 -0.00019 0.00230 0.00187

At3 moved by -0.01500 0.00000 -0.00001
Mg1 -0.00947 -0.00004 -0.00800
Mg2 0.00019 0.00002 -0.00134
Mg3 -0.00413 0.00356 0.00489
Mg4 -0.00341 -0.00321 0.00416
Al1 0.00024 -0.00079 -0.00033
Al2 -0.00043 0.00085 0.00029
Al3 0.00069 0.00108 -0.00015
Al4 -0.00028 -0.00130 0.00023
At1 -0.00020 0.00015 -0.00126
At2 0.00032 -0.00037 0.00089
At3 0.04549 -0.00059 0.00042
At4 -0.01122 0.00011 0.00071
At5 -0.00051 0.00118 0.00038
At6 -0.00006 0.00244 -0.00330
At7 0.00024 -0.00014 0.00117
At8 -0.00083 0.00086 0.00122
At9 -0.00018 -0.00034 -0.00029
At10 -0.00434 0.00012 0.00492
At11 -0.00014 0.00001 -0.00087
At12 -0.00074 -0.00091 0.00123
At13 -0.01067 -0.00022 0.00097
At14 -0.00056 0.00020 0.00058
At15 -0.00045 0.00114 -0.00291
At16 0.00000 -0.00027 -0.00085
At17 0.00003 0.00005 0.00079
At18 0.00016 0.00027 0.00013
At19 0.00033 -0.00142 -0.00033
At20 -0.00008 -0.00242 -0.00339

At3 moved by 0.00000 0.01500 -0.00001
Mg1 0.00002 0.00277 -0.00015
Mg2 -0.00003 -0.00235 -0.00010
Mg3 -0.00498 0.00859 0.00749
Mg4 0.00430 0.00742 -0.00649
Al1 0.00040 -0.00058 -0.00016
Al2 -0.00039 0.00102 0.00031
Al3 0.00022 0.00084 -0.00008
Al4 -0.00067 -0.00076 0.00029
At1 -0.00020 0.00008 -0.00125
At2 0.00037 -0.00068 0.00059
At3 0.00074 -0.04316 -0.00067
At4 0.00007 0.00307 0.00122
At5 -0.00095 0.00160 0.00138
At6 -0.00255 0.00271 -0.00549
At7 0.00024 -0.00013 0.00119
At8 -0.00074 0.00075 0.00113
At9 -0.00016 -0.00039 -0.00042
At10 0.00001 -0.00153 -0.00076
At11 -0.00008 0.00000 -0.00086
At12 -0.00069 -0.00075 0.00117
At13 0.00020 0.00319 0.00039
At14 -0.00001 0.01466 0.00100
At15 0.00072 0.00074 -0.00133
At16 -0.00006 0.00021 -0.00078
At17 0.00018 -0.00006 0.00074
At18 0.00037 0.00056 0.00028
At19 0.00151 -0.00023 -0.00254
At20 0.00216 0.00242 0.00390

At3 moved by 0.00000 -0.01500 0.00001
Mg1 -0.00008 -0.00277 0.00010
Mg2 0.00002 0.00235 0.00009
Mg3 0.00408 -0.00854 -0.00663
Mg4 -0.00407 -0.00745 0.00658
Al1 0.00039 -0.00109 -0.00022
Al2 -0.00040 0.00064 0.00011
Al3 0.00048 0.00081 -0.00042
Al4 -0.00003 -0.00090 0.00023
At1 -0.00025 0.00016 -0.00123
At2 0.00020 -0.00029 0.00071
At3 0.00023 0.04248 0.00098
At4 0.00001 -0.00311 0.00017
At5 0.00038 -0.00062 -0.00273
At6 0.00247 -0.00266 0.00415
At7 0.00023 -0.00011 0.00124
At8 -0.00062 0.00104 0.00117
At9 -0.00033 -0.00040 -0.00039
At10 -0.00037 0.00216 -0.00049
At11 -0.00010 0.00008 -0.00086
At12 -0.00080 -0.00088 0.00124
At13 0.00001 -0.00308 0.00116
At14 0.00006 -0.01413 0.00062
At15 0.00080 0.00089 -0.00107
At16 -0.00003 -0.00071 -0.00084
At17 0.00003 -0.00001 0.00093
At18 0.00012 0.00024 0.00052
At19 -0.00010 -0.00156 0.00024
At20 -0.00238 -0.00255 -0.00538

At3 moved by 0.00108 0.00182 0.01485
Mg1 0.01306 0.00021 0.01400
Mg2 -0.00062 -0.00024 0.00382
Mg3 -0.00635 0.01075 0.01404
Mg4 -0.00430 -0.00785 0.01111
Al1 0.00033 -0.00073 -0.00117
Al2 -0.00044 0.00089 -0.00042
Al3 0.00029 0.00064 -0.00122
Al4 0.00003 -0.00040 -0.00026
At1 -0.00016 0.00008 -0.00072
At2 0.00033 -0.00061 0.00099
At3 -0.00338 -0.00644 -0.05579
At4 0.00083 -0.00013 -0.00151
At5 -0.00123 0.00215 0.00231
At6 0.00237 -0.00466 0.00381
At7 0.00025 -0.00011 0.00152
At8 -0.00078 0.00104 0.00139
At9 -0.00030 -0.00039 -0.00047
At10 -0.00537 -0.00003 0.00432
At11 -0.00011 0.00004 -0.00035
At12 -0.00076 -0.00088 0.00126
At13 0.00088 0.00101 -0.00155
At14 0.00033 0.00177 -0.00141
At15 0.00233 0.00033 0.00077
At16 0.00005 -0.00023 -0.00184
At17 0.00006 -0.00014 0.00146
At18 0.00027 0.00059 0.00090
At19 -0.00032 -0.00172 0.00033
At20 0.00269 0.00506 0.00476

At3 moved by -0.00108 -0.00182 -0.01485
Mg1 -0.01245 -0.00023 -0.01373
Mg2 0.00062 0.00024 -0.00382
Mg3 0.00547 -0.01064 -0.01340
Mg4 0.00471 0.00798 -0.01140
Al1 0.00046 -0.00093 0.00081
Al2 -0.00035 0.00077 0.00081
Al3 0.00040 0.00100 0.00075
Al4 -0.00074 -0.00126 0.00075
At1 -0.00029 0.00016 -0.00174
At2 0.00022 -0.00034 0.00037
At3 0.00360 0.00561 0.05631
At4 -0.00074 0.00002 0.00290
At5 0.00070 -0.00125 -0.00379
At6 -0.00243 0.00463 -0.00512
At7 0.00022 -0.00014 0.00089
At8 -0.00057 0.00072 0.00092
At9 -0.00017 -0.00038 -0.00039
At10 0.00487 0.00065 -0.00543
At11 -0.00006 0.00005 -0.00134
At12 -0.00071 -0.00073 0.00116
At13 -0.00069 -0.00086 0.00311
At14 -0.00028 -0.00125 0.00301
At15 -0.00090 0.00129 -0.00327
At16 -0.00014 -0.00028 0.00023
At17 0.00014 0.00007 0.00018
At18 0.00020 0.00019 -0.00004
At19 0.00173 -0.00001 -0.00267
At20 -0.00287 -0.00507 -0.00612

At4 moved by 0.01500 0.00000 0.00001
Mg1 0.00393 0.00374 -0.00464
Mg2 0.00372 -0.00347 -0.00436
Mg3 0.00969 -0.00030 0.00862
Mg4 0.00009 0.00027 0.00114
Al1 0.00016 -0.00097 -0.00028
Al2 -0.00045 0.00036 0.00024
Al3 0.00080 0.00084 -0.00029
Al4 -0.00031 -0.00081 0.00019
At1 -0.00018 0.00014 -0.00123
At2 0.00035 -0.00040 0.00067
At3 0.01143 -0.00038 0.00059
At4 -0.04575 -0.00015 0.00027
At5 -0.00035 0.00054 -0.00077
At6 -0.00012 0.00002 -0.00064
At7 0.00028 -0.00003 0.00127
At8 -0.00081 0.00096 0.00118
At9 -0.00004 0.00028 -0.00145
At10 -0.00021 -0.00220 0.00213
At11 -0.00018 0.00007 -0.00085
At12 -0.00073 -0.00084 0.00128
At13 0.00068 0.00004 0.00101
At14 0.01100 0.00016 0.00060
At15 0.00111 0.00031 -0.00197
At16 -0.00022 0.00215 0.00178
At17 0.00011 -0.00003 0.00089
At18 0.00010 0.00030 0.00039
At19 0.00184 -0.00057 0.00046
At20 0.00403 -0.00002 -0.00622

At4 moved by -0.01500 0.00000 -0.00001
Mg1 -0.00396 -0.00393 0.00477
Mg2 -0.00374 0.00365 0.00448
Mg3 -0.00948 -0.00012 -0.00758
Mg4 0.00049 0.00015 -0.00155
Al1 0.00063 -0.00069 -0.00010
Al2 -0.00034 0.00130 0.00017
Al3 -0.00011 0.00080 -0.00020
Al4 -0.00038 -0.00084 0.00033
At1 -0.00027 0.00010 -0.00124
At2 0.00022 -0.00057 0.00063
At3 -0.01109 -0.00044 0.00064
At4 0.04524 0.00012 0.00019
At5 -0.00023 0.00044 -0.00054
At6 0.00001 0.00002 -0.00075
At7 0.00019 -0.00022 0.00117
At8 -0.00056 0.00084 0.00112
At9 -0.00046 -0.00107 0.00064
At10 -0.00021 0.00283 -0.00335
At11 0.00000 0.00002 -0.00087
At12 -0.00076 -0.00079 0.00112
At13 -0.00049 0.00008 0.00055
At14 -0.01095 0.00054 0.00101
At15 0.00040 0.00131 -0.00045
At16 0.00010 -0.00266 -0.00341
At17 0.00010 -0.00005 0.00079
At18 0.00038 0.00050 0.00041
At19 -0.00046 -0.00123 -0.00278
At20 -0.00430 -0.00010 0.00477

At4 moved by 0.00000 0.01500 -0.00001
Mg1 0.00455 0.00852 -0.00691
Mg2 -0.00448 0.00803 0.00705
Mg3 -0.00043 0.00257 0.00021
Mg4 0.00030 -0.00216 -0.00012
Al1 0.00026 -0.00083 -0.00010
Al2 -0.00010 0.00087 0.00017
Al3 0.00035 0.00057 -0.00027
Al4 -0.00035 -0.00065 0.00016
At1 -0.00019 0.00008 -0.00120
At2 0.00034 -0.00052 0.00060
At3 0.00014 0.00277 0.00016
At4 0.00020 -0.04349 0.00122
At5 -0.00037 0.00050 -0.00063
At6 -0.00006 0.00047 -0.00070
At7 0.00016 -0.00011 0.00129
At8 -0.00057 0.00087 0.00109
At9 0.00041 0.00067 -0.00243
At10 -0.00259 0.00300 -0.00543
At11 -0.00011 0.00009 -0.00085
At12 -0.00082 -0.00072 0.00113
At13 0.00011 0.01443 0.00058
At14 -0.00006 0.00342 0.00116
At15 0.00001 0.00146 0.00009
At16 0.00229 0.00255 0.00406
At17 0.00011 -0.00004 0.00085
At18 0.00035 0.00053 0.00045
At19 0.00074 -0.00095 -0.00100
At20 -0.00023 -0.00189 -0.00064

At4 moved by 0.00000 -0.01500 0.00001
Mg1 -0.00490 -0.00900 0.00740
Mg2 0.00414 -0.00757 -0.00658
Mg3 -0.00018 -0.00299 0.00012
Mg4 0.00026 0.00258 -0.00026
Al1 0.00053 -0.00084 -0.00029
Al2 -0.00070 0.00080 0.00024
Al3 0.00035 0.00107 -0.00022
Al4 -0.00035 -0.00100 0.00036
At1 -0.00025 0.00016 -0.00128
At2 0.00022 -0.00046 0.00070
At3 0.00021 -0.00341 0.00106
At4 0.00050 0.04353 -0.00076
At5 -0.00021 0.00048 -0.00068
At6 -0.00005 -0.00042 -0.00069
At7 0.00031 -0.00013 0.00114
At8 -0.00080 0.00092 0.00121
At9 -0.00089 -0.00146 0.00159
At10 0.00223 -0.00237 0.00426
At11 -0.00006 0.00000 -0.00087
At12 -0.00067 -0.00092 0.00128
At13 0.00008 -0.01432 0.00099
At14 0.00013 -0.00290 0.00044
At15 0.00152 0.00016 -0.00252
At16 -0.00236 -0.00306 -0.00563
At17 0.00009 -0.00004 0.00083
At18 0.00013 0.00027 0.00036
At19 0.00066 -0.00084 -0.00128
At20 0.00002 0.00177 -0.00092

At4 moved by 0.00108 0.00182 0.01485
Mg1 -0.00497 -0.00883 0.01194
Mg2 -0.00576 0.01032 0.01312
Mg3 0.01247 0.00017 0.01396
Mg4 -0.00032 -0.00010 0.00367
Al1 0.00040 -0.00091 -0.00115
Al2 0.00003 0.00043 -0.00030
Al3 0.00034 0.00073 -0.00108
Al4 -0.00039 -0.00083 -0.00038
At1 -0.00025 0.00014 -0.00075
At2 0.00033 -0.00057 0.00078
At3 0.00096 0.00060 -0.00170
At4 -0.00325 -0.00447 -0.05500
At5 -0.00036 0.00049 -0.00072
At6 0.00000 0.00007 -0.00172
At7 0.00017 -0.00002 0.00183
At8 -0.00082 0.00100 0.00128
At9 -0.00102 -0.00177 0.00204
At10 0.00210 -0.00435 0.00391
At11 -0.00004 0.00009 -0.00026
At12 -0.00074 -0.00092 0.00139
At13 0.00040 0.00200 -0.00147
At14 0.00079 0.00008 -0.00147
At15 -0.00037 0.00173 0.00047
At16 0.00273 0.00512 0.00490
At17 0.00012 -0.00004 0.00115
At18 0.00045 0.00063 0.00063
At19 0.00222 -0.00043 0.00079
At20 -0.00525 -0.00035 0.00420

At4 moved by -0.00108 -0.00182 -0.01485
Mg1 0.00480 0.00854 -0.01187
Mg2 0.00545 -0.00980 -0.01288
Mg3 -0.01242 -0.00061 -0.01332
Mg4 0.00089 0.00052 -0.00404
Al1 0.00039 -0.00075 0.00079
Al2 -0.00084 0.00125 0.00069
Al3 0.00035 0.00091 0.00062
Al4 -0.00030 -0.00081 0.00088
At1 -0.00019 0.00010 -0.00170
At2 0.00022 -0.00038 0.00058
At3 -0.00063 -0.00119 0.00295
At4 0.00318 0.00421 0.05561
At5 -0.00020 0.00047 -0.00065
At6 -0.00010 -0.00002 0.00032
At7 0.00030 -0.00022 0.00058
At8 -0.00053 0.00076 0.00102
At9 0.00057 0.00105 -0.00299
At10 -0.00245 0.00490 -0.00503
At11 -0.00014 0.00000 -0.00144
At12 -0.00073 -0.00068 0.00103
At13 -0.00020 -0.00190 0.00303
At14 -0.00072 0.00039 0.00307
At15 0.00191 -0.00018 -0.00295
At16 -0.00277 -0.00552 -0.00636
At17 0.00008 -0.00004 0.00051
At18 0.00002 0.00015 0.00023
At19 -0.00090 -0.00135 -0.00316
At20 0.00490 0.00023 -0.00561

At8 moved by 0.01500 0.00000 0.00001
Mg1 0.00016 0.00002 0.00015
Mg2 -0.00007 -0.00003 0.00005
Mg3 -0.00052 -0.00058 0.00048
Mg4 0.00015 0.00048 -0.00003
Al1 0.00491 0.00521 0.00520
Al2 -0.00065 0.00082 0.00043
Al3 0.03586 0.00163 -0.01874
Al4 -0.00024 -0.00142 0.00011
At1 0.00009 0.00239 0.00178
At2 0.00117 0.00121 0.00036
At3 0.00032 -0.00037 0.00050
At4 -0.00009 0.00009 0.00054
At5 -0.00041 0.00044 -0.00072
At6 0.00109 0.00006 0.00077
At7 0.00029 -0.00027 0.00110
At8 -0.07053 -0.01277 0.01587
At9 0.00008 -0.00025 -0.00068
At10 0.00016 0.00112 -0.00177
At11 0.00258 -0.00010 -0.00483
At12 0.01472 0.00012 -0.00045
At13 0.00010 -0.00001 0.00074
At14 0.00003 0.00032 0.00079
At15 0.00099 0.00091 -0.00100
At16 0.00014 -0.00066 -0.00137
At17 -0.00007 -0.00004 0.00181
At18 0.00909 0.00257 0.00080
At19 0.00068 -0.00087 -0.00108
At20 -0.00007 -0.00001 -0.00081

At8 moved by -0.01500 0.00000 -0.00001
Mg1 -0.00017 -0.00002 -0.00015
Mg2 0.00006 0.00003 -0.00005
Mg3 -0.00004 0.00016 -0.00010
Mg4 0.00041 -0.00006 -0.00034
Al1 -0.00402 -0.00649 -0.00543
Al2 -0.00014 0.00084 -0.00004
Al3 -0.03773 -0.00008 0.01961
Al4 -0.00045 -0.00022 0.00040
At1 -0.00056 -0.00216 -0.00424
At2 -0.00062 -0.00220 0.00098
At3 0.00003 -0.00026 0.00072
At4 0.00017 -0.00013 0.00085
At5 -0.00017 0.00053 -0.00063
At6 -0.00121 -0.00003 -0.00221
At7 0.00018 0.00003 0.00132
At8 0.07170 0.01429 -0.01508
At9 -0.00055 -0.00053 -0.00016
At10 -0.00056 -0.00048 0.00055
At11 -0.00276 0.00019 0.00315
At12 -0.01618 -0.00159 0.00289
At13 0.00010 0.00012 0.00080
At14 0.00003 0.00020 0.00080
At15 0.00052 0.00070 -0.00140
At16 -0.00025 0.00015 -0.00025
At17 0.00027 -0.00004 -0.00015
At18 -0.00865 -0.00195 0.00003
At19 0.00071 -0.00091 -0.00120
At20 -0.00017 -0.00010 -0.00070

At8 moved by 0.00000 0.01500 -0.00001
Mg1 0.00002 0.00025 -0.00032
Mg2 0.00014 -0.00025 -0.00023
Mg3 -0.00011 -0.00018 0.00000
Mg4 -0.00018 0.00003 -0.00053
Al1 0.01365 0.03636 0.01906
Al2 -0.00057 0.00079 -0.00012
Al3 -0.00696 0.00542 0.00458
Al4 -0.00031 -0.00057 0.00037
At1 0.00137 0.00163 0.00200
At2 0.00131 0.01252 0.00036
At3 0.00021 -0.00047 0.00078
At4 0.00010 -0.00005 0.00081
At5 -0.00035 0.00042 -0.00068
At6 0.00028 -0.00004 -0.00025
At7 0.00043 -0.00029 0.00136
At8 -0.01489 -0.06096 -0.02438
At9 -0.00014 -0.00043 -0.00036
At10 0.00034 0.00099 -0.00160
At11 0.00045 -0.00090 -0.00197
At12 -0.00163 0.00003 0.00179
At13 0.00001 0.00010 0.00084
At14 0.00004 0.00037 0.00093
At15 0.00066 0.00110 -0.00130
At16 -0.00047 0.00054 0.00030
At17 -0.00027 -0.00030 -0.00076
At18 0.00624 0.00482 0.00111
At19 0.00072 -0.00084 -0.00112
At20 -0.00013 -0.00013 -0.00072

At8 moved by 0.00000 -0.01500 0.00001
Mg1 -0.00003 -0.00025 0.00032
Mg2 -0.00014 0.00025 0.00023
Mg3 -0.00045 -0.00023 0.00038
Mg4 0.00074 0.00038 0.00016
Al1 -0.01177 -0.03633 -0.01832
Al2 -0.00022 0.00087 0.00052
Al3 0.00784 -0.00390 -0.00515
Al4 -0.00038 -0.00108 0.00013
At1 -0.00181 -0.00139 -0.00445
At2 -0.00071 -0.01333 0.00100
At3 0.00013 -0.00017 0.00043
At4 -0.00002 0.00000 0.00057
At5 -0.00023 0.00055 -0.00066
At6 -0.00037 0.00008 -0.00114
At7 0.00004 0.00005 0.00104
At8 0.01224 0.06097 0.02567
At9 -0.00034 -0.00035 -0.00048
At10 -0.00072 -0.00035 0.00037
At11 -0.00060 0.00099 0.00024
At12 0.00015 -0.00164 0.00061
At13 0.00019 0.00001 0.00070
At14 0.00002 0.00015 0.00066
At15 0.00085 0.00051 -0.00110
At16 0.00039 -0.00107 -0.00195
At17 0.00048 0.00022 0.00243
At18 -0.00586 -0.00405 -0.00028
At19 0.00067 -0.00094 -0.00117
At20 -0.00011 0.00002 -0.00078

At8 moved by 0.00108 0.00182 0.01485
Mg1 0.00011 0.00001 -0.00028
Mg2 0.00027 -0.00003 -0.00017
Mg3 -0.00037 0.00008 0.00005
Mg4 -0.00012 0.00004 -0.00034
Al1 0.00967 0.02440 0.01950
Al2 -0.00064 0.00068 0.00051
Al3 -0.01904 0.00400 0.01578
Al4 0.00004 -0.00084 0.00105
At1 0.00224 0.00412 0.00351
At2 0.00027 0.00077 -0.00125
At3 0.00012 -0.00036 0.00087
At4 0.00006 -0.00008 0.00084
At5 -0.00030 0.00052 -0.00082
At6 0.00164 0.00015 0.00128
At7 0.00026 -0.00017 0.00114
At8 0.00786 -0.03268 -0.04570
At9 -0.00059 -0.00059 -0.00043
At10 -0.00090 -0.00090 0.00090
At11 -0.00409 -0.00022 0.00292
At12 -0.00137 -0.00123 -0.00052
At13 0.00007 0.00009 0.00083
At14 0.00009 0.00035 0.00099
At15 0.00095 0.00094 -0.00119
At16 -0.00060 0.00076 0.00039
At17 0.00061 -0.00111 0.00286
At18 0.00313 0.00225 -0.00055
At19 0.00075 -0.00085 -0.00146
At20 -0.00018 -0.00009 -0.00072

At8 moved by -0.00108 -0.00182 -0.01485
Mg1 -0.00011 -0.00001 0.00029
Mg2 -0.00028 0.00003 0.00017
Mg3 -0.00019 -0.00051 0.00033
Mg4 0.00069 0.00038 -0.00003
Al1 -0.00851 -0.02521 -0.01982
Al2 -0.00015 0.00098 -0.00011
Al3 0.01940 -0.00238 -0.01644
Al4 -0.00073 -0.00080 -0.00052
At1 -0.00264 -0.00380 -0.00583
At2 0.00029 -0.00177 0.00262
At3 0.00023 -0.00028 0.00036
At4 0.00001 0.00003 0.00056
At5 -0.00028 0.00045 -0.00054
At6 -0.00181 -0.00012 -0.00274
At7 0.00021 -0.00007 0.00127
At8 -0.00930 0.03365 0.04788
At9 0.00011 -0.00019 -0.00043
At10 0.00054 0.00158 -0.00215
At11 0.00384 0.00031 -0.00451
At12 -0.00009 -0.00041 0.00294
At13 0.00013 0.00002 0.00072
At14 -0.00002 0.00017 0.00061
At15 0.00055 0.00067 -0.00123
At16 0.00053 -0.00131 -0.00203
At17 -0.00038 0.00098 -0.00116
At18 -0.00266 -0.00145 0.00145
At19 0.00063 -0.00092 -0.00083
At20 -0.00006 -0.00002 -0.00077

At9 moved by 0.01500 0.00000 0.00001
Mg1 0.00021 -0.00039 -0.00023
Mg2 -0.00009 0.00027 -0.00029
Mg3 -0.00033 -0.00013 0.00016
Mg4 0.00007 0.00010 -0.00030
Al1 0.00032 -0.00126 -0.00036
Al2 -0.00157 -0.00109 -0.00186
Al3 0.00091 0.00097 0.00002
Al4 0.02066 0.03164 0.02054
At1 0.00018 -0.00012 -0.00019
At2 0.00030 -0.00035 0.00089
At3 0.00011 -0.00024 0.00054
At4 0.00026 0.00063 -0.00021
At5 0.00379 0.00046 0.00024
At6 -0.00020 0.00013 -0.00049
At7 0.00030 0.00005 0.00163
At8 -0.00036 0.00098 0.00076
At9 -0.03520 -0.03743 -0.02137
At10 -0.00012 0.00045 -0.00060
At11 -0.00039 -0.00010 -0.00250
At12 -0.00087 -0.00075 0.00122
At13 0.00008 -0.00014 0.00061
At14 0.00105 0.00031 0.00212
At15 0.00164 -0.00020 -0.00140
At16 0.00002 -0.00033 -0.00077
At17 -0.00035 0.00127 0.00164
At18 0.00016 0.00031 0.00046
At19 0.00953 0.00508 0.00037
At20 -0.00015 -0.00014 -0.00070

At9 moved by -0.01500 0.00000 -0.00001
Mg1 -0.00022 0.00039 0.00023
Mg2 0.00007 -0.00027 0.00029
Mg3 -0.00023 -0.00029 0.00022
Mg4 0.00050 0.00031 -0.00008
Al1 0.00047 -0.00041 -0.00003
Al2 0.00077 0.00280 0.00228
Al3 -0.00021 0.00067 -0.00051
Al4 -0.02125 -0.03405 -0.02041
At1 -0.00063 0.00037 -0.00227
At2 0.00026 -0.00061 0.00045
At3 0.00024 -0.00040 0.00068
At4 -0.00017 -0.00068 0.00159
At5 -0.00437 0.00059 -0.00158
At6 0.00009 -0.00009 -0.00091
At7 0.00017 -0.00029 0.00077
At8 -0.00100 0.00081 0.00153
At9 0.03463 0.03742 0.02094
At10 -0.00028 0.00019 -0.00062
At11 0.00022 0.00018 0.00077
At12 -0.00062 -0.00088 0.00119
At13 0.00013 0.00025 0.00093
At14 -0.00096 0.00021 -0.00050
At15 -0.00014 0.00184 -0.00101
At16 -0.00011 -0.00018 -0.00085
At17 0.00057 -0.00134 0.00002
At18 0.00031 0.00049 0.00037
At19 -0.00820 -0.00704 -0.00270
At20 -0.00009 0.00002 -0.00081

At9 moved by 0.00000 0.01500 -0.00001
Mg1 0.00035 -0.00053 -0.00028
Mg2 -0.00049 0.00017 -0.00047
Mg3 -0.00015 0.00012 -0.00005
Mg4 0.00018 -0.00010 -0.00048
Al1 0.00022 -0.00054 -0.00009
Al2 0.00270 -0.00193 -0.00068
Al3 0.00051 0.00092 -0.00027
Al4 0.03119 0.06370 0.03613
At1 -0.00012 -0.00049 -0.00229
At2 0.00015 0.00008 0.00054
At3 0.00011 -0.00032 0.00060
At4 0.00071 0.00104 -0.00090
At5 -0.00018 0.00397 -0.00142
At6 -0.00016 0.00014 -0.00046
At7 -0.00002 0.00004 0.00132
At8 -0.00053 0.00084 0.00094
At9 -0.03667 -0.08634 -0.03741
At10 -0.00006 0.00049 -0.00043
At11 -0.00063 0.00009 -0.00059
At12 -0.00070 -0.00088 0.00117
At13 -0.00038 0.00130 0.00241
At14 0.00041 0.00017 0.00128
At15 -0.00096 0.01365 -0.00080
At16 -0.00012 -0.00029 -0.00073
At17 0.00155 0.00107 0.00310
At18 0.00015 0.00033 0.00044
At19 0.00293 0.00355 0.00002
At20 -0.00002 -0.00024 -0.00065

At9 moved by 0.00000 -0.01500 0.00001
Mg1 -0.00035 0.00051 0.00028
Mg2 0.00049 -0.00016 0.00047
Mg3 -0.00040 -0.00054 0.00043
Mg4 0.00038 0.00052 0.00011
Al1 0.00057 -0.00112 -0.00029
Al2 -0.00351 0.00354 0.00109
Al3 0.00018 0.00072 -0.00023
Al4 -0.03380 -0.06808 -0.03770
At1 -0.00033 0.00072 -0.00018
At2 0.00041 -0.00103 0.00080
At3 0.00023 -0.00031 0.00061
At4 -0.00064 -0.00109 0.00230
At5 -0.00036 -0.00293 0.00007
At6 0.00004 -0.00011 -0.00094
At7 0.00049 -0.00028 0.00109
At8 -0.00083 0.00094 0.00136
At9 0.03820 0.08846 0.03860
At10 -0.00033 0.00015 -0.00078
At11 0.00045 0.00001 -0.00109
At12 -0.00078 -0.00075 0.00124
At13 0.00057 -0.00117 -0.00083
At14 -0.00035 0.00034 0.00029
At15 0.00245 -0.01222 -0.00163
At16 0.00003 -0.00023 -0.00088
At17 -0.00136 -0.00114 -0.00144
At18 0.00033 0.00047 0.00040
At19 -0.00157 -0.00534 -0.00230
At20 -0.00021 0.00013 -0.00087

At9 moved by 0.00108 0.00182 0.01485
Mg1 0.00057 0.00043 -0.00061
Mg2 -0.00010 -0.00025 -0.00051
Mg3 -0.00060 -0.00025 -0.00020
Mg4 0.00020 0.00022 -0.00041
Al1 0.00083 -0.00150 -0.00010
Al2 -0.00013 -0.00061 0.00154
Al3 -0.00007 0.00079 -0.00031
Al4 0.02323 0.04288 0.03207
At1 0.00030 -0.00044 0.00136
At2 0.00046 -0.00025 0.00129
At3 0.00004 -0.00033 0.00058
At4 -0.00092 -0.00186 0.00331
At5 0.00095 0.00162 -0.00132
At6 -0.00008 0.00008 -0.00047
At7 0.00017 -0.00004 0.00024
At8 -0.00091 0.00097 0.00111
At9 -0.02780 -0.05051 -0.04481
At10 0.00009 0.00024 -0.00012
At11 -0.00106 0.00022 0.00159
At12 -0.00079 -0.00083 0.00106
At13 -0.00049 0.00154 0.00272
At14 0.00157 0.00038 0.00252
At15 0.00033 0.00261 -0.00304
At16 -0.00004 -0.00021 -0.00069
At17 0.00232 0.00400 0.00517
At18 0.00025 0.00038 0.00035
At19 0.00200 0.00078 -0.00198
At20 -0.00035 -0.00005 -0.00037

At9 moved by -0.00108 -0.00182 -0.01485
Mg1 -0.00056 -0.00043 0.00061
Mg2 0.00009 0.00025 0.00051
Mg3 0.00004 -0.00016 0.00058
Mg4 0.00036 0.00020 0.00004
Al1 -0.00004 -0.00015 -0.00031
Al2 -0.00065 0.00225 -0.00114
Al3 0.00076 0.00085 -0.00021
Al4 -0.02474 -0.04611 -0.03185
At1 -0.00079 0.00073 -0.00390
At2 0.00011 -0.00072 0.00005
At3 0.00030 -0.00031 0.00064
At4 0.00097 0.00176 -0.00185
At5 -0.00151 -0.00064 -0.00004
At6 -0.00003 -0.00005 -0.00093
At7 0.00030 -0.00020 0.00217
At8 -0.00045 0.00082 0.00120
At9 0.02811 0.05126 0.04436
At10 -0.00048 0.00040 -0.00108
At11 0.00095 -0.00013 -0.00335
At12 -0.00069 -0.00080 0.00135
At13 0.00067 -0.00138 -0.00111
At14 -0.00145 0.00015 -0.00087
At15 0.00117 -0.00097 0.00063
At16 -0.00005 -0.00030 -0.00093
At17 -0.00216 -0.00416 -0.00364
At18 0.00023 0.00042 0.00050
At19 -0.00061 -0.00252 -0.00027
At20 0.00010 -0.00006 -0.00113

At11 moved by 0.01500 0.00000 0.00001
Mg1 0.00016 -0.00007 -0.00013
Mg2 0.00009 0.00007 -0.00013
Mg3 -0.00050 -0.00019 0.00021
Mg4 0.00023 0.00019 -0.00015
Al1 -0.00073 -0.00182 -0.00055
Al2 -0.00117 0.00111 -0.00019
Al3 0.00329 0.00121 0.00502
Al4 0.00145 0.00001 0.00058
At1 0.01088 0.00028 -0.00117
At2 0.00034 -0.00023 0.00065
At3 0.00023 -0.00031 0.00058
At4 -0.00005 -0.00005 0.00075
At5 0.00012 0.00038 -0.00017
At6 -0.00005 0.00002 -0.00069
At7 0.00042 -0.00018 0.00146
At8 0.00201 0.00140 -0.00314
At9 -0.00054 -0.00092 -0.00136
At10 -0.00012 0.00040 -0.00066
At11 -0.02285 -0.00011 -0.00611
At12 -0.00041 -0.00239 0.00346
At13 0.00008 0.00007 0.00082
At14 0.00007 0.00025 0.00080
At15 0.00080 0.00060 -0.00120
At16 -0.00002 -0.00031 -0.00087
At17 0.00610 0.00004 0.00070
At18 -0.00022 0.00185 0.00256
At19 0.00053 -0.00126 -0.00058
At20 -0.00018 -0.00004 -0.00054

At11 moved by -0.01500 0.00000 -0.00001
Mg1 -0.00017 0.00007 0.00012
Mg2 -0.00010 -0.00007 0.00012
Mg3 -0.00006 -0.00023 0.00016
Mg4 0.00034 0.00023 -0.00023
Al1 0.00152 0.00018 0.00018
Al2 0.00039 0.00054 0.00057
Al3 -0.00252 0.00049 -0.00473
Al4 -0.00216 -0.00169 -0.00007
At1 -0.01132 0.00020 -0.00127
At2 0.00022 -0.00073 0.00073
At3 0.00012 -0.00033 0.00065
At4 0.00013 0.00001 0.00064
At5 -0.00069 0.00059 -0.00120
At6 -0.00006 0.00000 -0.00071
At7 0.00006 -0.00006 0.00094
At8 -0.00333 0.00036 0.00539
At9 0.00007 0.00016 0.00049
At10 -0.00027 0.00025 -0.00055
At11 0.02250 0.00006 0.00368
At12 -0.00105 0.00078 -0.00104
At13 0.00012 0.00003 0.00072
At14 -0.00001 0.00028 0.00079
At15 0.00070 0.00100 -0.00121
At16 -0.00008 -0.00021 -0.00074
At17 -0.00589 -0.00027 0.00095
At18 0.00070 -0.00107 -0.00168
At19 0.00087 -0.00051 -0.00171
At20 -0.00006 -0.00006 -0.00096

At11 moved by 0.00000 0.01500 -0.00001
Mg1 0.00015 0.00001 0.00002
Mg2 -0.00011 -0.00005 -0.00004
Mg3 -0.00035 -0.00026 0.00020
Mg4 0.00031 0.00029 -0.00016
Al1 0.00139 -0.00077 -0.00016
Al2 -0.00052 0.00347 0.00036
Al3 0.00083 0.00436 0.00893
Al4 -0.00075 -0.00044 0.00051
At1 -0.00027 0.00283 -0.00128
At2 0.00011 -0.00031 0.00064
At3 0.00021 -0.00036 0.00061
At4 0.00007 0.00002 0.00073
At5 -0.00004 -0.00011 -0.00019
At6 -0.00005 0.00001 -0.00070
At7 0.00029 0.00933 0.00130
At8 -0.00083 -0.00006 0.00102
At9 -0.00038 -0.00035 -0.00026
At10 -0.00029 0.00030 -0.00070
At11 -0.00014 -0.02179 -0.00986
At12 -0.00302 0.00071 -0.00246
At13 0.00006 0.00001 0.00074
At14 0.00001 0.00028 0.00078
At15 0.00090 0.00062 -0.00119
At16 0.00004 -0.00025 -0.00073
At17 0.00026 0.00208 0.00045
At18 0.00153 0.00149 0.00431
At19 0.00069 -0.00114 -0.00217
At20 -0.00014 0.00005 -0.00075

At11 moved by 0.00000 -0.01500 0.00001
Mg1 -0.00016 -0.00001 -0.00003
Mg2 0.00010 0.00004 0.00003
Mg3 -0.00021 -0.00016 0.00017
Mg4 0.00026 0.00013 -0.00022
Al1 -0.00060 -0.00088 -0.00019
Al2 -0.00027 -0.00181 0.00005
Al3 -0.00012 -0.00256 -0.00867
Al4 0.00007 -0.00118 0.00000
At1 -0.00018 -0.00258 -0.00118
At2 0.00044 -0.00064 0.00074
At3 0.00014 -0.00028 0.00061
At4 0.00001 -0.00006 0.00066
At5 -0.00054 0.00109 -0.00120
At6 -0.00006 0.00002 -0.00070
At7 0.00017 -0.00957 0.00111
At8 -0.00054 0.00183 0.00131
At9 -0.00010 -0.00043 -0.00062
At10 -0.00010 0.00035 -0.00051
At11 0.00003 0.02163 0.00746
At12 0.00152 -0.00231 0.00484
At13 0.00014 0.00009 0.00080
At14 0.00005 0.00025 0.00081
At15 0.00060 0.00097 -0.00123
At16 -0.00014 -0.00027 -0.00088
At17 -0.00006 -0.00219 0.00119
At18 -0.00108 -0.00072 -0.00347
At19 0.00069 -0.00062 -0.00012
At20 -0.00010 -0.00015 -0.00075

At11 moved by 0.00108 0.00182 0.01485
Mg1 0.00002 -0.00011 -0.00107
Mg2 -0.00005 0.00010 -0.00106
Mg3 -0.00027 -0.00023 -0.00086
Mg4 0.00029 0.00024 -0.00118
Al1 -0.00070 0.00090 0.00657
Al2 -0.00049 0.00156 -0.00134
Al3 0.00592 0.01012 0.12615
Al4 -0.00046 -0.00033 -0.00099
At1 0.00063 0.00046 -0.00591
At2 0.00069 -0.00056 -0.00032
At3 0.00019 -0.00032 0.00110
At4 0.00004 -0.00001 0.00129
At5 0.00081 0.00151 0.00217
At6 -0.00001 0.00003 -0.00039
At7 0.00052 0.00092 0.00155
At8 -0.00440 -0.00028 0.00493
At9 -0.00194 -0.00019 0.00211
At10 -0.00016 0.00023 0.00002
At11 -0.00639 -0.01104 -0.14561
At12 0.00197 -0.00388 0.00496
At13 0.00007 0.00005 0.00127
At14 0.00003 0.00025 0.00122
At15 0.00066 0.00060 -0.00128
At16 0.00000 -0.00018 -0.00022
At17 0.00043 -0.00012 0.00095
At18 0.00115 0.00285 0.00507
At19 0.00166 -0.00255 0.00093
At20 -0.00025 -0.00002 -0.00007

At11 moved by -0.00108 -0.00182 -0.01485
Mg1 -0.00002 0.00011 0.00107
Mg2 0.00004 -0.00010 0.00106
Mg3 -0.00029 -0.00019 0.00124
Mg4 0.00028 0.00018 0.00081
Al1 0.00150 -0.00257 -0.00704
Al2 -0.00029 0.00011 0.00181
Al3 -0.00547 -0.00892 -0.13444
Al4 -0.00024 -0.00129 0.00157
At1 -0.00107 -0.00028 0.00347
At2 -0.00015 -0.00040 0.00170
At3 0.00015 -0.00031 0.00012
At4 0.00004 -0.00004 0.00010
At5 -0.00134 -0.00046 -0.00342
At6 -0.00010 0.00001 -0.00101
At7 -0.00005 -0.00115 0.00080
At8 0.00315 0.00208 -0.00272
At9 0.00139 -0.00061 -0.00290
At10 -0.00023 0.00041 -0.00123
At11 0.00644 0.01156 0.15187
At12 -0.00351 0.00235 -0.00264
At13 0.00013 0.00006 0.00027
At14 0.00004 0.00026 0.00036
At15 0.00085 0.00101 -0.00115
At16 -0.00009 -0.00032 -0.00139
At17 -0.00023 0.00007 0.00064
At18 -0.00072 -0.00214 -0.00434
At19 -0.00023 0.00070 -0.00317
At20 0.00001 -0.00010 -0.00144

At12 moved by 0.01500 0.00000 0.00001
Mg1 -0.00013 -0.00026 0.00015
Mg2 -0.00024 0.00035 0.00029
Mg3 -0.00037 -0.00018 0.00024
Mg4 0.00047 0.00019 -0.00003
Al1 0.03591 -0.00167 -0.01867
Al2 -0.00029 0.00144 0.00005
Al3 0.00486 -0.00524 0.00516
Al4 -0.00060 -0.00081 0.00048
At1 0.00245 0.00026 -0.00522
At2 0.00910 -0.00266 0.00105
At3 0.00017 -0.00026 0.00058
At4 0.00005 -0.00010 0.00070
At5 0.00002 0.00035 -0.00093
At6 0.00030 -0.00074 -0.00178
At7 0.00006 -0.00012 0.00218
At8 0.01479 -0.00007 -0.00050
At9 -0.00037 -0.00036 -0.00045
At10 0.00099 0.00027 0.00093
At11 0.00022 -0.00223 0.00217
At12 -0.07059 0.01287 0.01576
At13 0.00023 0.00013 0.00066
At14 -0.00008 0.00016 0.00064
At15 0.00075 0.00078 -0.00114
At16 0.00000 -0.00030 -0.00086
At17 0.00015 0.00011 0.00072
At18 0.00112 -0.00129 0.00012
At19 0.00093 -0.00099 -0.00094
At20 0.00007 0.00037 -0.00135

At12 moved by -0.01500 0.00000 -0.00001
Mg1 0.00013 0.00026 -0.00015
Mg2 0.00023 -0.00035 -0.00029
Mg3 -0.00019 -0.00023 0.00014
Mg4 0.00009 0.00022 -0.00034
Al1 -0.03769 0.00010 0.01964
Al2 -0.00050 0.00023 0.00035
Al3 -0.00407 0.00650 -0.00549
Al4 -0.00009 -0.00083 0.00002
At1 -0.00290 -0.00002 0.00278
At2 -0.00858 0.00187 0.00029
At3 0.00017 -0.00038 0.00064
At4 0.00003 0.00006 0.00069
At5 -0.00060 0.00063 -0.00043
At6 -0.00041 0.00077 0.00038
At7 0.00041 -0.00012 0.00024
At8 -0.01612 0.00170 0.00283
At9 -0.00011 -0.00042 -0.00039
At10 -0.00140 0.00036 -0.00217
At11 -0.00042 0.00232 -0.00387
At12 0.07165 -0.01425 -0.01486
At13 -0.00002 -0.00002 0.00088
At14 0.00015 0.00036 0.00095
At15 0.00076 0.00083 -0.00127
At16 -0.00010 -0.00021 -0.00075
At17 0.00005 -0.00019 0.00094
At18 -0.00066 0.00211 0.00072
At19 0.00046 -0.00079 -0.00134
At20 -0.00031 -0.00048 -0.00016

At12 moved by 0.00000 0.01500 -0.00001
Mg1 0.00046 -0.00017 0.00035
Mg2 -0.00018 0.00001 0.00019
Mg3 -0.00042 -0.00044 0.00042
Mg4 0.00025 0.00044 0.00014
Al1 0.00791 0.00387 -0.00507
Al2 -0.00042 0.00109 0.00007
Al3 -0.01183 0.03639 -0.01846
Al4 -0.00017 -0.00085 0.00057
At1 -0.00074 -0.00083 -0.00012
At2 -0.00581 0.00397 -0.00003
At3 0.00026 -0.00025 0.00052
At4 0.00002 0.00007 0.00056
At5 -0.00038 0.00045 -0.00073
At6 -0.00055 0.00067 0.00021
At7 0.00061 -0.00038 0.00281
At8 0.00018 0.00171 0.00056
At9 -0.00019 -0.00046 -0.00042
At10 -0.00051 0.00024 -0.00105
At11 -0.00167 0.00155 -0.00407
At12 0.01214 -0.06096 0.02593
At13 0.00007 -0.00008 0.00059
At14 -0.00003 0.00023 0.00069
At15 0.00072 0.00085 -0.00122
At16 -0.00004 -0.00033 -0.00083
At17 -0.00010 -0.00021 0.00067
At18 -0.00075 0.01326 0.00072
At19 0.00079 -0.00059 -0.00104
At20 0.00034 0.00078 -0.00195

At12 moved by 0.00000 -0.01500 0.00001
Mg1 -0.00047 0.00018 -0.00034
Mg2 0.00017 -0.00002 -0.00019
Mg3 -0.00013 0.00003 -0.00004
Mg4 0.00032 -0.00003 -0.00051
Al1 -0.00693 -0.00542 0.00462
Al2 -0.00037 0.00058 0.00032
Al3 0.01361 -0.03645 0.01910
Al4 -0.00053 -0.00080 -0.00006
At1 0.00032 0.00106 -0.00236
At2 0.00628 -0.00491 0.00137
At3 0.00008 -0.00039 0.00070
At4 0.00007 -0.00012 0.00082
At5 -0.00019 0.00052 -0.00062
At6 0.00045 -0.00063 -0.00163
At7 -0.00013 0.00014 -0.00037
At8 -0.00154 0.00005 0.00173
At9 -0.00029 -0.00032 -0.00042
At10 0.00013 0.00039 -0.00015
At11 0.00150 -0.00146 0.00237
At12 -0.01492 0.06113 -0.02455
At13 0.00014 0.00019 0.00095
At14 0.00009 0.00030 0.00090
At15 0.00078 0.00076 -0.00118
At16 -0.00006 -0.00018 -0.00078
At17 0.00030 0.00013 0.00099
At18 0.00127 -0.01263 0.00014
At19 0.00060 -0.00118 -0.00124
At20 -0.00056 -0.00088 0.00041

At12 moved by 0.00108 0.00182 0.01485
Mg1 -0.00030 0.00014 -0.00007
Mg2 -0.00014 -0.00029 -0.00008
Mg3 -0.00004 -0.00025 0.00008
Mg4 0.00038 0.00027 -0.00039
Al1 -0.01715 -0.00286 0.01464
Al2 -0.00002 0.00091 0.00097
Al3 0.00642 -0.01539 0.01487
Al4 -0.00055 -0.00069 0.00064
At1 -0.00436 0.00016 0.00283
At2 0.00171 -0.00127 -0.00046
At3 0.00015 -0.00034 0.00066
At4 0.00012 -0.00009 0.00087
At5 -0.00066 0.00067 -0.00071
At6 -0.00082 0.00132 0.00092
At7 0.00084 0.00090 0.00363
At8 -0.00110 0.00150 -0.00071
At9 -0.00023 -0.00043 -0.00057
At10 0.00149 0.00018 0.00134
At11 0.00199 -0.00357 0.00310
At12 0.01107 0.01786 -0.03951
At13 0.00003 0.00006 0.00098
At14 0.00005 0.00031 0.00090
At15 0.00081 0.00078 -0.00154
At16 -0.00010 -0.00023 -0.00079
At17 0.00008 -0.00003 0.00072
At18 -0.00002 0.00226 -0.00142
At19 0.00092 -0.00094 -0.00110
At20 -0.00060 -0.00092 0.00022

At12 moved by -0.00108 -0.00182 -0.01485
Mg1 0.00030 -0.00014 0.00007
Mg2 0.00013 0.00029 0.00008
Mg3 -0.00052 -0.00017 0.00030
Mg4 0.00018 0.00015 0.00002
Al1 0.01764 0.00118 -0.01520
Al2 -0.00077 0.00076 -0.00055
Al3 -0.00565 0.01677 -0.01551
Al4 -0.00015 -0.00095 -0.00013
At1 0.00384 0.00008 -0.00517
At2 -0.00115 0.00029 0.00186
At3 0.00019 -0.00030 0.00057
At4 -0.00004 0.00005 0.00053
At5 0.00008 0.00029 -0.00066
At6 0.00075 -0.00133 -0.00237
At7 -0.00033 -0.00108 -0.00113
At8 -0.00023 0.00028 0.00303
At9 -0.00025 -0.00035 -0.00029
At10 -0.00194 0.00047 -0.00261
At11 -0.00212 0.00361 -0.00469
At12 -0.01236 -0.01921 0.04204
At13 0.00018 0.00005 0.00057
At14 0.00001 0.00021 0.00070
At15 0.00070 0.00082 -0.00088
At16 0.00000 -0.00028 -0.00080
At17 0.00012 -0.00005 0.00092
At18 0.00049 -0.00145 0.00229
At19 0.00047 -0.00082 -0.00119
At20 0.00038 0.00084 -0.00175

At13 moved by 0.01500 0.00000 0.00001
Mg1 0.00325 -0.00259 -0.00389
Mg2 0.00317 0.00261 -0.00391
Mg3 -0.00036 -0.00029 0.00132
Mg4 0.01114 0.00034 0.00871
Al1 0.00008 -0.00059 -0.00027
Al2 -0.00040 0.00126 0.00032
Al3 0.00050 0.00092 -0.00005
Al4 -0.00022 -0.00086 0.00011
At1 -0.00018 0.00009 -0.00123
At2 0.00035 -0.00061 0.00090
At3 0.01093 -0.00013 0.00062
At4 0.00062 -0.00002 0.00095
At5 0.00074 0.00011 0.00078
At6 0.00410 -0.00011 -0.00608
At7 0.00029 -0.00022 0.00125
At8 -0.00068 0.00081 0.00113
At9 -0.00027 -0.00087 -0.00093
At10 -0.00027 0.00258 0.00192
At11 -0.00011 0.00000 -0.00088
At12 -0.00062 -0.00085 0.00112
At13 -0.04465 -0.00010 -0.00139
At14 0.01105 0.00022 0.00067
At15 0.00095 0.00127 -0.00176
At16 -0.00027 -0.00241 0.00159
At17 0.00004 -0.00006 0.00071
At18 0.00021 0.00050 0.00016
At19 0.00074 -0.00091 -0.00120
At20 -0.00016 -0.00007 -0.00066

At13 moved by -0.01500 0.00000 -0.00001
Mg1 -0.00329 0.00275 0.00401
Mg2 -0.00319 -0.00278 0.00403
Mg3 -0.00019 -0.00013 -0.00098
Mg4 -0.00977 0.00008 -0.00838
Al1 0.00071 -0.00108 -0.00011
Al2 -0.00039 0.00040 0.00007
Al3 0.00019 0.00073 -0.00043
Al4 -0.00047 -0.00079 0.00040
At1 -0.00027 0.00015 -0.00123
At2 0.00021 -0.00035 0.00044
At3 -0.01059 -0.00032 0.00062
At4 -0.00055 -0.00003 0.00044
At5 -0.00133 0.00087 -0.00216
At6 -0.00423 0.00014 0.00474
At7 0.00018 -0.00002 0.00117
At8 -0.00068 0.00097 0.00117
At9 -0.00022 0.00009 0.00009
At10 -0.00015 -0.00195 -0.00315
At11 -0.00006 0.00009 -0.00082
At12 -0.00087 -0.00077 0.00129
At13 0.04425 0.00021 0.00199
At14 -0.01100 0.00011 0.00095
At15 0.00056 0.00035 -0.00065
At16 0.00015 0.00191 -0.00322
At17 0.00017 -0.00002 0.00095
At18 0.00027 0.00030 0.00068
At19 0.00064 -0.00087 -0.00109
At20 -0.00008 -0.00004 -0.00084

At13 moved by 0.00000 0.01500 -0.00001
Mg1 -0.00403 0.00762 0.00627
Mg2 0.00364 0.00681 -0.00590
Mg3 -0.00031 -0.00257 0.00013
Mg4 0.00034 0.00303 -0.00021
Al1 0.00053 -0.00084 -0.00029
Al2 -0.00058 0.00090 0.00022
Al3 0.00033 0.00107 -0.00023
Al4 -0.00045 -0.00116 0.00035
At1 -0.00024 0.00013 -0.00128
At2 0.00017 -0.00032 0.00076
At3 0.00036 0.00283 0.00116
At4 0.00002 0.01435 0.00092
At5 -0.00035 0.00040 -0.00079
At6 0.00001 -0.00181 -0.00080
At7 0.00030 -0.00015 0.00115
At8 -0.00075 0.00095 0.00118
At9 -0.00043 0.00083 0.00092
At10 0.00217 0.00280 0.00406
At11 -0.00007 0.00001 -0.00086
At12 -0.00067 -0.00096 0.00121
At13 0.00021 -0.04113 0.00004
At14 -0.00002 0.00346 0.00027
At15 0.00120 0.00166 -0.00223
At16 -0.00230 0.00235 -0.00545
At17 0.00011 0.00007 0.00087
At18 0.00015 0.00021 0.00043
At19 0.00075 -0.00097 -0.00117
At20 -0.00013 0.00042 -0.00074

At13 moved by 0.00000 -0.01500 0.00001
Mg1 0.00371 -0.00718 -0.00583
Mg2 -0.00395 -0.00724 0.00633
Mg3 -0.00026 0.00215 0.00023
Mg4 0.00016 -0.00261 -0.00020
Al1 0.00026 -0.00083 -0.00009
Al2 -0.00021 0.00076 0.00019
Al3 0.00036 0.00058 -0.00026
Al4 -0.00024 -0.00048 0.00016
At1 -0.00020 0.00010 -0.00120
At2 0.00039 -0.00065 0.00055
At3 -0.00001 -0.00345 0.00006
At4 0.00005 -0.01440 0.00049
At5 -0.00024 0.00059 -0.00052
At6 -0.00008 0.00185 -0.00064
At7 0.00018 -0.00009 0.00129
At8 -0.00061 0.00084 0.00112
At9 -0.00005 -0.00164 -0.00176
At10 -0.00254 -0.00218 -0.00522
At11 -0.00011 0.00008 -0.00086
At12 -0.00082 -0.00068 0.00119
At13 0.00056 0.04121 0.00068
At14 0.00009 -0.00295 0.00133
At15 0.00033 -0.00002 -0.00020
At16 0.00223 -0.00285 0.00387
At17 0.00009 -0.00014 0.00081
At18 0.00033 0.00059 0.00037
At19 0.00064 -0.00082 -0.00112
At20 -0.00012 -0.00054 -0.00077

At13 moved by 0.00108 0.00182 0.01485
Mg1 -0.00532 0.00952 0.01280
Mg2 -0.00426 -0.00752 0.01110
Mg3 -0.00095 -0.00051 0.00397
Mg4 0.01372 0.00058 0.01427
Al1 0.00036 -0.00066 -0.00120
Al2 -0.00001 0.00121 -0.00031
Al3 0.00028 0.00083 -0.00125
Al4 -0.00122 -0.00085 -0.00020
At1 -0.00021 0.00011 -0.00077
At2 0.00028 -0.00061 0.00117
At3 0.00079 -0.00034 -0.00159
At4 0.00030 0.00151 -0.00150
At5 0.00110 -0.00006 0.00098
At6 -0.00524 -0.00007 0.00424
At7 0.00019 -0.00021 0.00182
At8 -0.00072 0.00095 0.00120
At9 -0.00041 0.00130 0.00140
At10 0.00272 0.00543 0.00490
At11 -0.00003 0.00001 -0.00035
At12 -0.00084 -0.00100 0.00144
At13 -0.00484 -0.00538 -0.05304
At14 0.00066 0.00111 -0.00168
At15 0.00023 -0.00022 -0.00022
At16 0.00219 -0.00475 0.00355
At17 0.00031 -0.00002 0.00149
At18 0.00027 0.00048 0.00077
At19 0.00065 -0.00086 -0.00114
At20 -0.00003 0.00001 -0.00181

At13 moved by -0.00108 -0.00182 -0.01485
Mg1 0.00502 -0.00903 -0.01254
Mg2 0.00409 0.00723 -0.01101
Mg3 0.00040 0.00010 -0.00359
Mg4 -0.01251 -0.00018 -0.01435
Al1 0.00043 -0.00100 0.00084
Al2 -0.00080 0.00044 0.00070
Al3 0.00041 0.00081 0.00078
Al4 0.00056 -0.00079 0.00070
At1 -0.00024 0.00013 -0.00168
At2 0.00027 -0.00035 0.00019
At3 -0.00044 -0.00035 0.00283
At4 -0.00023 -0.00156 0.00292
At5 -0.00173 0.00104 -0.00240
At6 0.00503 0.00010 -0.00552
At7 0.00028 -0.00003 0.00059
At8 -0.00063 0.00082 0.00110
At9 -0.00005 -0.00214 -0.00233
At10 -0.00305 -0.00469 -0.00595
At11 -0.00014 0.00009 -0.00134
At12 -0.00065 -0.00061 0.00097
At13 0.00488 0.00531 0.05371
At14 -0.00060 -0.00055 0.00331
At15 0.00129 0.00185 -0.00222
At16 -0.00224 0.00416 -0.00506
At17 -0.00011 -0.00006 0.00015
At18 0.00020 0.00030 0.00008
At19 0.00073 -0.00091 -0.00116
At20 -0.00021 -0.00012 0.00032

At14 moved by 0.01500 0.00000 0.00001
Mg1 -0.00009 0.00004 0.00115
Mg2 0.01061 -0.00006 0.00867
Mg3 0.00303 0.00259 -0.00386
Mg4 0.00355 -0.00257 -0.00417
Al1 0.00084 -0.00087 -0.00018
Al2 -0.00028 0.00088 0.00007
Al3 0.00012 0.00096 -0.00030
Al4 -0.00034 -0.00124 0.00038
At1 -0.00031 0.00016 -0.00127
At2 0.00015 -0.00039 0.00065
At3 0.00075 -0.00035 0.00088
At4 0.01101 -0.00022 0.00068
At5 -0.00032 0.00094 -0.00117
At6 -0.00022 0.00234 0.00180
At7 0.00018 -0.00013 0.00110
At8 -0.00068 0.00091 0.00121
At9 0.00075 -0.00002 0.00098
At10 -0.00025 0.00030 -0.00050
At11 -0.00005 0.00002 -0.00086
At12 -0.00086 -0.00088 0.00124
At13 0.01112 0.00010 0.00062
At14 -0.04466 0.00029 -0.00103
At15 0.00081 0.00082 -0.00126
At16 0.00414 -0.00037 -0.00621
At17 0.00013 0.00005 0.00088
At18 0.00031 0.00033 0.00041
At19 0.00089 -0.00133 -0.00168
At20 -0.00034 -0.00232 0.00177

At14 moved by -0.01500 0.00000 -0.00001
Mg1 0.00010 -0.00004 -0.00119
Mg2 -0.00982 0.00006 -0.00798
Mg3 -0.00361 -0.00318 0.00435
Mg4 -0.00301 0.00316 0.00392
Al1 -0.00005 -0.00079 -0.00020
Al2 -0.00051 0.00078 0.00033
Al3 0.00058 0.00069 -0.00018
Al4 -0.00035 -0.00041 0.00013
At1 -0.00014 0.00008 -0.00119
At2 0.00041 -0.00058 0.00069
At3 -0.00042 -0.00028 0.00034
At4 -0.01094 -0.00002 0.00072
At5 -0.00027 0.00003 -0.00018
At6 0.00009 -0.00232 -0.00321
At7 0.00029 -0.00011 0.00132
At8 -0.00067 0.00087 0.00109
At9 -0.00125 -0.00077 -0.00186
At10 -0.00014 0.00034 -0.00071
At11 -0.00013 0.00007 -0.00084
At12 -0.00063 -0.00075 0.00117
At13 -0.01093 0.00020 0.00094
At14 0.04412 0.00022 0.00169
At15 0.00070 0.00079 -0.00115
At16 -0.00426 -0.00014 0.00466
At17 0.00007 -0.00013 0.00079
At18 0.00017 0.00047 0.00043
At19 0.00050 -0.00045 -0.00061
At20 0.00007 0.00222 -0.00329

At14 moved by 0.00000 0.01500 -0.00001
Mg1 0.00002 -0.00237 0.00007
Mg2 -0.00004 0.00282 0.00006
Mg3 0.00357 0.00731 -0.00594
Mg4 -0.00386 0.00768 0.00626
Al1 0.00040 -0.00108 -0.00020
Al2 -0.00029 0.00051 0.00011
Al3 0.00048 0.00081 -0.00041
Al4 -0.00017 -0.00076 0.00024
At1 -0.00024 0.00017 -0.00123
At2 0.00018 -0.00037 0.00062
At3 0.00022 0.01407 0.00038
At4 -0.00014 0.00313 0.00017
At5 -0.00011 0.00168 -0.00195
At6 0.00236 0.00282 0.00418
At7 0.00021 -0.00002 0.00121
At8 -0.00061 0.00100 0.00122
At9 -0.00020 -0.00049 -0.00028
At10 -0.00017 0.00078 -0.00064
At11 -0.00011 0.00006 -0.00086
At12 -0.00084 -0.00085 0.00126
At13 0.00016 0.00327 0.00122
At14 0.00034 -0.04163 0.00062
At15 0.00071 0.00073 -0.00117
At16 -0.00014 -0.00205 -0.00075
At17 0.00005 -0.00003 0.00091
At18 0.00017 0.00038 0.00046
At19 0.00029 -0.00009 -0.00018
At20 -0.00228 0.00254 -0.00540

At14 moved by 0.00000 -0.01500 0.00001
Mg1 -0.00003 0.00237 -0.00009
Mg2 -0.00002 -0.00282 -0.00010
Mg3 -0.00445 -0.00818 0.00677
Mg4 0.00411 -0.00681 -0.00619
Al1 0.00039 -0.00058 -0.00019
Al2 -0.00050 0.00116 0.00030
Al3 0.00021 0.00083 -0.00009
Al4 -0.00053 -0.00088 0.00028
At1 -0.00021 0.00007 -0.00125
At2 0.00038 -0.00060 0.00069
At3 0.00011 -0.01472 0.00086
At4 0.00023 -0.00319 0.00122
At5 -0.00047 -0.00068 0.00060
At6 -0.00244 -0.00279 -0.00553
At7 0.00026 -0.00022 0.00123
At8 -0.00075 0.00079 0.00108
At9 -0.00029 -0.00031 -0.00052
At10 -0.00022 -0.00015 -0.00057
At11 -0.00007 0.00003 -0.00086
At12 -0.00065 -0.00079 0.00114
At13 0.00005 -0.00314 0.00033
At14 0.00030 0.04217 0.00009
At15 0.00081 0.00089 -0.00123
At16 0.00008 0.00154 -0.00091
At17 0.00016 -0.00005 0.00076
At18 0.00031 0.00043 0.00035
At19 0.00111 -0.00171 -0.00213
At20 0.00206 -0.00266 0.00393

At14 moved by 0.00108 0.00182 0.01485
Mg1 -0.00065 -0.00027 0.00382
Mg2 0.01314 0.00038 0.01421
Mg3 -0.00467 -0.00809 0.01157
Mg4 -0.00508 0.00968 0.01240
Al1 0.00039 -0.00084 -0.00105
Al2 -0.00121 0.00079 -0.00028
Al3 0.00038 0.00090 -0.00124
Al4 0.00007 -0.00117 -0.00024
At1 -0.00019 0.00015 -0.00064
At2 0.00047 -0.00070 0.00089
At3 0.00044 0.00161 -0.00164
At4 0.00060 0.00073 -0.00166
At5 -0.00042 -0.00087 0.00079
At6 0.00282 0.00538 0.00500
At7 0.00043 -0.00013 0.00185
At8 -0.00067 0.00103 0.00134
At9 0.00111 0.00011 0.00120
At10 -0.00015 0.00040 -0.00165
At11 -0.00008 0.00003 -0.00041
At12 -0.00092 -0.00091 0.00134
At13 0.00076 -0.00011 -0.00159
At14 -0.00455 -0.00469 -0.05247
At15 0.00069 0.00076 -0.00120
At16 -0.00519 -0.00040 0.00416
At17 0.00004 0.00004 0.00142
At18 0.00027 0.00046 0.00054
At19 0.00011 0.00028 0.00002
At20 0.00200 -0.00456 0.00361

At14 moved by -0.00108 -0.00182 -0.01485
Mg1 0.00066 0.00027 -0.00381
Mg2 -0.01252 -0.00040 -0.01394
Mg3 0.00394 0.00738 -0.01111
Mg4 0.00535 -0.00877 -0.01252
Al1 0.00040 -0.00082 0.00069
Al2 0.00045 0.00088 0.00067
Al3 0.00031 0.00075 0.00077
Al4 -0.00078 -0.00045 0.00073
At1 -0.00026 0.00008 -0.00180
At2 0.00008 -0.00026 0.00047
At3 -0.00010 -0.00225 0.00290
At4 -0.00053 -0.00073 0.00308
At5 -0.00015 0.00188 -0.00219
At6 -0.00287 -0.00523 -0.00624
At7 0.00003 -0.00011 0.00055
At8 -0.00068 0.00073 0.00096
At9 -0.00164 -0.00091 -0.00212
At10 -0.00024 0.00023 0.00045
At11 -0.00010 0.00006 -0.00128
At12 -0.00056 -0.00070 0.00107
At13 -0.00055 0.00017 0.00316
At14 0.00445 0.00500 0.05331
At15 0.00081 0.00084 -0.00122
At16 0.00499 -0.00012 -0.00565
At17 0.00017 -0.00012 0.00023
At18 0.00020 0.00033 0.00031
At19 0.00129 -0.00210 -0.00236
At20 -0.00220 0.00437 -0.00501
```

### The stretched cell

Its vectors, as rows in Å, are:

```
 7.4173  -0.0013   0.0025
 0.0017   8.6951  -0.0050
 1.2938   2.1920  17.9917
```

It returned this stress in GPa, positive in tension:

```
 0.1499   0.0002  -0.0005
 0.0002   0.1589   0.0010
-0.0005   0.0010   0.1496
```

So its pressure is -0.1510 GPa from the relaxed cell's -0.0018, at a volume +1.20% from it. The largest force left on an atom is 1.5 meV/Å. Its displaced cells returned these forces in eV/Å, with the shifts in Å:

```
at rest
Mg1 0.00000 0.00000 0.00000
Mg2 0.00000 0.00000 0.00000
Mg3 -0.00028 -0.00021 0.00019
Mg4 0.00028 0.00021 -0.00019
Al1 0.00036 -0.00079 -0.00038
Al2 -0.00036 0.00079 0.00038
Al3 0.00032 0.00076 -0.00042
Al4 -0.00032 -0.00076 0.00042
At1 -0.00021 0.00009 -0.00093
At2 0.00028 -0.00049 0.00064
At3 0.00017 -0.00032 0.00058
At4 0.00003 -0.00001 0.00063
At5 -0.00028 0.00049 -0.00064
At6 -0.00003 0.00001 -0.00063
At7 0.00021 -0.00009 0.00093
At8 -0.00067 0.00087 0.00106
At9 -0.00022 -0.00038 -0.00035
At10 -0.00017 0.00032 -0.00058
At11 -0.00008 0.00008 -0.00055
At12 -0.00076 -0.00076 0.00111
At13 0.00009 0.00003 0.00069
At14 0.00003 0.00024 0.00075
At15 0.00076 0.00076 -0.00111
At16 -0.00003 -0.00024 -0.00075
At17 0.00008 -0.00008 0.00055
At18 0.00022 0.00038 0.00035
At19 0.00067 -0.00087 -0.00106
At20 -0.00009 -0.00003 -0.00069

Mg1 moved by 0.01500 0.00000 0.00001
Mg1 -0.04447 -0.00158 -0.00093
Mg2 -0.00530 0.00013 0.00567
Mg3 0.00862 -0.00022 -0.00319
Mg4 0.00918 0.00013 -0.00357
Al1 0.00053 -0.00093 0.00010
Al2 -0.00019 0.00065 0.00085
Al3 -0.00032 -0.00011 -0.00072
Al4 -0.00096 -0.00164 0.00013
At1 -0.00028 0.00016 -0.00095
At2 0.00025 -0.00061 0.00033
At3 0.00902 -0.00027 0.01195
At4 0.00385 0.00435 -0.00487
At5 -0.00030 0.00038 -0.00094
At6 0.00377 0.00424 -0.00603
At7 0.00015 -0.00002 0.00091
At8 -0.00051 0.00090 0.00113
At9 -0.00001 -0.00003 0.00011
At10 0.00950 0.00037 0.01146
At11 0.00008 0.00024 -0.00058
At12 -0.00087 -0.00032 0.00080
At13 0.00328 -0.00352 -0.00403
At14 -0.00009 0.00027 0.00007
At15 0.00065 0.00120 -0.00143
At16 -0.00015 -0.00022 -0.00142
At17 0.00024 0.00007 0.00053
At18 0.00044 0.00072 0.00082
At19 0.00083 -0.00084 -0.00098
At20 0.00307 -0.00348 -0.00533

Mg1 moved by 0.00000 0.01500 -0.00001
Mg1 -0.00160 -0.04177 0.00237
Mg2 -0.00012 0.01189 0.00006
Mg3 -0.00026 -0.00028 0.00022
Mg4 0.00030 0.00016 -0.00016
Al1 0.00038 -0.00125 -0.00038
Al2 -0.00034 0.00033 0.00038
Al3 0.00071 0.00072 -0.00082
Al4 0.00007 -0.00081 0.00002
At1 -0.00024 0.00018 -0.00091
At2 0.00021 -0.00020 0.00072
At3 0.00025 0.00260 0.00050
At4 0.00361 0.00838 -0.00917
At5 -0.00034 0.00079 -0.00055
At6 0.00322 0.00791 -0.00995
At7 0.00019 0.00000 0.00095
At8 -0.00066 0.00111 0.00103
At9 -0.00057 -0.00084 0.00015
At10 -0.00019 0.00324 -0.00075
At11 -0.00014 0.00009 -0.00066
At12 -0.00099 -0.00092 0.00126
At13 -0.00209 0.00666 0.00866
At14 0.00006 -0.00218 0.00075
At15 0.00052 0.00060 -0.00096
At16 0.00000 -0.00267 -0.00075
At17 0.00002 -0.00008 0.00045
At18 -0.00012 -0.00008 0.00086
At19 0.00068 -0.00063 -0.00108
At20 -0.00256 0.00704 0.00770

Mg1 moved by 0.00107 0.00181 0.01485
Mg1 -0.00425 -0.00283 -0.04531
Mg2 0.00527 0.00131 -0.01297
Mg3 -0.00299 -0.00022 -0.01226
Mg4 -0.00243 0.00019 -0.01263
Al1 0.00004 -0.00090 0.00153
Al2 -0.00069 0.00068 0.00229
Al3 0.00069 0.00071 0.00143
Al4 0.00005 -0.00081 0.00227
At1 -0.00019 0.00009 -0.00191
At2 0.00024 -0.00023 0.00025
At3 0.00825 -0.00007 0.01424
At4 -0.00352 -0.00505 0.01174
At5 -0.00031 0.00076 -0.00101
At6 -0.00370 -0.00522 0.01054
At7 0.00024 -0.00008 -0.00005
At8 -0.00051 0.00060 0.00078
At9 -0.00047 -0.00069 -0.00081
At10 0.00843 0.00056 0.01334
At11 -0.00018 0.00011 -0.00161
At12 -0.00064 -0.00043 0.00095
At13 -0.00343 0.00582 0.01307
At14 0.00118 0.00003 0.00444
At15 0.00088 0.00110 -0.00127
At16 0.00113 -0.00045 0.00292
At17 -0.00003 -0.00006 -0.00051
At18 -0.00002 0.00007 -0.00011
At19 0.00083 -0.00115 -0.00133
At20 -0.00386 0.00614 0.01194

Mg2 moved by 0.01500 0.00000 0.00001
Mg1 -0.00530 -0.00011 0.00572
Mg2 -0.04429 0.00104 -0.00172
Mg3 0.00862 -0.00021 -0.00315
Mg4 0.00918 0.00027 -0.00353
Al1 0.00129 -0.00087 -0.00028
Al2 0.00056 0.00071 0.00048
Al3 -0.00017 0.00138 -0.00067
Al4 -0.00081 -0.00015 0.00017
At1 -0.00039 0.00007 -0.00088
At2 0.00006 -0.00039 0.00056
At3 -0.00003 -0.00035 -0.00006
At4 0.00365 -0.00399 -0.00450
At5 -0.00049 0.00059 -0.00071
At6 0.00357 -0.00386 -0.00566
At7 0.00003 -0.00011 0.00098
At8 -0.00073 0.00100 0.00128
At9 -0.00029 -0.00084 -0.00038
At10 -0.00037 0.00030 -0.00121
At11 0.00002 -0.00001 -0.00060
At12 -0.00097 -0.00092 0.00101
At13 0.00320 0.00351 -0.00397
At14 0.00921 0.00024 0.01217
At15 0.00054 0.00060 -0.00122
At16 0.00998 -0.00024 0.01134
At17 0.00017 -0.00018 0.00050
At18 0.00017 -0.00008 0.00033
At19 0.00061 -0.00074 -0.00083
At20 0.00299 0.00334 -0.00526

Mg2 moved by 0.00000 0.01500 -0.00001
Mg1 0.00012 0.01189 -0.00013
Mg2 0.00103 -0.04053 -0.00138
Mg3 -0.00029 -0.00024 0.00017
Mg4 0.00027 0.00015 -0.00021
Al1 0.00031 -0.00037 -0.00038
Al2 -0.00042 0.00121 0.00037
Al3 -0.00005 0.00085 -0.00004
Al4 -0.00070 -0.00068 0.00080
At1 -0.00019 0.00002 -0.00096
At2 0.00037 -0.00077 0.00058
At3 0.00015 -0.00274 0.00061
At4 -0.00297 0.00700 0.00935
At5 -0.00018 0.00022 -0.00069
At6 -0.00335 0.00749 0.00855
At7 0.00024 -0.00016 0.00090
At8 -0.00069 0.00062 0.00104
At9 0.00003 -0.00023 -0.00064
At10 -0.00019 -0.00209 -0.00055
At11 -0.00001 0.00004 -0.00048
At12 -0.00043 -0.00073 0.00081
At13 0.00258 0.00676 -0.00757
At14 0.00002 0.00321 0.00083
At15 0.00108 0.00079 -0.00141
At16 -0.00014 0.00272 -0.00076
At17 0.00014 -0.00012 0.00063
At18 0.00048 0.00053 0.00006
At19 0.00065 -0.00111 -0.00107
At20 0.00211 0.00626 -0.00852

Mg2 moved by 0.00107 0.00181 0.01485
Mg1 0.00525 0.00148 -0.01299
Mg2 -0.00471 -0.00621 -0.04511
Mg3 -0.00294 -0.00023 -0.01225
Mg4 -0.00239 0.00019 -0.01263
Al1 0.00021 -0.00076 0.00130
Al2 -0.00052 0.00082 0.00206
Al3 0.00061 0.00112 0.00153
Al4 -0.00003 -0.00041 0.00238
At1 -0.00020 0.00005 -0.00196
At2 0.00017 -0.00022 0.00041
At3 0.00145 -0.00070 0.00428
At4 -0.00400 0.00650 0.01333
At5 -0.00038 0.00077 -0.00085
At6 -0.00431 0.00693 0.01232
At7 0.00022 -0.00013 -0.00010
At8 -0.00063 0.00063 0.00089
At9 -0.00047 -0.00085 -0.00083
At10 0.00112 -0.00006 0.00310
At11 -0.00018 0.00004 -0.00157
At12 -0.00047 -0.00060 0.00092
At13 -0.00296 -0.00429 0.01108
At14 0.00810 0.00068 0.01462
At15 0.00105 0.00093 -0.00130
At16 0.00857 0.00019 0.01339
At17 -0.00003 -0.00013 -0.00047
At18 -0.00001 -0.00010 -0.00013
At19 0.00072 -0.00112 -0.00121
At20 -0.00326 -0.00455 0.00977

Mg3 moved by 0.01500 0.00000 0.00001
Mg1 0.00889 -0.00002 -0.00338
Mg2 0.00889 0.00002 -0.00333
Mg3 -0.04465 0.00008 -0.00112
Mg4 -0.00501 0.00021 0.00551
Al1 -0.00015 -0.00140 -0.00066
Al2 -0.00097 0.00165 0.00010
Al3 0.00127 0.00088 -0.00032
Al4 -0.00016 -0.00065 0.00089
At1 -0.00007 0.00017 -0.00097
At2 0.00022 -0.00003 0.00061
At3 0.00389 -0.00450 -0.00483
At4 0.00862 -0.00012 0.01176
At5 -0.00007 0.00016 -0.00016
At6 -0.00026 0.00003 -0.00123
At7 0.00031 -0.00023 0.00091
At8 -0.00089 0.00103 0.00095
At9 -0.00027 -0.00027 -0.00068
At10 0.00339 0.00405 -0.00555
At11 -0.00027 0.00001 -0.00053
At12 -0.00084 -0.00090 0.00135
At13 -0.00001 0.00001 0.00001
At14 0.00326 0.00392 -0.00408
At15 0.00093 0.00072 -0.00104
At16 0.00316 -0.00380 -0.00544
At17 0.00003 -0.00006 0.00055
At18 0.00001 0.00028 0.00029
At19 0.00056 -0.00130 -0.00136
At20 0.01016 0.00006 0.01167

Mg3 moved by -0.01500 0.00000 -0.00001
Mg1 -0.00890 -0.00004 0.00338
Mg2 -0.00890 0.00005 0.00333
Mg3 0.04408 -0.00049 0.00147
Mg4 0.00557 0.00021 -0.00588
Al1 0.00087 -0.00018 -0.00010
Al2 0.00025 -0.00007 0.00065
Al3 -0.00062 0.00065 -0.00053
Al4 -0.00049 -0.00088 -0.00005
At1 -0.00035 0.00000 -0.00090
At2 0.00035 -0.00096 0.00065
At3 -0.00355 0.00375 0.00588
At4 -0.00937 0.00010 -0.01113
At5 -0.00048 0.00084 -0.00112
At6 0.00017 -0.00001 0.00000
At7 0.00012 0.00005 0.00094
At8 -0.00045 0.00071 0.00114
At9 -0.00017 -0.00049 -0.00004
At10 -0.00375 -0.00352 0.00447
At11 0.00013 0.00016 -0.00060
At12 -0.00067 -0.00063 0.00086
At13 0.00019 0.00006 0.00138
At14 -0.00320 -0.00333 0.00548
At15 0.00058 0.00079 -0.00120
At16 -0.00324 0.00342 0.00401
At17 0.00013 -0.00010 0.00054
At18 0.00044 0.00047 0.00039
At19 0.00078 -0.00044 -0.00077
At20 -0.00953 -0.00012 -0.01236

Mg3 moved by 0.00000 0.01500 -0.00001
Mg1 -0.00004 -0.00004 0.00000
Mg2 0.00003 -0.00006 -0.00001
Mg3 -0.00001 -0.04135 -0.00025
Mg4 0.00028 0.01210 -0.00017
Al1 0.00074 -0.00076 -0.00077
Al2 -0.00075 0.00078 0.00078
Al3 0.00039 0.00118 -0.00039
Al4 -0.00034 -0.00122 0.00039
At1 -0.00029 0.00010 -0.00104
At2 0.00003 -0.00033 0.00092
At3 -0.00295 0.00741 0.00979
At4 0.00000 0.00292 0.00073
At5 0.00007 0.00003 -0.00117
At6 0.00001 -0.00242 -0.00065
At7 0.00030 -0.00014 0.00103
At8 -0.00101 0.00091 0.00134
At9 -0.00015 -0.00006 -0.00043
At10 0.00262 0.00698 -0.00901
At11 -0.00006 0.00003 -0.00057
At12 -0.00074 -0.00099 0.00110
At13 0.00002 -0.00238 0.00069
At14 0.00271 0.00766 -0.00797
At15 0.00075 0.00098 -0.00109
At16 -0.00268 0.00670 0.00763
At17 0.00006 -0.00001 0.00056
At18 0.00013 0.00008 0.00039
At19 0.00092 -0.00103 -0.00122
At20 -0.00004 0.00293 -0.00071

Mg3 moved by 0.00000 -0.01500 0.00001
Mg1 0.00004 0.00007 0.00000
Mg2 -0.00004 0.00003 0.00001
Mg3 -0.00055 0.04097 0.00067
Mg4 0.00028 -0.01169 -0.00021
Al1 -0.00001 -0.00082 0.00001
Al2 0.00003 0.00080 -0.00003
Al3 0.00026 0.00035 -0.00045
Al4 -0.00030 -0.00031 0.00045
At1 -0.00013 0.00007 -0.00084
At2 0.00053 -0.00065 0.00034
At3 0.00359 -0.00853 -0.00912
At4 0.00017 -0.00293 0.00063
At5 -0.00062 0.00097 -0.00012
At6 -0.00010 0.00243 -0.00059
At7 0.00013 -0.00005 0.00082
At8 -0.00033 0.00083 0.00075
At9 -0.00030 -0.00069 -0.00029
At10 -0.00326 -0.00679 0.00828
At11 -0.00009 0.00014 -0.00056
At12 -0.00077 -0.00054 0.00111
At13 0.00016 0.00244 0.00072
At14 -0.00237 -0.00672 0.00901
At15 0.00077 0.00053 -0.00115
At16 0.00232 -0.00674 -0.00870
At17 0.00010 -0.00016 0.00053
At18 0.00032 0.00067 0.00030
At19 0.00042 -0.00071 -0.00091
At20 -0.00027 -0.00300 -0.00075

Mg3 moved by 0.00107 0.00181 0.01485
Mg1 -0.00271 0.00002 -0.01244
Mg2 -0.00267 -0.00003 -0.01244
Mg3 -0.00469 -0.00562 -0.04517
Mg4 0.00555 0.00166 -0.01316
Al1 0.00073 -0.00114 0.00149
Al2 -0.00008 0.00082 0.00233
Al3 0.00020 0.00084 0.00126
Al4 -0.00066 -0.00079 0.00232
At1 -0.00032 0.00013 -0.00198
At2 -0.00002 0.00003 0.00021
At3 -0.00406 0.00648 0.01395
At4 0.00786 0.00038 0.01409
At5 -0.00043 0.00069 -0.00122
At6 0.00128 -0.00022 0.00308
At7 0.00011 -0.00012 -0.00009
At8 -0.00046 0.00071 0.00092
At9 -0.00025 -0.00057 -0.00075
At10 -0.00351 -0.00451 0.01000
At11 -0.00007 0.00008 -0.00158
At12 -0.00071 -0.00058 0.00095
At13 0.00121 -0.00030 0.00437
At14 -0.00312 -0.00422 0.01137
At15 0.00092 0.00109 -0.00137
At16 -0.00390 0.00607 0.01166
At17 0.00011 -0.00005 -0.00043
At18 0.00009 0.00004 0.00014
At19 0.00085 -0.00125 -0.00125
At20 0.00876 0.00033 0.01370

Mg3 moved by -0.00107 -0.00181 -0.01485
Mg1 0.00271 -0.00002 0.01245
Mg2 0.00266 0.00003 0.01243
Mg3 0.00408 0.00524 0.04556
Mg4 -0.00499 -0.00124 0.01278
Al1 -0.00001 -0.00044 -0.00225
Al2 -0.00063 0.00076 -0.00157
Al3 0.00046 0.00069 -0.00211
Al4 0.00001 -0.00074 -0.00148
At1 -0.00010 0.00004 0.00012
At2 0.00058 -0.00102 0.00104
At3 0.00465 -0.00755 -0.01307
At4 -0.00830 -0.00040 -0.01307
At5 -0.00011 0.00031 -0.00006
At6 -0.00136 0.00023 -0.00433
At7 0.00032 -0.00006 0.00193
At8 -0.00088 0.00103 0.00116
At9 -0.00019 -0.00019 0.00004
At10 0.00306 0.00496 -0.01112
At11 -0.00008 0.00009 0.00047
At12 -0.00080 -0.00095 0.00125
At13 -0.00104 0.00037 -0.00296
At14 0.00328 0.00489 -0.00996
At15 0.00060 0.00043 -0.00087
At16 0.00360 -0.00617 -0.01293
At17 0.00005 -0.00012 0.00151
At18 0.00036 0.00071 0.00054
At19 0.00049 -0.00050 -0.00088
At20 -0.00842 -0.00041 -0.01480

Al1 moved by 0.01500 0.00000 0.00001
Mg1 0.00017 0.00002 -0.00034
Mg2 0.00092 -0.00006 -0.00021
Mg3 -0.00079 0.00017 0.00055
Mg4 -0.00033 -0.00018 0.00018
Al1 -0.07987 0.01924 -0.01298
Al2 -0.00135 0.00094 0.00055
Al3 0.01668 -0.01090 0.00453
Al4 0.00033 -0.00068 0.00011
At1 0.00294 -0.00038 0.00416
At2 0.02106 -0.03216 0.01877
At3 0.00031 -0.00032 0.00049
At4 -0.00020 -0.00014 0.00067
At5 0.00023 0.00035 -0.00106
At6 -0.00010 0.00028 -0.00025
At7 0.00189 0.00031 0.00074
At8 0.00379 0.01311 0.00810
At9 -0.00030 -0.00053 0.00006
At10 -0.00011 0.00032 -0.00063
At11 -0.00126 0.00110 -0.00172
At12 0.03616 0.00648 -0.02017
At13 -0.00022 0.00016 0.00067
At14 0.00044 0.00025 0.00071
At15 0.00087 0.00072 -0.00079
At16 0.00006 -0.00015 -0.00152
At17 -0.00065 -0.00020 0.00051
At18 -0.00101 0.00351 0.00033
At19 0.00043 -0.00105 -0.00125
At20 -0.00011 -0.00021 -0.00031

Al1 moved by -0.01500 0.00000 -0.00001
Mg1 -0.00017 -0.00002 0.00034
Mg2 -0.00093 0.00006 0.00021
Mg3 0.00023 -0.00058 -0.00018
Mg4 0.00089 0.00060 -0.00056
Al1 0.07774 -0.02090 0.01500
Al2 0.00062 0.00064 0.00023
Al3 -0.01594 0.01233 -0.00540
Al4 -0.00097 -0.00085 0.00073
At1 -0.00341 0.00060 -0.00687
At2 -0.02032 0.03175 -0.01786
At3 0.00002 -0.00032 0.00064
At4 0.00025 0.00012 0.00061
At5 -0.00077 0.00065 -0.00023
At6 0.00001 -0.00027 -0.00098
At7 -0.00146 -0.00048 0.00109
At8 -0.00517 -0.01172 -0.00619
At9 -0.00015 -0.00023 -0.00078
At10 -0.00022 0.00032 -0.00054
At11 0.00110 -0.00092 0.00059
At12 -0.03495 -0.00813 0.02099
At13 0.00039 -0.00009 0.00073
At14 -0.00040 0.00024 0.00078
At15 0.00065 0.00080 -0.00146
At16 -0.00012 -0.00033 0.00002
At17 0.00080 0.00003 0.00058
At18 0.00143 -0.00275 0.00035
At19 0.00091 -0.00070 -0.00089
At20 -0.00009 0.00014 -0.00106

Al1 moved by 0.00000 0.01500 -0.00001
Mg1 -0.00015 -0.00046 -0.00005
Mg2 -0.00008 0.00042 -0.00001
Mg3 -0.00089 -0.00018 -0.00013
Mg4 0.00114 0.00019 -0.00022
Al1 0.02206 -0.11057 0.03041
Al2 -0.00021 0.00052 0.00123
Al3 0.01190 0.00050 -0.00406
Al4 -0.00043 -0.00180 0.00049
At1 -0.00061 0.00387 -0.01033
At2 -0.03308 0.06697 -0.03474
At3 0.00011 -0.00008 0.00064
At4 -0.00010 -0.00001 0.00058
At5 -0.00041 0.00058 -0.00057
At6 -0.00046 0.00003 -0.00098
At7 -0.00059 0.00026 0.00055
At8 0.00440 0.03558 0.02023
At9 -0.00060 -0.00012 -0.00100
At10 -0.00019 0.00053 -0.00054
At11 -0.00108 0.00013 0.00129
At12 -0.00184 0.00404 -0.00135
At13 0.00033 0.00003 0.00085
At14 -0.00002 0.00000 0.00077
At15 0.00130 0.00098 -0.00115
At16 0.00001 -0.00055 -0.00075
At17 0.00035 0.00240 0.00090
At18 -0.00181 -0.00241 -0.00061
At19 0.00066 -0.00090 -0.00121
At20 0.00028 0.00003 -0.00035

Al1 moved by 0.00000 -0.01500 0.00001
Mg1 0.00014 0.00046 0.00004
Mg2 0.00008 -0.00042 0.00001
Mg3 0.00033 -0.00023 0.00050
Mg4 -0.00058 0.00022 -0.00016
Al1 -0.01801 0.10791 -0.02734
Al2 -0.00051 0.00105 -0.00046
Al3 -0.01130 0.00105 0.00323
Al4 -0.00022 0.00027 0.00039
At1 0.00014 -0.00355 0.00766
At2 0.03177 -0.06520 0.03395
At3 0.00021 -0.00057 0.00050
At4 0.00016 -0.00002 0.00070
At5 -0.00014 0.00042 -0.00071
At6 0.00038 -0.00002 -0.00025
At7 0.00102 -0.00044 0.00129
At8 -0.00680 -0.03565 -0.01926
At9 0.00015 -0.00064 0.00027
At10 -0.00015 0.00011 -0.00063
At11 0.00095 0.00003 -0.00240
At12 0.00006 -0.00558 0.00367
At13 -0.00016 0.00004 0.00055
At14 0.00006 0.00048 0.00072
At15 0.00021 0.00054 -0.00110
At16 -0.00007 0.00007 -0.00076
At17 -0.00019 -0.00256 0.00015
At18 0.00222 0.00314 0.00130
At19 0.00069 -0.00084 -0.00093
At20 -0.00048 -0.00010 -0.00101

Al1 moved by 0.00107 0.00181 0.01485
Mg1 0.00046 -0.00005 0.00184
Mg2 0.00015 0.00005 0.00166
Mg3 -0.00066 -0.00055 0.00211
Mg4 0.00007 0.00058 0.00176
Al1 -0.01657 0.01646 -0.18432
Al2 -0.00026 0.00161 0.00178
Al3 0.00778 0.00350 -0.01645
Al4 -0.00059 -0.00092 0.00190
At1 0.00482 -0.00836 0.12989
At2 0.01761 -0.03103 0.02407
At3 0.00029 -0.00026 -0.00039
At4 -0.00009 0.00006 -0.00031
At5 -0.00001 0.00053 -0.00075
At6 -0.00006 0.00000 -0.00115
At7 0.00054 -0.00028 -0.00053
At8 0.00527 0.02375 0.02089
At9 -0.00043 -0.00028 -0.00033
At10 -0.00024 0.00043 -0.00129
At11 -0.00064 0.00020 0.00654
At12 -0.01661 -0.00442 0.01623
At13 0.00003 -0.00005 -0.00025
At14 0.00006 0.00020 -0.00010
At15 0.00069 0.00069 -0.00037
At16 -0.00013 -0.00036 -0.00130
At17 -0.00029 0.00033 -0.00105
At18 -0.00213 -0.00061 0.00185
At19 0.00087 -0.00120 -0.00082
At20 0.00005 -0.00003 -0.00117

Al1 moved by -0.00107 -0.00181 -0.01485
Mg1 -0.00048 0.00005 -0.00184
Mg2 -0.00016 -0.00004 -0.00165
Mg3 0.00011 0.00015 -0.00173
Mg4 0.00049 -0.00017 -0.00213
Al1 0.01742 -0.01702 0.17591
Al2 -0.00047 -0.00003 -0.00098
Al3 -0.00717 -0.00195 0.01549
Al4 -0.00005 -0.00060 -0.00101
At1 -0.00501 0.00778 -0.12431
At2 -0.01723 0.03050 -0.02258
At3 0.00003 -0.00037 0.00152
At4 0.00014 -0.00010 0.00157
At5 -0.00054 0.00048 -0.00052
At6 -0.00001 0.00003 -0.00009
At7 -0.00011 0.00009 0.00234
At8 -0.00697 -0.02276 -0.01889
At9 -0.00002 -0.00050 -0.00038
At10 -0.00010 0.00020 0.00011
At11 0.00050 -0.00001 -0.00764
At12 0.01531 0.00289 -0.01386
At13 0.00015 0.00013 0.00164
At14 -0.00002 0.00027 0.00157
At15 0.00082 0.00084 -0.00189
At16 0.00007 -0.00011 -0.00022
At17 0.00045 -0.00049 0.00209
At18 0.00257 0.00136 -0.00115
At19 0.00047 -0.00056 -0.00134
At20 -0.00025 -0.00005 -0.00021

Al3 moved by 0.01500 0.00000 0.00001
Mg1 -0.00065 0.00039 0.00037
Mg2 -0.00049 -0.00038 0.00038
Mg3 0.00067 -0.00014 -0.00002
Mg4 0.00044 0.00019 -0.00053
Al1 0.01672 0.01086 0.00456
Al2 0.00029 0.00068 0.00007
Al3 -0.07994 -0.01925 -0.01306
Al4 -0.00130 -0.00092 0.00060
At1 -0.00140 -0.00092 -0.00209
At2 -0.00096 -0.00362 0.00062
At3 -0.00017 -0.00045 0.00055
At4 0.00046 -0.00001 0.00060
At5 -0.00035 0.00066 -0.00023
At6 0.00001 0.00001 -0.00066
At7 -0.00051 0.00003 0.00089
At8 0.03623 -0.00640 -0.02025
At9 0.00028 -0.00022 -0.00079
At10 -0.00024 0.00002 -0.00020
At11 0.00307 0.00056 0.00456
At12 0.00370 -0.01301 0.00819
At13 0.00023 0.00002 0.00063
At14 -0.00020 0.00037 0.00077
At15 0.00051 0.00094 -0.00130
At16 -0.00003 -0.00008 -0.00040
At17 0.00176 -0.00048 0.00036
At18 0.02104 0.03209 0.01851
At19 0.00078 -0.00083 -0.00072
At20 0.00000 -0.00012 -0.00148

Al3 moved by -0.01500 0.00000 -0.00001
Mg1 0.00064 -0.00039 -0.00037
Mg2 0.00049 0.00038 -0.00038
Mg3 -0.00122 -0.00027 0.00039
Mg4 0.00011 0.00023 0.00015
Al1 -0.01590 -0.01234 -0.00535
Al2 -0.00101 0.00089 0.00068
Al3 0.07773 0.02086 0.01500
Al4 0.00065 -0.00061 0.00028
At1 0.00097 0.00109 0.00021
At2 0.00148 0.00262 0.00063
At3 0.00049 -0.00019 0.00059
At4 -0.00040 -0.00001 0.00067
At5 -0.00019 0.00034 -0.00105
At6 -0.00009 0.00000 -0.00057
At7 0.00094 -0.00021 0.00096
At8 -0.03486 0.00825 0.02096
At9 -0.00073 -0.00053 0.00006
At10 -0.00010 0.00061 -0.00097
At11 -0.00327 -0.00044 -0.00652
At12 -0.00525 0.01184 -0.00616
At13 -0.00006 0.00005 0.00077
At14 0.00024 0.00011 0.00072
At15 0.00100 0.00058 -0.00094
At16 -0.00003 -0.00041 -0.00111
At17 -0.00160 0.00030 0.00071
At18 -0.02041 -0.03191 -0.01817
At19 0.00057 -0.00092 -0.00141
At20 -0.00020 0.00006 0.00012

Al3 moved by 0.00000 0.01500 -0.00001
Mg1 -0.00088 -0.00004 0.00002
Mg2 0.00061 0.00008 0.00030
Mg3 -0.00016 0.00020 0.00020
Mg4 0.00039 -0.00025 -0.00016
Al1 -0.01128 -0.00107 0.00326
Al2 -0.00028 -0.00025 0.00035
Al3 -0.01809 -0.10801 -0.02727
Al4 -0.00048 -0.00108 -0.00042
At1 0.00081 0.00014 -0.00278
At2 0.00227 -0.00326 0.00159
At3 -0.00009 -0.00031 0.00042
At4 0.00005 -0.00025 0.00058
At5 0.00010 0.00075 -0.00001
At6 -0.00003 0.00020 -0.00065
At7 -0.00005 0.00238 0.00053
At8 0.00015 0.00568 0.00363
At9 -0.00008 -0.00028 -0.00040
At10 0.00026 0.00038 -0.00021
At11 0.00028 0.00374 0.00805
At12 -0.00689 0.03581 -0.01930
At13 0.00018 0.00027 0.00067
At14 0.00015 0.00023 0.00080
At15 0.00077 0.00074 -0.00099
At16 -0.00039 -0.00020 -0.00107
At17 0.00088 0.00028 0.00091
At18 0.03175 0.06509 0.03363
At19 0.00012 -0.00065 -0.00105
At20 -0.00012 -0.00036 -0.00068

Al3 moved by 0.00000 -0.01500 0.00001
Mg1 0.00087 0.00005 -0.00002
Mg2 -0.00062 -0.00008 -0.00030
Mg3 -0.00040 -0.00062 0.00018
Mg4 0.00017 0.00067 -0.00021
Al1 0.01195 -0.00054 -0.00400
Al2 -0.00045 0.00183 0.00044
Al3 0.02206 0.11060 0.03024
Al4 -0.00017 -0.00045 0.00128
At1 -0.00122 0.00004 0.00092
At2 -0.00175 0.00229 -0.00033
At3 0.00041 -0.00034 0.00072
At4 0.00000 0.00023 0.00070
At5 -0.00065 0.00025 -0.00128
At6 -0.00006 -0.00019 -0.00057
At7 0.00048 -0.00257 0.00129
At8 -0.00176 -0.00394 -0.00142
At9 -0.00037 -0.00048 -0.00032
At10 -0.00060 0.00027 -0.00096
At11 -0.00048 -0.00371 -0.00998
At12 0.00433 -0.03552 0.02039
At13 0.00000 -0.00021 0.00073
At14 -0.00011 0.00025 0.00069
At15 0.00074 0.00077 -0.00125
At16 0.00034 -0.00029 -0.00044
At17 -0.00072 -0.00044 0.00017
At18 -0.03317 -0.06709 -0.03497
At19 0.00122 -0.00110 -0.00109
At20 -0.00008 0.00029 -0.00069

Al3 moved by 0.00107 0.00181 0.01485
Mg1 -0.00044 -0.00037 0.00195
Mg2 -0.00021 0.00036 0.00199
Mg3 -0.00009 -0.00012 0.00185
Mg4 0.00076 0.00012 0.00166
Al1 0.00504 -0.00362 -0.01554
Al2 -0.00061 0.00070 0.00185
Al3 -0.02135 -0.04197 -0.19142
Al4 -0.00025 -0.00166 0.00160
At1 -0.00054 -0.00001 0.00574
At2 -0.00159 -0.00017 0.00236
At3 0.00002 -0.00017 -0.00041
At4 0.00002 -0.00008 -0.00019
At5 -0.00038 0.00046 -0.00045
At6 -0.00010 -0.00005 -0.00132
At7 -0.00022 0.00009 -0.00075
At8 -0.01633 0.00573 0.01679
At9 0.00006 -0.00038 -0.00047
At10 -0.00010 0.00033 -0.00105
At11 0.00508 0.00942 0.13260
At12 0.00399 -0.01541 0.01636
At13 0.00029 0.00008 -0.00030
At14 -0.00003 0.00010 -0.00020
At15 0.00095 0.00108 -0.00084
At16 0.00003 -0.00025 -0.00130
At17 0.00060 0.00019 -0.00082
At18 0.02512 0.04630 0.03180
At19 0.00048 -0.00075 -0.00031
At20 -0.00022 0.00000 -0.00123

Al3 moved by -0.00107 -0.00181 -0.01485
Mg1 0.00044 0.00038 -0.00194
Mg2 0.00021 -0.00037 -0.00199
Mg3 -0.00046 -0.00029 -0.00146
Mg4 -0.00021 0.00029 -0.00203
Al1 -0.00432 0.00202 0.01466
Al2 -0.00011 0.00087 -0.00105
Al3 0.02242 0.04441 0.18287
Al4 -0.00039 0.00013 -0.00072
At1 0.00012 0.00016 -0.00757
At2 0.00214 -0.00081 -0.00109
At3 0.00031 -0.00047 0.00154
At4 0.00003 0.00004 0.00145
At5 -0.00016 0.00055 -0.00082
At6 0.00002 0.00008 0.00009
At7 0.00065 -0.00027 0.00256
At8 0.01518 -0.00397 -0.01454
At9 -0.00052 -0.00038 -0.00024
At10 -0.00024 0.00030 -0.00013
At11 -0.00498 -0.00882 -0.12599
At12 -0.00556 0.01404 -0.01399
At13 -0.00011 0.00000 0.00169
At14 0.00007 0.00038 0.00167
At15 0.00056 0.00045 -0.00143
At16 -0.00009 -0.00023 -0.00022
At17 -0.00044 -0.00034 0.00187
At18 -0.02546 -0.04707 -0.03136
At19 0.00087 -0.00101 -0.00184
At20 0.00002 -0.00008 -0.00014

At1 moved by 0.01500 0.00000 0.00001
Mg1 -0.00007 -0.00002 0.00003
Mg2 -0.00018 0.00003 0.00002
Mg3 -0.00014 -0.00029 0.00007
Mg4 0.00038 0.00029 -0.00031
Al1 0.00357 -0.00119 0.00482
Al2 0.00131 0.00000 0.00069
Al3 -0.00086 0.00177 -0.00079
Al4 -0.00104 -0.00102 0.00006
At1 -0.02192 0.00026 -0.00614
At2 -0.00022 -0.00195 0.00279
At3 0.00014 -0.00030 0.00063
At4 0.00007 0.00002 0.00061
At5 -0.00064 0.00100 -0.00133
At6 0.00000 -0.00006 -0.00067
At7 0.00572 -0.00017 0.00083
At8 -0.00032 0.00246 0.00332
At9 0.00016 -0.00023 0.00004
At10 -0.00018 0.00032 -0.00058
At11 0.01041 -0.00007 -0.00051
At12 0.00195 -0.00132 -0.00322
At13 0.00014 0.00001 0.00071
At14 -0.00006 0.00023 0.00078
At15 0.00061 0.00105 -0.00071
At16 -0.00007 -0.00027 -0.00057
At17 0.00025 -0.00002 0.00078
At18 0.00030 0.00012 0.00031
At19 0.00072 -0.00068 -0.00106
At20 -0.00005 0.00002 -0.00074

At1 moved by -0.01500 0.00000 -0.00001
Mg1 0.00007 0.00003 -0.00004
Mg2 0.00018 -0.00003 -0.00002
Mg3 -0.00042 -0.00013 0.00030
Mg4 0.00018 0.00013 -0.00007
Al1 -0.00277 -0.00044 -0.00482
Al2 -0.00204 0.00161 0.00008
Al3 0.00150 -0.00026 -0.00006
Al4 0.00041 -0.00050 0.00078
At1 0.02135 0.00005 0.00352
At2 0.00079 0.00098 -0.00152
At3 0.00018 -0.00034 0.00051
At4 -0.00001 -0.00004 0.00067
At5 0.00010 -0.00001 0.00005
At6 -0.00008 0.00007 -0.00056
At7 -0.00529 0.00013 0.00103
At8 -0.00101 -0.00073 -0.00122
At9 -0.00060 -0.00053 -0.00075
At10 -0.00016 0.00032 -0.00060
At11 -0.01055 0.00000 -0.00062
At12 -0.00344 -0.00021 0.00538
At13 0.00004 0.00005 0.00069
At14 0.00010 0.00025 0.00070
At15 0.00091 0.00047 -0.00154
At16 0.00001 -0.00022 -0.00094
At17 -0.00009 -0.00014 0.00030
At18 0.00016 0.00063 0.00038
At19 0.00062 -0.00107 -0.00107
At20 -0.00015 -0.00009 -0.00063

At1 moved by 0.00000 0.01500 -0.00001
Mg1 0.00007 0.00009 -0.00001
Mg2 -0.00002 -0.00007 -0.00003
Mg3 -0.00019 -0.00019 0.00022
Mg4 0.00014 0.00016 -0.00020
Al1 -0.00011 0.00284 -0.00865
Al2 0.00003 0.00113 0.00013
Al3 -0.00068 0.00081 -0.00044
Al4 -0.00020 0.00171 0.00031
At1 -0.00009 -0.02045 0.00724
At2 -0.00102 0.00064 -0.00338
At3 0.00014 -0.00037 0.00054
At4 0.00005 -0.00005 0.00067
At5 -0.00014 0.00058 -0.00082
At6 0.00004 0.00002 -0.00053
At7 0.00006 0.00192 0.00135
At8 0.00161 0.00234 0.00468
At9 -0.00040 -0.00101 -0.00067
At10 -0.00015 0.00031 -0.00058
At11 -0.00004 0.00263 -0.00052
At12 -0.00063 -0.00172 0.00126
At13 0.00005 0.00005 0.00069
At14 0.00005 0.00029 0.00077
At15 0.00069 0.00046 -0.00032
At16 -0.00003 -0.00015 -0.00077
At17 0.00002 0.00858 0.00042
At18 0.00040 0.00055 0.00039
At19 0.00053 -0.00103 -0.00109
At20 -0.00019 -0.00005 -0.00075

At1 moved by 0.00000 -0.01500 0.00001
Mg1 -0.00007 -0.00009 0.00001
Mg2 0.00002 0.00007 0.00002
Mg3 -0.00036 -0.00022 0.00015
Mg4 0.00042 0.00025 -0.00018
Al1 0.00087 -0.00458 0.00861
Al2 -0.00075 0.00043 0.00064
Al3 0.00133 0.00070 -0.00039
Al4 -0.00044 -0.00324 0.00056
At1 -0.00028 0.02084 -0.00983
At2 0.00156 -0.00161 0.00461
At3 0.00018 -0.00028 0.00060
At4 0.00001 0.00003 0.00062
At5 -0.00041 0.00042 -0.00046
At6 -0.00013 0.00000 -0.00071
At7 0.00036 -0.00207 0.00049
At8 -0.00297 -0.00062 -0.00263
At9 -0.00005 0.00025 -0.00006
At10 -0.00019 0.00034 -0.00060
At11 -0.00011 -0.00248 -0.00061
At12 -0.00090 0.00020 0.00097
At13 0.00012 0.00002 0.00071
At14 -0.00001 0.00020 0.00072
At15 0.00081 0.00105 -0.00193
At16 -0.00003 -0.00034 -0.00074
At17 0.00014 -0.00875 0.00067
At18 0.00005 0.00020 0.00030
At19 0.00081 -0.00071 -0.00105
At20 -0.00001 -0.00001 -0.00061

At1 moved by 0.00107 0.00181 0.01485
Mg1 -0.00001 0.00003 -0.00098
Mg2 0.00004 -0.00003 -0.00103
Mg3 -0.00029 -0.00031 -0.00085
Mg4 0.00025 0.00031 -0.00123
Al1 0.00583 -0.00883 0.12298
Al2 -0.00037 0.00040 -0.00097
Al3 -0.00101 -0.00098 0.00646
Al4 -0.00039 -0.00086 -0.00118
At1 -0.00637 0.00560 -0.14157
At2 0.00089 -0.00272 0.00443
At3 0.00017 -0.00034 0.00106
At4 0.00004 0.00002 0.00109
At5 -0.00159 0.00032 0.00142
At6 0.00001 0.00008 -0.00003
At7 0.00049 0.00055 0.00124
At8 0.00262 0.00430 0.00565
At9 0.00062 -0.00125 0.00190
At10 -0.00013 0.00029 -0.00026
At11 0.00074 0.00037 -0.00526
At12 -0.00450 0.00022 0.00492
At13 0.00009 0.00000 0.00116
At14 -0.00001 0.00026 0.00131
At15 0.00151 0.00202 0.00071
At16 -0.00013 -0.00024 -0.00012
At17 0.00032 0.00108 0.00097
At18 0.00069 0.00051 -0.00069
At19 0.00055 -0.00072 -0.00113
At20 -0.00008 -0.00010 -0.00010

At1 moved by -0.00107 -0.00181 -0.01485
Mg1 0.00001 -0.00003 0.00098
Mg2 -0.00004 0.00003 0.00103
Mg3 -0.00026 -0.00010 0.00123
Mg4 0.00031 0.00010 0.00086
Al1 -0.00534 0.00801 -0.13122
Al2 -0.00035 0.00116 0.00179
Al3 0.00168 0.00252 -0.00741
Al4 -0.00025 -0.00067 0.00210
At1 0.00615 -0.00618 0.14735
At2 -0.00035 0.00179 -0.00327
At3 0.00015 -0.00030 0.00008
At4 0.00002 -0.00006 0.00018
At5 0.00098 0.00070 -0.00262
At6 -0.00009 -0.00006 -0.00121
At7 -0.00005 -0.00076 0.00055
At8 -0.00404 -0.00266 -0.00369
At9 -0.00105 0.00043 -0.00254
At10 -0.00021 0.00034 -0.00093
At11 -0.00088 -0.00014 0.00417
At12 0.00309 -0.00177 -0.00281
At13 0.00008 0.00007 0.00024
At14 0.00006 0.00022 0.00017
At15 0.00004 -0.00043 -0.00290
At16 0.00008 -0.00024 -0.00140
At17 -0.00016 -0.00124 0.00006
At18 -0.00024 0.00025 0.00138
At19 0.00080 -0.00103 -0.00102
At20 -0.00012 0.00002 -0.00127

At2 moved by 0.01500 0.00000 0.00001
Mg1 -0.00004 -0.00007 -0.00003
Mg2 -0.00023 0.00009 -0.00011
Mg3 -0.00034 -0.00045 -0.00008
Mg4 0.00049 0.00055 -0.00041
Al1 0.02099 -0.03359 0.01987
Al2 0.00014 0.00065 0.00062
Al3 -0.00089 0.00280 -0.00248
Al4 -0.00040 -0.00039 0.00027
At1 -0.00072 -0.00120 -0.00012
At2 -0.03300 0.03702 -0.02049
At3 0.00012 -0.00025 0.00061
At4 0.00009 0.00005 0.00068
At5 -0.00033 0.00057 -0.00062
At6 -0.00010 -0.00007 -0.00068
At7 -0.00016 0.00004 -0.00035
At8 0.00023 0.00196 0.00088
At9 -0.00020 -0.00049 -0.00020
At10 0.00001 -0.00022 -0.00132
At11 0.00000 -0.00009 -0.00011
At12 0.00777 -0.00705 0.00272
At13 0.00016 -0.00007 0.00073
At14 -0.00010 0.00015 0.00094
At15 0.00103 0.00068 -0.00146
At16 -0.00005 -0.00014 -0.00081
At17 0.00046 0.00010 0.00138
At18 0.00377 0.00040 0.00118
At19 0.00057 -0.00093 -0.00106
At20 0.00070 -0.00008 0.00034

At2 moved by -0.01500 0.00000 -0.00001
Mg1 0.00003 0.00007 0.00003
Mg2 0.00022 -0.00009 0.00011
Mg3 -0.00021 0.00004 0.00046
Mg4 0.00008 -0.00014 0.00003
Al1 -0.02038 0.03127 -0.02027
Al2 -0.00086 0.00093 0.00013
Al3 0.00155 -0.00122 0.00161
Al4 -0.00025 -0.00114 0.00058
At1 0.00028 0.00139 -0.00175
At2 0.03360 -0.03725 0.02136
At3 0.00020 -0.00040 0.00052
At4 -0.00003 -0.00007 0.00060
At5 -0.00021 0.00043 -0.00066
At6 0.00002 0.00008 -0.00055
At7 0.00059 -0.00022 0.00221
At8 -0.00156 -0.00020 0.00122
At9 -0.00024 -0.00026 -0.00053
At10 -0.00036 0.00086 0.00014
At11 -0.00014 0.00026 -0.00100
At12 -0.00922 0.00534 -0.00046
At13 0.00002 0.00014 0.00068
At14 0.00015 0.00033 0.00055
At15 0.00048 0.00084 -0.00078
At16 -0.00002 -0.00035 -0.00070
At17 -0.00031 -0.00026 -0.00030
At18 -0.00331 0.00042 -0.00050
At19 0.00078 -0.00082 -0.00107
At20 -0.00092 0.00001 -0.00174

At2 moved by 0.00000 0.01500 -0.00001
Mg1 -0.00012 0.00029 0.00024
Mg2 0.00010 -0.00027 0.00030
Mg3 0.00019 -0.00004 0.00066
Mg4 -0.00006 -0.00027 0.00008
Al1 -0.03064 0.06391 -0.03619
Al2 -0.00051 0.00087 0.00041
Al3 -0.00278 -0.00204 0.00046
Al4 -0.00016 -0.00051 0.00033
At1 -0.00167 0.00122 -0.00324
At2 0.03641 -0.08552 0.03770
At3 0.00006 -0.00050 0.00046
At4 0.00011 -0.00004 0.00054
At5 -0.00020 0.00045 -0.00065
At6 0.00001 0.00001 -0.00061
At7 0.00072 -0.00001 0.00067
At8 0.00103 0.01324 0.00059
At9 -0.00010 0.00013 -0.00021
At10 -0.00072 0.00122 0.00073
At11 0.00019 0.00026 -0.00067
At12 -0.00324 0.00364 -0.00004
At13 -0.00004 0.00018 0.00056
At14 0.00012 0.00035 0.00052
At15 0.00063 0.00072 -0.00092
At16 0.00032 0.00074 -0.00202
At17 -0.00008 -0.00071 0.00133
At18 0.00024 0.00370 0.00107
At19 0.00063 -0.00093 -0.00102
At20 -0.00043 -0.00009 -0.00115

At2 moved by 0.00000 -0.01500 0.00001
Mg1 0.00011 -0.00029 -0.00024
Mg2 -0.00010 0.00028 -0.00030
Mg3 -0.00074 -0.00036 -0.00029
Mg4 0.00062 0.00066 -0.00046
Al1 0.03327 -0.06825 0.03751
Al2 -0.00021 0.00071 0.00036
Al3 0.00346 0.00352 -0.00132
Al4 -0.00048 -0.00102 0.00051
At1 0.00126 -0.00103 0.00139
At2 -0.03784 0.08750 -0.03850
At3 0.00026 -0.00014 0.00068
At4 -0.00005 0.00002 0.00074
At5 -0.00034 0.00055 -0.00063
At6 -0.00009 0.00001 -0.00062
At7 -0.00029 -0.00017 0.00116
At8 -0.00237 -0.01170 0.00152
At9 -0.00034 -0.00088 -0.00051
At10 0.00039 -0.00058 -0.00192
At11 -0.00033 -0.00008 -0.00043
At12 0.00176 -0.00518 0.00224
At13 0.00021 -0.00011 0.00085
At14 -0.00007 0.00013 0.00097
At15 0.00089 0.00079 -0.00132
At16 -0.00037 -0.00121 0.00048
At17 0.00023 0.00055 -0.00025
At18 0.00019 -0.00289 -0.00037
At19 0.00071 -0.00082 -0.00111
At20 0.00024 0.00002 -0.00021

At2 moved by 0.00107 0.00181 0.01485
Mg1 -0.00031 0.00012 -0.00034
Mg2 -0.00007 -0.00008 -0.00018
Mg3 -0.00025 0.00008 -0.00022
Mg4 0.00072 -0.00034 -0.00072
Al1 0.01621 -0.02938 0.02268
Al2 -0.00076 0.00086 0.00031
Al3 -0.00016 0.00151 0.00115
Al4 0.00010 -0.00007 0.00049
At1 0.00172 -0.00385 0.00306
At2 -0.01842 0.02966 -0.03284
At3 -0.00007 -0.00039 0.00087
At4 0.00006 -0.00006 0.00075
At5 -0.00024 0.00049 -0.00070
At6 -0.00014 0.00002 -0.00063
At7 -0.00045 -0.00025 0.00292
At8 -0.00066 0.00214 -0.00085
At9 -0.00003 -0.00047 0.00022
At10 -0.00106 0.00207 0.00195
At11 -0.00007 0.00004 -0.00158
At12 -0.00003 -0.00129 -0.00001
At13 0.00030 0.00015 0.00110
At14 0.00003 0.00022 0.00092
At15 0.00053 0.00067 -0.00113
At16 -0.00035 -0.00107 0.00039
At17 0.00050 0.00018 0.00298
At18 0.00131 0.00006 -0.00005
At19 0.00060 -0.00087 -0.00118
At20 0.00099 -0.00015 0.00055

At2 moved by -0.00107 -0.00181 -0.01485
Mg1 0.00031 -0.00012 0.00033
Mg2 0.00007 0.00008 0.00018
Mg3 -0.00031 -0.00050 0.00059
Mg4 -0.00017 0.00077 0.00035
Al1 -0.01527 0.02726 -0.02361
Al2 0.00003 0.00072 0.00046
Al3 0.00078 -0.00001 -0.00199
Al4 -0.00074 -0.00144 0.00038
At1 -0.00212 0.00396 -0.00483
At2 0.01877 -0.03013 0.03424
At3 0.00040 -0.00025 0.00027
At4 0.00000 0.00004 0.00053
At5 -0.00030 0.00051 -0.00058
At6 0.00006 -0.00001 -0.00060
At7 0.00084 0.00007 -0.00102
At8 -0.00068 -0.00037 0.00294
At9 -0.00041 -0.00029 -0.00094
At10 0.00076 -0.00150 -0.00321
At11 -0.00007 0.00013 0.00047
At12 -0.00150 -0.00019 0.00220
At13 -0.00013 -0.00008 0.00029
At14 0.00002 0.00026 0.00056
At15 0.00098 0.00084 -0.00111
At16 0.00031 0.00062 -0.00193
At17 -0.00031 -0.00030 -0.00181
At18 -0.00086 0.00070 0.00074
At19 0.00075 -0.00088 -0.00095
At20 -0.00124 0.00009 -0.00197

At3 moved by 0.01500 0.00000 0.00001
Mg1 0.00965 0.00004 0.00809
Mg2 -0.00020 -0.00002 0.00130
Mg3 0.00343 -0.00339 -0.00401
Mg4 0.00384 0.00305 -0.00405
Al1 0.00051 -0.00084 -0.00025
Al2 -0.00030 0.00077 0.00031
Al3 0.00000 0.00051 -0.00052
Al4 -0.00040 -0.00033 0.00045
At1 -0.00023 0.00006 -0.00092
At2 0.00024 -0.00059 0.00041
At3 -0.04361 -0.00006 -0.00033
At4 0.01081 0.00009 0.00063
At5 -0.00009 -0.00006 -0.00151
At6 -0.00009 -0.00244 0.00198
At7 0.00021 -0.00007 0.00096
At8 -0.00054 0.00090 0.00098
At9 -0.00028 -0.00043 -0.00047
At10 0.00401 0.00050 -0.00607
At11 -0.00002 0.00012 -0.00055
At12 -0.00076 -0.00068 0.00108
At13 0.01040 0.00008 0.00053
At14 0.00057 0.00029 0.00097
At15 0.00171 0.00047 0.00022
At16 -0.00008 -0.00022 -0.00070
At17 0.00015 -0.00016 0.00058
At18 0.00031 0.00051 0.00059
At19 0.00099 -0.00045 -0.00173
At20 -0.00020 0.00235 0.00193

At3 moved by -0.01500 0.00000 -0.00001
Mg1 -0.00889 -0.00004 -0.00743
Mg2 0.00020 0.00002 -0.00134
Mg3 -0.00401 0.00315 0.00452
Mg4 -0.00330 -0.00281 0.00380
Al1 0.00022 -0.00074 -0.00051
Al2 -0.00041 0.00081 0.00045
Al3 0.00065 0.00102 -0.00033
Al4 -0.00025 -0.00120 0.00040
At1 -0.00019 0.00011 -0.00096
At2 0.00032 -0.00039 0.00085
At3 0.04335 -0.00059 0.00056
At4 -0.01075 0.00008 0.00067
At5 -0.00046 0.00105 0.00022
At6 -0.00002 0.00246 -0.00322
At7 0.00022 -0.00011 0.00088
At8 -0.00080 0.00083 0.00111
At9 -0.00016 -0.00033 -0.00026
At10 -0.00437 0.00014 0.00496
At11 -0.00013 0.00005 -0.00058
At12 -0.00075 -0.00085 0.00113
At13 -0.01023 -0.00019 0.00089
At14 -0.00054 0.00019 0.00053
At15 -0.00021 0.00105 -0.00251
At16 0.00002 -0.00026 -0.00081
At17 0.00001 0.00000 0.00050
At18 0.00015 0.00024 0.00010
At19 0.00036 -0.00129 -0.00041
At20 -0.00003 -0.00242 -0.00331

At3 moved by 0.00000 0.01500 -0.00001
Mg1 0.00002 0.00292 -0.00013
Mg2 -0.00003 -0.00241 -0.00010
Mg3 -0.00457 0.00799 0.00683
Mg4 0.00391 0.00687 -0.00587
Al1 0.00036 -0.00055 -0.00035
Al2 -0.00036 0.00100 0.00046
Al3 0.00020 0.00078 -0.00026
Al4 -0.00062 -0.00071 0.00045
At1 -0.00019 0.00004 -0.00095
At2 0.00036 -0.00067 0.00057
At3 0.00070 -0.04090 -0.00064
At4 0.00003 0.00295 0.00116
At5 -0.00080 0.00139 0.00107
At6 -0.00257 0.00274 -0.00545
At7 0.00022 -0.00011 0.00090
At8 -0.00072 0.00073 0.00103
At9 -0.00014 -0.00038 -0.00037
At10 0.00003 -0.00160 -0.00074
At11 -0.00006 0.00005 -0.00057
At12 -0.00070 -0.00070 0.00107
At13 0.00022 0.00304 0.00032
At14 -0.00002 0.01398 0.00093
At15 0.00072 0.00072 -0.00124
At16 -0.00005 0.00024 -0.00073
At17 0.00015 -0.00011 0.00045
At18 0.00034 0.00052 0.00023
At19 0.00134 -0.00035 -0.00218
At20 0.00222 0.00250 0.00402

At3 moved by 0.00000 -0.01500 0.00001
Mg1 -0.00007 -0.00292 0.00010
Mg2 0.00002 0.00241 0.00008
Mg3 0.00368 -0.00794 -0.00598
Mg4 -0.00367 -0.00690 0.00593
Al1 0.00036 -0.00103 -0.00040
Al2 -0.00036 0.00058 0.00029
Al3 0.00045 0.00075 -0.00058
Al4 -0.00003 -0.00082 0.00039
At1 -0.00023 0.00013 -0.00092
At2 0.00021 -0.00031 0.00068
At3 0.00021 0.04018 0.00091
At4 0.00004 -0.00297 0.00013
At5 0.00027 -0.00040 -0.00239
At6 0.00252 -0.00272 0.00426
At7 0.00021 -0.00008 0.00095
At8 -0.00062 0.00101 0.00106
At9 -0.00031 -0.00037 -0.00035
At10 -0.00033 0.00224 -0.00048
At11 -0.00008 0.00012 -0.00056
At12 -0.00081 -0.00082 0.00113
At13 -0.00003 -0.00298 0.00109
At14 0.00005 -0.01348 0.00059
At15 0.00079 0.00080 -0.00100
At16 -0.00001 -0.00073 -0.00079
At17 0.00001 -0.00006 0.00063
At18 0.00011 0.00023 0.00046
At19 0.00001 -0.00138 0.00003
At20 -0.00240 -0.00257 -0.00535

At3 moved by 0.00107 0.00181 0.01485
Mg1 0.01255 0.00024 0.01365
Mg2 -0.00064 -0.00025 0.00382
Mg3 -0.00597 0.01015 0.01353
Mg4 -0.00405 -0.00744 0.01081
Al1 0.00030 -0.00070 -0.00133
Al2 -0.00040 0.00086 -0.00033
Al3 0.00026 0.00059 -0.00138
Al4 0.00001 -0.00037 -0.00012
At1 -0.00015 0.00005 -0.00046
At2 0.00033 -0.00063 0.00091
At3 -0.00339 -0.00610 -0.05341
At4 0.00077 -0.00012 -0.00153
At5 -0.00103 0.00185 0.00193
At6 0.00237 -0.00471 0.00380
At7 0.00023 -0.00008 0.00125
At8 -0.00077 0.00102 0.00126
At9 -0.00028 -0.00038 -0.00037
At10 -0.00536 -0.00003 0.00426
At11 -0.00009 0.00008 -0.00009
At12 -0.00078 -0.00084 0.00117
At13 0.00083 0.00096 -0.00159
At14 0.00032 0.00168 -0.00142
At15 0.00202 0.00033 0.00050
At16 0.00007 -0.00021 -0.00182
At17 0.00005 -0.00018 0.00114
At18 0.00027 0.00057 0.00077
At19 -0.00017 -0.00150 0.00013
At20 0.00271 0.00513 0.00476

At3 moved by -0.00107 -0.00181 -0.01485
Mg1 -0.01196 -0.00025 -0.01339
Mg2 0.00064 0.00025 -0.00382
Mg3 0.00511 -0.01006 -0.01290
Mg4 0.00446 0.00758 -0.01112
Al1 0.00043 -0.00088 0.00058
Al2 -0.00032 0.00072 0.00108
Al3 0.00038 0.00093 0.00054
Al4 -0.00067 -0.00118 0.00096
At1 -0.00028 0.00013 -0.00143
At2 0.00023 -0.00035 0.00033
At3 0.00357 0.00525 0.05385
At4 -0.00070 0.00005 0.00281
At5 0.00052 -0.00091 -0.00330
At6 -0.00241 0.00465 -0.00495
At7 0.00020 -0.00010 0.00059
At8 -0.00057 0.00071 0.00083
At9 -0.00016 -0.00037 -0.00033
At10 0.00492 0.00066 -0.00535
At11 -0.00005 0.00009 -0.00105
At12 -0.00073 -0.00069 0.00104
At13 -0.00066 -0.00085 0.00300
At14 -0.00028 -0.00121 0.00291
At15 -0.00056 0.00121 -0.00281
At16 -0.00013 -0.00027 0.00031
At17 0.00012 0.00002 -0.00008
At18 0.00018 0.00018 -0.00009
At19 0.00154 -0.00022 -0.00230
At20 -0.00285 -0.00509 -0.00599

At4 moved by 0.01500 0.00000 0.00001
Mg1 0.00380 0.00332 -0.00426
Mg2 0.00361 -0.00306 -0.00400
Mg3 0.00910 -0.00029 0.00804
Mg4 0.00007 0.00027 0.00114
Al1 0.00014 -0.00092 -0.00046
Al2 -0.00042 0.00037 0.00041
Al3 0.00075 0.00079 -0.00046
Al4 -0.00027 -0.00075 0.00036
At1 -0.00017 0.00011 -0.00093
At2 0.00034 -0.00041 0.00065
At3 0.01094 -0.00042 0.00054
At4 -0.04363 -0.00012 0.00007
At5 -0.00033 0.00055 -0.00075
At6 -0.00011 0.00000 -0.00055
At7 0.00026 -0.00001 0.00096
At8 -0.00079 0.00093 0.00107
At9 -0.00005 0.00017 -0.00123
At10 -0.00021 -0.00222 0.00213
At11 -0.00016 0.00011 -0.00056
At12 -0.00075 -0.00079 0.00118
At13 0.00064 0.00002 0.00093
At14 0.01053 0.00019 0.00055
At15 0.00106 0.00036 -0.00173
At16 -0.00022 0.00220 0.00183
At17 0.00008 -0.00008 0.00058
At18 0.00009 0.00028 0.00035
At19 0.00158 -0.00058 0.00022
At20 0.00410 0.00000 -0.00617

At4 moved by -0.01500 0.00000 -0.00001
Mg1 -0.00383 -0.00350 0.00439
Mg2 -0.00363 0.00324 0.00413
Mg3 -0.00889 -0.00012 -0.00702
Mg4 0.00050 0.00015 -0.00155
Al1 0.00059 -0.00066 -0.00029
Al2 -0.00031 0.00121 0.00035
Al3 -0.00011 0.00074 -0.00038
Al4 -0.00037 -0.00078 0.00049
At1 -0.00025 0.00007 -0.00094
At2 0.00022 -0.00057 0.00061
At3 -0.01062 -0.00041 0.00061
At4 0.04311 0.00013 0.00031
At5 -0.00021 0.00045 -0.00054
At6 0.00003 0.00001 -0.00068
At7 0.00017 -0.00018 0.00088
At8 -0.00056 0.00081 0.00102
At9 -0.00040 -0.00092 0.00051
At10 -0.00015 0.00287 -0.00332
At11 0.00001 0.00006 -0.00057
At12 -0.00076 -0.00074 0.00103
At13 -0.00047 0.00005 0.00047
At14 -0.01049 0.00047 0.00095
At15 0.00045 0.00115 -0.00052
At16 0.00013 -0.00269 -0.00335
At17 0.00008 -0.00009 0.00050
At18 0.00036 0.00046 0.00035
At19 -0.00026 -0.00117 -0.00239
At20 -0.00433 -0.00007 0.00487

At4 moved by 0.00000 0.01500 -0.00001
Mg1 0.00413 0.00791 -0.00626
Mg2 -0.00408 0.00748 0.00640
Mg3 -0.00042 0.00272 0.00021
Mg4 0.00030 -0.00222 -0.00013
Al1 0.00023 -0.00078 -0.00029
Al2 -0.00008 0.00082 0.00034
Al3 0.00032 0.00052 -0.00045
Al4 -0.00032 -0.00057 0.00034
At1 -0.00018 0.00005 -0.00090
At2 0.00034 -0.00052 0.00058
At3 0.00018 0.00263 0.00013
At4 0.00019 -0.04119 0.00111
At5 -0.00035 0.00050 -0.00062
At6 -0.00004 0.00048 -0.00062
At7 0.00015 -0.00008 0.00100
At8 -0.00056 0.00084 0.00099
At9 0.00030 0.00049 -0.00207
At10 -0.00261 0.00305 -0.00545
At11 -0.00009 0.00012 -0.00056
At12 -0.00082 -0.00067 0.00104
At13 0.00010 0.01374 0.00053
At14 -0.00010 0.00327 0.00111
At15 0.00014 0.00125 -0.00010
At16 0.00235 0.00260 0.00415
At17 0.00009 -0.00009 0.00055
At18 0.00033 0.00050 0.00039
At19 0.00071 -0.00090 -0.00094
At20 -0.00020 -0.00194 -0.00058

At4 moved by 0.00000 -0.01500 0.00001
Mg1 -0.00448 -0.00838 0.00673
Mg2 0.00376 -0.00702 -0.00595
Mg3 -0.00018 -0.00313 0.00013
Mg4 0.00026 0.00263 -0.00026
Al1 0.00050 -0.00079 -0.00047
Al2 -0.00064 0.00077 0.00041
Al3 0.00033 0.00101 -0.00040
Al4 -0.00033 -0.00096 0.00051
At1 -0.00024 0.00012 -0.00098
At2 0.00022 -0.00046 0.00068
At3 0.00016 -0.00328 0.00102
At4 0.00047 0.04124 -0.00074
At5 -0.00019 0.00049 -0.00066
At6 -0.00004 -0.00047 -0.00061
At7 0.00028 -0.00010 0.00085
At8 -0.00078 0.00090 0.00110
At9 -0.00074 -0.00124 0.00131
At10 0.00229 -0.00241 0.00432
At11 -0.00005 0.00005 -0.00058
At12 -0.00069 -0.00086 0.00117
At13 0.00007 -0.01369 0.00090
At14 0.00015 -0.00278 0.00038
At15 0.00138 0.00026 -0.00217
At16 -0.00239 -0.00309 -0.00561
At17 0.00007 -0.00007 0.00053
At18 0.00013 0.00025 0.00030
At19 0.00064 -0.00085 -0.00119
At20 0.00003 0.00187 -0.00083

At4 moved by 0.00107 0.00181 0.01485
Mg1 -0.00470 -0.00838 0.01161
Mg2 -0.00541 0.00975 0.01267
Mg3 0.01197 0.00019 0.01361
Mg4 -0.00034 -0.00010 0.00367
Al1 0.00036 -0.00086 -0.00132
Al2 0.00002 0.00041 -0.00015
Al3 0.00032 0.00068 -0.00125
Al4 -0.00036 -0.00078 -0.00030
At1 -0.00023 0.00011 -0.00048
At2 0.00034 -0.00059 0.00074
At3 0.00091 0.00056 -0.00171
At4 -0.00325 -0.00422 -0.05270
At5 -0.00034 0.00051 -0.00065
At6 0.00002 0.00006 -0.00167
At7 0.00016 0.00000 0.00151
At8 -0.00080 0.00099 0.00116
At9 -0.00085 -0.00150 0.00178
At10 0.00212 -0.00438 0.00383
At11 -0.00003 0.00012 -0.00001
At12 -0.00077 -0.00088 0.00127
At13 0.00038 0.00187 -0.00150
At14 0.00073 0.00006 -0.00149
At15 -0.00016 0.00145 0.00022
At16 0.00276 0.00517 0.00486
At17 0.00010 -0.00008 0.00087
At18 0.00042 0.00061 0.00052
At19 0.00189 -0.00046 0.00051
At20 -0.00525 -0.00033 0.00418

At4 moved by -0.00107 -0.00181 -0.01485
Mg1 0.00454 0.00810 -0.01155
Mg2 0.00511 -0.00926 -0.01243
Mg3 -0.01193 -0.00062 -0.01298
Mg4 0.00090 0.00052 -0.00404
Al1 0.00036 -0.00072 0.00057
Al2 -0.00076 0.00119 0.00090
Al3 0.00033 0.00085 0.00041
Al4 -0.00028 -0.00075 0.00114
At1 -0.00019 0.00007 -0.00140
At2 0.00023 -0.00039 0.00050
At3 -0.00059 -0.00116 0.00287
At4 0.00316 0.00398 0.05320
At5 -0.00019 0.00048 -0.00062
At6 -0.00009 -0.00004 0.00043
At7 0.00028 -0.00019 0.00032
At8 -0.00054 0.00075 0.00092
At9 0.00043 0.00079 -0.00256
At10 -0.00242 0.00494 -0.00493
At11 -0.00012 0.00004 -0.00113
At12 -0.00074 -0.00065 0.00094
At13 -0.00020 -0.00181 0.00291
At14 -0.00068 0.00038 0.00297
At15 0.00172 0.00003 -0.00252
At16 -0.00276 -0.00554 -0.00623
At17 0.00006 -0.00008 0.00020
At18 0.00004 0.00014 0.00016
At19 -0.00060 -0.00131 -0.00271
At20 0.00495 0.00025 -0.00546

At8 moved by 0.01500 0.00000 0.00001
Mg1 0.00016 0.00001 0.00015
Mg2 -0.00006 -0.00002 0.00005
Mg3 -0.00050 -0.00055 0.00046
Mg4 0.00017 0.00045 -0.00003
Al1 0.00490 0.00500 0.00488
Al2 -0.00060 0.00078 0.00060
Al3 0.03461 0.00165 -0.01835
Al4 -0.00022 -0.00131 0.00029
At1 0.00012 0.00237 0.00214
At2 0.00117 0.00119 0.00037
At3 0.00029 -0.00037 0.00047
At4 -0.00009 0.00010 0.00050
At5 -0.00038 0.00045 -0.00070
At6 0.00087 0.00004 0.00055
At7 0.00027 -0.00023 0.00081
At8 -0.06858 -0.01292 0.01541
At9 0.00006 -0.00024 -0.00060
At10 0.00014 0.00098 -0.00155
At11 0.00262 -0.00006 -0.00458
At12 0.01459 0.00015 -0.00053
At13 0.00009 -0.00003 0.00066
At14 0.00002 0.00030 0.00073
At15 0.00096 0.00085 -0.00096
At16 0.00014 -0.00055 -0.00117
At17 -0.00007 -0.00002 0.00131
At18 0.00872 0.00279 0.00078
At19 0.00066 -0.00085 -0.00101
At20 -0.00007 0.00002 -0.00073

At8 moved by -0.01500 0.00000 -0.00001
Mg1 -0.00016 -0.00001 -0.00015
Mg2 0.00006 0.00002 -0.00005
Mg3 -0.00006 0.00013 -0.00008
Mg4 0.00039 -0.00004 -0.00034
Al1 -0.00407 -0.00619 -0.00548
Al2 -0.00012 0.00080 0.00016
Al3 -0.03649 -0.00023 0.01883
Al4 -0.00043 -0.00022 0.00056
At1 -0.00057 -0.00220 -0.00399
At2 -0.00062 -0.00220 0.00089
At3 0.00003 -0.00027 0.00067
At4 0.00014 -0.00012 0.00078
At5 -0.00017 0.00054 -0.00058
At6 -0.00097 -0.00003 -0.00182
At7 0.00016 0.00005 0.00104
At8 0.06973 0.01441 -0.01481
At9 -0.00050 -0.00051 -0.00012
At10 -0.00049 -0.00034 0.00037
At11 -0.00277 0.00023 0.00348
At12 -0.01607 -0.00153 0.00277
At13 0.00009 0.00010 0.00074
At14 0.00003 0.00019 0.00075
At15 0.00055 0.00067 -0.00129
At16 -0.00020 0.00006 -0.00034
At17 0.00023 -0.00014 -0.00023
At18 -0.00831 -0.00220 -0.00009
At19 0.00069 -0.00090 -0.00112
At20 -0.00013 -0.00008 -0.00064

At8 moved by 0.00000 0.01500 -0.00001
Mg1 0.00003 0.00024 -0.00031
Mg2 0.00013 -0.00024 -0.00022
Mg3 -0.00012 -0.00016 0.00001
Mg4 -0.00015 0.00005 -0.00051
Al1 0.01332 0.03565 0.01842
Al2 -0.00054 0.00076 0.00007
Al3 -0.00689 0.00552 0.00437
Al4 -0.00028 -0.00054 0.00052
At1 0.00138 0.00156 0.00228
At2 0.00138 0.01206 0.00031
At3 0.00020 -0.00046 0.00074
At4 0.00009 -0.00004 0.00075
At5 -0.00033 0.00044 -0.00063
At6 0.00026 -0.00002 -0.00020
At7 0.00041 -0.00025 0.00108
At8 -0.01500 -0.05939 -0.02420
At9 -0.00014 -0.00041 -0.00028
At10 0.00025 0.00084 -0.00134
At11 0.00048 -0.00087 -0.00172
At12 -0.00162 -0.00002 0.00166
At13 0.00000 0.00008 0.00077
At14 0.00004 0.00035 0.00087
At15 0.00067 0.00101 -0.00121
At16 -0.00035 0.00040 0.00007
At17 -0.00021 -0.00038 -0.00070
At18 0.00638 0.00477 0.00099
At19 0.00070 -0.00083 -0.00104
At20 -0.00011 -0.00012 -0.00066

At8 moved by 0.00000 -0.01500 0.00001
Mg1 -0.00003 -0.00024 0.00031
Mg2 -0.00013 0.00024 0.00023
Mg3 -0.00044 -0.00024 0.00037
Mg4 0.00071 0.00036 0.00014
Al1 -0.01152 -0.03557 -0.01808
Al2 -0.00019 0.00082 0.00069
Al3 0.00772 -0.00411 -0.00529
Al4 -0.00036 -0.00099 0.00032
At1 -0.00180 -0.00139 -0.00414
At2 -0.00078 -0.01288 0.00096
At3 0.00013 -0.00018 0.00040
At4 -0.00003 0.00002 0.00052
At5 -0.00022 0.00055 -0.00065
At6 -0.00033 0.00003 -0.00102
At7 0.00002 0.00007 0.00076
At8 0.01239 0.05944 0.02530
At9 -0.00030 -0.00034 -0.00044
At10 -0.00058 -0.00019 0.00015
At11 -0.00061 0.00105 0.00058
At12 0.00011 -0.00149 0.00054
At13 0.00017 -0.00001 0.00063
At14 0.00001 0.00014 0.00061
At15 0.00084 0.00050 -0.00103
At16 0.00030 -0.00090 -0.00161
At17 0.00037 0.00022 0.00180
At18 -0.00602 -0.00405 -0.00030
At19 0.00065 -0.00091 -0.00109
At20 -0.00008 0.00005 -0.00071

At8 moved by 0.00107 0.00181 0.01485
Mg1 0.00010 0.00001 -0.00029
Mg2 0.00025 -0.00003 -0.00019
Mg3 -0.00037 0.00006 0.00004
Mg4 -0.00007 0.00005 -0.00035
Al1 0.00944 0.02387 0.01921
Al2 -0.00058 0.00065 0.00065
Al3 -0.01859 0.00392 0.01557
Al4 0.00003 -0.00075 0.00117
At1 0.00228 0.00409 0.00380
At2 0.00031 0.00065 -0.00125
At3 0.00012 -0.00036 0.00079
At4 0.00005 -0.00006 0.00076
At5 -0.00028 0.00054 -0.00076
At6 0.00133 0.00013 0.00098
At7 0.00025 -0.00014 0.00087
At8 0.00767 -0.03219 -0.04412
At9 -0.00053 -0.00057 -0.00037
At10 -0.00074 -0.00065 0.00062
At11 -0.00410 -0.00019 0.00320
At12 -0.00138 -0.00119 -0.00062
At13 0.00006 0.00007 0.00076
At14 0.00008 0.00032 0.00091
At15 0.00093 0.00089 -0.00113
At16 -0.00043 0.00050 0.00009
At17 0.00046 -0.00093 0.00214
At18 0.00315 0.00221 -0.00061
At19 0.00073 -0.00085 -0.00135
At20 -0.00015 -0.00006 -0.00067

At8 moved by -0.00107 -0.00181 -0.01485
Mg1 -0.00010 -0.00001 0.00029
Mg2 -0.00025 0.00004 0.00019
Mg3 -0.00019 -0.00048 0.00034
Mg4 0.00064 0.00036 -0.00002
Al1 -0.00835 -0.02462 -0.01992
Al2 -0.00015 0.00093 0.00012
Al3 0.01891 -0.00241 -0.01660
Al4 -0.00067 -0.00078 -0.00030
At1 -0.00265 -0.00384 -0.00554
At2 0.00026 -0.00168 0.00251
At3 0.00021 -0.00028 0.00033
At4 0.00000 0.00003 0.00050
At5 -0.00026 0.00046 -0.00051
At6 -0.00146 -0.00011 -0.00230
At7 0.00018 -0.00004 0.00097
At8 -0.00909 0.03314 0.04622
At9 0.00008 -0.00019 -0.00034
At10 0.00042 0.00132 -0.00186
At11 0.00389 0.00035 -0.00424
At12 -0.00011 -0.00037 0.00284
At13 0.00012 0.00001 0.00062
At14 -0.00004 0.00016 0.00055
At15 0.00059 0.00063 -0.00111
At16 0.00039 -0.00102 -0.00167
At17 -0.00028 0.00072 -0.00102
At18 -0.00269 -0.00145 0.00133
At19 0.00062 -0.00090 -0.00078
At20 -0.00005 -0.00001 -0.00072

At9 moved by 0.01500 0.00000 0.00001
Mg1 0.00021 -0.00035 -0.00022
Mg2 -0.00007 0.00025 -0.00027
Mg3 -0.00033 -0.00013 0.00015
Mg4 0.00007 0.00011 -0.00030
Al1 0.00029 -0.00117 -0.00054
Al2 -0.00159 -0.00120 -0.00165
Al3 0.00083 0.00091 -0.00019
Al4 0.02046 0.03132 0.02034
At1 0.00017 -0.00009 -0.00010
At2 0.00030 -0.00037 0.00081
At3 0.00010 -0.00024 0.00050
At4 0.00021 0.00051 -0.00008
At5 0.00327 0.00056 0.00020
At6 -0.00017 0.00011 -0.00042
At7 0.00029 0.00008 0.00137
At8 -0.00038 0.00095 0.00070
At9 -0.03358 -0.03716 -0.02106
At10 -0.00009 0.00044 -0.00056
At11 -0.00044 -0.00005 -0.00187
At12 -0.00087 -0.00071 0.00111
At13 0.00007 -0.00008 0.00064
At14 0.00081 0.00028 0.00175
At15 0.00164 -0.00031 -0.00129
At16 0.00003 -0.00031 -0.00071
At17 -0.00041 0.00122 0.00137
At18 0.00016 0.00029 0.00037
At19 0.00915 0.00524 0.00049
At20 -0.00014 -0.00011 -0.00063

At9 moved by -0.01500 0.00000 -0.00001
Mg1 -0.00022 0.00035 0.00022
Mg2 0.00006 -0.00025 0.00027
Mg3 -0.00023 -0.00028 0.00022
Mg4 0.00049 0.00030 -0.00008
Al1 0.00044 -0.00042 -0.00023
Al2 0.00085 0.00283 0.00243
Al3 -0.00018 0.00062 -0.00066
Al4 -0.02100 -0.03359 -0.01985
At1 -0.00059 0.00027 -0.00177
At2 0.00026 -0.00061 0.00046
At3 0.00022 -0.00041 0.00064
At4 -0.00014 -0.00053 0.00136
At5 -0.00381 0.00051 -0.00148
At6 0.00009 -0.00009 -0.00081
At7 0.00014 -0.00027 0.00047
At8 -0.00095 0.00079 0.00139
At9 0.03307 0.03717 0.02073
At10 -0.00025 0.00020 -0.00062
At11 0.00030 0.00022 0.00073
At12 -0.00064 -0.00081 0.00110
At13 0.00011 0.00015 0.00075
At14 -0.00074 0.00021 -0.00023
At15 -0.00014 0.00185 -0.00096
At16 -0.00009 -0.00017 -0.00080
At17 0.00059 -0.00138 -0.00028
At18 0.00029 0.00045 0.00032
At19 -0.00788 -0.00716 -0.00267
At20 -0.00006 0.00004 -0.00073

At9 moved by 0.00000 0.01500 -0.00001
Mg1 0.00034 -0.00047 -0.00028
Mg2 -0.00046 0.00016 -0.00046
Mg3 -0.00017 0.00011 -0.00004
Mg4 0.00018 -0.00009 -0.00048
Al1 0.00021 -0.00053 -0.00029
Al2 0.00275 -0.00201 -0.00050
Al3 0.00048 0.00087 -0.00045
Al4 0.03073 0.06395 0.03618
At1 -0.00006 -0.00054 -0.00171
At2 0.00016 0.00002 0.00048
At3 0.00011 -0.00032 0.00057
At4 0.00057 0.00085 -0.00065
At5 -0.00026 0.00383 -0.00137
At6 -0.00013 0.00013 -0.00039
At7 -0.00004 0.00008 0.00105
At8 -0.00054 0.00083 0.00084
At9 -0.03640 -0.08546 -0.03743
At10 -0.00004 0.00047 -0.00042
At11 -0.00058 0.00016 -0.00031
At12 -0.00072 -0.00083 0.00106
At13 -0.00028 0.00107 0.00202
At14 0.00035 0.00019 0.00119
At15 -0.00094 0.01315 -0.00068
At16 -0.00010 -0.00027 -0.00067
At17 0.00153 0.00104 0.00284
At18 0.00015 0.00031 0.00035
At19 0.00315 0.00353 0.00007
At20 -0.00002 -0.00021 -0.00057

At9 moved by 0.00000 -0.01500 0.00001
Mg1 -0.00035 0.00045 0.00028
Mg2 0.00046 -0.00014 0.00046
Mg3 -0.00038 -0.00052 0.00043
Mg4 0.00037 0.00051 0.00010
Al1 0.00051 -0.00105 -0.00047
Al2 -0.00350 0.00354 0.00127
Al3 0.00017 0.00066 -0.00040
Al4 -0.03328 -0.06823 -0.03741
At1 -0.00036 0.00072 -0.00015
At2 0.00040 -0.00099 0.00077
At3 0.00021 -0.00032 0.00057
At4 -0.00052 -0.00087 0.00195
At5 -0.00025 -0.00277 0.00008
At6 0.00005 -0.00012 -0.00084
At7 0.00047 -0.00026 0.00079
At8 -0.00081 0.00090 0.00124
At9 0.03795 0.08763 0.03876
At10 -0.00030 0.00018 -0.00076
At11 0.00044 0.00002 -0.00078
At12 -0.00079 -0.00070 0.00114
At13 0.00044 -0.00098 -0.00058
At14 -0.00031 0.00029 0.00029
At15 0.00244 -0.01183 -0.00159
At16 0.00004 -0.00022 -0.00083
At17 -0.00139 -0.00119 -0.00176
At18 0.00031 0.00044 0.00034
At19 -0.00184 -0.00529 -0.00220
At20 -0.00018 0.00014 -0.00079

At9 moved by 0.00107 0.00181 0.01485
Mg1 0.00053 0.00042 -0.00060
Mg2 -0.00008 -0.00024 -0.00052
Mg3 -0.00058 -0.00024 -0.00021
Mg4 0.00020 0.00021 -0.00043
Al1 0.00076 -0.00141 -0.00033
Al2 -0.00007 -0.00065 0.00173
Al3 -0.00004 0.00074 -0.00051
Al4 0.02277 0.04269 0.03229
At1 0.00021 -0.00028 0.00123
At2 0.00043 -0.00027 0.00118
At3 0.00004 -0.00033 0.00055
At4 -0.00077 -0.00156 0.00290
At5 0.00082 0.00162 -0.00122
At6 -0.00006 0.00007 -0.00040
At7 0.00015 -0.00001 -0.00006
At8 -0.00087 0.00095 0.00100
At9 -0.02737 -0.05041 -0.04285
At10 0.00010 0.00023 -0.00014
At11 -0.00082 0.00026 0.00146
At12 -0.00081 -0.00079 0.00098
At13 -0.00035 0.00119 0.00224
At14 0.00120 0.00035 0.00209
At15 0.00037 0.00250 -0.00291
At16 -0.00003 -0.00019 -0.00062
At17 0.00233 0.00405 0.00497
At18 0.00024 0.00037 0.00028
At19 0.00202 0.00076 -0.00188
At20 -0.00032 -0.00003 -0.00033

At9 moved by -0.00107 -0.00181 -0.01485
Mg1 -0.00052 -0.00042 0.00059
Mg2 0.00007 0.00024 0.00051
Mg3 0.00003 -0.00018 0.00058
Mg4 0.00036 0.00021 0.00005
Al1 -0.00003 -0.00016 -0.00046
Al2 -0.00063 0.00220 -0.00098
Al3 0.00069 0.00079 -0.00037
Al4 -0.02422 -0.04581 -0.03172
At1 -0.00066 0.00050 -0.00315
At2 0.00013 -0.00071 0.00008
At3 0.00028 -0.00031 0.00059
At4 0.00080 0.00149 -0.00155
At5 -0.00135 -0.00061 -0.00007
At6 -0.00002 -0.00005 -0.00083
At7 0.00028 -0.00017 0.00192
At8 -0.00047 0.00079 0.00110
At9 0.02771 0.05121 0.04247
At10 -0.00043 0.00041 -0.00103
At11 0.00073 -0.00009 -0.00261
At12 -0.00070 -0.00074 0.00123
At13 0.00051 -0.00108 -0.00079
At14 -0.00110 0.00014 -0.00054
At15 0.00114 -0.00095 0.00067
At16 -0.00003 -0.00029 -0.00089
At17 -0.00221 -0.00430 -0.00401
At18 0.00022 0.00039 0.00042
At19 -0.00066 -0.00246 -0.00022
At20 0.00011 -0.00004 -0.00103

At11 moved by 0.01500 0.00000 0.00001
Mg1 0.00015 -0.00007 -0.00012
Mg2 0.00008 0.00006 -0.00012
Mg3 -0.00048 -0.00019 0.00020
Mg4 0.00023 0.00019 -0.00015
Al1 -0.00082 -0.00180 -0.00074
Al2 -0.00108 0.00105 0.00002
Al3 0.00353 0.00117 0.00480
Al4 0.00135 0.00002 0.00073
At1 0.01027 0.00024 -0.00088
At2 0.00035 -0.00023 0.00059
At3 0.00022 -0.00031 0.00054
At4 -0.00005 -0.00003 0.00069
At5 0.00012 0.00035 -0.00024
At6 -0.00004 0.00001 -0.00060
At7 0.00039 -0.00015 0.00116
At8 0.00204 0.00141 -0.00327
At9 -0.00059 -0.00088 -0.00105
At10 -0.00010 0.00039 -0.00064
At11 -0.02179 -0.00009 -0.00579
At12 -0.00041 -0.00236 0.00338
At13 0.00007 0.00005 0.00075
At14 0.00006 0.00022 0.00075
At15 0.00081 0.00056 -0.00112
At16 0.00000 -0.00029 -0.00081
At17 0.00559 -0.00001 0.00044
At18 -0.00027 0.00183 0.00250
At19 0.00053 -0.00116 -0.00065
At20 -0.00016 -0.00002 -0.00050

At11 moved by -0.01500 0.00000 -0.00001
Mg1 -0.00016 0.00007 0.00011
Mg2 -0.00009 -0.00006 0.00012
Mg3 -0.00008 -0.00022 0.00017
Mg4 0.00033 0.00023 -0.00023
Al1 0.00154 0.00023 -0.00001
Al2 0.00037 0.00052 0.00073
Al3 -0.00280 0.00041 -0.00489
Al4 -0.00201 -0.00158 0.00012
At1 -0.01069 0.00017 -0.00099
At2 0.00021 -0.00075 0.00067
At3 0.00011 -0.00033 0.00059
At4 0.00011 0.00001 0.00059
At5 -0.00065 0.00066 -0.00103
At6 -0.00004 0.00000 -0.00063
At7 0.00004 -0.00003 0.00068
At8 -0.00335 0.00033 0.00531
At9 0.00015 0.00013 0.00033
At10 -0.00024 0.00025 -0.00054
At11 0.02150 0.00012 0.00392
At12 -0.00109 0.00083 -0.00116
At13 0.00011 0.00002 0.00065
At14 -0.00002 0.00026 0.00074
At15 0.00070 0.00096 -0.00113
At16 -0.00006 -0.00019 -0.00070
At17 -0.00543 -0.00030 0.00065
At18 0.00073 -0.00109 -0.00180
At19 0.00083 -0.00058 -0.00149
At20 -0.00004 -0.00005 -0.00087

At11 moved by 0.00000 0.01500 -0.00001
Mg1 0.00015 0.00001 0.00001
Mg2 -0.00010 -0.00004 -0.00004
Mg3 -0.00035 -0.00026 0.00020
Mg4 0.00030 0.00028 -0.00016
Al1 0.00137 -0.00073 -0.00034
Al2 -0.00048 0.00327 0.00051
Al3 0.00083 0.00456 0.00858
Al4 -0.00071 -0.00040 0.00068
At1 -0.00025 0.00265 -0.00099
At2 0.00011 -0.00032 0.00058
At3 0.00020 -0.00036 0.00057
At4 0.00005 0.00003 0.00067
At5 -0.00009 -0.00013 -0.00034
At6 -0.00003 0.00000 -0.00062
At7 0.00027 0.00857 0.00104
At8 -0.00082 -0.00009 0.00091
At9 -0.00036 -0.00031 -0.00019
At10 -0.00025 0.00030 -0.00068
At11 -0.00015 -0.02067 -0.00944
At12 -0.00305 0.00072 -0.00257
At13 0.00005 0.00000 0.00067
At14 0.00000 0.00026 0.00073
At15 0.00090 0.00059 -0.00110
At16 0.00005 -0.00023 -0.00069
At17 0.00023 0.00189 0.00011
At18 0.00152 0.00149 0.00431
At19 0.00073 -0.00117 -0.00187
At20 -0.00012 0.00006 -0.00068

At11 moved by 0.00000 -0.01500 0.00001
Mg1 -0.00015 -0.00001 -0.00002
Mg2 0.00009 0.00004 0.00003
Mg3 -0.00021 -0.00015 0.00018
Mg4 0.00026 0.00013 -0.00022
Al1 -0.00065 -0.00084 -0.00040
Al2 -0.00024 -0.00168 0.00026
Al3 -0.00016 -0.00288 -0.00870
Al4 0.00007 -0.00111 0.00017
At1 -0.00018 -0.00246 -0.00089
At2 0.00045 -0.00066 0.00068
At3 0.00013 -0.00028 0.00057
At4 0.00001 -0.00005 0.00061
At5 -0.00045 0.00113 -0.00095
At6 -0.00005 0.00002 -0.00062
At7 0.00015 -0.00875 0.00081
At8 -0.00054 0.00182 0.00120
At9 -0.00009 -0.00046 -0.00054
At10 -0.00009 0.00034 -0.00050
At11 0.00006 0.02063 0.00762
At12 0.00152 -0.00223 0.00474
At13 0.00013 0.00007 0.00073
At14 0.00004 0.00023 0.00076
At15 0.00062 0.00092 -0.00115
At16 -0.00011 -0.00025 -0.00082
At17 -0.00007 -0.00209 0.00097
At18 -0.00108 -0.00075 -0.00366
At19 0.00061 -0.00058 -0.00027
At20 -0.00008 -0.00013 -0.00069

At11 moved by 0.00107 0.00181 0.01485
Mg1 0.00002 -0.00010 -0.00105
Mg2 -0.00005 0.00009 -0.00104
Mg3 -0.00027 -0.00022 -0.00084
Mg4 0.00028 0.00023 -0.00116
Al1 -0.00073 0.00098 0.00650
Al2 -0.00046 0.00148 -0.00120
Al3 0.00593 0.01002 0.12491
Al4 -0.00043 -0.00029 -0.00086
At1 0.00059 0.00041 -0.00566
At2 0.00071 -0.00058 -0.00041
At3 0.00018 -0.00033 0.00104
At4 0.00003 0.00000 0.00120
At5 0.00062 0.00123 0.00171
At6 0.00000 0.00002 -0.00029
At7 0.00047 0.00083 0.00138
At8 -0.00444 -0.00033 0.00482
At9 -0.00158 -0.00018 0.00176
At10 -0.00014 0.00023 0.00001
At11 -0.00627 -0.01072 -0.14313
At12 0.00200 -0.00384 0.00485
At13 0.00006 0.00003 0.00119
At14 0.00002 0.00024 0.00118
At15 0.00067 0.00057 -0.00118
At16 0.00001 -0.00018 -0.00019
At17 0.00039 -0.00025 0.00075
At18 0.00114 0.00286 0.00506
At19 0.00145 -0.00220 0.00057
At20 -0.00021 0.00000 -0.00003

At11 moved by -0.00107 -0.00181 -0.01485
Mg1 -0.00002 0.00010 0.00105
Mg2 0.00004 -0.00009 0.00104
Mg3 -0.00029 -0.00020 0.00122
Mg4 0.00028 0.00019 0.00079
Al1 0.00147 -0.00257 -0.00736
Al2 -0.00026 0.00011 0.00203
Al3 -0.00553 -0.00893 -0.13351
Al4 -0.00023 -0.00122 0.00178
At1 -0.00101 -0.00029 0.00380
At2 -0.00015 -0.00041 0.00167
At3 0.00014 -0.00031 0.00009
At4 0.00002 -0.00003 0.00007
At5 -0.00113 -0.00017 -0.00289
At6 -0.00008 0.00000 -0.00095
At7 -0.00004 -0.00100 0.00041
At8 0.00321 0.00209 -0.00283
At9 0.00107 -0.00060 -0.00240
At10 -0.00020 0.00040 -0.00120
At11 0.00635 0.01132 0.14997
At12 -0.00357 0.00240 -0.00274
At13 0.00012 0.00005 0.00021
At14 0.00002 0.00024 0.00030
At15 0.00085 0.00096 -0.00109
At16 -0.00007 -0.00030 -0.00133
At17 -0.00023 0.00011 0.00028
At18 -0.00072 -0.00218 -0.00451
At19 -0.00007 0.00038 -0.00266
At20 0.00001 -0.00007 -0.00134

At12 moved by 0.01500 0.00000 0.00001
Mg1 -0.00011 -0.00024 0.00015
Mg2 -0.00022 0.00033 0.00027
Mg3 -0.00036 -0.00019 0.00024
Mg4 0.00046 0.00020 -0.00004
Al1 0.03465 -0.00171 -0.01828
Al2 -0.00026 0.00134 0.00024
Al3 0.00486 -0.00504 0.00485
Al4 -0.00056 -0.00075 0.00064
At1 0.00248 0.00022 -0.00495
At2 0.00875 -0.00291 0.00106
At3 0.00016 -0.00027 0.00054
At4 0.00004 -0.00007 0.00064
At5 0.00001 0.00037 -0.00087
At6 0.00026 -0.00061 -0.00151
At7 0.00006 -0.00015 0.00169
At8 0.01467 -0.00007 -0.00058
At9 -0.00034 -0.00034 -0.00041
At10 0.00078 0.00029 0.00064
At11 0.00026 -0.00220 0.00252
At12 -0.06867 0.01305 0.01532
At13 0.00021 0.00009 0.00059
At14 -0.00008 0.00015 0.00060
At15 0.00075 0.00073 -0.00106
At16 0.00000 -0.00029 -0.00080
At17 0.00013 0.00006 0.00043
At18 0.00111 -0.00131 0.00009
At19 0.00088 -0.00096 -0.00090
At20 0.00007 0.00029 -0.00113

At12 moved by -0.01500 0.00000 -0.00001
Mg1 0.00011 0.00024 -0.00016
Mg2 0.00021 -0.00033 -0.00027
Mg3 -0.00019 -0.00022 0.00014
Mg4 0.00010 0.00022 -0.00034
Al1 -0.03645 0.00024 0.01885
Al2 -0.00047 0.00024 0.00052
Al3 -0.00410 0.00618 -0.00554
Al4 -0.00008 -0.00078 0.00021
At1 -0.00291 -0.00005 0.00311
At2 -0.00824 0.00209 0.00019
At3 0.00016 -0.00038 0.00060
At4 0.00002 0.00005 0.00064
At5 -0.00055 0.00063 -0.00041
At6 -0.00035 0.00062 0.00027
At7 0.00037 -0.00003 0.00016
At8 -0.01598 0.00166 0.00270
At9 -0.00011 -0.00041 -0.00031
At10 -0.00114 0.00036 -0.00185
At11 -0.00043 0.00237 -0.00363
At12 0.06966 -0.01433 -0.01460
At13 -0.00003 -0.00003 0.00081
At14 0.00012 0.00034 0.00088
At15 0.00077 0.00079 -0.00118
At16 -0.00006 -0.00020 -0.00071
At17 0.00003 -0.00022 0.00066
At18 -0.00068 0.00208 0.00060
At19 0.00046 -0.00079 -0.00123
At20 -0.00027 -0.00036 -0.00024

At12 moved by 0.00000 0.01500 -0.00001
Mg1 0.00044 -0.00016 0.00033
Mg2 -0.00017 0.00003 0.00018
Mg3 -0.00041 -0.00043 0.00041
Mg4 0.00024 0.00043 0.00012
Al1 0.00778 0.00407 -0.00523
Al2 -0.00040 0.00102 0.00028
Al3 -0.01156 0.03560 -0.01821
Al4 -0.00015 -0.00078 0.00073
At1 -0.00075 -0.00087 0.00022
At2 -0.00596 0.00393 -0.00002
At3 0.00025 -0.00026 0.00049
At4 0.00000 0.00008 0.00052
At5 -0.00035 0.00046 -0.00071
At6 -0.00043 0.00050 0.00006
At7 0.00050 -0.00039 0.00218
At8 0.00018 0.00159 0.00048
At9 -0.00017 -0.00044 -0.00038
At10 -0.00046 0.00028 -0.00100
At11 -0.00166 0.00156 -0.00377
At12 0.01227 -0.05940 0.02555
At13 0.00006 -0.00009 0.00052
At14 -0.00004 0.00021 0.00064
At15 0.00073 0.00079 -0.00114
At16 -0.00002 -0.00032 -0.00078
At17 -0.00012 -0.00025 0.00038
At18 -0.00083 0.01278 0.00065
At19 0.00076 -0.00061 -0.00097
At20 0.00024 0.00064 -0.00158

At12 moved by 0.00000 -0.01500 0.00001
Mg1 -0.00044 0.00016 -0.00033
Mg2 0.00016 -0.00004 -0.00018
Mg3 -0.00014 0.00002 -0.00003
Mg4 0.00031 -0.00002 -0.00050
Al1 -0.00687 -0.00553 0.00440
Al2 -0.00032 0.00057 0.00048
Al3 0.01329 -0.03574 0.01847
Al4 -0.00050 -0.00075 0.00012
At1 0.00035 0.00104 -0.00210
At2 0.00643 -0.00489 0.00127
At3 0.00007 -0.00038 0.00065
At4 0.00006 -0.00010 0.00076
At5 -0.00019 0.00053 -0.00057
At6 0.00035 -0.00049 -0.00131
At7 -0.00008 0.00020 -0.00032
At8 -0.00151 0.00013 0.00160
At9 -0.00027 -0.00031 -0.00034
At10 0.00013 0.00036 -0.00017
At11 0.00152 -0.00139 0.00266
At12 -0.01505 0.05955 -0.02434
At13 0.00012 0.00016 0.00088
At14 0.00008 0.00028 0.00084
At15 0.00079 0.00072 -0.00110
At16 -0.00004 -0.00016 -0.00073
At17 0.00028 0.00008 0.00070
At18 0.00132 -0.01220 0.00005
At19 0.00059 -0.00113 -0.00115
At20 -0.00043 -0.00070 0.00019

At12 moved by 0.00107 0.00181 0.01485
Mg1 -0.00026 0.00013 -0.00009
Mg2 -0.00014 -0.00026 -0.00009
Mg3 -0.00006 -0.00024 0.00006
Mg4 0.00037 0.00026 -0.00040
Al1 -0.01675 -0.00276 0.01444
Al2 -0.00002 0.00083 0.00110
Al3 0.00629 -0.01509 0.01471
Al4 -0.00050 -0.00063 0.00077
At1 -0.00438 0.00013 0.00311
At2 0.00171 -0.00127 -0.00049
At3 0.00015 -0.00034 0.00062
At4 0.00010 -0.00007 0.00078
At5 -0.00060 0.00068 -0.00068
At6 -0.00065 0.00103 0.00065
At7 0.00067 0.00069 0.00282
At8 -0.00109 0.00146 -0.00081
At9 -0.00022 -0.00042 -0.00049
At10 0.00119 0.00020 0.00098
At11 0.00203 -0.00355 0.00338
At12 0.01088 0.01784 -0.03804
At13 0.00002 0.00003 0.00088
At14 0.00003 0.00029 0.00083
At15 0.00081 0.00074 -0.00142
At16 -0.00008 -0.00023 -0.00075
At17 0.00007 -0.00007 0.00045
At18 0.00000 0.00222 -0.00146
At19 0.00086 -0.00094 -0.00105
At20 -0.00045 -0.00066 0.00001

At12 moved by -0.00107 -0.00181 -0.01485
Mg1 0.00026 -0.00012 0.00009
Mg2 0.00013 0.00026 0.00010
Mg3 -0.00050 -0.00017 0.00032
Mg4 0.00019 0.00015 0.00003
Al1 0.01717 0.00116 -0.01538
Al2 -0.00070 0.00075 -0.00032
Al3 -0.00555 0.01636 -0.01572
Al4 -0.00015 -0.00089 0.00009
At1 0.00389 0.00004 -0.00489
At2 -0.00115 0.00027 0.00176
At3 0.00018 -0.00030 0.00051
At4 -0.00004 0.00004 0.00047
At5 0.00006 0.00032 -0.00060
At6 0.00060 -0.00105 -0.00196
At7 -0.00021 -0.00082 -0.00092
At8 -0.00022 0.00029 0.00292
At9 -0.00023 -0.00034 -0.00022
At10 -0.00158 0.00045 -0.00224
At11 -0.00213 0.00366 -0.00442
At12 -0.01221 -0.01909 0.04047
At13 0.00016 0.00004 0.00050
At14 0.00001 0.00019 0.00064
At15 0.00070 0.00077 -0.00083
At16 0.00002 -0.00025 -0.00077
At17 0.00009 -0.00010 0.00062
At18 0.00046 -0.00145 0.00215
At19 0.00048 -0.00080 -0.00108
At20 0.00026 0.00061 -0.00143

At13 moved by 0.01500 0.00000 0.00001
Mg1 0.00316 -0.00223 -0.00356
Mg2 0.00309 0.00226 -0.00358
Mg3 -0.00037 -0.00028 0.00132
Mg4 0.01052 0.00032 0.00811
Al1 0.00006 -0.00055 -0.00045
Al2 -0.00037 0.00117 0.00048
Al3 0.00047 0.00085 -0.00024
Al4 -0.00022 -0.00079 0.00030
At1 -0.00016 0.00005 -0.00093
At2 0.00035 -0.00062 0.00086
At3 0.01047 -0.00012 0.00057
At4 0.00058 0.00000 0.00089
At5 0.00053 0.00016 0.00045
At6 0.00416 -0.00011 -0.00602
At7 0.00027 -0.00018 0.00095
At8 -0.00067 0.00078 0.00102
At9 -0.00024 -0.00074 -0.00075
At10 -0.00027 0.00263 0.00194
At11 -0.00009 0.00005 -0.00059
At12 -0.00064 -0.00079 0.00103
At13 -0.04262 -0.00013 -0.00152
At14 0.01057 0.00016 0.00062
At15 0.00092 0.00110 -0.00154
At16 -0.00027 -0.00245 0.00165
At17 0.00002 -0.00010 0.00043
At18 0.00019 0.00046 0.00012
At19 0.00070 -0.00089 -0.00112
At20 -0.00014 -0.00004 -0.00058

At13 moved by -0.01500 0.00000 -0.00001
Mg1 -0.00320 0.00240 0.00368
Mg2 -0.00312 -0.00242 0.00370
Mg3 -0.00017 -0.00013 -0.00098
Mg4 -0.00917 0.00009 -0.00781
Al1 0.00067 -0.00103 -0.00031
Al2 -0.00036 0.00041 0.00027
Al3 0.00018 0.00067 -0.00060
Al4 -0.00042 -0.00074 0.00055
At1 -0.00026 0.00012 -0.00095
At2 0.00021 -0.00037 0.00040
At3 -0.01015 -0.00036 0.00058
At4 -0.00053 -0.00002 0.00039
At5 -0.00109 0.00084 -0.00177
At6 -0.00427 0.00012 0.00485
At7 0.00016 0.00000 0.00089
At8 -0.00067 0.00095 0.00107
At9 -0.00021 -0.00002 0.00002
At10 -0.00010 -0.00199 -0.00313
At11 -0.00005 0.00012 -0.00054
At12 -0.00087 -0.00073 0.00118
At13 0.04220 0.00018 0.00198
At14 -0.01053 0.00015 0.00089
At15 0.00059 0.00042 -0.00071
At16 0.00018 0.00198 -0.00318
At17 0.00014 -0.00006 0.00065
At18 0.00026 0.00029 0.00057
At19 0.00064 -0.00086 -0.00101
At20 -0.00006 -0.00003 -0.00078

At13 moved by 0.00000 0.01500 -0.00001
Mg1 -0.00365 0.00707 0.00566
Mg2 0.00328 0.00630 -0.00530
Mg3 -0.00030 -0.00262 0.00014
Mg4 0.00034 0.00317 -0.00021
Al1 0.00049 -0.00079 -0.00048
Al2 -0.00054 0.00085 0.00040
Al3 0.00031 0.00100 -0.00041
Al4 -0.00041 -0.00109 0.00051
At1 -0.00023 0.00010 -0.00097
At2 0.00018 -0.00035 0.00073
At3 0.00030 0.00269 0.00111
At4 0.00001 0.01371 0.00085
At5 -0.00031 0.00045 -0.00076
At6 0.00001 -0.00190 -0.00070
At7 0.00027 -0.00011 0.00086
At8 -0.00074 0.00092 0.00107
At9 -0.00033 0.00064 0.00066
At10 0.00223 0.00285 0.00411
At11 -0.00006 0.00005 -0.00057
At12 -0.00069 -0.00089 0.00111
At13 0.00019 -0.03893 0.00000
At14 0.00001 0.00331 0.00023
At15 0.00109 0.00144 -0.00188
At16 -0.00232 0.00240 -0.00543
At17 0.00009 0.00001 0.00056
At18 0.00015 0.00020 0.00038
At19 0.00072 -0.00096 -0.00109
At20 -0.00011 0.00047 -0.00067

At13 moved by 0.00000 -0.01500 0.00001
Mg1 0.00334 -0.00663 -0.00524
Mg2 -0.00358 -0.00673 0.00572
Mg3 -0.00026 0.00221 0.00023
Mg4 0.00017 -0.00276 -0.00020
Al1 0.00023 -0.00079 -0.00028
Al2 -0.00019 0.00073 0.00036
Al3 0.00034 0.00052 -0.00044
Al4 -0.00023 -0.00044 0.00034
At1 -0.00019 0.00007 -0.00090
At2 0.00039 -0.00064 0.00052
At3 0.00003 -0.00333 0.00003
At4 0.00004 -0.01372 0.00046
At5 -0.00023 0.00055 -0.00052
At6 -0.00006 0.00191 -0.00057
At7 0.00016 -0.00007 0.00098
At8 -0.00060 0.00082 0.00102
At9 -0.00010 -0.00141 -0.00141
At10 -0.00254 -0.00221 -0.00524
At11 -0.00009 0.00012 -0.00056
At12 -0.00081 -0.00063 0.00110
At13 0.00053 0.03897 0.00058
At14 0.00004 -0.00283 0.00126
At15 0.00044 0.00009 -0.00038
At16 0.00228 -0.00288 0.00396
At17 0.00007 -0.00018 0.00052
At18 0.00030 0.00055 0.00031
At19 0.00062 -0.00079 -0.00104
At20 -0.00010 -0.00053 -0.00070

At13 moved by 0.00107 0.00181 0.01485
Mg1 -0.00498 0.00900 0.01236
Mg2 -0.00403 -0.00715 0.01083
Mg3 -0.00096 -0.00051 0.00398
Mg4 0.01319 0.00059 0.01390
Al1 0.00032 -0.00062 -0.00137
Al2 -0.00002 0.00114 -0.00018
Al3 0.00026 0.00077 -0.00140
Al4 -0.00110 -0.00081 -0.00008
At1 -0.00019 0.00008 -0.00048
At2 0.00030 -0.00063 0.00108
At3 0.00074 -0.00036 -0.00160
At4 0.00029 0.00146 -0.00152
At5 0.00078 0.00001 0.00064
At6 -0.00525 -0.00010 0.00423
At7 0.00018 -0.00017 0.00150
At8 -0.00072 0.00094 0.00111
At9 -0.00029 0.00098 0.00108
At10 0.00274 0.00549 0.00484
At11 -0.00002 0.00005 -0.00008
At12 -0.00085 -0.00096 0.00131
At13 -0.00474 -0.00508 -0.05083
At14 0.00062 0.00106 -0.00168
At15 0.00037 0.00000 -0.00040
At16 0.00220 -0.00477 0.00352
At17 0.00026 -0.00007 0.00116
At18 0.00026 0.00047 0.00067
At19 0.00063 -0.00086 -0.00105
At20 -0.00001 0.00004 -0.00177

At13 moved by -0.00107 -0.00181 -0.01485
Mg1 0.00469 -0.00852 -0.01212
Mg2 0.00387 0.00687 -0.01075
Mg3 0.00041 0.00010 -0.00359
Mg4 -0.01201 -0.00019 -0.01401
Al1 0.00040 -0.00096 0.00062
Al2 -0.00072 0.00042 0.00093
Al3 0.00038 0.00076 0.00056
Al4 0.00049 -0.00072 0.00092
At1 -0.00023 0.00010 -0.00139
At2 0.00026 -0.00036 0.00017
At3 -0.00041 -0.00033 0.00275
At4 -0.00024 -0.00148 0.00280
At5 -0.00138 0.00100 -0.00197
At6 0.00507 0.00011 -0.00538
At7 0.00025 -0.00001 0.00033
At8 -0.00063 0.00079 0.00098
At9 -0.00015 -0.00179 -0.00184
At10 -0.00302 -0.00474 -0.00588
At11 -0.00012 0.00012 -0.00105
At12 -0.00066 -0.00057 0.00089
At13 0.00476 0.00497 0.05140
At14 -0.00058 -0.00054 0.00319
At15 0.00116 0.00155 -0.00187
At16 -0.00222 0.00421 -0.00495
At17 -0.00011 -0.00010 -0.00010
At18 0.00019 0.00028 0.00001
At19 0.00071 -0.00089 -0.00108
At20 -0.00019 -0.00011 0.00040

At14 moved by 0.01500 0.00000 0.00001
Mg1 -0.00011 0.00004 0.00116
Mg2 0.00999 -0.00005 0.00808
Mg3 0.00294 0.00224 -0.00352
Mg4 0.00346 -0.00221 -0.00383
Al1 0.00078 -0.00083 -0.00037
Al2 -0.00027 0.00083 0.00026
Al3 0.00010 0.00089 -0.00047
Al4 -0.00032 -0.00113 0.00052
At1 -0.00029 0.00012 -0.00097
At2 0.00015 -0.00040 0.00063
At3 0.00071 -0.00036 0.00084
At4 0.01054 -0.00023 0.00062
At5 -0.00029 0.00084 -0.00102
At6 -0.00023 0.00237 0.00189
At7 0.00017 -0.00009 0.00082
At8 -0.00068 0.00088 0.00110
At9 0.00054 -0.00005 0.00069
At10 -0.00022 0.00030 -0.00048
At11 -0.00004 0.00007 -0.00057
At12 -0.00086 -0.00082 0.00113
At13 0.01064 0.00011 0.00056
At14 -0.04262 0.00026 -0.00112
At15 0.00079 0.00077 -0.00117
At16 0.00420 -0.00035 -0.00617
At17 0.00011 0.00000 0.00057
At18 0.00029 0.00030 0.00035
At19 0.00084 -0.00120 -0.00146
At20 -0.00034 -0.00233 0.00184

At14 moved by -0.01500 0.00000 -0.00001
Mg1 0.00012 -0.00004 -0.00119
Mg2 -0.00921 0.00005 -0.00741
Mg3 -0.00353 -0.00282 0.00402
Mg4 -0.00293 0.00279 0.00358
Al1 -0.00006 -0.00075 -0.00039
Al2 -0.00045 0.00075 0.00049
Al3 0.00054 0.00063 -0.00037
Al4 -0.00033 -0.00040 0.00032
At1 -0.00013 0.00005 -0.00091
At2 0.00041 -0.00058 0.00062
At3 -0.00039 -0.00028 0.00031
At4 -0.01048 0.00003 0.00068
At5 -0.00026 0.00016 -0.00027
At6 0.00012 -0.00237 -0.00314
At7 0.00026 -0.00009 0.00103
At8 -0.00067 0.00085 0.00099
At9 -0.00100 -0.00071 -0.00144
At10 -0.00012 0.00034 -0.00069
At11 -0.00011 0.00010 -0.00056
At12 -0.00065 -0.00071 0.00108
At13 -0.01046 0.00014 0.00086
At14 0.04207 0.00022 0.00171
At15 0.00072 0.00074 -0.00107
At16 -0.00429 -0.00014 0.00473
At17 0.00005 -0.00016 0.00051
At18 0.00017 0.00045 0.00034
At19 0.00050 -0.00055 -0.00068
At20 0.00011 0.00227 -0.00322

At14 moved by 0.00000 0.01500 -0.00001
Mg1 0.00002 -0.00243 0.00007
Mg2 -0.00003 0.00297 0.00005
Mg3 0.00320 0.00676 -0.00534
Mg4 -0.00349 0.00715 0.00564
Al1 0.00037 -0.00103 -0.00038
Al2 -0.00027 0.00048 0.00029
Al3 0.00046 0.00075 -0.00057
Al4 -0.00016 -0.00072 0.00039
At1 -0.00022 0.00013 -0.00092
At2 0.00019 -0.00038 0.00060
At3 0.00021 0.01340 0.00037
At4 -0.00010 0.00302 0.00013
At5 -0.00016 0.00148 -0.00164
At6 0.00241 0.00285 0.00429
At7 0.00019 0.00000 0.00091
At8 -0.00061 0.00097 0.00111
At9 -0.00019 -0.00043 -0.00025
At10 -0.00015 0.00081 -0.00062
At11 -0.00009 0.00010 -0.00057
At12 -0.00085 -0.00080 0.00116
At13 0.00010 0.00310 0.00114
At14 0.00031 -0.03939 0.00057
At15 0.00071 0.00067 -0.00109
At16 -0.00012 -0.00211 -0.00070
At17 0.00003 -0.00007 0.00061
At18 0.00016 0.00035 0.00040
At19 0.00037 -0.00023 -0.00037
At20 -0.00230 0.00261 -0.00536

At14 moved by 0.00000 -0.01500 0.00001
Mg1 -0.00003 0.00243 -0.00008
Mg2 -0.00002 -0.00296 -0.00009
Mg3 -0.00407 -0.00762 0.00616
Mg4 0.00374 -0.00629 -0.00559
Al1 0.00036 -0.00055 -0.00038
Al2 -0.00045 0.00110 0.00047
Al3 0.00019 0.00078 -0.00027
Al4 -0.00049 -0.00081 0.00045
At1 -0.00020 0.00004 -0.00095
At2 0.00037 -0.00061 0.00066
At3 0.00011 -0.01406 0.00080
At4 0.00017 -0.00304 0.00116
At5 -0.00037 -0.00047 0.00032
At6 -0.00247 -0.00284 -0.00547
At7 0.00024 -0.00019 0.00093
At8 -0.00073 0.00076 0.00098
At9 -0.00026 -0.00033 -0.00047
At10 -0.00019 -0.00017 -0.00055
At11 -0.00005 0.00007 -0.00056
At12 -0.00066 -0.00073 0.00105
At13 0.00008 -0.00303 0.00027
At14 0.00030 0.03994 0.00007
At15 0.00080 0.00084 -0.00115
At16 0.00009 0.00163 -0.00085
At17 0.00013 -0.00009 0.00048
At18 0.00029 0.00040 0.00029
At19 0.00098 -0.00153 -0.00179
At20 0.00212 -0.00267 0.00404

At14 moved by 0.00107 0.00181 0.01485
Mg1 -0.00067 -0.00028 0.00383
Mg2 0.01262 0.00039 0.01386
Mg3 -0.00443 -0.00770 0.01129
Mg4 -0.00475 0.00917 0.01199
Al1 0.00036 -0.00080 -0.00122
Al2 -0.00109 0.00076 -0.00014
Al3 0.00035 0.00083 -0.00140
Al4 0.00005 -0.00109 -0.00011
At1 -0.00018 0.00012 -0.00038
At2 0.00046 -0.00070 0.00082
At3 0.00042 0.00150 -0.00164
At4 0.00056 0.00072 -0.00168
At5 -0.00031 -0.00058 0.00052
At6 0.00284 0.00541 0.00499
At7 0.00039 -0.00010 0.00153
At8 -0.00068 0.00101 0.00121
At9 0.00080 0.00008 0.00090
At10 -0.00012 0.00041 -0.00166
At11 -0.00006 0.00007 -0.00013
At12 -0.00092 -0.00088 0.00123
At13 0.00071 -0.00013 -0.00162
At14 -0.00445 -0.00441 -0.05031
At15 0.00070 0.00072 -0.00110
At16 -0.00519 -0.00040 0.00412
At17 0.00002 -0.00001 0.00110
At18 0.00027 0.00045 0.00047
At19 0.00025 0.00000 -0.00022
At20 0.00203 -0.00457 0.00360

At14 moved by -0.00107 -0.00181 -0.01485
Mg1 0.00067 0.00028 -0.00382
Mg2 -0.01202 -0.00041 -0.01359
Mg3 0.00371 0.00700 -0.01083
Mg4 0.00503 -0.00828 -0.01213
Al1 0.00037 -0.00078 0.00047
Al2 0.00040 0.00082 0.00089
Al3 0.00030 0.00071 0.00056
Al4 -0.00071 -0.00042 0.00096
At1 -0.00025 0.00005 -0.00150
At2 0.00011 -0.00029 0.00043
At3 -0.00010 -0.00214 0.00278
At4 -0.00051 -0.00071 0.00297
At5 -0.00023 0.00161 -0.00183
At6 -0.00286 -0.00528 -0.00609
At7 0.00003 -0.00008 0.00030
At8 -0.00067 0.00072 0.00087
At9 -0.00129 -0.00085 -0.00166
At10 -0.00022 0.00023 0.00047
At11 -0.00008 0.00010 -0.00101
At12 -0.00060 -0.00065 0.00098
At13 -0.00053 0.00016 0.00302
At14 0.00433 0.00471 0.05102
At15 0.00081 0.00079 -0.00114
At16 0.00503 -0.00009 -0.00554
At17 0.00014 -0.00016 -0.00004
At18 0.00019 0.00030 0.00021
At19 0.00112 -0.00179 -0.00195
At20 -0.00219 0.00442 -0.00489
```

### The modes' shifts

Each relaxed mode's eigenvector was applied to the two cells' dynamical matrices, which gives its frequency in each to first order and keeps the modes paired. The bulk modulus from the two cells is 0.3135/0.02400 = 13.1 GPa. For the highest mode the slope is (391.15 − 390.02)/0.3135 = 3.62 cm⁻¹ per GPa, and its Grüneisen parameter, the modulus times the slope over the frequency, is 13.1 × 3.62/390.6 = 0.12. An error bar is half the difference between the slopes from squeezing and from stretching, so it holds both the noise and the curvature.

| cm⁻¹ | Symmetry | Squeezed | Stretched | Slope (cm⁻¹ per GPa) | Grüneisen parameter | Kinetic energy and motion |
| --- | --- | --- | --- | --- | --- | --- |
| 12.15 | Au | 12.80 | 11.51 | 4.11 ± 0.09 | 4.42 | At 95% |
| 12.87 | Au | 13.59 | 12.21 | 4.40 ± 0.03 | 4.46 | At 96% |
| 17.25 | Ag | 17.84 | 16.68 | 3.70 ± 0.07 | 2.80 | At 96% |
| 18.04 | Ag | 18.72 | 17.40 | 4.19 ± 0.05 | 3.04 | At 96% |
| 21.59 | Au | 22.50 | 20.74 | 5.60 ± 0.02 | 3.39 | At 99% |
| 22.32 | Au | 22.80 | 21.91 | 2.85 ± 0.12 | 1.67 | At 99% |
| 26.81 | Au | 28.32 | 25.30 | 9.63 ± 0.33 | 4.69 | At 95% |
| 27.52 | Ag | 28.64 | 26.44 | 7.04 ± 0.12 | 3.34 | At 97% |
| 28.66 | Ag | 29.25 | 28.09 | 3.71 ± 0.06 | 1.69 | At 97% |
| 29.32 | Au | 30.23 | 28.47 | 5.61 ± 0.05 | 2.50 | At 99% |
| 29.57 | Ag | 30.64 | 28.57 | 6.58 ± 0.02 | 2.91 | At 97% |
| 30.23 | Au | 30.99 | 29.54 | 4.62 ± 0.02 | 1.99 | At 98% |
| 32.50 | Ag | 33.85 | 31.22 | 8.40 ± 0.07 | 3.38 | At 98% |
| 36.34 | Ag | 36.85 | 35.85 | 3.20 ± 0.06 | 1.15 | At 99% |
| 37.05 | Ag | 37.64 | 36.50 | 3.66 ± 0.05 | 1.29 | At 97% |
| 39.15 | Ag | 39.75 | 38.57 | 3.76 ± 0.05 | 1.26 | At 99% |
| 40.08 | Au | 40.74 | 39.44 | 4.15 ± 0.05 | 1.35 | At 99% |
| 40.94 | Au | 41.51 | 40.41 | 3.49 ± 0.04 | 1.11 | At 96% |
| 41.53 | Ag | 42.04 | 41.06 | 3.11 ± 0.03 | 0.98 | At 95% |
| 42.12 | Au | 42.67 | 41.61 | 3.40 ± 0.01 | 1.05 | At 95% |
| 43.39 | Au | 44.27 | 42.58 | 5.39 ± 0.02 | 1.62 | At 97% |
| 44.15 | Ag | 44.67 | 43.69 | 3.15 ± 0.11 | 0.93 | At 98% |
| 46.24 | Au | 46.42 | 46.07 | 1.11 ± 0.02 | 0.31 | At 94% |
| 46.48 | Ag | 47.10 | 45.86 | 3.95 ± 0.12 | 1.11 | At 100% |
| 47.11 | Ag | 47.64 | 46.59 | 3.35 ± 0.09 | 0.93 | At 100% |
| 47.50 | Au | 47.94 | 47.07 | 2.76 ± 0.07 | 0.76 | At 96% |
| 48.09 | Ag | 48.99 | 47.20 | 5.70 ± 0.20 | 1.55 | At 100% |
| 49.04 | Ag | 49.59 | 48.54 | 3.34 ± 0.03 | 0.89 | At 96% |
| 49.11 | Au | 49.63 | 48.60 | 3.31 ± 0.08 | 0.88 | At 97% |
| 50.48 | Au | 51.19 | 49.79 | 4.46 ± 0.06 | 1.15 | At 98% |
| 52.22 | Au | 52.54 | 51.94 | 1.91 ± 0.06 | 0.48 | At 96% |
| 53.24 | Ag | 53.74 | 52.76 | 3.12 ± 0.03 | 0.76 | At 98% |
| 53.74 | Ag | 54.06 | 53.42 | 2.05 ± 0.04 | 0.50 | At 97% |
| 54.99 | Au | 55.76 | 54.23 | 4.88 ± 0.12 | 1.16 | At 99% |
| 55.28 | Ag | 56.04 | 54.54 | 4.79 ± 0.12 | 1.13 | At 99% |
| 56.40 | Au | 57.18 | 55.65 | 4.89 ± 0.10 | 1.13 | At 97% |
| 57.01 | Ag | 57.87 | 56.17 | 5.40 ± 0.13 | 1.24 | At 97% |
| 57.56 | Ag | 58.43 | 56.73 | 5.40 ± 0.10 | 1.22 | At 99% |
| 58.71 | Au | 59.45 | 58.01 | 4.60 ± 0.04 | 1.02 | At 97% |
| 59.98 | Au | 60.18 | 59.80 | 1.20 ± 0.02 | 0.26 | At 93% |
| 60.25 | Ag | 60.52 | 59.99 | 1.68 ± 0.01 | 0.36 | At 95% |
| 60.76 | Ag | 61.43 | 60.11 | 4.20 ± 0.07 | 0.90 | At 98% |
| 63.19 | Au | 63.70 | 62.72 | 3.12 ± 0.04 | 0.64 | At 94% |
| 63.28 | Ag | 63.78 | 62.80 | 3.13 ± 0.04 | 0.65 | At 94% |
| 63.82 | Au | 64.35 | 63.32 | 3.31 ± 0.06 | 0.68 | At 99% |
| 63.86 | Ag | 64.39 | 63.35 | 3.32 ± 0.04 | 0.68 | At 99% |
| 67.66 | Au | 68.05 | 67.32 | 2.31 ± 0.09 | 0.45 | At 95% |
| 70.68 | Ag | 70.95 | 70.44 | 1.62 ± 0.02 | 0.30 | At 96% |
| 71.52 | Au | 71.81 | 71.24 | 1.82 ± 0.04 | 0.33 | At 96% |
| 74.80 | Ag | 75.51 | 74.12 | 4.43 ± 0.08 | 0.77 | At 100% |
| 74.80 | Au | 75.51 | 74.12 | 4.43 ± 0.09 | 0.77 | At 100% |
| 79.53 | Ag | 80.35 | 78.74 | 5.14 ± 0.11 | 0.84 | At 100% |
| 80.30 | Ag | 81.07 | 79.54 | 4.90 ± 0.12 | 0.80 | At 100% |
| 99.55 | Ag | 100.02 | 99.09 | 2.96 ± 0.06 | 0.39 | At 99% |
| 101.13 | Au | 101.68 | 100.60 | 3.46 ± 0.06 | 0.45 | At 99% |
| 103.74 | Ag | 104.19 | 103.30 | 2.86 ± 0.07 | 0.36 | At 99% |
| 103.87 | Au | 104.31 | 103.43 | 2.79 ± 0.07 | 0.35 | At 99% |
| 147.35 | Au | 150.20 | 144.49 | 18.23 ± 0.69 | 1.62 | Mg 93% |
| 152.01 | Ag | 155.10 | 148.93 | 19.67 ± 0.70 | 1.69 | Mg 92% |
| 154.55 | Au | 157.18 | 151.91 | 16.80 ± 0.67 | 1.42 | Mg 94% |
| 158.35 | Au | 161.04 | 155.64 | 17.22 ± 0.66 | 1.42 | Mg 93% |
| 160.61 | Au | 162.70 | 158.52 | 13.34 ± 0.51 | 1.09 | Mg 94% |
| 160.96 | Au | 163.58 | 158.35 | 16.68 ± 0.57 | 1.35 | Mg 92% |
| 185.94 | Ag | 187.60 | 184.28 | 10.61 ± 0.40 | 0.75 | Mg 95% |
| 185.99 | Au | 187.65 | 184.33 | 10.61 ± 0.40 | 0.75 | Mg 94% |
| 187.67 | Ag | 188.95 | 186.38 | 8.22 ± 0.32 | 0.57 | Al 89% |
| 187.78 | Au | 189.05 | 186.51 | 8.13 ± 0.32 | 0.57 | Al 89% |
| 204.08 | Au | 206.12 | 202.04 | 13.01 ± 0.47 | 0.83 | Mg 96% |
| 204.20 | Ag | 206.26 | 202.15 | 13.10 ± 0.47 | 0.84 | Mg 96% |
| 234.04 | Au | 235.59 | 232.49 | 9.90 ± 0.37 | 0.55 | Mg 95% |
| 251.91 | Ag | 252.79 | 251.03 | 5.62 ± 0.22 | 0.29 | Al 94% |
| 256.58 | Au | 257.52 | 255.62 | 6.06 ± 0.23 | 0.31 | Al 93% |
| 258.21 | Au | 260.00 | 256.42 | 11.43 ± 0.44 | 0.58 | Mg 94% |
| 265.14 | Ag | 265.69 | 264.60 | 3.47 ± 0.14 | 0.17 | Al 90% |
| 266.45 | Au | 267.04 | 265.86 | 3.75 ± 0.15 | 0.18 | Al 90% |
| 291.70 | Au | 292.14 | 291.24 | 2.87 ± 0.13 | 0.13 | Al 91% |
| 294.05 | Ag | 294.50 | 293.57 | 2.95 ± 0.18 | 0.13 | Al 92% |
| 367.88 | Ag | 368.45 | 367.30 | 3.66 ± 0.13 | 0.13 | Al 93% |
| 369.62 | Au | 370.24 | 369.01 | 3.92 ± 0.14 | 0.14 | Al 93% |
| 387.06 | Au | 387.69 | 386.42 | 4.05 ± 0.15 | 0.14 | Al 93% |
| 390.59 | Ag | 391.15 | 390.02 | 3.62 ± 0.14 | 0.12 | Al 93% |

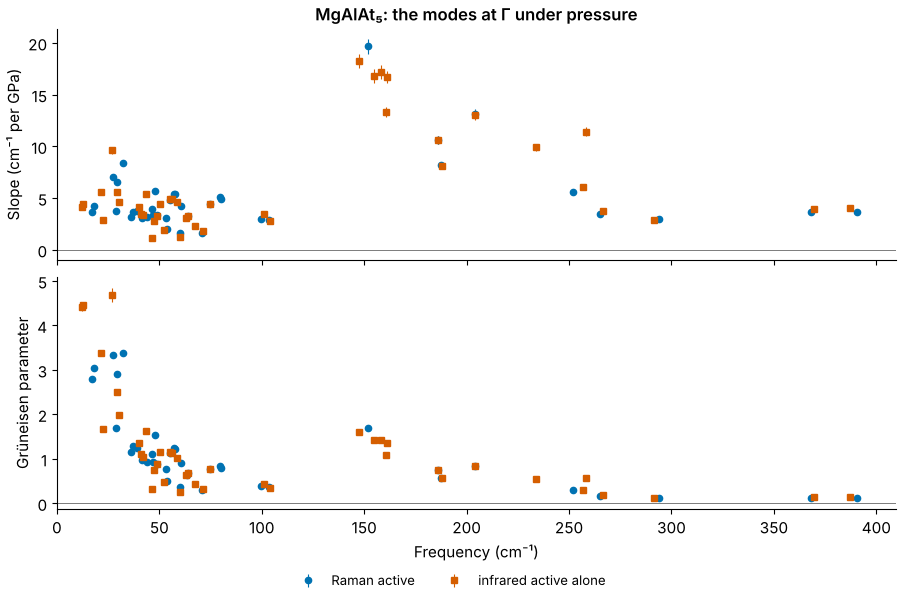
The slope with pressure (top) and the Grüneisen parameter (bottom) of each mode at Γ of polymorph S5 of MgAlAt5. An error bar is half the difference between the slopes from squeezing and from stretching.

The error bars are numerical, and rounded up. They leave out the functional's own error, which is usually the larger, and all effects of temperature.

```
Our DFT code, r²SCAN+rVV10, the forces in the squeezed cell: 28 atoms (P-1 at rest), 4×4×2 k-points, 500 eV, 10 s (median of 85 runs) on one NVIDIA H100 GPU
Our DFT code, r²SCAN+rVV10, the forces in the stretched cell: 28 atoms (P-1 at rest), 4×4×2 k-points, 500 eV, 10 s (median of 85 runs) on one NVIDIA H100 GPU
```

## Optical properties of MgAlAt5 in polymorph S5

It is one ordered structure, in space group P1.

#### Set-up

The cell has 28 atoms, and these vectors in Å, which fix the axes x, y and z and all fractional coordinates: a₁ = (7.3857, -0.0009, 0.0147); a₂ = (0.0043, 8.7315, 0.0020); a₃ = (1.2474, 2.2075, 17.8858). The ground state is that of r²SCAN+rVV10 in VASP, at 600 eV on a 3×2×1 mesh, with 360 valence electrons.

```
       N       E                     dE             d eps       ncg     rms          rms(c)
DAV:   1    -0.124631350190E+04   -0.12463E+04   -0.65452E+00  2336   0.126E+01    0.288E+00
DAV:   2    -0.124621174152E+04    0.10176E+00   -0.76347E-01  2944   0.478E+00    0.205E+00
DAV:   3    -0.124620628254E+04    0.54590E-02   -0.35857E-01  2816   0.221E+00    0.754E-01
DAV:   4    -0.124620302056E+04    0.32620E-02   -0.68479E-02  2728   0.147E+00    0.720E-01
DAV:   5    -0.124620432315E+04   -0.13026E-02   -0.11685E-02  2688   0.701E-01    0.460E-01
DAV:   6    -0.124620407376E+04    0.24939E-03   -0.34641E-03  2688   0.401E-01    0.330E-01
DAV:   7    -0.124620416569E+04   -0.91937E-04   -0.10202E-03  2808   0.322E-01    0.329E-01
DAV:   8    -0.124620403265E+04    0.13304E-03   -0.45231E-04  2648   0.272E-01    0.180E-01
DAV:   9    -0.124620403988E+04   -0.72306E-05   -0.77724E-05  2336   0.595E-02
   1 F= -.12462040E+04 E0= -.12462040E+04  d E =-.941940E-28
```

Its density was then held while many empty bands were found on other meshes. ε₂ is the sum of the squared dipoles of all the vertical transitions at each energy, broadened by Gaussians of 0.1 eV, since tetrahedra need too much memory in so large a cell. This treats electrons and holes as independent, so it has no excitons, no local fields and no transitions that need a phonon. These are the optical run's main settings.

```
ENCUT = 600
NBANDS = 500
ISMEAR = 0
SIGMA = 0.1
METAGGA = R2SCAN
LUSE_VDW = True
BPARAM = 11.95
CPARAM = 0.0093
ICHARG = 11
LOPTICS = True
OMEGAMAX = 120
NEDOS = 12001
CSHIFT = 1e-06
```

#### Convergence

Both meshes are moved off Γ by half a step, along each axis that has more than one point. A point that lies right on a light band's edge gives that edge too much weight, and here the edge is at Γ.

On the 3×3×1 mesh VASP's real part begins with the static tensor:

```
  frequency dependent      REAL DIELECTRIC FUNCTION (independent particle, no local field effects) density-density
     E(ev)        X           Y           Z
    0.000000    5.018172    5.001975    5.183624
```

On the 4×4×2 mesh VASP's real part begins with the static tensor:

```
  frequency dependent      REAL DIELECTRIC FUNCTION (independent particle, no local field effects) density-density
     E(ev)        X           Y           Z
    0.000000    5.058043    5.029929    5.128414
```

| Mesh | Distinct points | Bands | Complete to (eV) | Least direct gap (eV) | ε₁(0) along x | Along y | Along z | Mean |
| --- | --- | --- | --- | --- | --- | --- | --- | --- |
| 3×3×1 | 5 | 512 | 22.86 | 2.378 | 5.018 | 5.001 | 5.183 | 5.067 |
| 4×4×2 | 16 | 512 | 22.83 | 2.238 | 5.057 | 5.029 | 5.128 | 5.071 |

A run is complete up to its top band's lowest level, measured from the valence top. VASP rounds the number of bands up to suit its processors, so two meshes can have unlike numbers. The finer mesh is the one used from here on. As a check, the static limit was also summed directly from the dipoles at the mesh's points, as ε = 1 + (8π e²/V) Σ w r²/ΔE, where r² is the squared dipole as a mean over x, y and z, with e² = 14.400 eV Å, V = 1153.23 Å³ and w each point's weight with its spins. That gives 5.071, against 5.072 from VASP. Up to 20 eV, where both runs are complete, this sum is 5.004 on the coarser mesh and 5.008 on the finer. The table shows how this sum and the oscillator strengths build up with the transitions' energy.

| Up to (eV) | ε₁(0) so far | Electrons' worth of strength |
| --- | --- | --- |
| 3 | 1.039 | 0.24 |
| 4 | 1.361 | 3.59 |
| 5 | 1.962 | 14.03 |
| 6 | 2.852 | 36.47 |
| 7 | 3.496 | 59.10 |
| 8 | 4.120 | 88.33 |
| 9 | 4.436 | 107.25 |
| 10 | 4.629 | 121.68 |
| 12 | 4.826 | 141.01 |
| 14 | 4.907 | 152.32 |
| 16 | 4.951 | 160.54 |
| 18 | 4.982 | 168.05 |
| 20 | 5.008 | 175.67 |
| 22 | 5.023 | 181.33 |
| 24 | 5.031 | 184.88 |
| 26 | 5.034 | 186.31 |
| 28 | 5.035 | 186.64 |
| 30 | 5.035 | 186.74 |
| all | 5.071 | 267.49 |

A complete set of bands would give about the cell's 360 electrons, so 93 are missing, all in transitions above 22.83 eV. One electron's strength at the energy ΔE adds (4π e² ħ²/mV)/ΔE² = 1.20 eV²/ΔE² to the static permittivity. So the permittivity here is too low, by at most 93 × 1.20/22.83² = 0.21, and by less as far as those transitions lie higher.

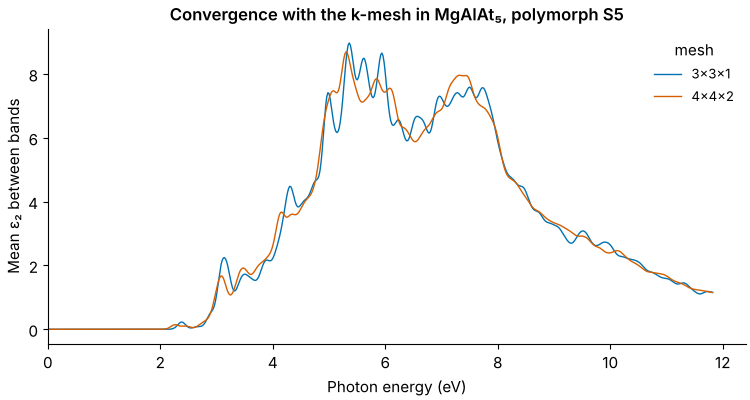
The mean ε₂ of transitions between bands on each k-mesh, as calculated, with no shift and no further smoothing.

#### The gap

The band edges were sought on the finer mesh and in a further run at the held density, at Γ and at the band edges' own points. These are VASP's levels in eV round the gap, where the edges and the least direct gap lie.

```
 k-point     2 :       0.0000    0.0000    0.0000
  band No.  band energies     occupation
    179       1.0735      2.00000
    180       1.1574      2.00000
    181       2.9933      0.00000
    182       3.5276      0.00000
```

So r²SCAN+rVV10 has the valence top at Γ and the conduction bottom at Γ, and its gap is 2.9933 − 1.1574 = 1.836 eV. The least direct gap is 1.836 eV, at Γ.

A semilocal functional tends to make gaps too narrow, so the levels were calculated again in the hybrid HSE06. A gap needs fewer k-points than a spectrum does. It was run at 500 eV on a 2×2×1 mesh, with the band edges' own points added at no weight where the mesh lacks them. r²SCAN was run first with the same settings and no rVV10, to give the starting orbitals and a gap to compare with.

```
 k-point     1 :       0.0000    0.0000    0.0000
  band No.  band energies     occupation
    179       1.0831      2.00000
    180       1.1672      2.00000
    181       3.0511      0.00000
    182       3.5612      0.00000
```

Its gap is 3.0511 − 1.1672 = 1.884 eV, and its least direct gap among these few points 1.884 eV. The hybrid then took these settings and cycles.

```
ENCUT = 500
NBANDS = 200
GGA = PE
LHFCALC = True
HFSCREEN = 0.20787
PRECFOCK = Fast
```

```
       N       E                     dE             d eps       ncg     rms          rms(c)
DAV:   1    -0.815104566709E+02   -0.81510E+02   -0.57606E+00  2344   0.104E+01    0.101E+01
DAV:   2    -0.815490202624E+02   -0.38564E-01   -0.26205E-01  3016   0.322E+00    0.984E+00
DAV:   3    -0.815453141977E+02    0.37061E-02   -0.16279E-02  2056   0.825E-01    0.857E+00
DAV:   4    -0.815426060165E+02    0.27082E-02   -0.24118E-03  1360   0.356E-01    0.665E+00
DAV:   5    -0.815414052913E+02    0.12007E-02   -0.26460E-03  1296   0.203E-01    0.504E+00
DAV:   6    -0.815409185246E+02    0.48677E-03   -0.62261E-04  1008   0.202E-01    0.379E+00
DAV:   7    -0.815407135635E+02    0.20496E-03   -0.77788E-04   976   0.203E-01
   1 F= -.81540714E+02 E0= -.81540714E+02  d E =-.255163E-25
```

These are its levels at every point that was run.

```
 k-point     1 :       0.0000    0.0000    0.0000
  band No.  band energies     occupation
    179       0.7394      2.00000
    180       0.8292      2.00000
    181       2.9968      0.00000
    182       3.5999      0.00000
 k-point     2 :       0.5000    0.0000    0.0000
  band No.  band energies     occupation
    179       0.4644      2.00000
    180       0.4672      2.00000
    181       3.5341      0.00000
    182       3.5588      0.00000
 k-point     3 :       0.0000    0.5000    0.0000
  band No.  band energies     occupation
    179       0.5354      2.00000
    180       0.5388      2.00000
    181       3.9495      0.00000
    182       3.9552      0.00000
 k-point     4 :       0.5000    0.5000    0.0000
  band No.  band energies     occupation
    179       0.2682      2.00000
    180       0.2718      2.00000
    181       4.0267      0.00000
    182       4.0485      0.00000
```

The valence top lies at Γ and the conduction bottom at Γ, so the gap is 2.9968 − 0.8292 = 2.168 eV. Among these points the least direct gap is 2.168 eV, at Γ. At the same settings the hybrid thus changes the gap by +0.284 eV. Those settings, with no rVV10, a lower cutoff and fewer points, take the gap from r²SCAN+rVV10's 1.836 to 1.884 eV, which no error bar here covers. Against the gap of the spectrum's own bands, HSE06's lies 2.1676 − 1.8359 = 0.3317 eV higher. Moving all their empty levels up by that puts their least direct gap at 1.836 + 0.332 = 2.17 eV.

For an error bar both were run again on a 2×1×1 mesh. First r²SCAN, then HSE06:

```
 k-point     1 :       0.0000    0.0000    0.0000
  band No.  band energies     occupation
    179       1.0895      2.00000
    180       1.1770      2.00000
    181       3.0769      0.00000
    182       3.5887      0.00000
```

```
 k-point     1 :       0.0000    0.0000    0.0000
  band No.  band energies     occupation
    179       0.7037      2.00000
    180       0.8430      2.00000
    181       3.0422      0.00000
    182       3.6437      0.00000
```

Here the gaps are 3.0769 − 1.1770 = 1.900 eV and 3.0422 − 0.8430 = 2.199 eV, so the hybrid's change is +0.299 eV. HSE06's gaps on the two meshes differ by |2.1676 − 2.1992| = 0.0316 eV.

Heavy atoms' orbitals make up part of the band edges, so r²SCAN was also run with spinors and spin–orbit coupling, self-consistently on a 2×2×1 mesh with the band edges' own points added. Without the coupling it gave edges that are already printed above. These are the edges with it, where each level holds one electron.

```
 k-point     1 :       0.0000    0.0000    0.0000
  band No.  band energies     occupation
    357       1.3211      1.00000
    358       1.3211      1.00000
    359       1.9686      1.00000
    360       1.9686      1.00000
    361       3.1083      0.00000
    362       3.1083      0.00000
    363       3.5543      0.00000
    364       3.5543      0.00000
```

The gap goes from 3.0511 − 1.1672 = 1.884 eV to 3.1083 − 1.9686 = 1.140 eV, a change of -0.744 eV. Added to HSE06's gap, that gives 1.42 eV. The spectrum below leaves the coupling out.

#### Which transitions are allowed

A transition's oscillator strength along an axis is f = ΔE |r|² / (ħ²/2m), with r the dipole between its two states, read from VASP's file WAVEDER. It is added up over degenerate levels, for one spin. ħ²/2m is 3.810 eV Å². Here and below, physical constants are CODATA's. V1 is the highest filled band and C1 the lowest empty one. Here a transition counts as allowed if f reaches 0.05 along some axis, as forbidden if it stays under 0.001, and as weak in between. These are the lowest at the points of the further run, among those from at most the 11 highest filled bands to at most the 7 lowest empty ones, with r²SCAN+rVV10's own energies.

At (0.125, 0.125, 0.25):

| ΔE (eV) | From | To | r² along x, y, z (Å²) | f along x | f along y | f along z | Kind |
| --- | --- | --- | --- | --- | --- | --- | --- |
| 2.238 | V1 (At p 99%) | C1 (At p 47%, Al s 23% and At s 21%) | 0.2455, 0.1478, 0.0062 | 0.1442 | 0.0868 | 0.0037 | allowed |
| 2.414 | V2 (At p 98%) | C1 (At p 47%, Al s 23% and At s 21%) | 0.0407, 0.0716, 0.0948 | 0.0258 | 0.0454 | 0.0601 | allowed |
| 2.536 | V1 (At p 99%) | C2 (At p 51%, Al s 27% and At s 11%) | 0.0135, 0.0004, 0.0028 | 0.0090 | 0.0003 | 0.0019 | weak |
| 2.614 | V1 (At p 99%) | C3 (At p 44%, Al s 26% and At d 13%) | 0.0013, 0.0056, 0.0001 | 0.0009 | 0.0038 | 0.0000 | weak |
| 2.712 | V2 (At p 98%) | C2 (At p 51%, Al s 27% and At s 11%) | 0.0000, 0.0341, 0.0000 | 0.0000 | 0.0243 | 0.0000 | weak |
| 2.790 | V2 (At p 98%) | C3 (At p 44%, Al s 26% and At d 13%) | 0.0001, 0.0022, 0.0020 | 0.0000 | 0.0016 | 0.0015 | weak |
| 2.792 | V3 (At p 99%) | C1 (At p 47%, Al s 23% and At s 21%) | 0.0006, 0.0022, 0.0002 | 0.0004 | 0.0016 | 0.0001 | weak |
| 2.811 | V1 (At p 99%) | C4 (At p 50%, Al s 27% and At d 11%) | 0.0002, 0.0001, 0.0003 | 0.0001 | 0.0001 | 0.0002 | forbidden |
| 2.861 | V4 (At p 99%) | C1 (At p 47%, Al s 23% and At s 21%) | 0.0114, 0.0323, 0.0169 | 0.0086 | 0.0243 | 0.0127 | weak |
| 2.966 | V5 (At p 98%) | C1 (At p 47%, Al s 23% and At s 21%) | 0.7895, 0.0194, 1.2139 | 0.6147 | 0.0151 | 0.9451 | allowed |
| 2.986 | V2 (At p 98%) | C4 (At p 50%, Al s 27% and At d 11%) | 0.0000, 0.0001, 0.0010 | 0.0000 | 0.0001 | 0.0008 | forbidden |
| 2.987 | V1 (At p 99%) | C5 (At p 41%, Mg s 25%, At d 15% and Al s 13%) | 0.0011, 0.0010, 0.0004 | 0.0009 | 0.0008 | 0.0003 | forbidden |

At Γ:

| ΔE (eV) | From | To | r² along x, y, z (Å²) | f along x | f along y | f along z | Kind |
| --- | --- | --- | --- | --- | --- | --- | --- |
| 1.836 | V1 (At p 99%) | C1 (At p 36%, At s 31% and Al s 23%) | 0.7691, 0.0000, 0.0130 | 0.3706 | 0.0000 | 0.0063 | allowed |
| 1.920 | V2 (At p 99%) | C1 (At p 36%, At s 31% and Al s 23%) | 0.0001, 0.6605, 0.0000 | 0.0001 | 0.3328 | 0.0000 | allowed |
| 2.370 | V1 (At p 99%) | C2 (At p 49%, Al s 27% and At s 14%) | 0.0000, 0.0000, 0.0000 | 0.0000 | 0.0000 | 0.0000 | forbidden |
| 2.418 | V3 (At p 99%) | C1 (At p 36%, At s 31% and Al s 23%) | 0.0001, 0.0001, 0.0004 | 0.0001 | 0.0001 | 0.0003 | forbidden |
| 2.454 | V2 (At p 99%) | C2 (At p 49%, Al s 27% and At s 14%) | 0.0000, 0.0000, 0.0000 | 0.0000 | 0.0000 | 0.0000 | forbidden |
| 2.527 | V1 (At p 99%) | C3 (At p 47%, Al s 32% and At d 12%) | 0.0000, 0.0000, 0.0000 | 0.0000 | 0.0000 | 0.0000 | forbidden |
| 2.567 | V1 (At p 99%) | C4 (At p 34%, Mg s 30%, At d 16% and Al s 11%) | 0.0002, 0.0001, 0.0000 | 0.0001 | 0.0001 | 0.0000 | forbidden |
| 2.569 | V4 (At p 98%) | C1 (At p 36%, At s 31% and Al s 23%) | 1.7305, 0.0064, 2.9570 | 1.1668 | 0.0043 | 1.9937 | allowed |
| 2.578 | V5 (At p 98%) | C1 (At p 36%, At s 31% and Al s 23%) | 0.0087, 0.0000, 0.0009 | 0.0059 | 0.0000 | 0.0006 | weak |
| 2.611 | V2 (At p 99%) | C3 (At p 47%, Al s 32% and At d 12%) | 0.0000, 0.0000, 0.0000 | 0.0000 | 0.0000 | 0.0000 | forbidden |
| 2.651 | V2 (At p 99%) | C4 (At p 34%, Mg s 30%, At d 16% and Al s 11%) | 0.0001, 0.0001, 0.0016 | 0.0001 | 0.0001 | 0.0011 | weak |
| 2.673 | V6 (At p 99%) | C1 (At p 36%, At s 31% and Al s 23%) | 0.0388, 0.0016, 0.0121 | 0.0272 | 0.0011 | 0.0085 | weak |

The lowest transition, at Γ, goes from At p 99% to At p 36%, At s 31% and Al s 23%. It is allowed, with f = 0.371 along x.

#### The spectrum

These are rows of VASP's imaginary part, every 0.1 eV and then every 0.5, on the 4×4×2 mesh, from just under the gap, before any shift.

```
  frequency dependent IMAGINARY DIELECTRIC FUNCTION (independent particle, no local field effects) density-density
     E(ev)      X         Y         Z
    1.600000    0.000000    0.000000    0.000000
    1.700000    0.000000    0.000000    0.000000
    1.800000    0.000000    0.000000    0.000000
    1.900000    0.000001    0.000001    0.000000
    2.000000    0.000410    0.000255    0.000010
    2.100000    0.021610    0.013728    0.000482
    2.200000    0.171865    0.112740    0.003983
    2.300000    0.220051    0.162246    0.019243
    2.400000    0.093830    0.134944    0.074876
    2.500000    0.086686    0.110615    0.057267
    2.600000    0.083015    0.053426    0.025159
    2.700000    0.264513    0.125119    0.055198
    2.800000    0.475241    0.225338    0.092636
    2.900000    0.742768    0.346223    0.510898
    3.000000    1.474479    0.915440    1.392704
    3.100000    1.971492    1.694552    1.347871
    3.200000    1.467848    1.190163    0.921034
    3.300000    1.574865    0.960872    1.039600
    3.400000    2.299375    1.242369    1.679026
    3.500000    2.453097    1.499868    1.775386
    3.600000    1.695160    1.737357    1.718282
    3.700000    1.758428    2.070117    1.809976
    3.800000    1.807495    2.272894    2.165529
    3.900000    1.913848    2.251261    2.634921
    4.000000    2.571085    2.327952    2.930660
    4.100000    3.882845    3.239448    3.304449
    4.200000    3.428787    3.149233    4.282316
    4.300000    2.980096    2.869688    4.802305
    4.400000    3.503005    2.659607    4.609605
    4.500000    4.189827    2.855244    4.318857
    4.600000    3.912924    4.137509    4.053564
    4.700000    3.408005    4.698655    4.861366
    4.800000    4.210586    4.980987    6.040622
    4.900000    6.203896    6.198810    6.791296
    5.000000    8.401721    6.879662    6.281721
    5.100000    8.304761    7.483947    6.716886
    5.200000    7.498494    8.336380    7.407611
    5.300000    8.399356   10.211747    7.420316
    5.400000    8.364540    9.064792    6.939747
    5.500000    7.127626    7.891504    7.230601
    5.600000    6.641638    6.488255    8.170217
    5.700000    6.836468    6.266039    8.827858
    5.800000    7.571302    7.165432    8.543795
    5.900000    7.012861    7.613357    8.431861
    6.000000    6.586211    7.855273    7.835797
    6.100000    7.159416    8.090324    7.344478
    6.200000    6.600545    7.212869    6.705257
    6.300000    5.894496    6.964455    6.107796
    6.400000    6.069454    6.676930    5.790009
    6.500000    5.965310    5.971316    5.854649
    6.600000    6.160791    5.472014    6.328304
    6.700000    6.398882    5.471191    6.860805
    6.800000    6.478923    5.908850    6.997078
    6.900000    6.621970    6.400993    7.289973
    7.000000    6.361372    6.617618    7.701254
    7.100000    6.481677    7.719365    7.910509
    7.200000    6.878552    8.645630    7.716067
    7.300000    7.548266    8.586962    7.720647
    7.400000    7.573900    8.290169    7.957439
    7.500000    7.498345    8.102875    7.839862
    7.600000    7.073315    7.480446    7.275003
    7.700000    6.761049    6.886603    7.355110
    7.800000    6.427040    6.195969    7.891840
    7.900000    6.015755    6.026635    7.645176
    8.000000    5.407507    5.836522    6.775797
    8.100000    4.897907    5.177373    5.403129
    8.200000    4.863417    4.867609    4.545198
    8.300000    4.836072    4.525538    4.529693
    8.400000    4.535945    4.310303    4.345922
    8.500000    4.121425    4.290545    3.991457
    8.600000    3.996841    4.062287    3.519015
    8.700000    3.958268    3.851464    3.345113
    8.800000    3.771635    3.941861    3.043664
    8.900000    3.608461    3.872180    2.825310
    9.000000    3.632937    3.600360    2.772177
    9.100000    3.592079    3.432113    2.756504
    9.200000    3.471232    3.256625    2.765066
    9.300000    3.334654    3.079730    2.772169
    9.400000    3.133539    2.809717    2.835955
    9.500000    3.127614    2.789185    2.832338
    9.600000    3.064298    2.808356    2.647626
    9.700000    2.837586    2.691548    2.446551
    9.800000    2.722239    2.549846    2.412471
    9.900000    2.517773    2.337291    2.452558
   10.000000    2.409863    2.235013    2.545667
   10.100000    2.503498    2.244635    2.606906
   10.200000    2.482785    2.206830    2.488013
   10.300000    2.321179    2.095763    2.271583
   10.400000    2.239155    1.941309    2.155802
   10.500000    2.095106    1.877616    2.048533
   10.600000    1.898426    1.818927    1.888372
   10.700000    1.800241    1.781314    1.789377
   10.800000    1.807404    1.762468    1.724855
   10.900000    1.829486    1.693607    1.686694
   11.000000    1.873375    1.592356    1.557793
   11.100000    1.753333    1.471599    1.428246
   11.200000    1.612568    1.451798    1.350810
   11.300000    1.472867    1.431721    1.302202
   11.400000    1.367132    1.324560    1.225978
   11.500000    1.320028    1.306131    1.124322
   11.600000    1.290359    1.292278    1.083666
   11.700000    1.253472    1.255205    1.071484
   11.800000    1.222155    1.228289    1.021708
   12.000000    1.129586    1.083740    1.010288
   12.500000    1.007493    0.939188    0.912075
   13.000000    0.806815    0.800316    0.809695
   13.500000    0.720990    0.680825    0.715436
   14.000000    0.599289    0.593894    0.647976
   14.500000    0.531736    0.560575    0.554421
   15.000000    0.510285    0.534713    0.527620
   15.500000    0.459620    0.476296    0.478811
   16.000000    0.441580    0.449159    0.407087
   16.500000    0.375241    0.390993    0.421993
   17.000000    0.398165    0.449148    0.467130
   17.500000    0.376871    0.415051    0.364838
   18.000000    0.459897    0.424308    0.427657
   18.500000    0.406582    0.423019    0.370054
   19.000000    0.365066    0.357702    0.346361
   19.500000    0.325139    0.324628    0.359293
   20.000000    0.302352    0.322729    0.315904
   20.500000    0.284572    0.293526    0.289978
   21.000000    0.246326    0.249930    0.247102
   21.500000    0.235932    0.212091    0.220007
   22.000000    0.195615    0.201689    0.196913
   22.500000    0.180799    0.168886    0.164757
```

Every transition under 30 eV was moved up by the 0.332 eV that brings the gap to HSE06's, with its dipole kept, and ε₁ was found again. That takes the mean static permittivity from 5.07 to 4.86, with principal values from 4.82 to 4.92.

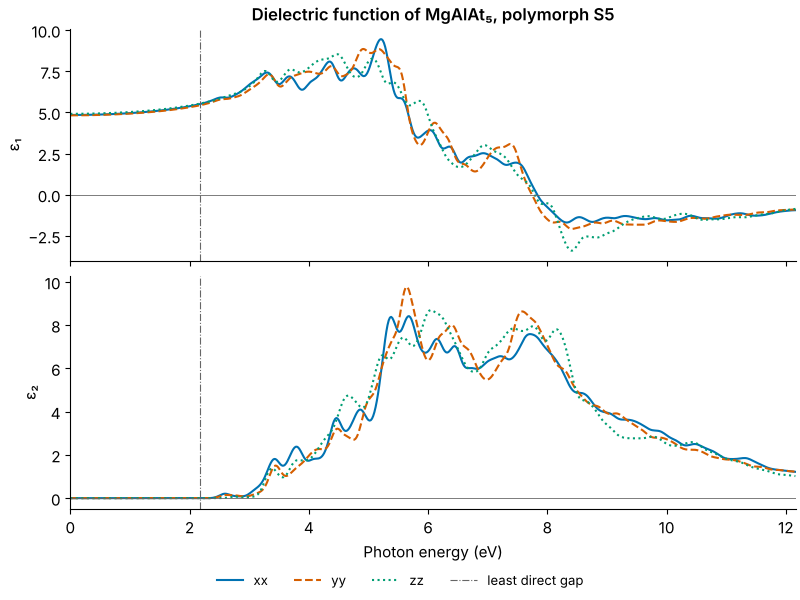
The real (top) and imaginary (bottom) diagonal parts of the dielectric tensor from independent transitions in r²SCAN+rVV10, moved up by 0.33 eV to HSE06's gap, smoothed by 0.05 eV.

The table gives the tensor that results, in the axes above, each value as a mean over 0.02 eV. The complex index is n + ik = √ε, the absorption coefficient is α = 4πk/λ, and the reflectance face on is |(√ε − 1)/(√ε + 1)|². In the table n, k and α are those of the mean of the tensor's diagonal, and R is the mean over its three principal polarisations.

| Energy (eV) | ε₁ xx | ε₁ yy | ε₁ zz | ε₁ xy | ε₁ xz | ε₁ yz | ε₂ xx | ε₂ yy | ε₂ zz | ε₂ xy | ε₂ xz | ε₂ yz | n | k | α (1/µm) | R (%) |
| --- | --- | --- | --- | --- | --- | --- | --- | --- | --- | --- | --- | --- | --- | --- | --- | --- |
| 0.0 | 4.85 | 4.82 | 4.92 | 0.00 | 0.02 | 0.00 | 0.00 | 0.00 | 0.00 | 0.00 | 0.00 | 0.00 | 2.205 | 0.000 | 0.00 | 14.1 |
| 0.5 | 4.87 | 4.85 | 4.94 | 0.00 | 0.02 | 0.00 | 0.00 | 0.00 | 0.00 | 0.00 | 0.00 | 0.00 | 2.211 | 0.000 | 0.00 | 14.2 |
| 1.0 | 4.96 | 4.93 | 5.02 | 0.00 | 0.02 | 0.00 | 0.00 | 0.00 | 0.00 | 0.00 | 0.00 | 0.00 | 2.229 | 0.000 | 0.00 | 14.5 |
| 1.2 | 5.01 | 4.98 | 5.08 | 0.00 | 0.02 | 0.00 | 0.00 | 0.00 | 0.00 | 0.00 | 0.00 | 0.00 | 2.241 | 0.000 | 0.00 | 14.7 |
| 1.3 | 5.04 | 5.01 | 5.11 | 0.00 | 0.02 | 0.00 | 0.00 | 0.00 | 0.00 | 0.00 | 0.00 | 0.00 | 2.247 | 0.000 | 0.00 | 14.8 |
| 1.4 | 5.07 | 5.04 | 5.14 | 0.00 | 0.02 | 0.00 | 0.00 | 0.00 | 0.00 | 0.00 | 0.00 | 0.00 | 2.255 | 0.000 | 0.00 | 14.9 |
| 1.5 | 5.11 | 5.07 | 5.17 | 0.00 | 0.02 | 0.00 | 0.00 | 0.00 | 0.00 | 0.00 | 0.00 | 0.00 | 2.263 | 0.000 | 0.00 | 15.0 |
| 1.6 | 5.15 | 5.11 | 5.21 | 0.00 | 0.02 | 0.00 | 0.00 | 0.00 | 0.00 | 0.00 | 0.00 | 0.00 | 2.272 | 0.000 | 0.00 | 15.1 |
| 1.7 | 5.20 | 5.16 | 5.26 | 0.00 | 0.02 | 0.00 | 0.00 | 0.00 | 0.00 | 0.00 | 0.00 | 0.00 | 2.282 | 0.000 | 0.00 | 15.3 |
| 1.8 | 5.25 | 5.20 | 5.31 | 0.01 | 0.02 | 0.00 | 0.00 | 0.00 | 0.00 | 0.00 | 0.00 | 0.00 | 2.292 | 0.000 | 0.00 | 15.4 |
| 1.9 | 5.31 | 5.26 | 5.36 | 0.01 | 0.02 | 0.00 | 0.00 | 0.00 | 0.00 | 0.00 | 0.00 | 0.00 | 2.304 | 0.000 | 0.00 | 15.6 |
| 2.0 | 5.37 | 5.31 | 5.42 | 0.01 | 0.02 | 0.00 | 0.00 | 0.00 | 0.00 | 0.00 | 0.00 | 0.00 | 2.317 | 0.000 | 0.00 | 15.8 |
| 2.1 | 5.45 | 5.38 | 5.48 | 0.01 | 0.02 | 0.00 | 0.00 | 0.00 | 0.00 | 0.00 | 0.00 | 0.00 | 2.331 | 0.000 | 0.00 | 16.0 |
| 2.2 | 5.53 | 5.45 | 5.55 | 0.01 | 0.01 | 0.00 | 0.00 | 0.00 | 0.00 | 0.00 | 0.00 | 0.00 | 2.348 | 0.000 | 0.00 | 16.2 |
| 2.3 | 5.63 | 5.54 | 5.63 | 0.01 | 0.01 | 0.00 | 0.00 | 0.00 | 0.00 | 0.00 | 0.00 | 0.00 | 2.366 | 0.000 | 0.00 | 16.5 |
| 2.4 | 5.76 | 5.65 | 5.72 | 0.01 | 0.00 | 0.00 | 0.01 | 0.01 | 0.00 | 0.00 | 0.00 | 0.00 | 2.390 | 0.001 | 0.02 | 16.8 |
| 2.5 | 5.93 | 5.79 | 5.83 | 0.01 | -0.01 | 0.00 | 0.11 | 0.07 | 0.00 | 0.00 | -0.01 | 0.00 | 2.418 | 0.013 | 0.33 | 17.2 |
| 2.6 | 5.89 | 5.81 | 5.95 | 0.01 | 0.00 | -0.01 | 0.24 | 0.17 | 0.01 | 0.01 | -0.03 | 0.00 | 2.425 | 0.029 | 0.76 | 17.3 |
| 2.7 | 5.93 | 5.87 | 6.08 | 0.00 | 0.00 | 0.00 | 0.11 | 0.13 | 0.06 | 0.00 | -0.03 | -0.01 | 2.441 | 0.020 | 0.56 | 17.5 |
| 2.8 | 6.13 | 5.96 | 6.16 | 0.01 | 0.01 | 0.01 | 0.09 | 0.13 | 0.08 | 0.00 | -0.02 | 0.01 | 2.467 | 0.020 | 0.57 | 17.9 |
| 2.9 | 6.36 | 6.11 | 6.33 | 0.01 | -0.03 | -0.01 | 0.07 | 0.06 | 0.03 | 0.00 | -0.01 | 0.01 | 2.504 | 0.011 | 0.31 | 18.4 |
| 3.0 | 6.70 | 6.38 | 6.57 | 0.01 | -0.07 | -0.01 | 0.19 | 0.09 | 0.04 | 0.01 | -0.07 | 0.00 | 2.560 | 0.021 | 0.65 | 19.2 |
| 3.1 | 6.93 | 6.61 | 6.88 | 0.00 | -0.05 | -0.01 | 0.43 | 0.20 | 0.07 | 0.01 | -0.09 | 0.00 | 2.609 | 0.044 | 1.40 | 19.9 |
| 3.2 | 7.21 | 6.89 | 7.41 | 0.01 | -0.18 | -0.03 | 0.63 | 0.30 | 0.32 | -0.01 | -0.21 | 0.02 | 2.679 | 0.077 | 2.50 | 20.9 |
| 3.3 | 7.52 | 7.36 | 7.59 | 0.04 | 0.13 | -0.08 | 1.21 | 0.66 | 1.15 | 0.02 | -0.64 | -0.06 | 2.742 | 0.183 | 6.14 | 21.9 |
| 3.4 | 7.13 | 7.21 | 6.93 | 0.00 | 0.72 | 0.08 | 1.92 | 1.55 | 1.47 | 0.05 | -0.17 | -0.13 | 2.680 | 0.307 | 10.57 | 21.4 |
| 3.5 | 6.57 | 6.45 | 6.83 | -0.04 | 0.32 | 0.10 | 1.62 | 1.41 | 1.02 | -0.01 | 0.27 | 0.04 | 2.586 | 0.261 | 9.25 | 20.0 |
| 3.6 | 7.06 | 6.76 | 7.35 | 0.04 | 0.11 | 0.03 | 1.44 | 0.94 | 0.92 | -0.01 | 0.14 | 0.05 | 2.664 | 0.206 | 7.53 | 20.9 |
| 3.7 | 7.27 | 7.16 | 7.71 | 0.01 | 0.05 | -0.02 | 2.08 | 1.16 | 1.49 | 0.06 | 0.00 | 0.06 | 2.732 | 0.289 | 10.83 | 22.0 |
| 3.8 | 6.67 | 7.28 | 7.43 | -0.05 | 0.22 | -0.04 | 2.51 | 1.43 | 1.80 | 0.00 | -0.07 | -0.05 | 2.693 | 0.356 | 13.70 | 21.8 |
| 3.9 | 6.24 | 7.42 | 7.44 | 0.01 | 0.28 | 0.07 | 1.93 | 1.64 | 1.72 | -0.03 | 0.04 | -0.03 | 2.673 | 0.330 | 13.04 | 21.4 |
| 4.0 | 6.82 | 7.50 | 7.71 | 0.03 | 0.31 | 0.09 | 1.67 | 1.97 | 1.76 | 0.01 | 0.18 | 0.07 | 2.729 | 0.330 | 13.38 | 22.1 |
| 4.1 | 6.99 | 7.41 | 8.04 | 0.02 | 0.08 | -0.02 | 1.85 | 2.24 | 2.03 | 0.05 | 0.31 | 0.13 | 2.760 | 0.370 | 15.38 | 22.6 |
| 4.2 | 7.40 | 7.31 | 8.22 | -0.05 | -0.06 | -0.11 | 1.82 | 2.28 | 2.48 | 0.04 | 0.07 | 0.05 | 2.792 | 0.393 | 16.74 | 23.1 |
| 4.3 | 8.04 | 7.60 | 8.24 | -0.05 | 0.19 | -0.09 | 2.27 | 2.23 | 2.85 | -0.04 | -0.07 | -0.06 | 2.853 | 0.429 | 18.72 | 24.1 |
| 4.4 | 8.12 | 7.95 | 8.41 | 0.02 | 0.29 | -0.01 | 3.53 | 2.95 | 3.13 | -0.03 | 0.20 | -0.04 | 2.909 | 0.550 | 24.55 | 25.3 |
| 4.5 | 6.86 | 7.20 | 8.62 | 0.01 | 0.09 | -0.02 | 3.75 | 3.31 | 3.91 | -0.02 | 0.30 | -0.07 | 2.825 | 0.648 | 29.53 | 24.9 |
| 4.6 | 7.07 | 7.25 | 8.05 | 0.02 | -0.04 | 0.08 | 2.97 | 2.87 | 4.73 | 0.02 | 0.14 | -0.07 | 2.802 | 0.629 | 29.31 | 24.5 |
| 4.7 | 7.64 | 7.41 | 7.31 | -0.01 | 0.16 | 0.11 | 3.29 | 2.77 | 4.73 | -0.01 | 0.05 | 0.05 | 2.804 | 0.642 | 30.57 | 24.7 |
| 4.8 | 7.71 | 8.26 | 7.07 | 0.05 | 0.20 | -0.02 | 3.99 | 2.65 | 4.43 | 0.00 | 0.28 | 0.14 | 2.846 | 0.648 | 31.51 | 25.3 |
| 4.9 | 7.11 | 9.01 | 7.40 | 0.00 | 0.02 | -0.11 | 4.15 | 3.75 | 4.08 | 0.09 | 0.35 | 0.00 | 2.884 | 0.692 | 34.37 | 25.9 |
| 5.0 | 7.42 | 8.59 | 8.18 | -0.09 | -0.11 | -0.01 | 3.47 | 4.63 | 4.52 | -0.03 | 0.26 | -0.06 | 2.929 | 0.718 | 36.38 | 26.5 |
| 5.1 | 8.74 | 8.66 | 8.33 | 0.06 | -0.05 | 0.04 | 3.82 | 4.80 | 5.65 | -0.06 | 0.11 | 0.00 | 3.032 | 0.785 | 40.56 | 28.2 |
| 5.2 | 9.65 | 8.94 | 7.55 | 0.02 | 0.02 | -0.05 | 5.47 | 5.84 | 6.70 | 0.04 | 0.27 | 0.07 | 3.106 | 0.966 | 50.93 | 30.3 |
| 5.3 | 8.92 | 8.41 | 6.62 | 0.04 | -0.20 | -0.08 | 7.94 | 6.69 | 6.45 | -0.03 | 0.29 | -0.08 | 3.051 | 1.152 | 61.86 | 31.1 |
| 5.4 | 6.45 | 7.89 | 6.91 | 0.07 | -0.32 | 0.06 | 8.57 | 7.38 | 6.45 | 0.12 | 0.08 | -0.06 | 2.947 | 1.267 | 69.32 | 31.5 |
| 5.5 | 5.77 | 7.85 | 6.63 | -0.11 | -0.25 | 0.05 | 7.46 | 7.78 | 7.23 | 0.07 | -0.19 | 0.04 | 2.901 | 1.291 | 71.96 | 31.3 |
| 5.6 | 5.88 | 6.81 | 5.75 | -0.06 | 0.19 | -0.08 | 8.09 | 9.94 | 7.53 | -0.03 | -0.41 | 0.02 | 2.885 | 1.476 | 83.79 | 33.1 |
| 5.7 | 4.37 | 4.07 | 5.32 | 0.03 | 0.64 | 0.05 | 8.59 | 9.47 | 7.00 | -0.06 | 0.19 | -0.09 | 2.657 | 1.572 | 90.84 | 33.0 |
| 5.8 | 3.35 | 3.17 | 5.68 | 0.03 | 0.13 | 0.03 | 7.46 | 8.27 | 7.09 | 0.05 | 0.74 | 0.09 | 2.519 | 1.510 | 88.75 | 31.5 |
| 5.9 | 3.60 | 2.93 | 5.75 | -0.01 | -0.39 | -0.06 | 6.72 | 6.86 | 7.83 | 0.01 | 0.50 | -0.02 | 2.482 | 1.437 | 85.96 | 30.2 |
| 6.0 | 3.93 | 3.81 | 4.83 | 0.00 | -0.52 | 0.03 | 6.71 | 6.23 | 8.77 | 0.06 | 0.15 | -0.05 | 2.505 | 1.443 | 87.78 | 30.1 |
| 6.1 | 3.88 | 4.55 | 3.74 | -0.07 | -0.33 | 0.06 | 7.33 | 6.81 | 8.60 | 0.01 | -0.29 | 0.04 | 2.516 | 1.507 | 93.18 | 31.2 |
| 6.2 | 2.83 | 4.00 | 3.09 | -0.01 | 0.18 | -0.06 | 7.31 | 7.62 | 8.51 | 0.02 | -0.20 | 0.06 | 2.428 | 1.609 | 101.09 | 32.3 |
| 6.3 | 2.84 | 3.64 | 2.25 | -0.10 | 0.15 | -0.05 | 6.60 | 7.66 | 8.07 | 0.01 | 0.24 | -0.07 | 2.335 | 1.594 | 101.80 | 31.7 |
| 6.4 | 2.99 | 2.86 | 1.91 | -0.04 | -0.16 | 0.04 | 6.98 | 8.17 | 7.48 | -0.11 | 0.20 | -0.09 | 2.298 | 1.641 | 106.46 | 32.3 |
| 6.5 | 1.96 | 1.88 | 1.64 | 0.09 | -0.06 | 0.14 | 6.99 | 7.51 | 6.90 | -0.02 | 0.08 | 0.02 | 2.143 | 1.665 | 109.68 | 32.2 |
| 6.6 | 2.02 | 1.93 | 1.72 | -0.01 | -0.15 | 0.00 | 5.97 | 6.97 | 6.28 | 0.08 | 0.20 | 0.13 | 2.070 | 1.547 | 103.49 | 29.9 |
| 6.7 | 2.35 | 1.57 | 2.08 | -0.05 | -0.18 | -0.09 | 6.05 | 6.85 | 5.87 | -0.01 | -0.04 | 0.01 | 2.070 | 1.511 | 102.64 | 29.3 |
| 6.8 | 2.35 | 1.35 | 2.53 | 0.01 | 0.06 | 0.04 | 5.95 | 6.17 | 5.80 | -0.05 | 0.05 | -0.04 | 2.049 | 1.458 | 100.47 | 28.4 |
| 6.9 | 2.55 | 1.68 | 3.03 | 0.03 | -0.06 | -0.01 | 6.05 | 5.59 | 6.09 | 0.06 | 0.23 | 0.08 | 2.099 | 1.409 | 98.51 | 27.7 |
| 7.0 | 2.47 | 2.27 | 2.97 | -0.08 | -0.17 | -0.07 | 6.35 | 5.42 | 6.77 | -0.01 | 0.14 | -0.03 | 2.152 | 1.436 | 101.88 | 28.2 |
| 7.1 | 2.26 | 2.77 | 2.64 | 0.01 | -0.07 | 0.04 | 6.44 | 5.73 | 6.97 | -0.04 | 0.20 | -0.05 | 2.171 | 1.469 | 105.72 | 28.9 |
| 7.2 | 2.06 | 2.90 | 2.52 | 0.00 | -0.26 | 0.04 | 6.60 | 6.26 | 7.18 | -0.02 | 0.34 | 0.05 | 2.194 | 1.523 | 111.11 | 29.9 |
| 7.3 | 1.75 | 2.89 | 2.28 | 0.08 | -0.53 | -0.03 | 6.46 | 6.53 | 7.56 | -0.01 | 0.27 | 0.06 | 2.183 | 1.568 | 116.05 | 30.7 |
| 7.4 | 1.92 | 3.23 | 1.74 | -0.03 | -0.72 | -0.08 | 6.40 | 7.28 | 7.88 | 0.11 | -0.13 | 0.06 | 2.218 | 1.620 | 121.49 | 31.8 |
| 7.5 | 1.97 | 2.40 | 1.16 | -0.09 | -0.40 | -0.18 | 6.75 | 8.52 | 7.78 | -0.06 | -0.50 | -0.06 | 2.208 | 1.741 | 132.31 | 33.7 |
| 7.6 | 1.71 | 1.11 | 0.90 | 0.05 | -0.06 | 0.01 | 7.37 | 8.68 | 7.70 | -0.08 | -0.41 | -0.23 | 2.151 | 1.840 | 141.71 | 35.3 |
| 7.7 | 0.87 | 0.27 | 0.65 | 0.08 | 0.00 | 0.16 | 7.62 | 8.35 | 7.87 | 0.07 | -0.17 | -0.07 | 2.069 | 1.920 | 149.83 | 36.8 |
| 7.8 | 0.22 | -0.40 | -0.13 | -0.05 | -0.16 | 0.13 | 7.54 | 8.19 | 8.00 | 0.01 | -0.22 | 0.05 | 1.976 | 2.002 | 158.30 | 38.6 |
| 7.9 | -0.43 | -1.13 | -0.64 | 0.04 | 0.00 | 0.03 | 7.18 | 7.63 | 7.39 | 0.07 | -0.33 | 0.14 | 1.831 | 2.022 | 161.86 | 39.5 |
| 8.0 | -0.74 | -1.51 | -0.46 | -0.14 | 0.16 | -0.09 | 6.85 | 7.09 | 7.20 | 0.05 | -0.21 | 0.05 | 1.761 | 2.001 | 162.23 | 39.4 |
| 8.1 | -1.11 | -1.74 | -0.79 | -0.08 | 0.11 | -0.04 | 6.55 | 6.42 | 7.79 | -0.13 | -0.04 | -0.01 | 1.705 | 2.029 | 166.61 | 40.5 |
| 8.2 | -1.46 | -1.59 | -1.95 | 0.08 | 0.01 | -0.04 | 6.17 | 6.02 | 7.80 | -0.10 | -0.05 | -0.02 | 1.613 | 2.066 | 171.72 | 41.8 |
| 8.3 | -1.72 | -1.82 | -2.96 | 0.07 | 0.00 | -0.01 | 5.61 | 5.97 | 7.11 | 0.03 | -0.11 | -0.02 | 1.488 | 2.094 | 176.14 | 43.5 |
| 8.4 | -1.62 | -2.13 | -3.53 | 0.02 | 0.07 | -0.02 | 5.02 | 5.39 | 5.86 | 0.02 | -0.15 | -0.06 | 1.325 | 2.045 | 174.11 | 44.4 |
| 8.5 | -1.34 | -2.00 | -3.09 | 0.01 | 0.19 | 0.07 | 4.85 | 4.94 | 4.70 | 0.05 | -0.06 | -0.03 | 1.254 | 1.927 | 166.01 | 43.1 |
| 8.6 | -1.40 | -1.95 | -2.52 | -0.05 | 0.15 | 0.02 | 4.87 | 4.63 | 4.52 | 0.02 | 0.08 | 0.05 | 1.247 | 1.874 | 163.35 | 41.9 |
| 8.7 | -1.64 | -1.80 | -2.55 | -0.03 | 0.06 | -0.02 | 4.66 | 4.36 | 4.43 | -0.01 | 0.17 | 0.00 | 1.206 | 1.857 | 163.75 | 42.0 |
| 8.8 | -1.66 | -1.65 | -2.61 | -0.04 | -0.17 | 0.01 | 4.23 | 4.28 | 4.12 | -0.02 | 0.17 | 0.03 | 1.156 | 1.820 | 162.29 | 41.9 |
| 8.9 | -1.46 | -1.76 | -2.57 | 0.02 | -0.22 | -0.07 | 4.01 | 4.18 | 3.66 | -0.07 | -0.07 | 0.01 | 1.111 | 1.779 | 160.46 | 41.9 |
| 9.0 | -1.37 | -1.68 | -2.33 | 0.07 | -0.08 | -0.01 | 3.96 | 3.89 | 3.40 | -0.01 | -0.15 | -0.07 | 1.087 | 1.725 | 157.31 | 41.0 |
| 9.1 | -1.45 | -1.53 | -2.25 | 0.06 | -0.01 | 0.04 | 3.86 | 3.90 | 3.14 | 0.06 | -0.11 | -0.02 | 1.069 | 1.699 | 156.72 | 40.8 |
| 9.2 | -1.37 | -1.70 | -1.98 | -0.03 | -0.01 | 0.04 | 3.63 | 3.93 | 2.86 | 0.10 | -0.09 | 0.02 | 1.043 | 1.665 | 155.23 | 40.4 |
| 9.3 | -1.27 | -1.82 | -1.72 | -0.11 | 0.00 | -0.02 | 3.64 | 3.66 | 2.78 | 0.03 | -0.12 | 0.03 | 1.030 | 1.632 | 153.84 | 39.6 |
| 9.4 | -1.33 | -1.81 | -1.54 | -0.10 | 0.06 | -0.01 | 3.62 | 3.50 | 2.76 | -0.10 | -0.11 | -0.01 | 1.020 | 1.613 | 153.67 | 39.1 |
| 9.5 | -1.42 | -1.82 | -1.43 | 0.04 | 0.11 | -0.01 | 3.52 | 3.31 | 2.77 | -0.11 | -0.08 | 0.01 | 1.000 | 1.599 | 154.01 | 39.0 |
| 9.6 | -1.48 | -1.83 | -1.34 | 0.09 | 0.10 | -0.03 | 3.38 | 3.15 | 2.76 | -0.02 | 0.02 | -0.03 | 0.978 | 1.583 | 154.04 | 39.1 |
| 9.7 | -1.49 | -1.79 | -1.28 | 0.04 | 0.03 | 0.02 | 3.19 | 2.88 | 2.82 | 0.05 | 0.01 | -0.04 | 0.952 | 1.557 | 153.09 | 39.0 |
| 9.8 | -1.39 | -1.59 | -1.38 | -0.01 | 0.03 | 0.02 | 3.12 | 2.78 | 2.86 | 0.00 | 0.03 | 0.00 | 0.951 | 1.535 | 152.47 | 38.4 |
| 9.9 | -1.48 | -1.55 | -1.50 | 0.01 | -0.04 | 0.01 | 3.11 | 2.81 | 2.71 | 0.02 | -0.01 | -0.01 | 0.933 | 1.543 | 154.82 | 39.1 |
| 10.0 | -1.58 | -1.62 | -1.45 | -0.02 | 0.00 | 0.02 | 2.90 | 2.73 | 2.49 | 0.02 | -0.10 | -0.01 | 0.886 | 1.528 | 154.91 | 39.9 |
| 10.1 | -1.51 | -1.65 | -1.28 | -0.01 | 0.10 | 0.03 | 2.74 | 2.60 | 2.41 | 0.00 | -0.07 | 0.00 | 0.866 | 1.493 | 152.82 | 39.3 |
| 10.2 | -1.54 | -1.65 | -1.18 | -0.01 | 0.10 | 0.04 | 2.60 | 2.40 | 2.43 | 0.01 | 0.00 | 0.01 | 0.842 | 1.471 | 152.09 | 39.4 |
| 10.3 | -1.38 | -1.51 | -1.14 | -0.03 | 0.07 | 0.04 | 2.41 | 2.25 | 2.51 | -0.01 | 0.04 | 0.05 | 0.836 | 1.430 | 149.29 | 38.4 |
| 10.4 | -1.25 | -1.40 | -1.22 | 0.00 | 0.04 | -0.01 | 2.47 | 2.24 | 2.60 | -0.04 | 0.05 | 0.07 | 0.856 | 1.423 | 149.95 | 37.5 |
| 10.5 | -1.35 | -1.42 | -1.44 | 0.03 | 0.03 | -0.06 | 2.52 | 2.24 | 2.56 | -0.01 | 0.02 | 0.03 | 0.840 | 1.452 | 154.55 | 38.9 |
| 10.6 | -1.43 | -1.46 | -1.54 | 0.01 | 0.08 | -0.03 | 2.37 | 2.15 | 2.33 | 0.00 | 0.03 | -0.02 | 0.788 | 1.449 | 155.69 | 40.5 |
| 10.7 | -1.42 | -1.45 | -1.50 | 0.02 | 0.05 | 0.00 | 2.27 | 1.98 | 2.17 | -0.01 | 0.13 | 0.00 | 0.752 | 1.423 | 154.28 | 41.0 |
| 10.8 | -1.46 | -1.34 | -1.50 | 0.01 | -0.05 | -0.02 | 2.15 | 1.89 | 2.09 | 0.02 | 0.11 | 0.01 | 0.728 | 1.401 | 153.40 | 41.2 |
| 10.9 | -1.44 | -1.30 | -1.50 | 0.00 | -0.07 | -0.03 | 1.95 | 1.83 | 1.94 | 0.00 | 0.06 | -0.02 | 0.694 | 1.377 | 152.08 | 41.7 |
| 11.0 | -1.30 | -1.23 | -1.44 | 0.02 | -0.08 | 0.01 | 1.81 | 1.78 | 1.82 | 0.01 | 0.02 | -0.03 | 0.676 | 1.334 | 148.70 | 41.0 |
| 11.1 | -1.18 | -1.21 | -1.38 | -0.02 | -0.06 | 0.02 | 1.81 | 1.78 | 1.74 | 0.04 | -0.02 | 0.01 | 0.678 | 1.310 | 147.37 | 40.2 |
| 11.2 | -1.12 | -1.23 | -1.35 | -0.03 | -0.03 | -0.02 | 1.82 | 1.72 | 1.70 | -0.02 | -0.02 | 0.00 | 0.672 | 1.298 | 147.37 | 40.1 |
| 11.3 | -1.14 | -1.23 | -1.39 | 0.01 | -0.03 | 0.00 | 1.87 | 1.63 | 1.60 | -0.01 | -0.02 | -0.04 | 0.656 | 1.297 | 148.60 | 40.9 |
| 11.4 | -1.26 | -1.19 | -1.33 | 0.00 | 0.00 | 0.04 | 1.80 | 1.50 | 1.46 | 0.01 | -0.04 | 0.00 | 0.619 | 1.283 | 148.19 | 42.1 |
| 11.5 | -1.28 | -1.09 | -1.26 | -0.01 | 0.03 | 0.00 | 1.65 | 1.45 | 1.38 | 0.00 | -0.01 | 0.03 | 0.597 | 1.251 | 145.79 | 42.0 |
| 11.6 | -1.26 | -1.07 | -1.19 | -0.01 | 0.01 | -0.03 | 1.53 | 1.45 | 1.32 | -0.01 | 0.04 | 0.01 | 0.582 | 1.229 | 144.52 | 42.0 |
| 11.7 | -1.18 | -1.07 | -1.17 | 0.01 | -0.04 | -0.02 | 1.40 | 1.36 | 1.26 | -0.01 | 0.04 | -0.03 | 0.556 | 1.203 | 142.69 | 42.6 |
| 11.8 | -1.09 | -0.97 | -1.11 | 0.00 | -0.06 | 0.02 | 1.33 | 1.30 | 1.15 | 0.01 | 0.01 | -0.02 | 0.542 | 1.163 | 139.05 | 41.9 |
| 11.9 | -1.02 | -0.94 | -1.00 | -0.01 | -0.05 | 0.02 | 1.30 | 1.31 | 1.09 | 0.00 | -0.03 | 0.00 | 0.543 | 1.133 | 136.67 | 40.9 |
| 12.0 | -0.98 | -0.93 | -0.93 | 0.01 | -0.01 | 0.02 | 1.27 | 1.26 | 1.08 | -0.02 | -0.05 | 0.00 | 0.540 | 1.113 | 135.38 | 40.3 |
| 12.1 | -0.95 | -0.90 | -0.89 | 0.01 | 0.01 | 0.02 | 1.23 | 1.24 | 1.04 | 0.00 | -0.03 | 0.01 | 0.534 | 1.095 | 134.26 | 39.9 |
| 12.5 | -0.81 | -0.78 | -0.69 | -0.03 | 0.02 | 0.00 | 1.08 | 1.01 | 0.95 | 0.00 | -0.01 | -0.01 | 0.504 | 1.007 | 127.61 | 38.5 |
| 13.0 | -0.70 | -0.64 | -0.53 | 0.00 | 0.00 | 0.00 | 0.92 | 0.88 | 0.87 | 0.01 | -0.02 | 0.00 | 0.482 | 0.924 | 121.81 | 36.8 |
| 13.5 | -0.53 | -0.48 | -0.44 | -0.02 | 0.04 | -0.02 | 0.75 | 0.80 | 0.78 | 0.00 | 0.01 | -0.01 | 0.464 | 0.837 | 114.50 | 34.7 |
| 14.0 | -0.41 | -0.36 | -0.32 | 0.00 | 0.00 | 0.00 | 0.68 | 0.64 | 0.73 | 0.01 | 0.00 | 0.00 | 0.455 | 0.754 | 107.04 | 32.3 |
| 14.5 | -0.26 | -0.22 | -0.24 | 0.00 | -0.02 | 0.01 | 0.56 | 0.58 | 0.63 | 0.01 | 0.01 | 0.01 | 0.446 | 0.662 | 97.24 | 29.5 |
| 15.0 | -0.15 | -0.10 | -0.13 | 0.00 | 0.00 | -0.01 | 0.53 | 0.55 | 0.55 | -0.02 | -0.01 | -0.01 | 0.464 | 0.585 | 88.87 | 25.4 |
| 15.5 | -0.05 | -0.03 | -0.05 | 0.00 | 0.01 | 0.00 | 0.53 | 0.52 | 0.50 | 0.01 | -0.01 | 0.01 | 0.487 | 0.528 | 83.00 | 21.8 |
| 16.0 | 0.02 | 0.02 | 0.00 | 0.00 | 0.00 | -0.01 | 0.43 | 0.44 | 0.45 | -0.01 | 0.01 | 0.01 | 0.475 | 0.460 | 74.59 | 20.4 |
| 16.5 | 0.07 | 0.08 | 0.15 | 0.00 | 0.00 | 0.00 | 0.42 | 0.42 | 0.43 | 0.00 | 0.01 | 0.01 | 0.518 | 0.409 | 68.32 | 16.2 |
| 17.0 | 0.18 | 0.20 | 0.23 | -0.01 | 0.00 | 0.00 | 0.37 | 0.38 | 0.47 | -0.01 | 0.00 | -0.01 | 0.572 | 0.354 | 60.96 | 12.0 |
| 17.5 | 0.24 | 0.25 | 0.14 | 0.00 | 0.01 | 0.00 | 0.41 | 0.47 | 0.46 | 0.01 | -0.01 | 0.00 | 0.591 | 0.378 | 67.03 | 11.7 |
| 18.0 | 0.30 | 0.25 | 0.26 | 0.00 | 0.00 | -0.01 | 0.39 | 0.42 | 0.38 | 0.00 | 0.00 | 0.00 | 0.612 | 0.324 | 59.07 | 9.5 |
| 18.5 | 0.29 | 0.29 | 0.26 | 0.01 | 0.00 | 0.00 | 0.48 | 0.43 | 0.42 | 0.01 | 0.01 | 0.00 | 0.633 | 0.349 | 65.49 | 9.2 |
| 19.0 | 0.26 | 0.25 | 0.27 | 0.00 | 0.00 | 0.00 | 0.44 | 0.42 | 0.37 | -0.01 | 0.00 | 0.00 | 0.609 | 0.337 | 64.89 | 9.9 |
| 19.5 | 0.26 | 0.28 | 0.31 | 0.00 | 0.00 | 0.01 | 0.36 | 0.38 | 0.37 | 0.00 | 0.00 | 0.00 | 0.611 | 0.304 | 60.00 | 9.1 |
| 20.0 | 0.30 | 0.31 | 0.29 | -0.01 | -0.01 | 0.00 | 0.32 | 0.32 | 0.34 | 0.00 | 0.00 | 0.00 | 0.609 | 0.270 | 54.73 | 8.5 |
| 20.5 | 0.33 | 0.30 | 0.31 | 0.00 | 0.00 | 0.00 | 0.30 | 0.30 | 0.31 | 0.00 | 0.00 | 0.00 | 0.614 | 0.250 | 51.95 | 7.9 |
| 21.0 | 0.33 | 0.31 | 0.31 | 0.00 | 0.00 | 0.00 | 0.27 | 0.27 | 0.27 | 0.00 | -0.01 | 0.00 | 0.605 | 0.220 | 46.81 | 7.8 |
| 21.5 | 0.37 | 0.33 | 0.34 | 0.00 | 0.00 | 0.01 | 0.25 | 0.24 | 0.23 | 0.00 | -0.01 | 0.00 | 0.618 | 0.195 | 42.58 | 6.9 |
| 22.0 | 0.36 | 0.37 | 0.36 | 0.00 | 0.00 | 0.00 | 0.22 | 0.21 | 0.21 | 0.00 | 0.00 | 0.00 | 0.628 | 0.171 | 38.23 | 6.3 |
| 22.5 | 0.40 | 0.38 | 0.38 | 0.00 | 0.00 | 0.00 | 0.18 | 0.18 | 0.18 | 0.00 | 0.00 | 0.00 | 0.637 | 0.142 | 32.34 | 5.6 |
| 23.0 | 0.40 | 0.40 | 0.40 | 0.00 | 0.00 | 0.00 | 0.17 | 0.17 | 0.16 | 0.00 | 0.00 | 0.00 | 0.646 | 0.129 | 30.01 | 5.2 |

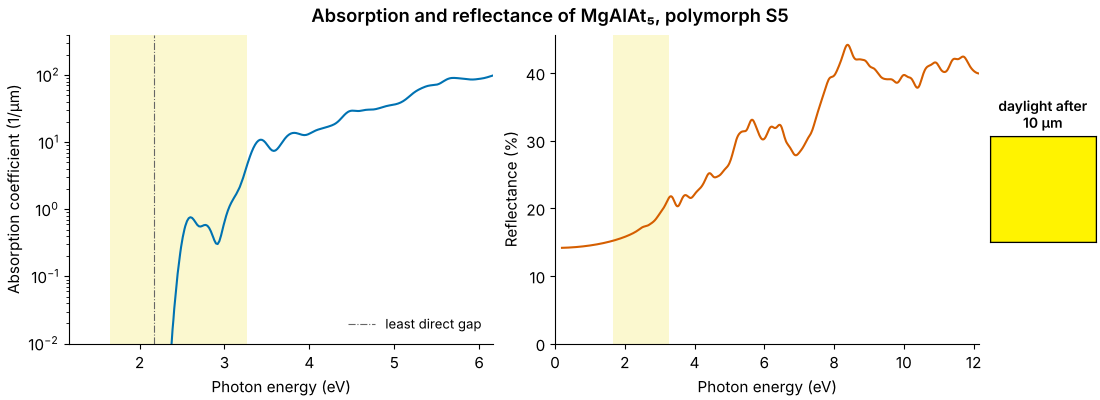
The absorption coefficient of the mean permittivity (left), and the reflectance face on as a mean over polarisations, smoothed by 0.05 eV (middle), moved up by 0.33 eV to HSE06's gap. Yellow marks the visible range. The square is the colour of daylight after 10 µm of the crystal, with no loss to reflection.

Daylight that has passed 10 µm of the crystal has the CIELAB coordinates L* 95, a* -12, b* 128, which is yellow. With no shift it has L* 55, a* 78, b* 79, which is red. Daylight and the eye are the CIE's standards, D65 and the observer of 1931.

These are the most prominent peaks of the mean ε₂ between bands below 12 eV, after smoothing by 0.1 eV. The shares are those of the transitions within 0.25 eV of each, by the shells on which they start and end.

| Energy (eV) | ε₂ | Largest shares |
| --- | --- | --- |
| 5.64 | 8.16 | At p → At p 36%, At p → At d 16% and At p → Al p 12% |
| 7.68 | 7.88 | At p → At d 33%, At p → At p 30% and At p → Al p 10% |

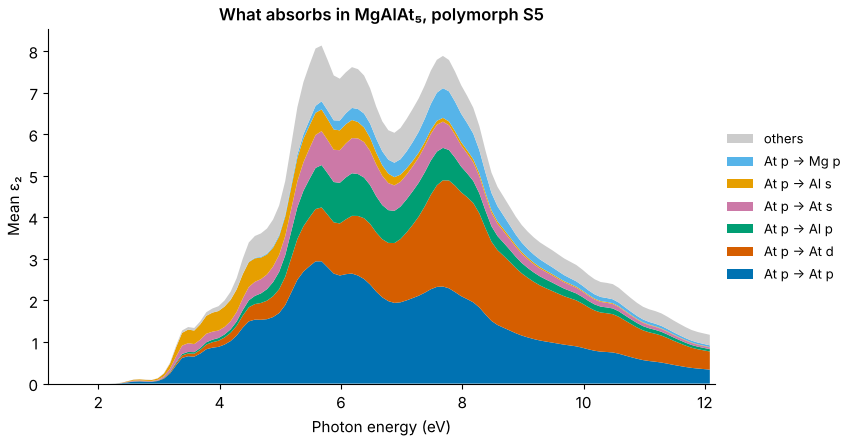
The mean ε₂, moved up by 0.33 eV to HSE06's gap, smoothed by 0.1 eV and split by the shells on which its transitions start and end. The shares are those at the coarser mesh's points, by the states' weights in the atoms' spheres.

#### Energy loss and films

A fast electron loses energy in proportion to −Im(1/ε), which peaks at a plasmon, where ε₁ passes through zero. A peak at which ε₁ stays far from zero comes from transitions between bands, and the main plasmon can lie above the range shown. Local fields, which are left out, move such peaks, and transitions above 30 eV count here only by their static part.

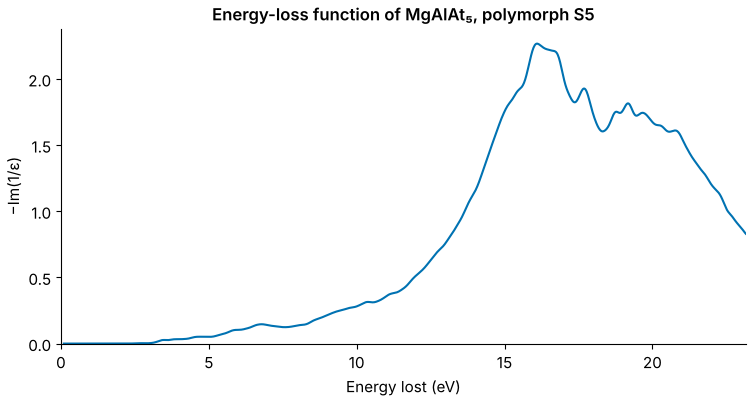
The loss function of the mean permittivity, as fast electrons would see it at small angles, moved up by 0.33 eV to HSE06's gap, smoothed by 0.1 eV.

| Peak (eV) | −Im(1/ε) | ε₁ there | ε₂ there |
| --- | --- | --- | --- |
| 16.10 | 2.27 | 0.04 | 0.43 |

A free-standing film of thickness d passes the share |(1 − r²) e^(iδ) / (1 − r² e^(2iδ))|² of the light, with r = (√ε − 1)/(√ε + 1) and δ = 2π √ε d/λ. The table gives it in %, for the mean permittivity.

| Wavelength (nm) | 50 nm | 200 nm | 1000 nm |
| --- | --- | --- | --- |
| 193 | 0.3 | 0.0 | 0.0 |
| 248 | 9.3 | 0.0 | 0.0 |
| 355 | 40.1 | 10.2 | 0.0 |
| 405 | 48.3 | 39.3 | 21.7 |
| 486 | 48.6 | 83.9 | 44.1 |
| 589 | 55.2 | 54.2 | 94.6 |
| 656 | 59.0 | 55.7 | 99.6 |
| 1064 | 76.8 | 84.5 | 77.1 |
| 1550 | 87.1 | 57.4 | 88.3 |
| 2500 | 94.5 | 61.7 | 74.5 |

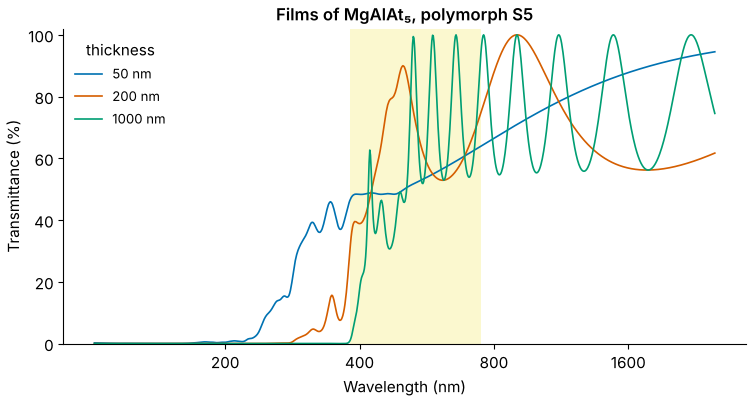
The transmittance of free-standing films of fine grains, with their interference fringes, moved up by 0.33 eV to HSE06's gap. Yellow marks the visible range.

#### Refractive index

Under the gap the principal indices are the roots of the tensor's eigenvalues, and the birefringence is the greatest less the least. The lattice's part, which lowers the index in the infrared, is left out.

| Wavelength (nm) | Least | Middle | Greatest | Mean | Birefringence |
| --- | --- | --- | --- | --- | --- |
| 656 | 2.291 | 2.302 | 2.315 | 2.303 | 0.024 |
| 1064 | 2.229 | 2.235 | 2.252 | 2.239 | 0.023 |
| 1550 | 2.211 | 2.216 | 2.234 | 2.220 | 0.023 |
| 2500 | 2.202 | 2.206 | 2.224 | 2.211 | 0.023 |
| 5000 | 2.197 | 2.202 | 2.220 | 2.206 | 0.023 |

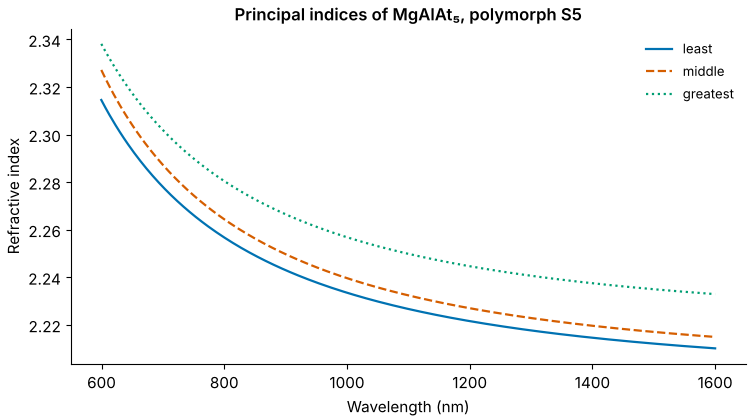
The three principal refractive indices where the crystal doesn't absorb by direct transitions, moved up by 0.33 eV to HSE06's gap. The lattice's part is left out.

Up to 1.63 eV the mean permittivity fits Sellmeier's form n² = 2.4599 + 2.4013 λ²/(λ² − 0.06663), with λ in µm, and misses by 4.5e-05 as a root mean square. From it come the group index, n − λ dn/dλ, and the dispersion of the group velocity, λ³/(2πc²) d²n/dλ². The lattice's part, which turns the dispersion negative in the infrared, is left out.

| Wavelength (nm) | Index | Group index | Dispersion (fs²/mm) |
| --- | --- | --- | --- |
| 1064 | 2.239 | 2.310 | 432 |
| 1550 | 2.220 | 2.252 | 270 |
| 2500 | 2.211 | 2.222 | 159 |

#### Excitons

The band structure's run gave the edges' curvatures along x, y and z, as inverse masses in units of the free electron's: 2.982, 0.525, 0.000 for holes and 4.840, 4.745, 3.801 for electrons. Their means are 1.169 and 4.462, so the reduced mass is μ = 1/(1.169 + 4.462) = 0.178. With the electronic permittivity ε = 4.86, the hydrogen model binds an exciton by 13.606 eV × μ/ε² = 102 meV, at a radius of 0.529 Å × ε/μ = 14.5 Å. The model leaves out the masses' anisotropy, and the lattice's own screening, which would lower the binding. kT at 300 K is 25.9 meV.

#### As a solar absorber

A film of thickness d with a mirror behind it absorbs the share 1 − exp(−2αd) of each energy in the standard spectrum AM1.5G (ASTM G173, 1000 W/m²), which gives its short-circuit current J. Its dark current is taken as the emission of a perfect absorber with its gap of 2.1676 eV, without spin–orbit coupling, at 300 K: J₀ = 2πq (kT)³ (x² + 2x + 2) exp(−x)/(h³c²) = 7.59e-31 mA/cm², with q the electron's charge and x the gap over kT. So a weak edge lowers the current, and isn't allowed to raise the open-circuit voltage, V = kT ln(J/J₀ + 1)/q. The efficiency is the greatest power on the diode's curve, J × V × the fill factor, over the sunlight's. All the sunlight above the gap would give 11.2 mA/cm² and 19.3%, which is Shockley and Queisser's limit. Defects, reflection and transport are left out.

| Thickness (nm) | J (mA/cm²) | Share of the light above the gap (%) | V (V) | Fill factor | Efficiency (%) |
| --- | --- | --- | --- | --- | --- |
| 50 | 0.94 | 8 | 1.791 | 0.925 | 1.6 |
| 100 | 1.50 | 13 | 1.803 | 0.926 | 2.5 |
| 200 | 2.24 | 20 | 1.814 | 0.926 | 3.8 |
| 500 | 3.62 | 32 | 1.826 | 0.926 | 6.1 |
| 1000 | 4.96 | 44 | 1.834 | 0.927 | 8.4 |
| 2000 | 6.18 | 55 | 1.840 | 0.927 | 10.5 |
| 5000 | 7.08 | 63 | 1.844 | 0.927 | 12.1 |

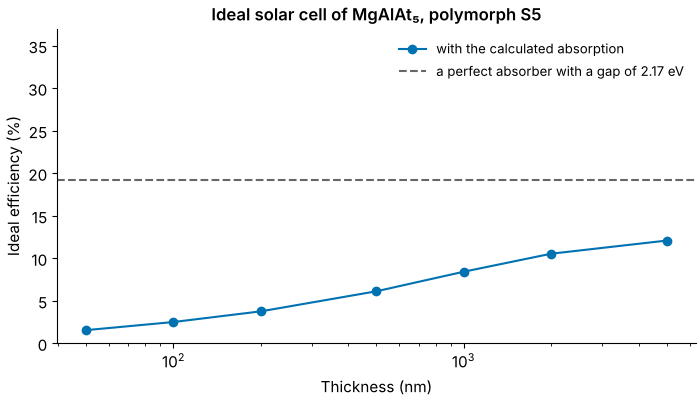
An ideal solar cell's efficiency against the film's thickness, with two passes of the light and a perfect absorber's dark current.

#### Error bars

Each value was found again from the coarser mesh's spectrum, and with the gap raised by its own error bar. Its error bar is the root of the sum of the two changes' squares. That covers the sampling of the Brillouin zone alone. The last column has each value with r²SCAN+rVV10's own gap, and so shows how much it hangs on the functional. Neither covers excitons, local fields or the lattice's motion.

|  | Finer mesh | Coarser mesh | Gap raised by its error bar | ± | With no shift |
| --- | --- | --- | --- | --- | --- |
| Mean electronic permittivity after the shift | 4.861 | 4.857 | 4.842 | 0.019 | 5.072 |
| Least principal permittivity | 4.822 | 4.796 | 4.804 | 0.032 | 5.029 |
| Greatest principal permittivity | 4.921 | 4.970 | 4.902 | 0.052 | 5.134 |
| Mean index at 1064 nm | 2.2386 | 2.2376 | 2.2337 | 0.0049 | 2.2931 |
| Birefringence at 1064 nm without local fields | 0.0232 | 0.0419 | 0.0231 | 0.0187 | 0.0243 |
| Energy at which absorption first reaches 1 per µm (eV) | 3.045 | 2.666 | 3.076 | 0.380 | 2.731 |
| Absorption 0.5 eV above the least direct gap (1/µm) | 0.62 | 1.01 | 0.62 | 0.40 | 0.53 |
| Absorption 1 eV above the least direct gap (1/µm) | 1.99 | 2.07 | 2.00 | 0.08 | 1.76 |
| Ideal solar efficiency of a 500 nm film (%) | 6.13 | 5.35 | 5.85 | 0.83 | 9.08 |
| Ideal solar efficiency of a 2 µm film (%) | 10.54 | 8.54 | 10.09 | 2.06 | 15.00 |
| Solar limit of a perfect absorber with the same gap (%) | 19.26 | 19.26 | 18.60 | 0.66 | 26.41 |
| Reflectance at 589 nm (%) | 15.98 | 15.96 | 15.88 | 0.10 | 17.29 |

The error bar of HSE06's gaps is the 0.0316 eV between its two meshes, and covers the mesh alone.

#### Limits

The shift rests on HSE06. Another hybrid can give another gap, which the error bars don't cover.

Local fields differ between the axes, so they can change the birefringence by far more than its error bar here. A self-consistent response to a field includes them, and this spectrum doesn't.

Gaussians at a few k-points give the absorption just above the edge as separate bumps, and what they spill under the least direct gap is cut from ε₂ but kept in ε₁. So the onset and any thin film's efficiency are rough.

Further known sources of error: the limited number of empty bands.

## The gap against temperature of MgAlAt5 in polymorph S5

Structure: S5 (P1), 28 atoms

Atoms move even at 0 K, and that moves the band edges. The shift is found here by freezing the motion. In a supercell every phonon is given its root mean square amplitude at a temperature, with a random sign, and DFT gives the levels of that one arrangement. Each pattern of signs is calculated forward and reversed, which cancels every term that is odd in the displacements, and several patterns show how much is left of the cross terms between modes. The same signs serve at every temperature. Freezing the atoms is sound between levels that lie far more than a phonon's energy apart, and is rough for closer ones.

The levels are from VASP with r²SCAN+rVV10 at a cutoff of 500 eV. The density is summed at the one wave vector (¼, ¼, ¼) of the supercell, which can split degenerate levels a little, and the wave vectors of the band edges are added with no weight. The weighted point alone sets the Fermi level, so the occupations that VASP prints at the others mean nothing, and the edges are found by counting bands. Only differences from the same supercell at rest are used. A single edge's shift is measured from the cell's mean electrostatic potential, and only the gap's is free of that reference.

### The supercells and their phonons

A displaced supercell samples only the phonons whose waves fit it, so it should be wide in every direction. Among the multiples of the cell of its size, the roundest was taken, and a smaller one to show how much the size matters.

| Supercell | Atoms | Rows, in the cell's vectors | Lengths (Å) | Volume (Å³) |
| --- | --- | --- | --- | --- |
| Main | 56 | 1 −1 0; 1 1 0; 0 0 1 | 11.43, 11.44, 18.06 | 2306 |
| Small | 28 | 1 0 0; 0 1 0; 0 0 1 | 7.39, 8.73, 18.06 | 1153 |

The phonons come from PET-MAD, a potential learned from r²SCAN, which is the one meant here unless another is named, by displacements of 0.02 Å at DFT's lattice. Its atoms were first relaxed, and moved by at most 0.064 Å. The modes are then laid on DFT's own positions. The main supercell has 165 modes besides the translations, all real. Their frequencies in THz are:

```
0.35 0.37 0.51 0.56 0.61 0.61 0.67 0.68 0.69 0.71 0.73 0.73 0.74 0.78 0.79 0.81
0.85 0.86 0.87 0.87 0.88 0.88 0.90 0.92 0.93 0.93 0.95 0.96 1.00 1.01 1.01 1.02
1.03 1.03 1.03 1.08 1.10 1.11 1.12 1.12 1.12 1.14 1.14 1.17 1.17 1.19 1.20 1.21
1.22 1.22 1.23 1.23 1.26 1.26 1.29 1.30 1.31 1.32 1.32 1.32 1.34 1.35 1.39 1.39
1.40 1.40 1.40 1.41 1.42 1.42 1.43 1.44 1.44 1.45 1.45 1.46 1.46 1.47 1.47 1.48
1.48 1.54 1.56 1.57 1.58 1.59 1.60 1.60 1.61 1.62 1.62 1.63 1.69 1.69 1.75 1.75
1.75 1.75 1.76 1.80 1.81 1.96 1.96 1.98 1.99 2.01 2.01 2.09 2.12 2.93 2.94 2.97
2.97 3.00 3.00 3.06 3.06 3.48 3.64 3.72 3.83 3.85 3.87 3.88 3.89 3.97 4.04 4.36
4.40 4.42 4.52 4.81 4.81 5.12 5.13 5.58 5.59 5.62 5.62 5.62 5.63 5.95 6.45 6.54
6.56 6.58 6.59 7.26 7.34 8.04 8.07 8.49 8.51 8.60 8.61 8.63 8.76 10.84 10.90 10.92
10.99 11.09 11.11 11.28 11.37
```

A mode of angular frequency ω has the mean square amplitude σ² = (ħ/2ω) coth(ħω/2kT), in coordinates weighted by the square root of the mass. Summed over the modes, that gives each element's root mean square displacement along one axis, in pm:

| T (K) | Mg | Al | At |
| --- | --- | --- | --- |
| 0 | 7.4 | 5.9 | 4.4 |
| 75 | 9.5 | 8.4 | 8.2 |
| 150 | 12.3 | 11.0 | 11.4 |
| 300 | 17.0 | 15.1 | 16.1 |
| 600 | 23.8 | 21.1 | 22.7 |

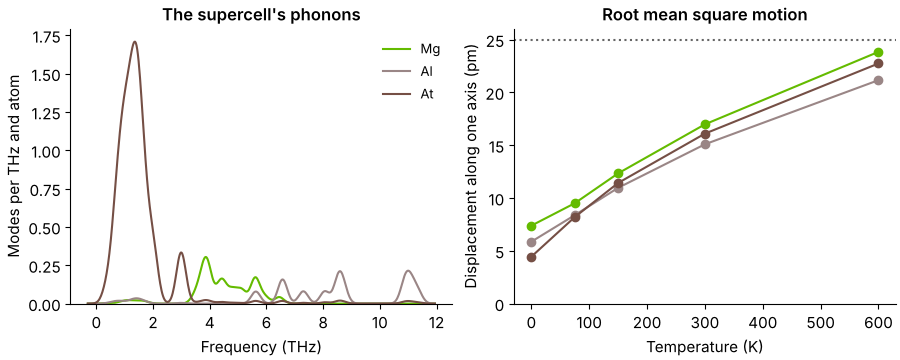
The phonons from which the supercell of 56 atoms is displaced, divided among the elements by their shares of each mode's kinetic energy (left), and each element's harmonic motion (right). Temperatures at which any element passes the dotted line aren't used.

Harmonic motion is taken as a guide only up to 25 pm, and the supercells are displaced as at 0, 300 and 600 K.

### The main supercell, of 56 atoms

At rest its 720 electrons fill 360 bands. VASP's settings, its cycles and its levels round the gap were:

```
ENCUT = 500
EDIFF = 1.68e-05
NBANDS = 411
ISMEAR = 0
SIGMA = 0.02
METAGGA = R2SCAN
LUSE_VDW = True
BPARAM = 11.95
CPARAM = 0.0093
ISYM = -1
```

```
       N       E                     dE             d eps       ncg     rms          rms(c)
DAV:   1    -0.249268929819E+04   -0.24927E+04   -0.12412E+01  2250   0.110E+01    0.394E+00
DAV:   2    -0.249252554005E+04    0.16376E+00   -0.14008E+00  3045   0.452E+00    0.290E+00
DAV:   3    -0.249251513508E+04    0.10405E-01   -0.64593E-01  2790   0.229E+00    0.985E-01
DAV:   4    -0.249250792437E+04    0.72107E-02   -0.13427E-01  2700   0.148E+00    0.105E+00
DAV:   5    -0.249251006968E+04   -0.21453E-02   -0.21515E-02  2715   0.682E-01    0.796E-01
DAV:   6    -0.249250994410E+04    0.12558E-03   -0.52591E-03  2715   0.316E-01    0.503E-01
DAV:   7    -0.249251011933E+04   -0.17523E-03   -0.18872E-03  2910   0.330E-01    0.466E-01
DAV:   8    -0.249250985915E+04    0.26018E-03   -0.90074E-04  2685   0.186E-01    0.151E-01
DAV:   9    -0.249250986104E+04   -0.18912E-05   -0.11703E-04  2175   0.537E-02    0.130E-01
DAV:  10    -0.249250986317E+04   -0.21257E-05   -0.95985E-06  1110   0.213E-02    0.675E-02
DAV:  11    -0.249250984996E+04    0.13210E-04   -0.34551E-05  1350   0.304E-02    0.189E-02
DAV:  12    -0.249250984812E+04    0.18412E-05   -0.19675E-05  1050   0.289E-02
   1 F= -.24925098E+04 E0= -.24925098E+04  d E =-.359920E-14
```

```
 k-point     2 :       0.0000    0.0000    0.0000
  band No.  band energies     occupation
    355       0.5972      2.00000
    356       0.5998      2.00000
    357       0.6157      2.00000
    358       0.6193      2.00000
    359       1.0745      1.95440
    360       1.1580      0.00009
    361       2.9928      0.00000
    362       3.5275      0.00000
    363       3.6854      0.00000
    364       3.7234      0.00000
    365       3.9185      0.00000
    366       3.9378      0.00000
```

In the supercell's zone the valence edge lies at Γ, and the conduction edge at Γ. The gap at rest is 2.9928 − 1.1580 = 1.8348 eV, the energy is −2492.5098 eV, and the root mean square force 0.009 eV/Å.

Vibrations mix levels that are closer than a phonon's energy, which here reaches 47 meV. So each edge is followed as the mean of a group of levels, cut off at the widest spacing that starts within 47 meV of the edge and ends beyond 35 meV. That is one level for the valence edge, at 1.1580 eV, and one level for the conduction edge, at 2.9928 eV. Their separation at rest is 1.8348 eV, and its change is taken as the gap's shift.

#### Main supercell at 0 K

Pattern 1, forward: 12 cycles, energy −2491.9453 eV, root mean square force 0.232 eV/Å.

```
 k-point     2 :       0.0000    0.0000    0.0000
  band No.  band energies     occupation
    355       0.6048      2.00000
    356       0.6660      2.00000
    357       0.6836      2.00000
    358       0.7105      2.00000
    359       1.1312      1.99974
    360       1.2191      0.01057
    361       2.9474      0.00000
    362       3.4689      0.00000
    363       3.6353      0.00000
    364       3.7015      0.00000
    365       3.7991      0.00000
    366       3.8867      0.00000
```

Pattern 1, reversed: 12 cycles, energy −2491.9043 eV, root mean square force 0.258 eV/Å.

```
 k-point     2 :       0.0000    0.0000    0.0000
  band No.  band energies     occupation
    355       0.5324      2.00000
    356       0.5637      2.00000
    357       0.6169      2.00000
    358       0.6695      2.00000
    359       1.0507      2.00000
    360       1.1344      1.99599
    361       3.0121      0.00000
    362       3.5320      0.00000
    363       3.6948      0.00000
    364       3.7374      0.00000
    365       3.8764      0.00000
    366       3.9358      0.00000
```

Pattern 2, forward: 12 cycles, energy −2491.9061 eV, root mean square force 0.241 eV/Å.

```
 k-point     2 :       0.0000    0.0000    0.0000
  band No.  band energies     occupation
    355       0.6534      2.00000
    356       0.6845      2.00000
    357       0.7149      2.00000
    358       0.7322      2.00000
    359       1.1724      1.68966
    360       1.2455      0.00003
    361       2.9949      0.00000
    362       3.5335      0.00000
    363       3.6810      0.00000
    364       3.7139      0.00000
    365       3.8694      0.00000
    366       3.9543      0.00000
```

Pattern 2, reversed: 12 cycles, energy −2491.9184 eV, root mean square force 0.241 eV/Å.

```
 k-point     2 :       0.0000    0.0000    0.0000
  band No.  band energies     occupation
    355       0.5166      2.00000
    356       0.5353      2.00000
    357       0.5677      2.00000
    358       0.5890      2.00000
    359       0.9982      2.00000
    360       1.0835      1.82334
    361       2.9610      0.00000
    362       3.4783      0.00000
    363       3.6298      0.00000
    364       3.7084      0.00000
    365       3.8533      0.00000
    366       3.8849      0.00000
```

Pattern 3, forward: 12 cycles, energy −2491.9399 eV, root mean square force 0.231 eV/Å.

```
 k-point     2 :       0.0000    0.0000    0.0000
  band No.  band energies     occupation
    355       0.6151      2.00000
    356       0.6500      2.00000
    357       0.6933      2.00000
    358       0.7102      2.00000
    359       1.1239      2.00000
    360       1.2075      0.60348
    361       2.9657      0.00000
    362       3.5008      0.00000
    363       3.6015      0.00000
    364       3.7036      0.00000
    365       3.8361      0.00000
    366       3.9010      0.00000
```

Pattern 3, reversed: 12 cycles, energy −2491.9092 eV, root mean square force 0.258 eV/Å.

```
 k-point     2 :       0.0000    0.0000    0.0000
  band No.  band energies     occupation
    355       0.5344      2.00000
    356       0.5506      2.00000
    357       0.5923      2.00000
    358       0.6190      2.00000
    359       1.0298      1.96007
    360       1.1155      0.00006
    361       2.9941      0.00000
    362       3.5196      0.00000
    363       3.6699      0.00000
    364       3.7246      0.00000
    365       3.8951      0.00000
    366       3.9502      0.00000
```

| Pattern | Separation, forward (eV) | Reversed (eV) | Their mean (eV) | Less that at rest (meV) | Valence edge's shift (meV) | Conduction edge's shift (meV) |
| --- | --- | --- | --- | --- | --- | --- |
| 1 | 1.7283 | 1.8777 | 1.8030 | −31.8 | +18.8 | −13.0 |
| 2 | 1.7494 | 1.8775 | 1.8135 | −21.3 | +6.5 | −14.9 |
| 3 | 1.7582 | 1.8786 | 1.8184 | −16.4 | +3.5 | −12.9 |

The mean shift of the gap is −23.2 meV, with a standard error of 4.5 meV over the 3 patterns.

#### Main supercell at 300 K

Pattern 1, forward: 12 cycles, energy −2489.9190 eV, root mean square force 0.368 eV/Å.

```
 k-point     2 :       0.0000    0.0000    0.0000
  band No.  band energies     occupation
    355       0.6093      2.00000
    356       0.7063      2.00000
    357       0.7905      2.00000
    358       0.8974      2.00000
    359       1.1919      2.00000
    360       1.3274      0.57548
    361       2.8527      0.00000
    362       3.3654      0.00000
    363       3.4673      0.00000
    364       3.6235      0.00000
    365       3.6681      0.00000
    366       3.7341      0.00000
```

Pattern 1, reversed: 12 cycles, energy −2489.6951 eV, root mean square force 0.445 eV/Å.

```
 k-point     2 :       0.0000    0.0000    0.0000
  band No.  band energies     occupation
    355       0.5451      2.00000
    356       0.6529      2.00000
    357       0.7227      2.00000
    358       0.8714      2.00000
    359       1.1396      1.99648
    360       1.2407      0.00002
    361       2.9538      0.00000
    362       3.4496      0.00000
    363       3.6020      0.00000
    364       3.6999      0.00000
    365       3.7181      0.00000
    366       3.8343      0.00000
```

Pattern 2, forward: 12 cycles, energy −2489.7164 eV, root mean square force 0.402 eV/Å.

```
 k-point     2 :       0.0000    0.0000    0.0000
  band No.  band energies     occupation
    355       0.6889      2.00000
    356       0.7682      2.00000
    357       0.8044      2.00000
    358       0.8691      2.00000
    359       1.2425      2.00000
    360       1.2925      2.00000
    361       2.9379      0.00000
    362       3.4589      0.00000
    363       3.5577      0.00000
    364       3.6496      0.00000
    365       3.7047      0.00000
    366       3.8415      0.00000
```

Pattern 2, reversed: 18 cycles, energy −2489.7168 eV, root mean square force 0.384 eV/Å.

```
 k-point     2 :       0.0000    0.0000    0.0000
  band No.  band energies     occupation
    355       0.5696      2.00000
    356       0.6057      2.00000
    357       0.6481      2.00000
    358       0.6502      2.00000
    359       1.0118      1.97550
    360       1.0738      0.03296
    361       2.8243      0.00000
    362       3.2813      0.00000
    363       3.4930      0.00000
    364       3.5814      0.00000
    365       3.6103      0.00000
    366       3.6785      0.00000
```

Pattern 3, forward: 12 cycles, energy −2489.8902 eV, root mean square force 0.367 eV/Å.

```
 k-point     2 :       0.0000    0.0000    0.0000
  band No.  band energies     occupation
    355       0.6389      2.00000
    356       0.7333      2.00000
    357       0.7758      2.00000
    358       0.8562      2.00000
    359       1.1715      1.99981
    360       1.2473      0.10225
    361       2.8699      0.00000
    362       3.3365      0.00000
    363       3.4160      0.00000
    364       3.5614      0.00000
    365       3.7432      0.00000
    366       3.7838      0.00000
```

Pattern 3, reversed: 12 cycles, energy −2489.7472 eV, root mean square force 0.419 eV/Å.

```
 k-point     2 :       0.0000    0.0000    0.0000
  band No.  band energies     occupation
    355       0.5471      2.00000
    356       0.5969      2.00000
    357       0.6174      2.00000
    358       0.6834      2.00000
    359       1.0230      2.00000
    360       1.1285      1.98296
    361       2.9096      0.00000
    362       3.3922      0.00000
    363       3.5801      0.00000
    364       3.6379      0.00000
    365       3.7505      0.00000
    366       3.8258      0.00000
```

| Pattern | Separation, forward (eV) | Reversed (eV) | Their mean (eV) | Less that at rest (meV) | Valence edge's shift (meV) | Conduction edge's shift (meV) |
| --- | --- | --- | --- | --- | --- | --- |
| 1 | 1.5253 | 1.7131 | 1.6192 | −215.6 | +126.0 | −89.6 |
| 2 | 1.6454 | 1.7505 | 1.6980 | −136.8 | +25.2 | −111.7 |
| 3 | 1.6226 | 1.7811 | 1.7018 | −133.0 | +29.9 | −103.0 |

The mean shift of the gap is −161.8 meV, with a standard error of 26.9 meV over the 3 patterns.

#### Main supercell at 600 K

Pattern 1, forward: 12 cycles, energy −2487.3456 eV, root mean square force 0.525 eV/Å.

```
 k-point     2 :       0.0000    0.0000    0.0000
  band No.  band energies     occupation
    355       0.6505      2.00000
    356       0.7874      2.00000
    357       0.8841      2.00000
    358       1.0420      2.00000
    359       1.2692      2.00000
    360       1.4565      2.00000
    361       2.7505      0.00000
    362       3.2401      0.00000
    363       3.3140      0.00000
    364       3.4873      0.00000
    365       3.5917      0.00000
    366       3.6116      0.00000
```

Pattern 1, reversed: 12 cycles, energy −2486.7799 eV, root mean square force 0.668 eV/Å.

```
 k-point     2 :       0.0000    0.0000    0.0000
  band No.  band energies     occupation
    355       0.5924      2.00000
    356       0.6823      2.00000
    357       0.8274      2.00000
    358       1.0208      2.00000
    359       1.2229      2.00000
    360       1.3411      0.00927
    361       2.8643      0.00000
    362       3.3347      0.00000
    363       3.4747      0.00000
    364       3.6013      0.00000
    365       3.6780      0.00000
    366       3.7403      0.00000
```

Pattern 2, forward: 14 cycles, energy −2486.9288 eV, root mean square force 0.584 eV/Å.

```
 k-point     2 :       0.0000    0.0000    0.0000
  band No.  band energies     occupation
    355       0.7570      2.00000
    356       0.8498      2.00000
    357       0.9306      2.00000
    358       0.9780      2.00000
    359       1.3270      1.95425
    360       1.3480      1.38953
    361       2.8428      0.00000
    362       3.3285      0.00000
    363       3.4279      0.00000
    364       3.5491      0.00000
    365       3.6182      0.00000
    366       3.7376      0.00000
```

Pattern 2, reversed: 20 cycles, energy −2486.8705 eV, root mean square force 0.568 eV/Å.

```
 k-point     2 :       0.0000    0.0000    0.0000
  band No.  band energies     occupation
    355       0.6270      2.00000
    356       0.6873      2.00000
    357       0.7426      2.00000
    358       0.7806      2.00000
    359       1.0239      2.00000
    360       1.0798      1.99944
    361       2.6955      0.00000
    362       3.0888      0.00000
    363       3.2818      0.00000
    364       3.3758      0.00000
    365       3.4929      0.00000
    366       3.5479      0.00000
```

Pattern 3, forward: 14 cycles, energy −2487.3203 eV, root mean square force 0.516 eV/Å.

```
 k-point     2 :       0.0000    0.0000    0.0000
  band No.  band energies     occupation
    355       0.6844      2.00000
    356       0.8252      2.00000
    357       0.8730      2.00000
    358       0.9889      2.00000
    359       1.2208      2.00000
    360       1.2989      2.00000
    361       2.7271      0.00000
    362       3.1096      0.00000
    363       3.2590      0.00000
    364       3.4607      0.00000
    365       3.6640      0.00000
    366       3.7013      0.00000
```

Pattern 3, reversed: 12 cycles, energy −2486.9344 eV, root mean square force 0.631 eV/Å.

```
 k-point     2 :       0.0000    0.0000    0.0000
  band No.  band energies     occupation
    355       0.6298      2.00000
    356       0.6878      2.00000
    357       0.7303      2.00000
    358       0.7931      2.00000
    359       1.0206      2.00000
    360       1.1555      1.02096
    361       2.8166      0.00000
    362       3.2704      0.00000
    363       3.4783      0.00000
    364       3.4921      0.00000
    365       3.6777      0.00000
    366       3.7218      0.00000
```

| Pattern | Separation, forward (eV) | Reversed (eV) | Their mean (eV) | Less that at rest (meV) | Valence edge's shift (meV) | Conduction edge's shift (meV) |
| --- | --- | --- | --- | --- | --- | --- |
| 1 | 1.2940 | 1.5232 | 1.4086 | −426.2 | +240.8 | −185.4 |
| 2 | 1.4948 | 1.6157 | 1.5553 | −279.5 | +55.9 | −223.7 |
| 3 | 1.4282 | 1.6611 | 1.5447 | −290.1 | +69.2 | −220.9 |

The mean shift of the gap is −332.0 meV, with a standard error of 47.2 meV over the 3 patterns.

### The small supercell, of 28 atoms

At rest its 360 electrons fill 180 bands. VASP's settings, its cycles and its levels round the gap were:

```
ENCUT = 500
EDIFF = 8.4e-06
NBANDS = 206
ISMEAR = 0
SIGMA = 0.02
METAGGA = R2SCAN
LUSE_VDW = True
BPARAM = 11.95
CPARAM = 0.0093
ISYM = -1
```

```
       N       E                     dE             d eps       ncg     rms          rms(c)
DAV:   1    -0.124645706027E+04   -0.12465E+04   -0.65648E+00  1144   0.108E+01    0.277E+00
DAV:   2    -0.124638404409E+04    0.73016E-01   -0.75548E-01  1480   0.457E+00    0.208E+00
DAV:   3    -0.124637957910E+04    0.44650E-02   -0.33015E-01  1392   0.216E+00    0.714E-01
DAV:   4    -0.124637573731E+04    0.38418E-02   -0.63833E-02  1336   0.143E+00    0.738E-01
DAV:   5    -0.124637681537E+04   -0.10781E-02   -0.10947E-02  1360   0.707E-01    0.507E-01
DAV:   6    -0.124637677615E+04    0.39216E-04   -0.31552E-03  1344   0.364E-01    0.307E-01
DAV:   7    -0.124637678360E+04   -0.74482E-05   -0.92141E-04  1432   0.349E-01    0.274E-01
DAV:   8    -0.124637667502E+04    0.10858E-03   -0.40265E-04  1328   0.213E-01    0.126E-01
DAV:   9    -0.124637667910E+04   -0.40743E-05   -0.57438E-05  1040   0.529E-02    0.124E-01
DAV:  10    -0.124637668380E+04   -0.47034E-05   -0.20232E-06   528   0.206E-02    0.856E-02
DAV:  11    -0.124637668835E+04   -0.45480E-05   -0.12451E-05   608   0.353E-02    0.202E-02
DAV:  12    -0.124637668500E+04    0.33465E-05   -0.77286E-06   512   0.226E-02
   1 F= -.12463767E+04 E0= -.12463767E+04  d E =-.389077E-18
```

```
 k-point     2 :       0.0000    0.0000    0.0000
  band No.  band energies     occupation
    175       0.3170      2.00000
    176       0.4122      2.00000
    177       0.4178      2.00000
    178       0.5757      2.00000
    179       1.0746      1.99203
    180       1.1580      0.00118
    181       2.9909      0.00000
    182       3.5258      0.00000
    183       3.6839      0.00000
    184       3.7202      0.00000
    185       4.0000      0.00000
    186       4.1155      0.00000
```

In the supercell's zone the valence edge lies at Γ, and the conduction edge at Γ. The gap at rest is 2.9909 − 1.1580 = 1.8329 eV, the energy is −1246.3767 eV, and the root mean square force 0.019 eV/Å.

Vibrations mix levels that are closer than a phonon's energy, which here reaches 47 meV. So each edge is followed as the mean of a group of levels, cut off at the widest spacing that starts within 47 meV of the edge and ends beyond 35 meV. That is one level for the valence edge, at 1.1580 eV, and one level for the conduction edge, at 2.9909 eV. Their separation at rest is 1.8329 eV, and its change is taken as the gap's shift.

#### Small supercell at 300 K

Pattern 1, forward: 12 cycles, energy −1244.9488 eV, root mean square force 0.435 eV/Å.

```
 k-point     2 :       0.0000    0.0000    0.0000
  band No.  band energies     occupation
    175       0.4294      2.00000
    176       0.4813      2.00000
    177       0.6126      2.00000
    178       0.7306      2.00000
    179       1.2471      2.00000
    180       1.3048      1.98304
    181       2.8413      0.00000
    182       3.3638      0.00000
    183       3.4297      0.00000
    184       3.6591      0.00000
    185       3.8527      0.00000
    186       3.9796      0.00000
```

Pattern 1, reversed: 12 cycles, energy −1245.0474 eV, root mean square force 0.410 eV/Å.

```
 k-point     2 :       0.0000    0.0000    0.0000
  band No.  band energies     occupation
    175       0.4299      2.00000
    176       0.4679      2.00000
    177       0.5640      2.00000
    178       0.6234      2.00000
    179       1.0115      2.00000
    180       1.1769      0.00000
    181       2.9184      0.00000
    182       3.4779      0.00000
    183       3.6249      0.00000
    184       3.7613      0.00000
    185       3.9481      0.00000
    186       4.1466      0.00000
```

Pattern 2, forward: 12 cycles, energy −1244.9659 eV, root mean square force 0.417 eV/Å.

```
 k-point     2 :       0.0000    0.0000    0.0000
  band No.  band energies     occupation
    175       0.3760      2.00000
    176       0.4628      2.00000
    177       0.5430      2.00000
    178       0.7161      2.00000
    179       1.2790      1.99794
    180       1.3264      0.78672
    181       2.8729      0.00000
    182       3.4684      0.00000
    183       3.6798      0.00000
    184       3.7774      0.00000
    185       3.9061      0.00000
    186       4.0359      0.00000
```

Pattern 2, reversed: 12 cycles, energy −1245.0228 eV, root mean square force 0.383 eV/Å.

```
 k-point     2 :       0.0000    0.0000    0.0000
  band No.  band energies     occupation
    175       0.3834      2.00000
    176       0.4790      2.00000
    177       0.5242      2.00000
    178       0.6151      2.00000
    179       1.0554      2.00000
    180       1.1841      0.00179
    181       2.8372      0.00000
    182       3.3324      0.00000
    183       3.3930      0.00000
    184       3.5610      0.00000
    185       3.8604      0.00000
    186       4.0421      0.00000
```

| Pattern | Separation, forward (eV) | Reversed (eV) | Their mean (eV) | Less that at rest (meV) | Valence edge's shift (meV) | Conduction edge's shift (meV) |
| --- | --- | --- | --- | --- | --- | --- |
| 1 | 1.5365 | 1.7415 | 1.6390 | −193.9 | +82.9 | −111.0 |
| 2 | 1.5465 | 1.6531 | 1.5998 | −233.1 | +97.3 | −135.8 |

The mean shift of the gap is −213.5 meV, with a standard error of 19.6 meV over the 2 patterns.

### Wider groups of levels

Displacements also make the edge's levels repel those a little further out. That narrows the gap in the real crystal too, but a supercell holds only a few of those levels, and one that happens to lie close can push far too hard. In a flat band the outermost level is also just that of the site which the displacements favour most. The mean of a wider group, cut off at the widest spacing between 0.15 and 0.35 eV from the edge, has none of these effects among its own levels, real or not, though it keeps those with deeper ones, and may take in other bands that move differently. Its difference from the edge's own shift is counted as an error. In the main supercell the wide groups have 2 and 1 of the valence and conduction levels, whose means lie 1.8765 eV apart at rest. In the small supercell the wide groups have 2 and 1 of the valence and conduction levels, whose means lie 1.8746 eV apart at rest.

| Supercell | T (K) | Pattern | Separation, forward (eV) | Reversed (eV) | Their mean less that at rest (meV) |
| --- | --- | --- | --- | --- | --- |
| Main | 0 | 1 | 1.7723 | 1.9196 | −30.6 |
| Main | 0 | 2 | 1.7859 | 1.9202 | −23.5 |
| Main | 0 | 3 | 1.8000 | 1.9215 | −15.8 |
| Main | 300 | 1 | 1.5931 | 1.7637 | −198.2 |
| Main | 300 | 2 | 1.6704 | 1.7815 | −150.6 |
| Main | 300 | 3 | 1.6605 | 1.8339 | −129.4 |
| Main | 600 | 1 | 1.3877 | 1.5823 | −391.6 |
| Main | 600 | 2 | 1.5053 | 1.6437 | −302.1 |
| Main | 600 | 3 | 1.4672 | 1.7286 | −278.6 |
| Small | 300 | 1 | 1.5654 | 1.8242 | −179.8 |
| Small | 300 | 2 | 1.5702 | 1.7175 | −230.8 |

### The amplitudes against DFT's forces

The displaced supercells also test the amplitudes. DFT's forces F do the work W = −F·u against the displacements u, which for harmonic motion is twice the energy E above rest. So 2E − W/2 is the quadratic part of DFT's energy, which should equal the potential's harmonic energy, and W/2 − E is the quartic part.

| T (K) | Pattern | Potential's harmonic energy (eV) | E, mean of the pair (eV) | W, mean of the pair (eV) | Quadratic part (eV) | Quartic part (eV) |
| --- | --- | --- | --- | --- | --- | --- |
| 0 | 1 | 0.497 | 0.585 | 1.174 | 0.583 | 0.002 |
| 0 | 2 | 0.497 | 0.598 | 1.201 | 0.595 | 0.003 |
| 0 | 3 | 0.497 | 0.585 | 1.173 | 0.584 | 0.001 |
| 300 | 1 | 2.205 | 2.703 | 5.570 | 2.621 | 0.082 |
| 300 | 2 | 2.205 | 2.793 | 5.737 | 2.718 | 0.075 |
| 300 | 3 | 2.205 | 2.691 | 5.493 | 2.636 | 0.055 |
| 600 | 1 | 4.302 | 5.447 | 11.527 | 5.131 | 0.317 |
| 600 | 2 | 4.302 | 5.610 | 11.763 | 5.339 | 0.271 |
| 600 | 3 | 4.302 | 5.382 | 11.243 | 5.143 | 0.239 |

The mean work over twice the potential's mean harmonic energy is r = 1.191 at 0 K, r = 1.270 at 300 K and r = 1.338 at 600 K. A ratio above 1, from either part, means that DFT's own amplitudes would be smaller. Their squares, and with them the shift, go as 1/√r at 0 K and nearer to 1/r when warm.

### Along molecular dynamics at 300 K

Harmonic displacements can strain bonds that real motion would keep, both because they run in straight lines and because the potential's modes are laid on DFT's positions, which aren't quite its own. As a check, the main supercell was also run by classical Langevin dynamics in PET-MAD at the static lattice, in steps of 3 fs. Every atom was given a mass of 30 u, which leaves classical averages over positions unchanged. This has the potential's full anharmonicity, and no zero-point motion. The shifts are measured from the potential's own structure at rest, which cancels part of its error in the structure. In DFT that structure lies +0.078 eV from the one used above, with a root mean square force of 0.087 eV/Å, and its levels were:

```
 k-point     2 :       0.0000    0.0000    0.0000
  band No.  band energies     occupation
    355       0.6551      2.00000
    356       0.6587      2.00000
    357       0.6691      2.00000
    358       0.6742      2.00000
    359       1.1275      2.00000
    360       1.2139      0.97681
    361       2.9490      0.00000
    362       3.5021      0.00000
    363       3.6695      0.00000
    364       3.7066      0.00000
    365       3.9027      0.00000
    366       3.9178      0.00000
```

Its gap is 1.7351 eV, −99.7 meV from that of DFT's structure. As above, the valence edge is the mean of 1 and the conduction edge of 1 of its levels, and their separation is 2.9490 − 1.2139 = 1.7351 eV.

Snapshot 1, at 3 ps:

```
 k-point     2 :       0.0000    0.0000    0.0000
  band No.  band energies     occupation
    355       0.6036      2.00000
    356       0.6834      2.00000
    357       0.7377      2.00000
    358       0.8166      2.00000
    359       1.1178      2.00000
    360       1.2596      1.95099
    361       2.7824      0.00000
    362       3.2351      0.00000
    363       3.4240      0.00000
    364       3.6095      0.00000
    365       3.6588      0.00000
    366       3.7594      0.00000
```

Snapshot 2, at 4.2 ps:

```
 k-point     2 :       0.0000    0.0000    0.0000
  band No.  band energies     occupation
    355       0.6270      2.00000
    356       0.7916      2.00000
    357       0.8215      2.00000
    358       0.9267      2.00000
    359       1.2755      1.98453
    360       1.3307      0.13847
    361       2.8785      0.00000
    362       3.3475      0.00000
    363       3.5314      0.00000
    364       3.6607      0.00000
    365       3.7497      0.00000
    366       3.7926      0.00000
```

Snapshot 3, at 5.4 ps:

```
 k-point     2 :       0.0000    0.0000    0.0000
  band No.  band energies     occupation
    355       0.6490      2.00000
    356       0.7503      2.00000
    357       0.8404      2.00000
    358       0.8847      2.00000
    359       1.2001      2.00000
    360       1.2863      2.00000
    361       2.7906      0.00000
    362       3.2729      0.00000
    363       3.4603      0.00000
    364       3.5260      0.00000
    365       3.6696      0.00000
    366       3.7210      0.00000
```

Snapshot 4, at 6.6 ps:

```
 k-point     2 :       0.0000    0.0000    0.0000
  band No.  band energies     occupation
    355       0.6530      2.00000
    356       0.7475      2.00000
    357       0.7675      2.00000
    358       0.8510      2.00000
    359       1.1794      2.00000
    360       1.2615      1.93316
    361       2.8407      0.00000
    362       3.4129      0.00000
    363       3.5458      0.00000
    364       3.6499      0.00000
    365       3.7312      0.00000
    366       3.7734      0.00000
```

Snapshot 5, at 7.8 ps:

```
 k-point     2 :       0.0000    0.0000    0.0000
  band No.  band energies     occupation
    355       0.7335      2.00000
    356       0.7891      2.00000
    357       0.8218      2.00000
    358       0.9003      2.00000
    359       1.2564      1.99619
    360       1.3583      0.00002
    361       2.8596      0.00000
    362       3.4509      0.00000
    363       3.4800      0.00000
    364       3.5973      0.00000
    365       3.7238      0.00000
    366       3.8875      0.00000
```

Snapshot 6, at 9 ps:

```
 k-point     2 :       0.0000    0.0000    0.0000
  band No.  band energies     occupation
    355       0.6760      2.00000
    356       0.6987      2.00000
    357       0.8174      2.00000
    358       0.9176      2.00000
    359       1.2324      1.99997
    360       1.3065      0.28103
    361       2.9320      0.00000
    362       3.4703      0.00000
    363       3.6355      0.00000
    364       3.6719      0.00000
    365       3.8129      0.00000
    366       3.8589      0.00000
```

Snapshot 7, at 10.2 ps:

```
 k-point     2 :       0.0000    0.0000    0.0000
  band No.  band energies     occupation
    355       0.6284      2.00000
    356       0.6387      2.00000
    357       0.7931      2.00000
    358       0.8483      2.00000
    359       1.2015      2.00000
    360       1.2667      1.99997
    361       2.8134      0.00000
    362       3.3236      0.00000
    363       3.4490      0.00000
    364       3.5960      0.00000
    365       3.6943      0.00000
    366       3.7322      0.00000
```

Snapshot 8, at 11.4 ps:

```
 k-point     2 :       0.0000    0.0000    0.0000
  band No.  band energies     occupation
    355       0.6802      2.00000
    356       0.7202      2.00000
    357       0.7433      2.00000
    358       0.8613      2.00000
    359       1.1342      2.00000
    360       1.2905      1.71630
    361       2.8142      0.00000
    362       3.2567      0.00000
    363       3.4547      0.00000
    364       3.6321      0.00000
    365       3.6919      0.00000
    366       3.7637      0.00000
```

| Snapshot | Potential's energy above rest (eV) | DFT's (eV) | Valence edge (eV) | Conduction edge (eV) | Shift of their separation (meV) | The same by the wide groups (meV) |
| --- | --- | --- | --- | --- | --- | --- |
| 1 | 1.972 | 2.407 | 1.2596 | 2.7824 | −212.3 | −184.6 |
| 2 | 2.289 | 2.663 | 1.3307 | 2.8785 | −187.3 | −202.9 |
| 3 | 2.055 | 2.459 | 1.2863 | 2.7906 | −230.8 | −230.9 |
| 4 | 1.991 | 2.506 | 1.2615 | 2.8407 | −155.9 | −158.0 |
| 5 | 1.950 | 2.386 | 1.3583 | 2.8596 | −233.8 | −226.0 |
| 6 | 1.955 | 2.354 | 1.3065 | 2.9320 | −109.6 | −115.7 |
| 7 | 2.372 | 2.845 | 1.2667 | 2.8134 | −188.4 | −199.0 |
| 8 | 2.017 | 2.310 | 1.2905 | 2.8142 | −211.4 | −176.4 |

The mean shift is −191.2 meV, with a standard error of 14.7 meV over the 8 snapshots. The wide groups, of 2 and 1 levels, give −186.7 meV, and that difference, the standard error and the difference between the two gaps at rest make an error bar of 100.9 meV in quadrature. DFT's mean energy above rest is 1.20 times the potential's. In the snapshots the root mean square displacements along one axis are 16.5 pm for Mg, 13.3 pm for Al and 16.2 pm for At, and the farthest that any atom lies from its site is 0.79 Å.

### Polar waves longer than the supercell

A periodic supercell holds no wave longer than itself, and so misses the long-range field of those longitudinal optical phonons, which binds a free electron and a free hole. That part is added by Fröhlich's model, to lowest order, over a sphere of wave vectors with the volume of the supercell's zone. Its radius is q = (6π²/2306)^(1/3) = 0.2950 Å⁻¹. A phonon of energy ħω and strength s moves an edge of mass m into the gap by s (e²k/π) [(n + 1) arctan(q/k) + (n/2) ln|(q − k)/(q + k)|], where k = √(2mω/ħ), n is its Bose occupation and e² = 14.400 eV Å. The second term, for absorption, works against the first, so this part need not grow on warming. Its singularity at q = k is rounded off over a tenth of k.

The phonons and strengths are the poles of the inverse of the direction-averaged permittivity, from this structure's Born charges, modes at Γ and electronic permittivity, ε∞ = 4.653. Those three are taken from the calculation of the permittivity and Born charges, by perturbation theory and finite displacements. The strengths add up to 0.0698, which is 1/ε∞ less the inverse of the static permittivity. The bands' curvatures are second differences of VASP's r²SCAN levels in the relaxed structure, at each edge and 0.05 Å⁻¹ to either side of it:

| Inverse mass (1/mₑ) | Along x | Along y | Along z |
| --- | --- | --- | --- |
| Holes | 2.982 | 0.525 | 0.000 |
| Electrons | 4.840 | 4.745 | 3.801 |

The masses are the inverses of these, and are capped at 50 electron masses. An inverse mass under 0.1 means that the level moves by under 1 meV over that step, or the wrong way, so it shows little more than that the band is flat there. The formula is averaged over 400 directions d, along each of which the inverse mass is the sum of d²/m over x, y and z.

| Phonon (meV) | Strength s | Hole at 0 K (meV) | Electron at 0 K (meV) | Hole at 300 K (meV) | Electron at 300 K (meV) | Hole at 600 K (meV) | Electron at 600 K (meV) |
| --- | --- | --- | --- | --- | --- | --- | --- |
| 1.51 | 0.0002 | 0.0 | 0.0 | 0.4 | 0.2 | 0.8 | 0.4 |
| 1.60 | 0.0001 | 0.0 | 0.0 | 0.3 | 0.1 | 0.5 | 0.2 |
| 2.77 | 0.0002 | 0.0 | 0.0 | 0.3 | 0.1 | 0.6 | 0.3 |
| 3.64 | 0.0006 | 0.1 | 0.1 | 0.9 | 0.4 | 1.8 | 0.8 |
| 5.09 | 0.0005 | 0.1 | 0.1 | 0.7 | 0.3 | 1.3 | 0.6 |
| 5.23 | 0.0002 | 0.1 | 0.0 | 0.3 | 0.1 | 0.6 | 0.3 |
| 5.38 | 0.0002 | 0.0 | 0.0 | 0.2 | 0.1 | 0.4 | 0.2 |
| 6.27 | 0.0004 | 0.1 | 0.0 | 0.5 | 0.2 | 0.8 | 0.4 |
| 6.48 | 0.0001 | 0.0 | 0.0 | 0.2 | 0.1 | 0.3 | 0.2 |
| 7.46 | 0.0008 | 0.3 | 0.1 | 0.9 | 0.4 | 1.6 | 0.8 |
| 18.35 | 0.0005 | 0.3 | 0.1 | 0.4 | 0.2 | 0.6 | 0.4 |
| 19.30 | 0.0005 | 0.2 | 0.1 | 0.4 | 0.2 | 0.6 | 0.3 |
| 19.72 | 0.0002 | 0.1 | 0.0 | 0.1 | 0.1 | 0.2 | 0.1 |
| 21.30 | 0.0156 | 7.8 | 3.7 | 11.6 | 6.3 | 17.2 | 10.3 |
| 24.61 | 0.0268 | 14.2 | 6.8 | 19.4 | 10.6 | 27.7 | 16.8 |
| 25.31 | 0.0004 | 0.2 | 0.1 | 0.3 | 0.1 | 0.4 | 0.2 |
| 32.31 | 0.0022 | 1.3 | 0.6 | 1.6 | 0.9 | 2.1 | 1.3 |
| 33.85 | 0.0137 | 8.1 | 4.0 | 9.7 | 5.3 | 12.6 | 7.8 |
| 36.29 | 0.0024 | 1.5 | 0.7 | 1.7 | 0.9 | 2.2 | 1.4 |
| 45.90 | 0.0007 | 0.4 | 0.2 | 0.5 | 0.3 | 0.6 | 0.4 |
| 48.34 | 0.0037 | 2.5 | 1.3 | 2.6 | 1.5 | 3.1 | 2.0 |
| Sum | 0.0698 | 37.5 | 18.0 | 52.8 | 28.6 | 75.9 | 45.1 |

Both edges move into the gap, so its shift is minus their sum. A band isn't parabolic over the whole sphere, so the sum is repeated with every mass halved and doubled, and the larger change is its error bar.

| T (K) | Shift of the gap (meV) | With the masses halved | Doubled | Error bar |
| --- | --- | --- | --- | --- |
| 0 | −55.5 | −42.0 | −71.6 | 16.2 |
| 300 | −81.3 | −63.8 | −100.0 | 18.7 |
| 600 | −121.0 | −97.5 | −142.8 | 23.6 |

Fröhlich's coupling constant, the sum of s e²k/2ħω averaged over directions, is 2.08 for holes and 0.80 for electrons with these masses. The carriers' calculation uses its own bands' thermally averaged masses and one effective phonon, so its constants differ.

### Thermal expansion

The expansion hasn't been calculated up to these temperatures, so the shifts are at a fixed lattice.

### Error bars and the sum

The sampling error is the standard error over the patterns. The error from the choice of levels is the difference from the wide groups' mean shifts, of −23.3 meV at 0 K, −159.4 meV at 300 K and −324.1 meV at 600 K. The error from the size is the difference between the two supercells' wide groups at 300 K, |−159.4 − (−205.3)| = 45.9 meV, or that difference's standard error of 32.6 meV if it is more. It includes the smaller supercell's sampling noise and its coarser sum over the electrons' wave vectors, and tests no direction in which the two are equally long. At another temperature it is multiplied by the ratio of the wide groups' shifts, capped at 2. The error from the amplitudes is the shift times |1/√r − 1| at 0 K, and times |1/r − 1| above.

| T (K) | Sampling (meV) | Choice of levels (meV) | Supercell's size, by the wider groups (meV) | Amplitudes (meV) | In quadrature (meV) | DFT's restoring work over the harmonic one |
| --- | --- | --- | --- | --- | --- | --- |
| 0 | 4.5 | 0.1 | 6.7 | 1.9 | 8.3 | 1.19 |
| 300 | 26.9 | 2.4 | 45.9 | 34.4 | 63.4 | 1.27 |
| 600 | 47.2 | 7.9 | 91.8 | 83.8 | 133.2 | 1.34 |

The parts add up as follows, and their bars in quadrature.

| T (K) | In the supercell (meV) | By longer polar waves (meV) | In all (meV) |
| --- | --- | --- | --- |
| 0 | −23 ± 8 | −55 ± 16 | −78 ± 18 |
| 300 | −162 ± 63 | −81 ± 19 | −243 ± 66 |
| 600 | −332 ± 133 | −121 ± 24 | −453 ± 135 |
| 300, by classical dynamics | −191 ± 101 | −81 ± 19 | −272 ± 103 |

Between 300 and 600 K the slope is (−453 − (−243))/300 = −0.700 meV/K. The patterns' own slopes in the supercell are −0.702, −0.476 and −0.524 meV/K, with a standard error of 0.069. The errors from the levels, the size and the amplitudes change between those temperatures by 0.018, 0.153 and 0.165 meV/K, and all four in quadrature give ±0.236 meV/K.

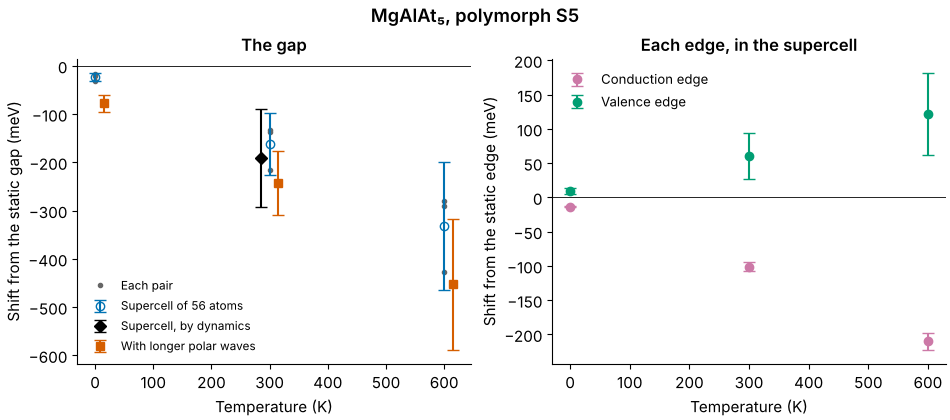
The gap's shift from its value with the atoms at rest, with its error bars (left), and each edge's shift in the main supercell, with its standard error (right). Points of one temperature are set a little apart. The diamond is measured from the potential's own structure at rest.

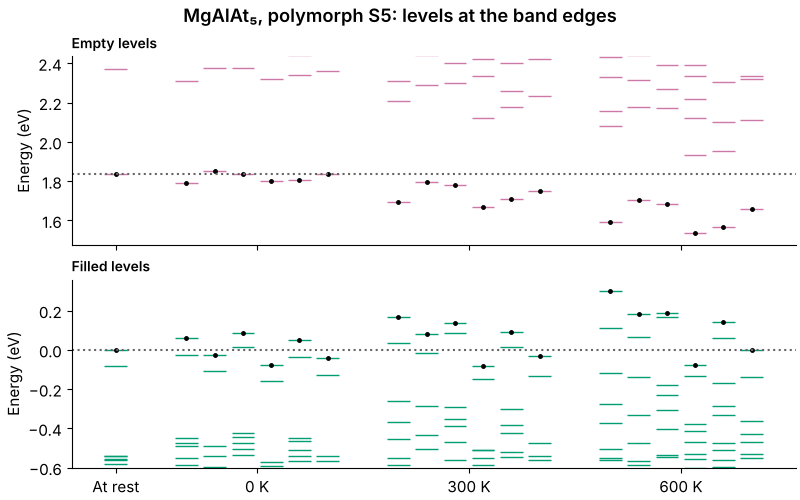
The levels at each band edge's wave vector in the main supercell, at rest and in each displaced arrangement that is used, measured from the highest filled level at rest. Black dots are the means that stand for the edges, and the dotted lines are those at rest.

### Limits

No bar covers the functional's error in the coupling. Self-trapping and spin–orbit coupling are left out. Each edge is followed at one wave vector, and another may pass it.

With spin–orbit coupling this polymorph's edges, and their masses, may not be those followed here, which no bar covers.

At 300 and 600 K DFT's restoring work is over 1.25 times the harmonic one. The amplitudes' error is then one-sided, towards a smaller shift.

The row by dynamics has 8 snapshots of the potential's anharmonic motion, in which DFT's energy above rest is 1.20 times the potential's and atoms lie up to 0.79 Å from their sites. It is measured from the potential's own structure, whose gap is 1.735 eV and on which DFT's root mean square force is 0.09 eV/Å. Its bar covers that gap's difference from DFT's structure's, sampling and the choice of levels. It lacks the supercell's zero-point motion, so it can't be set against the row at 0 K.

The longer polar waves' part is for a free electron and a free hole, and would be smaller for a bound pair. Its bar is from halving and doubling the masses.

Thermal expansion is left out.

Of the two rows at 300 K the harmonic one is the main result, as it has the zero-point motion, and the one by dynamics is a check on it.

### Wall time and hardware

Phonons by finite displacements in PET-MAD, supercells of 56 and 28 atoms: 47 s of wall time on 16 virtual x86-64 CPUs (AMD EPYC), loading included
Molecular dynamics in PET-MAD, 56 atoms, 3800 steps: 261 s of wall time on 16 virtual x86-64 CPUs (AMD EPYC), loading included

## NMR shieldings of MgAlAt5, polymorph S5

A magnetic field drives currents in the electrons, whose own field at a nucleus is −σB. The shielding tensor σ has principal values σ₁₁ ≤ σ₂₂ ≤ σ₃₃. Their mean is the isotropic shielding, which places a line under fast spinning. The span σ₃₃ − σ₁₁ and the skew, 3(mean − σ₂₂)/span, give the shape of a powder's line at rest. A spectrum shows shifts and not shieldings, δ = σ(reference) − σ, so each reference here is calculated too.

VASP finds the currents by linear response with gauge-including projectors (GIPAW), at a cutoff of 600 eV and with scalar relativity. It has that response neither for hybrids nor with the kinetic-energy density, so the functional is r²SCAN-L, the form of r²SCAN that takes the density's Laplacian in its place, on the structures as r²SCAN+rVV10 relaxed them. Its gaps are too narrow, which tends to stretch the differences between sites. The k-meshes are moved off Γ, which makes them converge faster, and each crystal is run on two. Their difference is the error bar, which leaves out the functional's error, vibrations and spin–orbit coupling. That last omission matters at and beside At.

VASP lists each atom's tensor without and with the field of the sample's own magnetisation. The first is used here, and that field is added for a sphere from the valence electrons' susceptibility, since spherical cores add nothing to another nucleus's isotropic shielding. VASP has two approximations to that susceptibility, and this is the one called vGv, whereas its own second column takes pGv. The tensors are then averaged over the crystal's symmetry, of which VASP may use only a part.

Polymorph S5 has the space group P1 and 28 atoms in its cell. Within 0.1 Å S5 has the symmetry P-1, so small splittings between sites which that makes alike may be left over from the relaxation.

For reference, MgAl2At8 and MgAt2 are relaxed in the same way and put through the same calculation. They made up the lowest mixture of competing phases at 0 K in the learned potential of the structure search. DFT may favour another mixture, so a sample that split could hold other phases, with other spectra.

### MgAlAt5, polymorph S5

Within 0.02 Å its space group is P1, and its cell of 28 atoms has these vectors in Å, which fix x, y and z: a₁ = (7.3857, 0.0000, 0.0000); a₂ = (0.0032, 8.7315, 0.0000); a₃ = (1.2826, 2.2117, 17.8828). Each atom's number in VASP's tables for this cell (a supercell has its own), its site and its fractional coordinates are:

```
  1 Mg1   0.99764 0.46375 0.99995
  2 Mg2   0.99788 0.96327 0.99988
  3 Mg3   0.49903 0.71274 0.00089
  4 Mg4   0.49606 0.21421 0.99924
  5 Al1   0.26056 0.38243 0.36434
  6 Al2   0.73980 0.54441 0.63699
  7 Al3   0.76065 0.11474 0.36379
  8 Al4   0.24123 0.81283 0.63674
  9 At1   0.24718 0.32656 0.50641
 10 At2   0.12705 0.63559 0.29902
 11 At3   0.68054 0.48983 0.90345
 12 At4   0.18099 0.73664 0.90418
 13 At5   0.87183 0.29061 0.70223
 14 At6   0.81536 0.19009 0.09540
 15 At7   0.75250 0.59973 0.49484
 16 At8   0.11416 0.14153 0.29997
 17 At9   0.37397 0.03290 0.70191
 18 At10  0.31490 0.43784 0.09658
 19 At11  0.74832 0.09674 0.50594
 20 At12  0.61439 0.38926 0.30100
 21 At13  0.18098 0.23811 0.90183
 22 At14  0.68070 0.98689 0.90320
 23 At15  0.38618 0.53874 0.70071
 24 At16  0.31402 0.93938 0.09717
 25 At17  0.25279 0.82909 0.49470
 26 At18  0.62696 0.89655 0.29744
 27 At19  0.88794 0.78536 0.70079
 28 At20  0.81447 0.68914 0.09799
```

| Site | Atoms in the cell | Neighbours (within 1.2 times either atom's nearest, as they are or scaled by covalent radii, with no atom but hydrogen between; a cation among anions lists only those) |
| --- | --- | --- |
| Mg1 | 1 | 6 At at 3.01–3.06 Å |
| Mg2 | 1 | 6 At at 3.01–3.06 Å |
| Mg3 | 1 | 6 At at 3.01–3.05 Å |
| Mg4 | 1 | 6 At at 3.01–3.05 Å |
| Al1 | 1 | 4 At at 2.55–2.78 Å |
| Al2 | 1 | 4 At at 2.55–2.78 Å |
| Al3 | 1 | 4 At at 2.55–2.78 Å |
| Al4 | 1 | 4 At at 2.55–2.78 Å |
| At1 | 1 | 1 Al at 2.55 Å |
| At2 | 1 | 1 Al at 2.60 Å |
| At3 | 1 | 3 Mg at 3.01–3.05 Å |
| At4 | 1 | 3 Mg at 3.02–3.04 Å |
| At5 | 1 | 1 Al at 2.60 Å |
| At6 | 1 | 3 Mg at 3.02–3.04 Å |
| At7 | 1 | 1 Al at 2.55 Å |
| At8 | 1 | 2 Al at 2.78 Å |
| At9 | 1 | 1 Al at 2.60 Å |
| At10 | 1 | 3 Mg at 3.01–3.04 Å |
| At11 | 1 | 1 Al at 2.55 Å |
| At12 | 1 | 2 Al at 2.78 Å |
| At13 | 1 | 3 Mg at 3.01–3.06 Å |
| At14 | 1 | 3 Mg at 3.01–3.05 Å |
| At15 | 1 | 2 Al at 2.78 Å |
| At16 | 1 | 3 Mg at 3.01–3.05 Å |
| At17 | 1 | 1 Al at 2.55 Å |
| At18 | 1 | 1 Al at 2.60 Å |
| At19 | 1 | 2 Al at 2.78 Å |
| At20 | 1 | 3 Mg at 3.01–3.06 Å |

The main mesh makes the crystal repeat after at least 18.1 Å, with 9 k-points. On it r²SCAN-L's least direct gap is 2.30 eV. The ground state ran out of cycles before it met its tolerance, and is used because its last five changed the energy by at most 4.2 μeV per atom. VASP's susceptibility, in 10⁻⁶ cm³ per mole of cells, and its tensors, in ppm, are:

```
Approximate magnetic susceptibility, vGv (10^-6 cm^3/mole)
     1       -555.133506          4.065407         -6.085673
     2          2.976253       -564.271490          1.436002
     3         -5.845328          0.808560       -547.955494

CSA tensor (J. Mason, Solid State Nucl. Magn. Reson. 2, 285 (1993))
  for chemical shielding  (including the isotropic core contribution)
  BDIR labels direction of applied magnetic field (i.e. B0)
  For BDIR==1, B0 along x-axis, etc.
  Induced field listed along cartesian directions for each BDIR
 ------------------------------------------------------------------------------------------
                 EXCLUDING G=0 CONTRIBUTION              INCLUDING G=0 CONTRIBUTION
 ------------------------------------------------------------------------------------------
  ion  BDIR            X           Y           Z                X           Y           Z
          (   iso_shield        span        skew ) (   iso_shield        span        skew )
 ------------------------------------------------------------------------------------------
    1     1     560.0267      1.5145     -1.2017         568.6285      1.4703     -1.1376
          2       1.7820    560.2723     -2.6966           1.7511    568.9711     -2.7141
          3      -0.7258     -0.7673    559.1732          -0.6580     -0.7766    567.6667
          (     559.8241      4.9571      0.6384 ) (     568.4221      4.9696      0.5955 )
    2     1     561.4479      0.7220     -0.8437         570.0497      0.6778     -0.7795
          2       0.1948    561.0230     -0.8987           0.1640    569.7218     -0.9163
          3      -0.4172      0.7491    559.7462          -0.3494      0.7398    568.2397
          (     560.7390      2.3630     -0.0590 ) (     569.3370      2.3830     -0.1714 )
    3     1     560.5088      0.8634     -1.1080         569.1106      0.8191     -1.0438
          2       0.5892    560.4404     -1.2544           0.5584    569.1391     -1.2720
          3      -0.6598      0.1434    559.3844          -0.5920      0.1341    567.8779
          (     560.1112      2.7822      0.3512 ) (     568.7092      2.7857      0.2654 )
    4     1     560.8108      0.7857     -0.9429         569.4126      0.7415     -0.8787
          2       0.5443    560.6291     -1.1760           0.5135    569.3279     -1.1936
          3      -0.5106      0.2473    559.7435          -0.4428      0.2380    568.2370
          (     560.3945      2.3933      0.4099 ) (     568.9925      2.4041      0.3009 )
    5     1     382.2253    -10.4532     22.2613         390.8271    -10.4975     22.3255
          2     -16.7429    408.2307    -37.6783         -16.7738    416.9295    -37.6959
          3      23.7954    -41.3028    495.6264          23.8631    -41.3121    504.1199
          (     428.6941    140.1053      0.7402 ) (     437.2921    140.0885      0.7391 )
    6     1     382.2811    -10.6773     22.4455         390.8829    -10.7215     22.5097
          2     -16.7892    408.4311    -37.3487         -16.8201    417.1298    -37.3663
          3      23.9321    -40.8344    495.4950          23.9999    -40.8437    503.9885
          (     428.7357    139.8943      0.7327 ) (     437.3337    139.8779      0.7315 )
    7     1     382.1914     13.9380     22.3607         390.7932     13.8938     22.4248
          2      20.0897    407.0959     36.2573          20.0589    415.7946     36.2397
          3      24.8698     39.0734    495.8632          24.9376     39.0641    504.3567
          (     428.3835    142.2554      0.6787 ) (     436.9815    142.1520      0.6787 )
    8     1     382.1702     13.6198     22.6349         390.7720     13.5756     22.6990
          2      19.7749    408.1040     37.4274          19.7441    416.8027     37.4098
          3      25.2412     40.5187    495.5200          25.3090     40.5094    504.0135
          (     428.5981    142.6293      0.6921 ) (     437.1961    142.5308      0.6920 )
    9     1    7722.8200     76.9226     90.5994        7731.4218     76.8784     90.6636
          2     157.1871   7943.9325     65.8176         157.1562   7952.6313     65.8000
          3      68.3744   -157.7048   9333.5960          68.4422   -157.7141   9342.0895
          (    8333.4495   1671.2964      0.6088 ) (    8342.0475   1671.1606      0.6087 )
   10     1    8318.0994   -495.8852    328.5109        8326.7012   -495.9294    328.5751
          2    -651.2094   9133.7715   -652.1920        -651.2403   9142.4703   -652.2096
          3     403.9364   -645.1912   8154.6759         404.0042   -645.2005   8163.1694
          (    8535.5156   1963.2799      0.7799 ) (    8544.1136   1963.4960      0.7798 )
   11     1    8771.0426     16.7191      5.0793        8779.6444     16.6749      5.1435
          2      -5.1602   8798.5274    -77.5125          -5.1910   8807.2261    -77.5301
          3       3.0227    -23.4166   8582.2255           3.0904    -23.4259   8590.7190
          (    8717.2652    239.4061     -0.6683 ) (    8725.8632    239.5930     -0.6680 )
   12     1    8752.0449    -54.0813     32.2414        8760.6467    -54.1255     32.3056
          2     -50.2330   8779.8788    -68.5044         -50.2639   8788.5775    -68.5220
          3      31.6612    -56.6973   8573.4588          31.7289    -56.7066   8581.9523
          (    8701.7942    283.6496     -0.1171 ) (    8710.3922    283.8709     -0.1170 )
   13     1    8310.9327   -491.8739    321.6968        8319.5345   -491.9182    321.7610
          2    -644.3387   9139.3489   -653.6045        -644.3696   9148.0476   -653.6221
          3     399.7196   -649.3609   8142.2049         399.7874   -649.3702   8150.6984
          (    8530.8288   1969.6595      0.7711 ) (    8539.4269   1969.8746      0.7710 )
   14     1    8741.3797    -56.6884     31.4538        8749.9814    -56.7326     31.5180
          2     -53.3929   8765.9782    -64.2052         -53.4238   8774.6769    -64.2228
          3      29.2308    -51.5291   8562.9521          29.2985    -51.5384   8571.4455
          (    8690.1033    279.4748     -0.0868 ) (    8698.7013    279.6958     -0.0867 )
   15     1    7706.7814     79.5535     94.2425        7715.3832     79.5092     94.3067
          2     157.2085   7936.8072     84.3886         157.1776   7945.5059     84.3710
          3      72.8624   -142.8700   9332.5580          72.9301   -142.8792   9341.0515
          (    8325.3822   1685.1274      0.6027 ) (    8333.9802   1684.9924      0.6027 )
   16     1    8273.9314    299.7324    -15.7592        8282.5332    299.6882    -15.6950
          2     298.4383   8185.8820    156.3155         298.4075   8194.5807    156.2979
          3    -130.8099    202.2664   7700.2688        -130.7421    202.2571   7708.7623
          (    8053.3607    942.1952      0.0804 ) (    8061.9587    942.2252      0.0804 )
   17     1    8257.6012    521.7047    298.1689        8266.2030    521.6605    298.2330
          2     639.1655   9111.4988    573.7518         639.1346   9120.1975    573.7342
          3     403.0074    583.6268   8159.1708         403.0751    583.6175   8167.6643
          (    8509.4236   1855.6235      0.8517 ) (    8518.0216   1855.7922      0.8515 )
   18     1    8775.7973     12.0647      1.6872        8784.3991     12.0205      1.7514
          2      -4.9664   8801.6451    -75.4696          -4.9973   8810.3438    -75.4872
          3      -1.6655    -21.2843   8587.1673          -1.5977    -21.2936   8595.6608
          (    8721.5366    235.6229     -0.6867 ) (    8730.1346    235.8113     -0.6863 )
   19     1    7705.4438      1.7572    102.4990        7714.0456      1.7130    102.5632
          2     -87.0249   7911.9765     72.9506         -87.0557   7920.6752     72.9330
          3      84.5734     12.1140   9348.5876          84.6411     12.1047   9357.0811
          (    8322.0026   1664.0625      0.7246 ) (    8330.6007   1663.9799      0.7245 )
   20     1    8320.8562   -326.7629    -10.7340        8329.4580   -326.8071    -10.6699
          2    -289.3726   8190.9354   -179.1605        -289.4035   8199.6341   -179.1781
          3    -133.9094   -227.8528   7685.2982        -133.8416   -227.8620   7693.7917
          (    8065.6966   1008.2519      0.0428 ) (    8074.2946   1008.3938      0.0429 )
   21     1    8828.4564    -17.7519    -20.9973        8837.0581    -17.7961    -20.9331
          2      -5.2841   8846.2976    -50.8584          -5.3149   8854.9963    -50.8760
          3      -6.7001    -11.1250   8626.6657          -6.6323    -11.1343   8635.1592
          (    8767.1399    232.9933     -0.7571 ) (    8775.7379    233.2067     -0.7561 )
   22     1    8812.8969    -26.7869      3.3175        8821.4987    -26.8312      3.3816
          2     -17.9459   8836.5155    -38.3797         -17.9768   8845.2142    -38.3973
          3      26.6915    -39.9081   8606.1953          26.7593    -39.9174   8614.6888
          (    8751.8692    257.6849     -0.5563 ) (    8760.4672    257.9122     -0.5557 )
   23     1    8332.3775   -318.9792    -22.0496        8340.9793   -319.0234    -21.9855
          2    -289.2448   8191.4427   -177.6263        -289.2756   8200.1414   -177.6438
          3    -142.4291   -228.2693   7678.8108        -142.3614   -228.2786   7687.3043
          (    8067.5437   1017.2844      0.0148 ) (    8076.1417   1017.4246      0.0149 )
   24     1    8814.9119    -30.5994     -0.4381        8823.5137    -30.6436     -0.3740
          2     -17.4016   8845.7974    -41.0389         -17.4324   8854.4961    -41.0565
          3      22.7012    -39.4463   8614.4466          22.7690    -39.4556   8622.9401
          (    8758.3853    258.1067     -0.5096 ) (    8766.9833    258.3328     -0.5091 )
   25     1    7717.1585      3.7503    116.1163        7725.7603      3.7060    116.1804
          2     -82.5227   7927.6799     94.6550         -82.5536   7936.3786     94.6374
          3      99.6393     33.0215   9351.8256          99.7071     33.0122   9360.3191
          (    8332.2213   1659.9013      0.7206 ) (    8340.8193   1659.8209      0.7204 )
   26     1    8255.0097    523.6298    309.6424        8263.6115    523.5855    309.7066
          2     639.8277   9103.1291    588.0699         639.7968   9111.8279    588.0523
          3     414.2640    604.1061   8173.0436         414.3318    604.0968   8181.5371
          (    8510.3941   1873.4061      0.8524 ) (    8518.9921   1873.5731      0.8522 )
   27     1    8274.9263    303.6044    -18.4422        8283.5281    303.5602    -18.3780
          2     302.5311   8192.3638    162.2815         302.5002   8201.0625    162.2640
          3    -133.0320    201.0437   7709.3149        -132.9642    201.0344   7717.8084
          (    8058.8683    945.3636      0.0823 ) (    8067.4663    945.3911      0.0823 )
   28     1    8844.0925    -12.2654    -15.0627        8852.6943    -12.3096    -14.9985
          2      -7.5814   8827.2448    -54.4316          -7.6123   8835.9435    -54.4492
          3       0.4219    -14.0881   8628.0105           0.4897    -14.0974   8636.5040
          (    8766.4493    227.0947     -0.8183 ) (    8775.0473    227.2551     -0.8182 )
```

The susceptibility's mean is -555.8. For a cell of 1153.2 Å³ that is -0.800×10⁻⁶ by volume, so the sample's own field adds −(8π/3) × (-0.800) = 6.70 ppm. Atom 1's tensor without that term has the diagonal 560.03, 560.27, 559.17, whose mean is 559.82. With the term, and averaged over like atoms, Mg1 has 566.53 ppm. Like atoms differ by at most 0.00 ppm before they are averaged.

| Site | σ₁₁ | σ₂₂ | σ₃₃ | Isotropic |
| --- | --- | --- | --- | --- |
| Mg1 | 564.5 | 565.5 | 569.5 | 566.5 |
| Mg2 | 566.2 | 567.6 | 568.6 | 567.4 |
| Mg3 | 565.6 | 566.6 | 568.3 | 566.8 |
| Mg4 | 566.0 | 566.9 | 568.4 | 567.1 |
| Al1 | 382.6 | 400.9 | 522.7 | 435.4 |
| Al2 | 382.5 | 401.3 | 522.4 | 435.4 |
| Al3 | 380.1 | 402.9 | 522.3 | 435.1 |
| Al4 | 380.5 | 402.4 | 523.0 | 435.3 |
| At1 | 7674.1 | 8001.1 | 9345.3 | 8340.2 |
| At2 | 7815.7 | 8031.8 | 9779.2 | 8542.2 |
| At3 | 8577.5 | 8777.3 | 8817.1 | 8724.0 |
| At4 | 8561.0 | 8719.6 | 8844.9 | 8708.5 |
| At5 | 7805.7 | 8031.3 | 9775.6 | 8537.5 |
| At6 | 8552.9 | 8704.9 | 8832.6 | 8696.8 |
| At7 | 7658.8 | 7993.6 | 9343.8 | 8332.1 |
| At8 | 7601.6 | 8034.8 | 8543.8 | 8060.1 |
| At9 | 7851.6 | 7989.4 | 9707.4 | 8516.1 |
| At10 | 8583.4 | 8782.2 | 8819.2 | 8728.2 |
| At11 | 7697.6 | 7926.9 | 9361.6 | 8328.7 |
| At12 | 7575.4 | 8058.0 | 8583.8 | 8072.4 |
| At13 | 8627.9 | 8832.6 | 8861.1 | 8773.8 |
| At14 | 8605.7 | 8806.3 | 8863.6 | 8758.6 |
| At15 | 7568.1 | 8069.2 | 8585.5 | 8074.2 |
| At16 | 8614.0 | 8808.9 | 8872.3 | 8765.1 |
| At17 | 7708.3 | 7940.3 | 9368.1 | 8338.9 |
| At18 | 7846.4 | 7984.9 | 9720.0 | 8517.1 |
| At19 | 7605.9 | 8039.6 | 8551.2 | 8065.6 |
| At20 | 8628.5 | 8835.1 | 8855.8 | 8773.2 |

The coarser mesh makes the crystal repeat after at least 14.8 Å, with 4 k-points. On it r²SCAN-L's least direct gap is 2.48 eV. VASP's susceptibility, in 10⁻⁶ cm³ per mole of cells, and its tensors, in ppm, are:

```
Approximate magnetic susceptibility, vGv (10^-6 cm^3/mole)
     1       -541.221512         -0.717241        -23.884052
     2         -0.407887       -562.778103          5.475284
     3        -23.012852          4.847172       -541.963758

CSA tensor (J. Mason, Solid State Nucl. Magn. Reson. 2, 285 (1993))
  for chemical shielding  (including the isotropic core contribution)
  BDIR labels direction of applied magnetic field (i.e. B0)
  For BDIR==1, B0 along x-axis, etc.
  Induced field listed along cartesian directions for each BDIR
 ------------------------------------------------------------------------------------------
                 EXCLUDING G=0 CONTRIBUTION              INCLUDING G=0 CONTRIBUTION
 ------------------------------------------------------------------------------------------
  ion  BDIR            X           Y           Z                X           Y           Z
          (   iso_shield        span        skew ) (   iso_shield        span        skew )
 ------------------------------------------------------------------------------------------
    1     1     565.3566      1.5827      2.0623         573.6584      1.5959      2.3122
          2       1.4320    564.9234     -3.0852           1.4356    573.5422     -3.1405
          3      -4.2715     -0.8526    570.3352          -4.0204     -0.9031    578.6341
          (     566.8717      7.8605      0.4330 ) (     575.2782      7.6889      0.3991 )
    2     1     566.5673      0.9414      2.2835         574.8691      0.9546      2.5334
          2      -0.3510    565.9122     -1.0098          -0.3474    574.5310     -1.0652
          3      -4.4728      0.8094    571.2618          -4.2217      0.7588    579.5607
          (     567.9137      5.7315      0.7639 ) (     576.3203      5.3836      0.7845 )
    3     1     565.7182      0.9915      2.1932         574.0200      1.0047      2.4431
          2       0.5002    565.2286     -1.4633           0.5038    573.8475     -1.5186
          3      -4.3815      0.2515    570.7419          -4.1304      0.2010    579.0408
          (     567.2296      6.3822      0.6068 ) (     575.6361      6.1162      0.5843 )
    4     1     566.1259      0.8439      2.4058         574.4277      0.8571      2.6556
          2       0.3808    565.4989     -1.3095           0.3844    574.1177     -1.3649
          3      -4.2709      0.4881    571.1374          -4.0198      0.4376    579.4363
          (     567.5874      6.2297      0.6245 ) (     575.9939      5.9494      0.6184 )
    5     1     390.9792     -8.8128     20.1175         399.2810     -8.7996     20.3674
          2     -15.8809    415.7351    -43.0666         -15.8773    424.3539    -43.1219
          3      19.1456    -42.6657    508.2913          19.3967    -42.7162    516.5902
          (     438.3352    143.0410      0.7973 ) (     446.7417    143.1631      0.7959 )
    6     1     391.1999     -9.1258     20.3374         399.5017     -9.1126     20.5873
          2     -15.8311    416.0700    -42.6765         -15.8275    424.6889    -42.7318
          3      19.4429    -41.7952    507.9400          19.6939    -41.8457    516.2389
          (     438.4033    142.3504      0.7887 ) (     446.8098    142.4772      0.7873 )
    7     1     391.7951     12.1274     20.5653         400.0969     12.1406     20.8152
          2      19.7471    415.6035     41.3101          19.7506    424.2223     41.2547
          3      20.1300     40.0590    508.8361          20.3811     40.0085    517.1350
          (     438.7449    144.7440      0.7227 ) (     447.1514    144.7754      0.7211 )
    8     1     391.6823     11.7456     20.8983         399.9841     11.7588     21.1482
          2      19.3394    416.5758     42.4087          19.3430    425.1946     42.3533
          3      20.3833     40.9299    508.1796          20.6344     40.8793    516.4785
          (     438.8125    144.6045      0.7345 ) (     447.2190    144.6480      0.7327 )
    9     1    7827.8103     74.2025    -30.0248        7836.1121     74.2157    -29.7750
          2     101.2621   8045.5764     12.9259         101.2657   8054.1952     12.8706
          3      -1.6769   -205.5919   9766.3469          -1.4258   -205.6425   9774.6458
          (    8546.5779   1975.2321      0.7222 ) (    8554.9844   1975.2050      0.7219 )
   10     1    8425.1693   -489.4640    288.3068        8433.4711   -489.4508    288.5566
          2    -721.5900   9156.1852   -501.0263        -721.5864   9164.8040   -501.0817
          3     402.3135   -750.8120   9978.4640         402.5646   -750.8625   9986.7629
          (    9186.6061   2408.9850      0.2522 ) (    9195.0127   2409.1365      0.2523 )
   11     1    8763.9841     -4.1359     23.7892        8772.2859     -4.1227     24.0391
          2       3.1555   8909.2980    -39.7353           3.1590   8917.9168    -39.7906
          3     -88.3095    -10.7754   9520.8774         -88.0584    -10.8259   9529.1763
          (    9064.7198    760.6903      0.6170 ) (    9073.1263    760.6496      0.6162 )
   12     1    8741.3865    -56.9769     30.8001        8749.6883    -56.9637     31.0499
          2     -46.1696   8886.9481    -62.9685         -46.1660   8895.5669    -63.0238
          3     -66.6762    -64.6802   9489.0884         -66.4251    -64.7308   9497.3873
          (    9039.1410    772.7948      0.5470 ) (    9047.5475    772.7398      0.5464 )
   13     1    8417.9761   -487.8280    283.5548        8426.2779   -487.8148    283.8046
          2    -715.9587   9170.6631   -505.7051        -715.9551   9179.2819   -505.7604
          3     398.9102   -769.4184   9969.0516         399.1612   -769.4690   9977.3504
          (    9185.8969   2411.7675      0.2596 ) (    9194.3034   2411.9213      0.2598 )
   14     1    8733.6536    -58.8668     28.8751        8741.9554    -58.8536     29.1249
          2     -46.0338   8874.2962    -59.0388         -46.0302   8882.9151    -59.0941
          3     -73.1351    -60.4360   9488.2996         -72.8840    -60.4865   9496.5984
          (    9032.0831    780.2779      0.5553 ) (    9040.4896    780.2145      0.5548 )
   15     1    7812.4419     76.1774    -26.2062        7820.7437     76.1907    -25.9564
          2     106.6693   8043.1955     32.6998         106.6729   8051.8144     32.6444
          3      -1.6177   -187.8915   9767.5863          -1.3666   -187.9420   9775.8852
          (    8541.0746   1990.7035      0.7077 ) (    8549.4811   1990.6753      0.7075 )
   16     1    8347.6675    285.1120    -95.0491        8355.9693    285.1252    -94.7993
          2     318.1133   8267.4381    101.1800         318.1169   8276.0569    101.1246
          3    -195.3966     81.7266   8535.7940        -195.1455     81.6761   8544.0929
          (    8383.6332    690.3842     -0.7138 ) (    8392.0397    690.0067     -0.7145 )
   17     1    8366.1973    480.2461    269.5116        8374.4991    480.2593    269.7615
          2     665.5074   9143.0618    455.0145         665.5110   9151.6807    454.9591
          3     412.5816    731.1035   9983.0859         412.8326    731.0530   9991.3848
          (    9164.1150   2387.3850      0.2305 ) (    9172.5215   2387.4782      0.2305 )
   18     1    8767.3784     -7.8060     19.4718        8775.6802     -7.7928     19.7217
          2       3.7246   8910.7841    -36.6772           3.7282   8919.4030    -36.7326
          3     -92.5095     -3.6901   9520.1783         -92.2585     -3.7406   9528.4772
          (    9066.1136    757.0553      0.6179 ) (    9074.5201    757.0075      0.6171 )
   19     1    7820.3924     14.2948     -9.9342        7828.6942     14.3080     -9.6844
          2     -25.3408   8022.8106    105.6507         -25.3372   8031.4295    105.5953
          3       5.1649     66.0200   9788.0238           5.4160     65.9695   9796.3227
          (    8543.7423   1971.9495      0.7986 ) (    8552.1488   1971.9409      0.7983 )
   20     1    8382.5582   -323.7289    -95.6516        8390.8600   -323.7157    -95.4017
          2    -356.3446   8256.3882   -113.3517        -356.3410   8265.0070   -113.4070
          3    -203.3685   -115.8427   8520.9575        -203.1174   -115.8933   8529.2564
          (    8386.6346    763.3168     -0.6876 ) (    8395.0411    763.0013     -0.6881 )
   21     1    8881.0893    -54.6774     20.7268        8889.3911    -54.6642     20.9767
          2     -10.5939   8962.9759    -20.2487         -10.5904   8971.5948    -20.3040
          3     -94.6576     -1.5081   9594.3406         -94.4065     -1.5587   9602.6395
          (    9146.1353    728.7490      0.7070 ) (    9154.5418    728.6598      0.7064 )
   22     1    8862.1266    -32.2175     23.4714        8870.4284    -32.2043     23.7213
          2     -32.3460   8952.0201    -13.1664         -32.3424   8960.6390    -13.2218
          3     -70.4518    -32.0406   9559.7049         -70.2007    -32.0911   9568.0038
          (    9124.6172    710.7335      0.6861 ) (    9133.0237    710.6651      0.6854 )
   23     1    8398.5483   -319.5088   -110.2618        8406.8501   -319.4956   -110.0119
          2    -355.9872   8259.6070   -110.3218        -355.9836   8268.2258   -110.3771
          3    -210.9676   -118.0692   8493.3129        -210.7166   -118.1197   8501.6118
          (    8383.8227    771.5858     -0.6005 ) (    8392.2292    771.2718     -0.6009 )
   24     1    8866.5002    -37.4106     20.1345        8874.8020    -37.3974     20.3844
          2     -31.0077   8961.5997    -15.3916         -31.0041   8970.2185    -15.4469
          3     -74.6997    -33.0141   9563.0635         -74.4487    -33.0646   9571.3624
          (    9130.3878    711.1014      0.6671 ) (    9138.7943    711.0279      0.6664 )
   25     1    7832.5604     16.7246      4.0355        7840.8622     16.7378      4.2853
          2     -29.9454   8037.8927    125.8688         -29.9418   8046.5115    125.8135
          3      20.0640     83.8964   9788.9889          20.3151     83.8458   9797.2878
          (    8553.1473   1963.0945      0.7966 ) (    8561.5538   1963.0925      0.7962 )
   26     1    8367.0097    482.4772    278.1560        8375.3115    482.4904    278.4059
          2     666.4181   9137.6343    453.7757         666.4217   9146.2532    453.7203
          3     423.3688    729.9424  10003.0432         423.6199    729.8919  10011.3420
          (    9169.2291   2405.7460      0.2336 ) (    9177.6356   2405.8406      0.2336 )
   27     1    8348.1482    287.5001    -96.1354        8356.4500    287.5133    -95.8855
          2     321.0488   8272.8868    113.8079         321.0524   8281.5057    113.7525
          3    -189.6951     98.4940   8537.5263        -189.4440     98.4435   8545.8251
          (    8386.1871    689.2897     -0.7800 ) (    8394.5936    688.9204     -0.7806 )
   28     1    8897.6627    -47.4026     26.1306        8905.9645    -47.3894     26.3804
          2     -13.2135   8942.4162    -24.7624         -13.2100   8951.0350    -24.8178
          3     -88.0061     -3.1751   9593.0728         -87.7550     -3.2256   9601.3717
          (    9144.3839    713.9396      0.7844 ) (    9152.7904    713.8277      0.7839 )
```

The susceptibility's mean is -548.7. For a cell of 1153.2 Å³ that is -0.790×10⁻⁶ by volume, so the sample's own field adds −(8π/3) × (-0.790) = 6.62 ppm. Atom 1's tensor without that term has the diagonal 565.36, 564.92, 570.34, whose mean is 566.87. With the term, and averaged over like atoms, Mg1 has 573.49 ppm. Like atoms differ by at most 0.00 ppm before they are averaged.

| Site | σ₁₁ | σ₂₂ | σ₃₃ | Isotropic |
| --- | --- | --- | --- | --- |
| Mg1 | 570.1 | 572.5 | 577.9 | 573.5 |
| Mg2 | 572.5 | 573.1 | 577.9 | 574.5 |
| Mg3 | 571.4 | 572.7 | 577.5 | 573.8 |
| Mg4 | 571.8 | 573.0 | 577.8 | 574.2 |
| Al1 | 392.4 | 406.9 | 535.6 | 445.0 |
| Al2 | 392.5 | 407.6 | 535.0 | 445.0 |
| Al3 | 390.4 | 410.5 | 535.2 | 445.4 |
| Al4 | 390.8 | 410.1 | 535.4 | 445.4 |
| At1 | 7803.3 | 8077.8 | 9778.5 | 8553.2 |
| At2 | 8090.0 | 8990.6 | 10499.1 | 9193.2 |
| At3 | 8769.1 | 8915.1 | 9529.8 | 9071.3 |
| At4 | 8729.8 | 8905.0 | 9502.5 | 9045.8 |
| At5 | 8091.0 | 8983.6 | 10502.9 | 9192.5 |
| At6 | 8720.7 | 8894.4 | 9501.0 | 9038.7 |
| At7 | 7787.1 | 8078.2 | 9777.8 | 8547.7 |
| At8 | 7963.1 | 8554.6 | 8653.1 | 8390.3 |
| At9 | 8068.7 | 8987.3 | 10456.2 | 9170.7 |
| At10 | 8772.1 | 8917.0 | 9529.1 | 9072.7 |
| At11 | 7826.8 | 8025.6 | 9798.7 | 8550.4 |
| At12 | 7924.2 | 8568.3 | 8687.2 | 8393.3 |
| At13 | 8874.2 | 8981.1 | 9602.9 | 9152.8 |
| At14 | 8857.1 | 8968.8 | 9567.8 | 9131.2 |
| At15 | 7927.6 | 8545.0 | 8698.8 | 8390.4 |
| At16 | 8860.5 | 8979.0 | 9571.5 | 9137.0 |
| At17 | 7838.7 | 8038.7 | 9801.9 | 8559.8 |
| At18 | 8066.6 | 8988.5 | 10472.4 | 9175.8 |
| At19 | 7958.7 | 8572.1 | 8647.6 | 8392.8 |
| At20 | 8887.4 | 8964.4 | 9601.2 | 9151.0 |

| Site | Atoms | Isotropic shielding (ppm) | Span (ppm) | Skew |
| --- | --- | --- | --- | --- |
| Mg1 | 1 | 566.5 ± 7.0 | 5.0 ± 2.8 | +0.60 |
| Mg2 | 1 | 567.4 ± 7.1 | 2.4 ± 3.1 | -0.18 |
| Mg3 | 1 | 566.8 ± 7.0 | 2.8 ± 3.4 | +0.27 |
| Mg4 | 1 | 567.1 ± 7.1 | 2.4 ± 3.6 | +0.30 |
| Al1 | 1 | 435.4 ± 9.6 | 140.1 ± 3.1 | +0.74 |
| Al2 | 1 | 435.4 ± 9.6 | 139.9 ± 2.6 | +0.73 |
| Al3 | 1 | 435.1 ± 10.3 | 142.2 ± 2.6 | +0.68 |
| Al4 | 1 | 435.3 ± 10.1 | 142.5 ± 2.1 | +0.69 |
| At1 | 1 | 8340.2 ± 213.0 | 1671.2 ± 304.0 | +0.61 |
| At2 | 1 | 8542.2 ± 651.0 | 1963.5 ± 445.7 | +0.78 |
| At3 | 1 | 8724.0 ± 347.4 | 239.6 ± 521.1 | -0.67 |
| At4 | 1 | 8708.5 ± 337.3 | 283.9 ± 488.9 | -0.12 |
| At5 | 1 | 8537.5 ± 655.0 | 1969.9 ± 442.1 | +0.77 |
| At6 | 1 | 8696.8 ± 341.9 | 279.7 ± 500.5 | -0.09 |
| At7 | 1 | 8332.1 ± 215.6 | 1685.0 ± 305.7 | +0.60 |
| At8 | 1 | 8060.1 ± 330.2 | 942.2 ± 252.2 | +0.08 |
| At9 | 1 | 8516.1 ± 654.6 | 1855.8 ± 531.7 | +0.85 |
| At10 | 1 | 8728.2 ± 344.5 | 235.8 ± 521.2 | -0.69 |
| At11 | 1 | 8328.7 ± 221.7 | 1664.0 ± 307.9 | +0.72 |
| At12 | 1 | 8072.4 ± 320.9 | 1008.4 ± 245.4 | +0.04 |
| At13 | 1 | 8773.8 ± 378.9 | 233.2 ± 495.5 | -0.76 |
| At14 | 1 | 8758.6 ± 372.7 | 257.9 ± 452.8 | -0.56 |
| At15 | 1 | 8074.2 ± 316.2 | 1017.4 ± 246.2 | +0.01 |
| At16 | 1 | 8765.1 ± 371.9 | 258.3 ± 452.7 | -0.51 |
| At17 | 1 | 8338.9 ± 220.8 | 1659.8 ± 303.3 | +0.72 |
| At18 | 1 | 8517.1 ± 658.7 | 1873.6 ± 532.3 | +0.85 |
| At19 | 1 | 8065.6 ± 327.2 | 945.4 ± 256.5 | +0.08 |
| At20 | 1 | 8773.2 ± 377.8 | 227.2 ± 486.6 | -0.82 |

### MgAl2At8, a competing phase

Within 0.02 Å its space group is P1, and its cell of 22 atoms has these vectors in Å, which fix x, y and z: a₁ = (-8.8771, 0.0000, 0.0000); a₂ = (4.4229, 10.1844, 0.0000); a₃ = (-4.4328, 0.8128, -10.3047). Each atom's number in VASP's tables for this cell (a supercell has its own), its site and its fractional coordinates are:

```
  1 Mg1   0.75242 0.74975 0.25051
  2 Mg2   0.24581 0.24916 0.74948
  3 Al1   0.19087 0.36115 0.47030
  4 Al2   0.80398 0.14012 0.02883
  5 Al3   0.80847 0.63973 0.53026
  6 Al4   0.19804 0.85927 0.97055
  7 At1   0.89157 0.21458 0.44730
  8 At2   0.62808 0.28709 0.05149
  9 At3   0.10803 0.78557 0.55352
 10 At4   0.37641 0.71405 0.94629
 11 At5   0.36675 0.21078 0.46634
 12 At6   0.12522 0.28924 0.03319
 13 At7   0.63347 0.79090 0.53400
 14 At8   0.87610 0.71042 0.96696
 15 At9   0.37654 0.54808 0.27234
 16 At10  0.60307 0.95267 0.22594
 17 At11  0.62142 0.45281 0.72782
 18 At12  0.39711 0.04736 0.77356
 19 At13  0.14069 0.46069 0.70070
 20 At14  0.88147 0.03805 0.79958
 21 At15  0.85644 0.53856 0.30056
 22 At16  0.11805 0.95996 0.20050
```

| Site | Atoms in the cell | Neighbours (within 1.2 times either atom's nearest, as they are or scaled by covalent radii, with no atom but hydrogen between; a cation among anions lists only those) |
| --- | --- | --- |
| Mg1 | 1 | 6 At at 2.99–3.12 Å |
| Mg2 | 1 | 6 At at 2.98–3.12 Å |
| Al1 | 1 | 4 At at 2.61–2.69 Å |
| Al2 | 1 | 4 At at 2.61–2.69 Å |
| Al3 | 1 | 4 At at 2.61–2.69 Å |
| Al4 | 1 | 4 At at 2.61–2.69 Å |
| At1 | 1 | 1 Al at 2.61 Å |
| At2 | 1 | 1 Al at 2.61 Å |
| At3 | 1 | 1 Al at 2.61 Å |
| At4 | 1 | 1 Al at 2.61 Å |
| At5 | 1 | 1 Al at 2.69 Å; 1 Mg at 2.98 Å |
| At6 | 1 | 1 Al at 2.69 Å; 1 Mg at 2.99 Å |
| At7 | 1 | 1 Al at 2.69 Å; 1 Mg at 2.99 Å |
| At8 | 1 | 1 Al at 2.69 Å; 1 Mg at 2.99 Å |
| At9 | 1 | 1 Al at 2.68 Å; 1 Mg at 3.12 Å |
| At10 | 1 | 1 Al at 2.68 Å; 1 Mg at 3.11 Å |
| At11 | 1 | 1 Al at 2.68 Å; 1 Mg at 3.12 Å |
| At12 | 1 | 1 Al at 2.68 Å; 1 Mg at 3.11 Å |
| At13 | 1 | 1 Al at 2.66 Å; 1 Mg at 3.01 Å |
| At14 | 1 | 1 Al at 2.66 Å; 1 Mg at 3.01 Å |
| At15 | 1 | 1 Al at 2.67 Å; 1 Mg at 3.01 Å |
| At16 | 1 | 1 Al at 2.67 Å; 1 Mg at 3.01 Å |

The main mesh makes the crystal repeat after at least 22.2 Å, with 12 k-points. On it r²SCAN-L's least direct gap is 2.66 eV. The ground state ran out of cycles before it met its tolerance, and is used because its last five changed the energy by at most 6.2 μeV per atom. VASP's susceptibility, in 10⁻⁶ cm³ per mole of cells, and its tensors, in ppm, are:

```
Approximate magnetic susceptibility, vGv (10^-6 cm^3/mole)
     1       -452.942183         11.772662          8.294152
     2         11.997467       -442.286998          5.109964
     3          8.254503          4.852133       -447.031013

CSA tensor (J. Mason, Solid State Nucl. Magn. Reson. 2, 285 (1993))
  for chemical shielding  (including the isotropic core contribution)
  BDIR labels direction of applied magnetic field (i.e. B0)
  For BDIR==1, B0 along x-axis, etc.
  Induced field listed along cartesian directions for each BDIR
 ------------------------------------------------------------------------------------------
                 EXCLUDING G=0 CONTRIBUTION              INCLUDING G=0 CONTRIBUTION
 ------------------------------------------------------------------------------------------
  ion  BDIR            X           Y           Z                X           Y           Z
          (   iso_shield        span        skew ) (   iso_shield        span        skew )
 ------------------------------------------------------------------------------------------
    1     1     561.8561     -0.1738     -0.1416         570.5128     -0.3324     -0.2555
          2       0.2458    559.3177     -2.1363           0.0829    567.8340     -2.2144
          3      -0.3373      3.9065    551.2544          -0.4480      3.8406    559.8252
          (     557.4761     10.7087     -0.5428 ) (     566.0573     10.8001     -0.5135 )
    2     1     561.5498     -0.3718     -0.1623         570.2065     -0.5304     -0.2762
          2      -0.1259    558.9178     -2.3151          -0.2888    567.4341     -2.3932
          3      -0.3525      3.7864    551.1033          -0.4632      3.7205    559.6741
          (     557.1903     10.5539     -0.5025 ) (     565.7716     10.6788     -0.4635 )
    3     1     426.2313    -30.9779     -6.0350         434.8880    -31.1365     -6.1489
          2     -23.0801    429.3987      7.4214         -23.2430    437.9150      7.3433
          3       0.3903      0.9457    412.2305           0.2796      0.8799    420.8013
          (     422.6202     54.7847      0.5971 ) (     431.2014     55.0835      0.5955 )
    4     1     427.2764     28.6031      6.5312         435.9331     28.4445      6.4174
          2      22.6655    428.9522      7.3313          22.5026    437.4685      7.2532
          3      -0.5618      1.3511    411.5032          -0.6725      1.2852    420.0740
          (     422.5773     52.0144      0.6699 ) (     431.1585     51.6692      0.6728 )
    5     1     427.0541    -30.7507     -6.2668         435.7108    -30.9093     -6.3806
          2     -23.4651    428.5966      7.6824         -23.6280    437.1130      7.6043
          3       0.1673      1.0589    412.5527           0.0566      0.9930    421.1235
          (     422.7345     54.9456      0.5875 ) (     431.3158     55.2489      0.5860 )
    6     1     426.3097     28.4107      8.1252         434.9664     28.2521      8.0113
          2      23.2528    428.4810      6.5124          23.0899    436.9973      6.4343
          3      -0.4668      0.8002    411.4312          -0.5775      0.7343    420.0020
          (     422.0740     52.3736      0.6470 ) (     430.6552     52.0158      0.6505 )
    7     1    8972.5901   -881.0575     60.9732        8981.2469   -881.2161     60.8593
          2    -920.1563   8508.8029     16.7309        -920.3192   8517.3192     16.6528
          3     132.6995    -91.0591   7729.1279         132.5888    -91.1250   7737.6987
          (    8403.5070   1961.0075      0.8926 ) (    8412.0883   1961.1287      0.8929 )
    8     1    9056.4638    826.1155   -121.7570        9065.1205    825.9569   -121.8709
          2     836.4294   8467.3507     28.9393         836.2665   8475.8670     28.8612
          3    -210.5774    -80.2940   7740.6548        -210.6881    -80.3599   7749.2256
          (    8421.4897   1957.5315      0.7829 ) (    8430.0710   1957.4365      0.7828 )
    9     1    8993.1578   -872.2549     63.6428        9001.8146   -872.4135     63.5289
          2    -910.1422   8503.7116     14.7315        -910.3051   8512.2280     14.6533
          3     135.8241    -94.8602   7721.2552         135.7134    -94.9261   7729.8260
          (    8406.0416   1969.4030      0.8755 ) (    8414.6228   1969.5322      0.8758 )
   10     1    9052.0384    826.1339   -135.0796        9060.6951    825.9752   -135.1935
          2     830.1016   8467.9639     34.3196         829.9386   8476.4802     34.2414
          3    -225.2059    -78.8440   7761.7305        -225.3166    -78.9098   7770.3013
          (    8427.2442   1945.2182      0.7767 ) (    8435.8255   1945.1176      0.7766 )
   11     1    8493.7658    741.0722    147.5319        8502.4225    740.9136    147.4180
          2     867.0868   8045.1357   -230.8400         866.9239   8053.6520   -230.9182
          3     145.2986   -154.9841   7963.8370         145.1879   -155.0500   7972.4078
          (    8167.5795   1763.6683      0.1865 ) (    8176.1608   1763.4091      0.1865 )
   12     1    8482.0098   -767.2807   -194.4215        8490.6666   -767.4393   -194.5354
          2    -903.8401   8061.1718   -228.9566        -904.0031   8069.6882   -229.0348
          3    -172.9027   -146.5117   7956.8061        -173.0134   -146.5776   7965.3769
          (    8166.6626   1828.6784      0.1739 ) (    8175.2439   1829.0919      0.1738 )
   13     1    8494.7937    735.6826    156.6509        8503.4504    735.5240    156.5370
          2     868.0966   8037.5313   -237.8527         867.9336   8046.0476   -237.9308
          3     146.4457   -161.8556   7951.2657         146.3350   -161.9215   7959.8365
          (    8161.1969   1769.0989      0.1840 ) (    8169.7781   1768.8423      0.1841 )
   14     1    8474.4170   -790.1261   -210.0701        8483.0737   -790.2847   -210.1840
          2    -926.1037   8030.2173   -241.1336        -926.2666   8038.7336   -241.2118
          3    -186.6892   -161.5302   7967.4987        -186.7999   -161.5961   7976.0695
          (    8157.3776   1884.4562      0.1277 ) (    8165.9589   1884.8699      0.1276 )
   15     1    8170.9904   -352.5274    -17.8989        8179.6471   -352.6860    -18.0128
          2    -326.5746   8674.3529    686.6701        -326.7375   8682.8693    686.5920
          3       2.3602    751.6809   8747.3982           2.2495    751.6150   8755.9690
          (    8530.9139   1664.5452      0.4077 ) (    8539.4951   1664.5270      0.4076 )
   16     1    8182.7381    288.3964    -39.3790        8191.3948    288.2378    -39.4929
          2     254.1713   8708.9685    692.6896         254.0084   8717.4848    692.6114
          3     -74.3435    742.0637   8700.4312         -74.4542    741.9979   8709.0021
          (    8530.7126   1611.9508      0.3886 ) (    8539.2939   1611.7075      0.3885 )
   17     1    8166.3539   -366.2140    -26.6145        8175.0106   -366.3726    -26.7284
          2    -334.2528   8669.4532    678.6424        -334.4157   8677.9695    678.5642
          3      -0.5636    747.8332   8747.4853          -0.6743    747.7674   8756.0561
          (    8527.7641   1665.4950      0.4032 ) (    8536.3454   1665.4828      0.4031 )
   18     1    8178.7681    297.3866    -36.3756        8187.4248    297.2279    -36.4895
          2     264.6992   8702.4351    692.2888         264.5363   8710.9515    692.2107
          3     -71.8460    747.3693   8694.5780         -71.9567    747.3034   8703.1488
          (    8525.2604   1622.7573      0.3806 ) (    8533.8417   1622.5111      0.3805 )
   19     1    7834.4877    355.6473    151.3181        7843.1444    355.4887    151.2042
          2     333.4145   7834.9175   -655.7384         333.2516   7843.4338   -655.8166
          3     173.8444   -634.6469   8872.3440         173.7337   -634.7128   8880.9148
          (    8180.5831   1912.3931      0.1403 ) (    8189.1643   1912.3021      0.1405 )
   20     1    7881.2226   -433.4538   -216.6447        7889.8793   -433.6124   -216.7586
          2    -383.6706   7871.2838   -653.5779        -383.8336   7879.8002   -653.6560
          3    -219.7410   -625.7992   8867.5928        -219.8517   -625.8651   8876.1636
          (    8206.6998   1950.7273     -0.0050 ) (    8215.2810   1950.9958     -0.0053 )
   21     1    7845.5203    347.2009    158.9857        7854.1770    347.0423    158.8718
          2     323.5474   7852.5265   -667.8190         323.3845   7861.0429   -667.8971
          3     185.0286   -641.1585   8850.8247         184.9179   -641.2244   8859.3955
          (    8182.9572   1896.6036      0.1378 ) (    8191.5385   1896.5149      0.1380 )
   22     1    7867.9260   -447.7264   -235.2354        7876.5827   -447.8850   -235.3493
          2    -394.0870   7832.0484   -663.6249        -394.2499   7840.5647   -663.7030
          3    -241.4046   -638.1281   8870.6983        -241.5153   -638.1940   8879.2691
          (    8190.2242   2005.0153     -0.0234 ) (    8198.8055   2005.2845     -0.0237 )
```

The susceptibility's mean is -447.4. For a cell of 931.6 Å³ that is -0.797×10⁻⁶ by volume, so the sample's own field adds −(8π/3) × (-0.797) = 6.68 ppm. Atom 1's tensor without that term has the diagonal 561.86, 559.32, 551.25, whose mean is 557.48. With the term, and averaged over like atoms, Mg1 has 564.16 ppm. Like atoms differ by at most 0.00 ppm before they are averaged.

| Site | σ₁₁ | σ₂₂ | σ₃₃ | Isotropic |
| --- | --- | --- | --- | --- |
| Mg1 | 557.8 | 566.0 | 568.6 | 564.2 |
| Mg2 | 557.7 | 565.5 | 568.4 | 563.9 |
| Al1 | 407.2 | 418.4 | 462.3 | 429.3 |
| Al2 | 409.2 | 417.7 | 460.9 | 429.3 |
| Al3 | 407.2 | 418.6 | 462.5 | 429.4 |
| Al4 | 408.4 | 417.5 | 460.4 | 428.8 |
| At1 | 7721.5 | 7826.5 | 9682.6 | 8410.2 |
| At2 | 7704.8 | 7917.4 | 9662.2 | 8428.2 |
| At3 | 7715.4 | 7837.7 | 9685.0 | 8412.7 |
| At4 | 7713.1 | 7930.4 | 9658.2 | 8433.9 |
| At5 | 7347.4 | 8064.6 | 9110.8 | 8174.3 |
| At6 | 7311.7 | 8067.4 | 9140.9 | 8173.3 |
| At7 | 7337.7 | 8059.4 | 9106.5 | 8167.9 |
| At8 | 7261.7 | 8083.9 | 9146.6 | 8164.1 |
| At9 | 7818.4 | 8311.4 | 9482.9 | 8537.6 |
| At10 | 7835.9 | 8328.7 | 9447.6 | 8537.4 |
| At11 | 7813.6 | 8310.7 | 9479.1 | 8534.4 |
| At12 | 7823.6 | 8326.1 | 9446.1 | 8531.9 |
| At13 | 7275.9 | 8097.7 | 9188.2 | 8187.3 |
| At14 | 7236.2 | 8216.8 | 9187.2 | 8213.4 |
| At15 | 7285.0 | 8102.4 | 9181.5 | 8189.6 |
| At16 | 7186.3 | 8212.7 | 9191.6 | 8196.9 |

The coarser mesh makes the crystal repeat after at least 17.8 Å, with 8 k-points. On it r²SCAN-L's least direct gap is 2.80 eV. The ground state ran out of cycles before it met its tolerance, and is used because its last five changed the energy by at most 53 μeV per atom. VASP's susceptibility, in 10⁻⁶ cm³ per mole of cells, and its tensors, in ppm, are:

```
Approximate magnetic susceptibility, vGv (10^-6 cm^3/mole)
     1       -449.023230          5.108410          0.748102
     2          5.181523       -421.796480         18.509436
     3          0.986083         18.340510       -416.352365

CSA tensor (J. Mason, Solid State Nucl. Magn. Reson. 2, 285 (1993))
  for chemical shielding  (including the isotropic core contribution)
  BDIR labels direction of applied magnetic field (i.e. B0)
  For BDIR==1, B0 along x-axis, etc.
  Induced field listed along cartesian directions for each BDIR
 ------------------------------------------------------------------------------------------
                 EXCLUDING G=0 CONTRIBUTION              INCLUDING G=0 CONTRIBUTION
 ------------------------------------------------------------------------------------------
  ion  BDIR            X           Y           Z                X           Y           Z
          (   iso_shield        span        skew ) (   iso_shield        span        skew )
 ------------------------------------------------------------------------------------------
    1     1     561.4451     -0.5189     -0.2615         570.0651     -0.5917     -0.2746
          2       0.1976    561.5951     -3.6314           0.1261    569.7539     -3.8818
          3      -0.3743      2.5238    558.2473          -0.3920      2.2723    566.3244
          (     560.4292      3.6071     -0.8354 ) (     568.7144      4.0832     -0.8283 )
    2     1     561.1800     -0.7228     -0.2875         569.8000     -0.7956     -0.3005
          2      -0.1830    561.2230     -3.8628          -0.2544    569.3818     -4.1131
          3      -0.3490      2.3930    558.2110          -0.3667      2.1415    566.2881
          (     560.2047      3.7011     -0.5944 ) (     568.4900      4.2380     -0.6053 )
    3     1     429.7819    -30.5854     -8.2763         438.4019    -30.6582     -8.2893
          2     -22.7282    433.7760      8.7775         -22.7997    441.9347      8.5272
          3       0.2156      2.1100    423.8687           0.1979      1.8585    431.9458
          (     429.1422     54.7567      0.3564 ) (     437.4275     54.7819      0.3641 )
    4     1     430.2165     27.4006      9.0981         438.8365     27.3279      9.0851
          2      21.7137    432.9316      8.3227          21.6422    441.0904      8.0724
          3      -0.3937      2.8393    423.0798          -0.4114      2.5878    431.1569
          (     428.7427     50.6573      0.4187 ) (     437.0279     50.3956      0.4289 )
    5     1     430.5480    -30.7242     -8.3019         439.1680    -30.7969     -8.3150
          2     -23.1334    432.8855      9.0645         -23.2048    441.0443      8.8142
          3       0.0364      2.3123    424.1060           0.0187      2.0608    432.1831
          (     429.1799     55.3090      0.3459 ) (     437.4651     55.3434      0.3535 )
    6     1     426.3844     28.7825      7.4666         435.0044     28.7097      7.4536
          2      22.4156    430.7675      6.4426          22.3442    438.9263      6.1922
          3      -0.3790      2.1448    417.3437          -0.3967      1.8933    425.4208
          (     424.8319     52.2105      0.4770 ) (     433.1172     51.9651      0.4880 )
    7     1    8823.8295   -888.9761      9.0946        8832.4495   -889.0488      9.0816
          2    -999.3632   8736.9876      9.8818        -999.4347   8745.1464      9.6315
          3     126.8989   -105.8212   7974.5293         126.8812   -106.0727   7982.6064
          (    8511.7821   1895.2964      0.8548 ) (    8520.0674   1895.4424      0.8551 )
    8     1    8936.1381    817.4059   -104.9218        8944.7581    817.3332   -104.9348
          2     857.1764   8652.8997     37.5383         857.1049   8661.0585     37.2880
          3    -269.7752    -51.4610   7970.8803        -269.7929    -51.7125   7978.9574
          (    8519.9727   1820.4067      0.7466 ) (    8528.2580   1820.3475      0.7470 )
    9     1    8843.4682   -879.8639     10.3831        8852.0882   -879.9366     10.3700
          2    -990.5509   8731.9854      6.8409        -990.6223   8740.1442      6.5906
          3     128.0096   -108.9386   7966.4484         127.9919   -109.1901   7974.5255
          (    8513.9673   1878.8110      0.8794 ) (    8522.2526   1878.9625      0.8797 )
   10     1    8930.3865    817.9250   -119.1457        8939.0065    817.8523   -119.1588
          2     852.6104   8655.7829     39.4855         852.5390   8663.9416     39.2351
          3    -284.4652    -50.6695   7994.1367        -284.4829    -50.9210   8002.2138
          (    8526.7687   1818.5534      0.7210 ) (    8535.0540   1818.4828      0.7215 )
   11     1    8413.1762    723.0351    135.3520        8421.7962    722.9623    135.3390
          2     858.8980   8217.4761   -244.0475         858.8266   8225.6349   -244.2978
          3     102.7372   -164.6690   8163.0024         102.7195   -164.9206   8171.0795
          (    8264.5516   1671.2170      0.0520 ) (    8272.8369   1671.2869      0.0521 )
   12     1    8389.8374   -781.3899   -202.3361        8398.4574   -781.4627   -202.3491
          2    -945.2484   8239.4599   -233.3078        -945.3198   8247.6186   -233.5581
          3    -161.5214   -172.6258   8167.7604        -161.5391   -172.8773   8175.8375
          (    8265.6859   1824.7504      0.0105 ) (    8273.9712   1825.0756      0.0106 )
   13     1    8413.4989    718.6873    144.6380        8422.1189    718.6145    144.6250
          2     857.9366   8208.0495   -251.2252         857.8652   8216.2083   -251.4755
          3     104.4889   -171.4914   8150.9024         104.4712   -171.7429   8158.9795
          (    8257.4836   1673.4673      0.0495 ) (    8265.7689   1673.5467      0.0497 )
   14     1    8381.1227   -804.2229   -217.3175        8389.7427   -804.2956   -217.3305
          2    -967.6964   8203.8862   -248.5889        -967.7678   8212.0450   -248.8393
          3    -175.4178   -190.4025   8177.5526        -175.4355   -190.6540   8185.6297
          (    8254.1872   1879.9362     -0.0360 ) (    8262.4725   1880.2672     -0.0358 )
   15     1    8075.4715   -360.9351    -30.6240        8084.0915   -361.0079    -30.6370
          2    -328.2207   8902.9399    692.6251        -328.2921   8911.0987    692.3747
          3     -51.0698    720.3469   8998.5923         -51.0876    720.0954   9006.6694
          (    8659.0013   1810.4407      0.4599 ) (    8667.2865   1809.8575      0.4597 )
   16     1    8081.1258    288.9216    -62.4988        8089.7457    288.8488    -62.5119
          2     232.0679   8956.3228    694.3368         231.9965   8964.4816    694.0865
          3     -89.8164    705.9401   8940.4692         -89.8341    705.6886   8948.5463
          (    8659.3059   1753.4375      0.4237 ) (    8667.5912   1752.7191      0.4237 )
   17     1    8070.7065   -373.4731    -40.2357        8079.3265   -373.5458    -40.2488
          2    -336.4396   8902.0502    682.7888        -336.5110   8910.2090    682.5385
          3     -55.8751    717.1073   9005.2711         -55.8928    716.8558   9013.3482
          (    8659.3426   1817.3985      0.4471 ) (    8667.6279   1816.8164      0.4470 )
   18     1    8079.7363    297.4841    -59.4504        8088.3563    297.4114    -59.4634
          2     242.5894   8955.2893    693.9506         242.5180   8963.4481    693.7003
          3     -85.2461    711.4997   8941.5999         -85.2638    711.2482   8949.6769
          (    8658.8751   1764.2211      0.4186 ) (    8667.1604   1763.5031      0.4186 )
   19     1    7738.7960    317.2840    128.2655        7747.4160    317.2113    128.2525
          2     316.3087   7933.5571   -623.2363         316.2373   7941.7159   -623.4866
          3     143.2102   -599.7566   8999.4008         143.1925   -600.0082   9007.4779
          (    8223.9180   1927.6751      0.2798 ) (    8232.2033   1927.6357      0.2799 )
   20     1    7792.4153   -461.9237   -228.4938        7801.0353   -461.9965   -228.5069
          2    -408.5878   7976.4204   -624.7205        -408.6592   7984.5792   -624.9708
          3    -239.5481   -591.7524   9004.5649        -239.5658   -592.0040   9012.6420
          (    8257.8002   2040.1920      0.0282 ) (    8266.0855   2040.2929      0.0281 )
   21     1    7749.4454    309.2372    136.5869        7758.0653    309.1644    136.5738
          2     306.1199   7951.3418   -636.8650         306.0484   7959.5006   -637.1153
          3     155.0552   -608.0162   8979.0809         155.0375   -608.2677   8987.1580
          (    8226.6227   1912.1475      0.2814 ) (    8234.9080   1912.1214      0.2814 )
   22     1    7779.4418   -475.3454   -247.0465        7788.0618   -475.4182   -247.0595
          2    -417.3752   7939.6565   -632.1647        -417.4466   7947.8153   -632.4150
          3    -261.3844   -601.7744   9005.2949        -261.4021   -602.0260   9013.3720
          (    8241.4644   2086.5762      0.0128 ) (    8249.7497   2086.6797      0.0126 )
```

The susceptibility's mean is -429.1. For a cell of 931.6 Å³ that is -0.765×10⁻⁶ by volume, so the sample's own field adds −(8π/3) × (-0.765) = 6.41 ppm. Atom 1's tensor without that term has the diagonal 561.45, 561.60, 558.25, whose mean is 560.43. With the term, and averaged over like atoms, Mg1 has 566.84 ppm. Like atoms differ by at most 0.00 ppm before they are averaged.

| Site | σ₁₁ | σ₂₂ | σ₃₃ | Isotropic |
| --- | --- | --- | --- | --- |
| Mg1 | 564.2 | 568.0 | 568.3 | 566.8 |
| Mg2 | 564.1 | 567.5 | 568.3 | 566.6 |
| Al1 | 411.5 | 428.9 | 466.3 | 435.5 |
| Al2 | 413.5 | 428.0 | 463.9 | 435.1 |
| Al3 | 411.2 | 429.1 | 466.5 | 435.6 |
| Al4 | 409.5 | 422.8 | 461.4 | 431.2 |
| At1 | 7840.6 | 7977.9 | 9736.0 | 8518.2 |
| At2 | 7842.9 | 8073.1 | 9663.2 | 8526.4 |
| At3 | 7856.4 | 7969.4 | 9735.3 | 8520.4 |
| At4 | 7842.6 | 8095.8 | 9661.1 | 8533.2 |
| At5 | 7449.8 | 8241.9 | 9121.1 | 8271.0 |
| At6 | 7362.8 | 8265.7 | 9187.8 | 8272.1 |
| At7 | 7441.0 | 8236.2 | 9114.5 | 8263.9 |
| At8 | 7309.2 | 8283.1 | 9189.5 | 8260.6 |
| At9 | 7899.1 | 8388.1 | 9709.0 | 8665.4 |
| At10 | 7913.1 | 8418.2 | 9665.8 | 8665.7 |
| At11 | 7892.7 | 8395.1 | 9709.5 | 8665.7 |
| At12 | 7906.6 | 8419.2 | 9670.1 | 8665.3 |
| At13 | 7356.4 | 8050.5 | 9284.1 | 8230.3 |
| At14 | 7253.6 | 8245.1 | 9293.9 | 8264.2 |
| At15 | 7366.6 | 8053.6 | 9278.8 | 8233.0 |
| At16 | 7208.9 | 8239.1 | 9295.6 | 8247.9 |

| Site | Atoms | Isotropic shielding (ppm) | Span (ppm) | Skew |
| --- | --- | --- | --- | --- |
| Mg1 | 1 | 564.2 ± 2.7 | 10.8 ± 6.7 | -0.51 |
| Mg2 | 1 | 563.9 ± 2.7 | 10.7 ± 6.5 | -0.46 |
| Al1 | 1 | 429.3 ± 6.2 | 55.1 ± 0.3 | +0.60 |
| Al2 | 1 | 429.3 ± 5.9 | 51.6 ± 1.3 | +0.67 |
| Al3 | 1 | 429.4 ± 6.2 | 55.3 ± 0.1 | +0.59 |
| Al4 | 1 | 428.8 ± 2.5 | 52.0 ± <0.1 | +0.65 |
| At1 | 1 | 8410.2 ± 108.0 | 1961.1 ± 65.7 | +0.89 |
| At2 | 1 | 8428.2 ± 98.2 | 1957.4 ± 137.1 | +0.78 |
| At3 | 1 | 8412.7 ± 107.7 | 1969.5 ± 90.6 | +0.88 |
| At4 | 1 | 8433.9 ± 99.3 | 1945.1 ± 126.7 | +0.78 |
| At5 | 1 | 8174.3 ± 96.7 | 1763.4 ± 92.1 | +0.19 |
| At6 | 1 | 8173.3 ± 98.7 | 1829.1 ± 4.0 | +0.17 |
| At7 | 1 | 8167.9 ± 96.0 | 1768.8 ± 95.3 | +0.18 |
| At8 | 1 | 8164.1 ± 96.5 | 1884.9 ± 4.6 | +0.13 |
| At9 | 1 | 8537.6 ± 127.8 | 1664.5 ± 145.3 | +0.41 |
| At10 | 1 | 8537.4 ± 128.3 | 1611.7 ± 141.0 | +0.39 |
| At11 | 1 | 8534.4 ± 131.3 | 1665.5 ± 151.3 | +0.40 |
| At12 | 1 | 8531.9 ± 133.3 | 1622.5 ± 141.0 | +0.38 |
| At13 | 1 | 8187.3 ± 43.1 | 1912.3 ± 15.4 | +0.14 |
| At14 | 1 | 8213.4 ± 50.8 | 1951.0 ± 89.3 | -0.01 |
| At15 | 1 | 8189.6 ± 43.4 | 1896.5 ± 15.7 | +0.14 |
| At16 | 1 | 8196.9 ± 51.0 | 2005.3 ± 81.4 | -0.02 |

### MgAt2, a competing phase

Within 0.02 Å its space group is C2/m, and its cell of 3 atoms has these vectors in Å, which fix x, y and z: a₁ = (3.7005, -2.1409, 0.0000); a₂ = (3.7005, 2.1409, 0.0000); a₃ = (-2.4282, 0.0000, 7.0988). Each atom's number in VASP's tables for this cell (a supercell has its own), its site and its fractional coordinates are:

```
  1 Mg1   0.99998 0.00002 0.00000
  2 At1   0.74745 0.74685 0.24576
  3 At1   0.25315 0.25255 0.75424
```

| Site | Atoms in the cell | Neighbours (within 1.2 times either atom's nearest, as they are or scaled by covalent radii, with no atom but hydrogen between; a cation among anions lists only those) |
| --- | --- | --- |
| Mg1 | 1 | 6 At at 3.02 Å |
| At1 | 2 | 3 Mg at 3.02 Å |

The main mesh makes the crystal repeat after at least 34.3 Å, with 400 k-points. On it r²SCAN-L's least direct gap is 3.26 eV. VASP's susceptibility, in 10⁻⁶ cm³ per mole of cells, and its tensors, in ppm, are:

```
Approximate magnetic susceptibility, vGv (10^-6 cm^3/mole)
     1        -56.051759          0.000000          0.293429
     2          0.000000        -56.797120          0.000000
     3          0.285846          0.000000        -55.153454

CSA tensor (J. Mason, Solid State Nucl. Magn. Reson. 2, 285 (1993))
  for chemical shielding  (including the isotropic core contribution)
  BDIR labels direction of applied magnetic field (i.e. B0)
  For BDIR==1, B0 along x-axis, etc.
  Induced field listed along cartesian directions for each BDIR
 ------------------------------------------------------------------------------------------
                 EXCLUDING G=0 CONTRIBUTION              INCLUDING G=0 CONTRIBUTION
 ------------------------------------------------------------------------------------------
  ion  BDIR            X           Y           Z                X           Y           Z
          (   iso_shield        span        skew ) (   iso_shield        span        skew )
 ------------------------------------------------------------------------------------------
    1     1     561.5326      0.0000      0.1219         570.2455      0.0000      0.0884
          2       0.0000    561.4863      0.0000           0.0000    570.2754      0.0000
          3       0.1112      0.0000    560.3886           0.0693      0.0000    568.9818
          (     561.1358      1.1675     -0.9006 ) (     569.8342      1.2985     -0.9615 )
    2     1    8600.1711     -0.0926      1.5219        8608.8840     -0.0926      1.4885
          2      -0.0936   8594.2210     -0.2853          -0.0936   8603.0100     -0.2853
          3       3.7220     -0.1243   8432.4097           3.6801     -0.1243   8441.0029
          (    8542.2673    167.8452     -0.9286 ) (    8550.9656    167.9625     -0.9295 )
    3     1    8600.1711      0.0926      1.5219        8608.8840      0.0926      1.4885
          2       0.0936   8594.2210      0.2853           0.0936   8603.0100      0.2853
          3       3.7220      0.1243   8432.4097           3.6801      0.1243   8441.0029
          (    8542.2673    167.8452     -0.9286 ) (    8550.9656    167.9625     -0.9295 )
```

The susceptibility's mean is -56.0. For a cell of 112.5 Å³ that is -0.827×10⁻⁶ by volume, so the sample's own field adds −(8π/3) × (-0.827) = 6.93 ppm. Atom 1's tensor without that term has the diagonal 561.53, 561.49, 560.39, whose mean is 561.14. With the term, and averaged over like atoms, Mg1 has 568.06 ppm. Like atoms differ by at most 0.00 ppm before they are averaged.

| Site | σ₁₁ | σ₂₂ | σ₃₃ | Isotropic |
| --- | --- | --- | --- | --- |
| Mg1 | 567.2 | 568.5 | 568.5 | 568.1 |
| At1 | 8439.2 | 8601.2 | 8607.1 | 8549.2 |

The coarser mesh makes the crystal repeat after at least 25.7 Å, with 192 k-points. On it r²SCAN-L's least direct gap is 3.46 eV. VASP's susceptibility, in 10⁻⁶ cm³ per mole of cells, and its tensors, in ppm, are:

```
Approximate magnetic susceptibility, vGv (10^-6 cm^3/mole)
     1        -56.245574          0.000000          0.905588
     2          0.000000        -57.594725          0.000000
     3          2.069084          0.000000        -54.547876

CSA tensor (J. Mason, Solid State Nucl. Magn. Reson. 2, 285 (1993))
  for chemical shielding  (including the isotropic core contribution)
  BDIR labels direction of applied magnetic field (i.e. B0)
  For BDIR==1, B0 along x-axis, etc.
  Induced field listed along cartesian directions for each BDIR
 ------------------------------------------------------------------------------------------
                 EXCLUDING G=0 CONTRIBUTION              INCLUDING G=0 CONTRIBUTION
 ------------------------------------------------------------------------------------------
  ion  BDIR            X           Y           Z                X           Y           Z
          (   iso_shield        span        skew ) (   iso_shield        span        skew )
 ------------------------------------------------------------------------------------------
    1     1     562.0273      0.0000     -0.0647         570.7303      0.0000     -0.1405
          2       0.0000    561.0563      0.0000           0.0000    569.9497      0.0000
          3      -0.0555      0.0000    560.9578          -0.2698      0.0000    569.4650
          (     561.3471      1.0763      0.8107 ) (     570.0483      1.3302      0.2225 )
    2     1    8658.7000     -0.0801     20.3977        8667.4030     -0.0801     20.3219
          2      -0.0504   8600.0199     -0.2626          -0.0504   8608.9133     -0.2626
          3      25.9113     -0.0924   8528.6516          25.6970     -0.0924   8537.1588
          (    8595.7905    138.0480     -0.0919 ) (    8604.4917    138.1355     -0.0960 )
    3     1    8658.7000      0.0801     20.3977        8667.4030      0.0801     20.3219
          2       0.0504   8600.0199      0.2626           0.0504   8608.9133      0.2626
          3      25.9113      0.0924   8528.6516          25.6970      0.0924   8537.1588
          (    8595.7905    138.0480     -0.0919 ) (    8604.4917    138.1355     -0.0960 )
```

The susceptibility's mean is -56.1. For a cell of 112.5 Å³ that is -0.829×10⁻⁶ by volume, so the sample's own field adds −(8π/3) × (-0.829) = 6.94 ppm. Atom 1's tensor without that term has the diagonal 562.03, 561.06, 560.96, whose mean is 561.35. With the term, and averaged over like atoms, Mg1 has 568.29 ppm. Like atoms differ by at most 0.00 ppm before they are averaged.

| Site | σ₁₁ | σ₂₂ | σ₃₃ | Isotropic |
| --- | --- | --- | --- | --- |
| Mg1 | 567.7 | 568.2 | 569.0 | 568.3 |
| At1 | 8531.5 | 8607.1 | 8669.6 | 8602.7 |

| Site | Atoms | Isotropic shielding (ppm) | Span (ppm) | Skew |
| --- | --- | --- | --- | --- |
| Mg1 | 1 | 568.1 ± 0.2 | 1.3 ± 0.1 | -0.94 |
| At1 | 2 | 8549.2 ± 53.5 | 168.0 ± 29.8 | -0.93 |

### Shifts

Mg's mean shielding in MgAl2At8 is 564.0 ppm, so Mg1 has a shift of 564.0 − (566.5) = -2.5 ppm. The others follow in the same way.

| Element | Reference | Its mean shielding (ppm) |
| --- | --- | --- |
| Mg | MgAl2At8 | 564.0 |
| Al | MgAl2At8 | 429.2 |
| At | MgAl2At8 | 8330.8 |

| Phase | Site | Reference | Shift (ppm) |
| --- | --- | --- | --- |
| S5 | Mg1 | MgAl2At8 | -2.5 ± 4.3 |
| S5 | Mg2 | MgAl2At8 | -3.4 ± 4.4 |
| S5 | Mg3 | MgAl2At8 | -2.8 ± 4.3 |
| S5 | Mg4 | MgAl2At8 | -3.1 ± 4.4 |
| MgAl2At8 | Mg1 | MgAl2At8 | -0.1 ± <0.1 |
| MgAl2At8 | Mg2 | MgAl2At8 | +0.1 ± <0.1 |
| MgAt2 | Mg1 | MgAl2At8 | -4.0 ± 2.5 |
| S5 | Al1 | MgAl2At8 | -6.2 ± 4.4 |
| S5 | Al2 | MgAl2At8 | -6.3 ± 4.4 |
| S5 | Al3 | MgAl2At8 | -5.9 ± 5.1 |
| S5 | Al4 | MgAl2At8 | -6.1 ± 4.9 |
| MgAl2At8 | Al1 | MgAl2At8 | -0.1 ± 1.0 |
| MgAl2At8 | Al2 | MgAl2At8 | -0.1 ± 0.7 |
| MgAl2At8 | Al3 | MgAl2At8 | -0.2 ± 1.0 |
| MgAl2At8 | Al4 | MgAl2At8 | +0.4 ± 2.7 |
| S5 | At1 | MgAl2At8 | -9.3 ± 118.7 |
| S5 | At2 | MgAl2At8 | -211.4 ± 556.6 |
| S5 | At3 | MgAl2At8 | -393.2 ± 253.0 |
| S5 | At4 | MgAl2At8 | -377.7 ± 242.9 |
| S5 | At5 | MgAl2At8 | -206.7 ± 560.6 |
| S5 | At6 | MgAl2At8 | -366.0 ± 247.5 |
| S5 | At7 | MgAl2At8 | -1.3 ± 121.2 |
| S5 | At8 | MgAl2At8 | +270.8 ± 235.8 |
| S5 | At9 | MgAl2At8 | -185.3 ± 560.2 |
| S5 | At10 | MgAl2At8 | -397.4 ± 250.1 |
| S5 | At11 | MgAl2At8 | +2.1 ± 127.3 |
| S5 | At12 | MgAl2At8 | +258.4 ± 226.5 |
| S5 | At13 | MgAl2At8 | -443.0 ± 284.5 |
| S5 | At14 | MgAl2At8 | -427.8 ± 278.3 |
| S5 | At15 | MgAl2At8 | +256.6 ± 221.8 |
| S5 | At16 | MgAl2At8 | -434.3 ± 277.5 |
| S5 | At17 | MgAl2At8 | -8.1 ± 126.5 |
| S5 | At18 | MgAl2At8 | -186.3 ± 564.4 |
| S5 | At19 | MgAl2At8 | +265.2 ± 232.8 |
| S5 | At20 | MgAl2At8 | -442.3 ± 283.5 |
| MgAl2At8 | At1 | MgAl2At8 | -79.4 ± 13.6 |
| MgAl2At8 | At2 | MgAl2At8 | -97.4 ± 3.8 |
| MgAl2At8 | At3 | MgAl2At8 | -81.9 ± 13.3 |
| MgAl2At8 | At4 | MgAl2At8 | -103.1 ± 4.9 |
| MgAl2At8 | At5 | MgAl2At8 | +156.6 ± 2.3 |
| MgAl2At8 | At6 | MgAl2At8 | +157.5 ± 4.4 |
| MgAl2At8 | At7 | MgAl2At8 | +162.9 ± 1.6 |
| MgAl2At8 | At8 | MgAl2At8 | +166.8 ± 2.2 |
| MgAl2At8 | At9 | MgAl2At8 | -206.8 ± 33.4 |
| MgAl2At8 | At10 | MgAl2At8 | -206.6 ± 33.9 |
| MgAl2At8 | At11 | MgAl2At8 | -203.6 ± 36.9 |
| MgAl2At8 | At12 | MgAl2At8 | -201.1 ± 39.0 |
| MgAl2At8 | At13 | MgAl2At8 | +143.6 ± 51.3 |
| MgAl2At8 | At14 | MgAl2At8 | +117.4 ± 43.6 |
| MgAl2At8 | At15 | MgAl2At8 | +141.2 ± 51.0 |
| MgAl2At8 | At16 | MgAl2At8 | +133.9 ± 43.4 |
| MgAt2 | At1 | MgAl2At8 | -218.4 ± 40.8 |

### Pictures

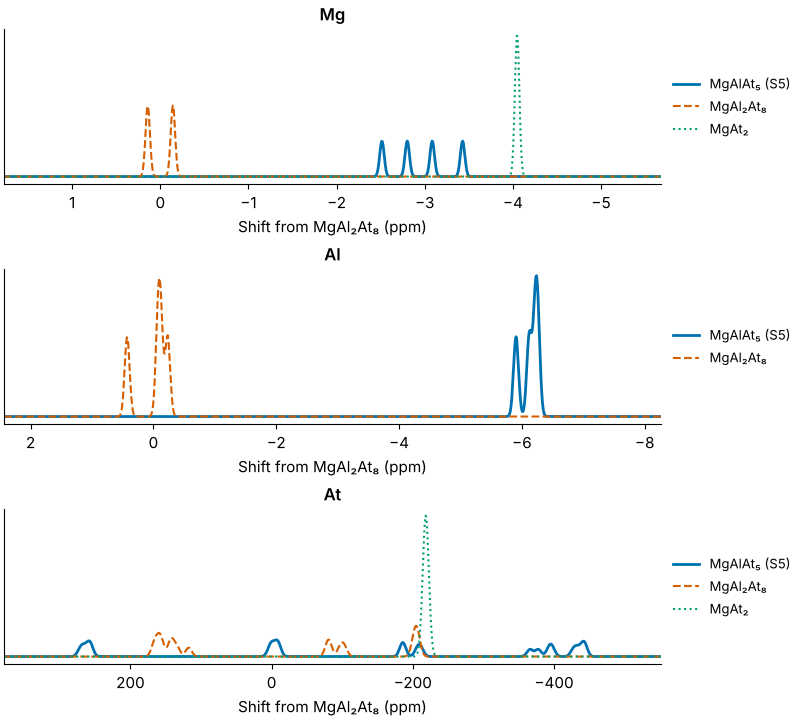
The isotropic NMR lines of MgAlAt5 (S5) and of its competing phases, as fast spinning would leave them, in r²SCAN-L. Areas follow the numbers of atoms. The widths are only for drawing, and quadrupolar shifts and broadening are left out.

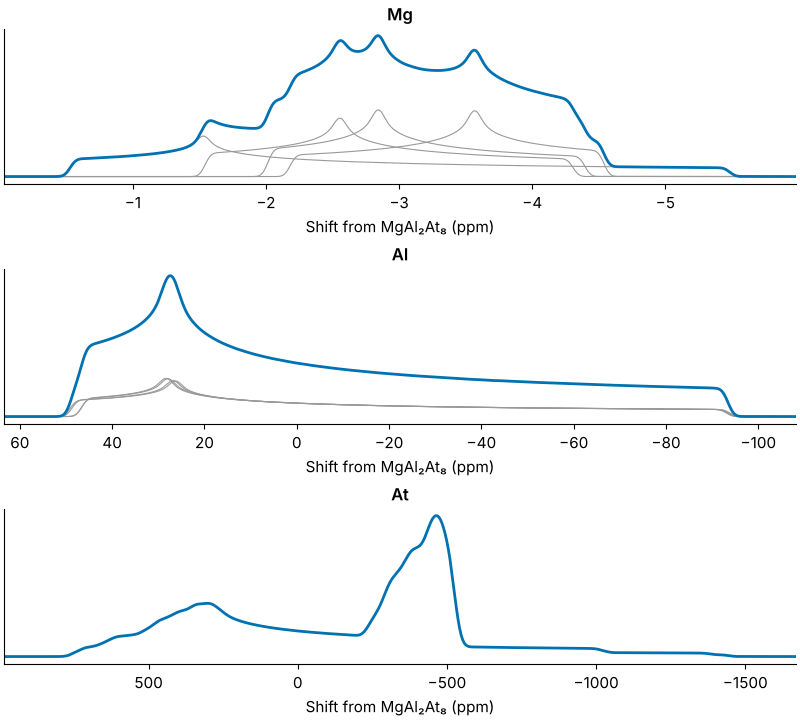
The lines of a powder of MgAlAt5 (S5) at rest, from the shieldings' anisotropy alone. Thick lines are the sums, and thin ones single sites. Quadrupolar and dipolar broadening are left out.

Each is the whole time from the start to the converged result. Like runs can differ several times over from one machine to another.

```
```

## Core-level photoemission of MgAlAt5, polymorph S5

A core electron's binding energy is the cost of taking it out, and has two parts. The first is the depth of its level in the ground state, which follows the electrostatic potential at the atom. The second is the energy that the other electrons gain as they screen the hole. The second's change between crystals can outweigh the first's, so both are calculated. What the hole adds to the depth is E(hole) − E(ground) + the level in that supercell + the images' correction, or in a metal less the Fermi level in place of that correction. Softer PAW files move the zero of all levels, so a supercell's level differs from that in the crystal's own cell.

The depths come from the crystal's own cell, in r²SCAN at a cutoff of 500 eV, on the structure that r²SCAN+rVV10 relaxed. They are repeated in LAK, a meta-GGA of another design, for an error bar. A level includes exchange and correlation, and feels the potential over its own shell, so its shifts differ from shell to shell, and from those of the electrostatic potential at the core. The holes are made one at a time in supercells, in the same functional at 450 eV with the atoms held, and with softer PAW files for the atoms that only screen. They are made on sites that are picked to differ in depth and in neighbours, and each other site takes the screening of the one that is most like it in both.

Every energy with a hole holds a constant of that atom's PAW file, so the sums below aren't binding energies, and only their differences between crystals or sites have meaning. Each crystal's energies are counted from its own valence top, or from its Fermi level if it has no gap. A spectrometer counts from the Fermi level, whose place in a gap depends on the sample, so a measurement would shift all of one insulator's lines together, and their spacings are the safer test. Spin–orbit partners, multiplets and satellites aren't calculated.

Polymorph S5 has the space group P1 and 28 atoms in its cell. Within 0.1 Å S5 has the symmetry P-1, so small splittings between sites which that makes alike may be left over from the relaxation.

For reference, MgAl2At8 and MgAt2 are relaxed in the same way and put through the same calculation. They made up the lowest mixture of competing phases at 0 K in the learned potential of the structure search. DFT may favour another mixture, so a sample that split could hold other phases, with other spectra.

### MgAlAt5, polymorph S5

Within 0.02 Å its space group is P1, and its cell of 28 atoms has these vectors in Å, which fix x, y and z: a₁ = (7.3857, -0.0009, 0.0147); a₂ = (0.0043, 8.7315, 0.0020); a₃ = (1.2474, 2.2075, 17.8858). Each atom's number in VASP's tables for this cell (a supercell has its own), its site and its fractional coordinates are:

(This output is printed above, under “NMR shieldings of MgAlAt5, polymorph S5”.)

(This table is printed above, under “NMR shieldings of MgAlAt5, polymorph S5”.)

The ground state in r²SCAN, on a 3×3×2 mesh, where the highest filled level is at 1.0943 and the lowest empty one at 2.9722 eV. Its core levels, by atom, are:

```
       N       E                     dE             d eps       ncg     rms          rms(c)
DAV:   9    -0.125921312188E+04    0.22898E-06   -0.46637E-06  2864   0.273E-02
   1 F= -.12592131E+04 E0= -.12592131E+04  d E =-.652054E-34

the core state eigenenergies are
   1-  1s  -1277.8257  2s    -81.9451  2p    -48.0658
   2-  1s  -1277.8678  2s    -81.9817  2p    -48.1025
   3-  1s  -1277.8396  2s    -81.9578  2p    -48.0786
   4-  1s  -1277.8552  2s    -81.9701  2p    -48.0908
   5-  1s  -1530.6391  2s   -110.2449  2p    -71.1969
   6-  1s  -1530.6438  2s   -110.2486  2p    -71.2006
   7-  1s  -1530.6358  2s   -110.2423  2p    -71.1942
   8-  1s  -1530.6317  2s   -110.2396  2p    -71.1916
   9-  1s -96119.9814  2s -17466.7613  2p -14860.1803  3s  -4279.1393  3p  -3537.9434
       3d  -2819.5780  4s  -1016.3964  4p   -772.5363  4d   -501.1537  4f   -204.4611
       5s   -188.2014  5p   -117.5101
  10-  1s -96120.2934  2s -17467.0723  2p -14860.4914  3s  -4279.4489  3p  -3538.2530
       3d  -2819.8878  4s  -1016.7038  4p   -772.8434  4d   -501.4606  4f   -204.7679
       5s   -188.5045  5p   -117.8120
  11-  1s -96120.5626  2s -17467.3433  2p -14860.7623  3s  -4279.7204  3p  -3538.5245
       3d  -2820.1595  4s  -1016.9753  4p   -773.1149  4d   -501.7322  4f   -205.0395
       5s   -188.7761  5p   -118.0830
  12-  1s -96120.5782  2s -17467.3589  2p -14860.7779  3s  -4279.7360  3p  -3538.5401
       3d  -2820.1750  4s  -1016.9909  4p   -773.1305  4d   -501.7478  4f   -205.0551
       5s   -188.7917  5p   -118.0986
  13-  1s -96120.2942  2s -17467.0731  2p -14860.4922  3s  -4279.4498  3p  -3538.2539
       3d  -2819.8887  4s  -1016.7047  4p   -772.8443  4d   -501.4616  4f   -204.7689
       5s   -188.5056  5p   -117.8131
  14-  1s -96120.5754  2s -17467.3561  2p -14860.7751  3s  -4279.7332  3p  -3538.5372
       3d  -2820.1722  4s  -1016.9880  4p   -773.1275  4d   -501.7448  4f   -205.0522
       5s   -188.7886  5p   -118.0955
  15-  1s -96119.9807  2s -17466.7606  2p -14860.1796  3s  -4279.1385  3p  -3537.9426
       3d  -2819.5773  4s  -1016.3956  4p   -772.5354  4d   -501.1529  4f   -204.4603
       5s   -188.2005  5p   -117.5091
  16-  1s -96121.1919  2s -17467.9691  2p -14861.3883  3s  -4280.3457  3p  -3539.1498
       3d  -2820.7845  4s  -1017.6013  4p   -773.7409  4d   -502.3582  4f   -205.6655
       5s   -189.4033  5p   -118.7115
  17-  1s -96120.2977  2s -17467.0767  2p -14860.4958  3s  -4279.4534  3p  -3538.2575
       3d  -2819.8923  4s  -1016.7084  4p   -772.8480  4d   -501.4653  4f   -204.7726
       5s   -188.5094  5p   -117.8170
  18-  1s -96120.5657  2s -17467.3464  2p -14860.7654  3s  -4279.7235  3p  -3538.5275
       3d  -2820.1625  4s  -1016.9782  4p   -773.1178  4d   -501.7351  4f   -205.0424
       5s   -188.7788  5p   -118.0858
  19-  1s -96119.9787  2s -17466.7586  2p -14860.1777  3s  -4279.1366  3p  -3537.9407
       3d  -2819.5754  4s  -1016.3937  4p   -772.5335  4d   -501.1510  4f   -204.4584
       5s   -188.1987  5p   -117.5073
  20-  1s -96121.1943  2s -17467.9716  2p -14861.3907  3s  -4280.3483  3p  -3539.1524
       3d  -2820.7870  4s  -1017.6039  4p   -773.7436  4d   -502.3609  4f   -205.6682
       5s   -189.4061  5p   -118.7144
  21-  1s -96120.5639  2s -17467.3441  2p -14860.7632  3s  -4279.7208  3p  -3538.5249
       3d  -2820.1599  4s  -1016.9751  4p   -773.1146  4d   -501.7319  4f   -205.0392
       5s   -188.7748  5p   -118.0815
  22-  1s -96120.5807  2s -17467.3610  2p -14860.7800  3s  -4279.7377  3p  -3538.5418
       3d  -2820.1768  4s  -1016.9921  4p   -773.1316  4d   -501.7489  4f   -205.0562
       5s   -188.7919  5p   -118.0987
  23-  1s -96121.1982  2s -17467.9755  2p -14861.3946  3s  -4280.3522  3p  -3539.1563
       3d  -2820.7909  4s  -1017.6078  4p   -773.7475  4d   -502.3648  4f   -205.6721
       5s   -189.4101  5p   -118.7183
  24-  1s -96120.5800  2s -17467.3602  2p -14860.7793  3s  -4279.7369  3p  -3538.5410
       3d  -2820.1759  4s  -1016.9911  4p   -773.1306  4d   -501.7479  4f   -205.0552
       5s   -188.7907  5p   -118.0974
  25-  1s -96119.9784  2s -17466.7583  2p -14860.1774  3s  -4279.1363  3p  -3537.9404
       3d  -2819.5751  4s  -1016.3935  4p   -772.5333  4d   -501.1508  4f   -204.4582
       5s   -188.1985  5p   -117.5071
  26-  1s -96120.2948  2s -17467.0737  2p -14860.4928  3s  -4279.4503  3p  -3538.2544
       3d  -2819.8892  4s  -1016.7052  4p   -772.8448  4d   -501.4621  4f   -204.7694
       5s   -188.5060  5p   -117.8135
  27-  1s -96121.1908  2s -17467.9680  2p -14861.3872  3s  -4280.3447  3p  -3539.1488
       3d  -2820.7834  4s  -1017.6002  4p   -773.7398  4d   -502.3571  4f   -205.6644
       5s   -189.4022  5p   -118.7104
  28-  1s -96120.5654  2s -17467.3457  2p -14860.7647  3s  -4279.7224  3p  -3538.5265
       3d  -2820.1615  4s  -1016.9767  4p   -773.1162  4d   -501.7335  4f   -205.0408
       5s   -188.7764  5p   -118.0831
```

The ground state in LAK, on a 3×3×2 mesh, where the highest filled level is at 1.4147 and the lowest empty one at 3.1266 eV. Its core levels, by atom, are:

```
       N       E                     dE             d eps       ncg     rms          rms(c)
DAV:   8     0.108064521609E+04   -0.55236E-05   -0.36774E-05  4392   0.448E-02
   1 F= 0.10806452E+04 E0= 0.10806452E+04  d E =-.890573E-32

the core state eigenenergies are
   1-  1s  -1279.2481  2s    -83.3537  2p    -49.0365
   2-  1s  -1279.2945  2s    -83.3952  2p    -49.0779
   3-  1s  -1279.2642  2s    -83.3687  2p    -49.0515
   4-  1s  -1279.2795  2s    -83.3810  2p    -49.0637
   5-  1s  -1532.4465  2s   -111.6991  2p    -72.2456
   6-  1s  -1532.4516  2s   -111.7032  2p    -72.2497
   7-  1s  -1532.4432  2s   -111.6963  2p    -72.2428
   8-  1s  -1532.4400  2s   -111.6944  2p    -72.2409
   9-  1s -96154.9404  2s -17489.7167  2p -14885.6857  3s  -4289.6709  3p  -3549.1505
       3d  -2832.1042  4s  -1021.3820  4p   -777.4558  4d   -506.2349  4f   -209.1842
       5s   -190.3711  5p   -119.4233
  10-  1s -96155.3033  2s -17490.0780  2p -14886.0471  3s  -4290.0298  3p  -3549.5094
       3d  -2832.4634  4s  -1021.7373  4p   -777.8107  4d   -506.5895  4f   -209.5387
       5s   -190.7209  5p   -119.7727
  11-  1s -96155.5345  2s -17490.3117  2p -14886.2807  3s  -4290.2629  3p  -3549.7425
       3d  -2832.6968  4s  -1021.9689  4p   -778.0421  4d   -506.8209  4f   -209.7701
       5s   -190.9523  5p   -120.0059
  12-  1s -96155.5529  2s -17490.3300  2p -14886.2990  3s  -4290.2812  3p  -3549.7607
       3d  -2832.7150  4s  -1021.9871  4p   -778.0603  4d   -506.8391  4f   -209.7883
       5s   -190.9705  5p   -120.0241
  13-  1s -96155.3039  2s -17490.0786  2p -14886.0477  3s  -4290.0305  3p  -3549.5101
       3d  -2832.4641  4s  -1021.7381  4p   -777.8115  4d   -506.5903  4f   -209.5395
       5s   -190.7218  5p   -119.7737
  14-  1s -96155.5504  2s -17490.3275  2p -14886.2965  3s  -4290.2786  3p  -3549.7581
       3d  -2832.7125  4s  -1021.9844  4p   -778.0576  4d   -506.8364  4f   -209.7855
       5s   -190.9675  5p   -120.0210
  15-  1s -96154.9398  2s -17489.7161  2p -14885.6851  3s  -4289.6702  3p  -3549.1499
       3d  -2832.1036  4s  -1021.3813  4p   -777.4551  4d   -506.2342  4f   -209.1836
       5s   -190.3704  5p   -119.4227
  16-  1s -96156.2055  2s -17490.9775  2p -14886.9467  3s  -4290.9281  3p  -3550.4077
       3d  -2833.3617  4s  -1022.6344  4p   -778.7076  4d   -507.4863  4f   -210.4353
       5s   -191.6155  5p   -120.6678
  17-  1s -96155.3069  2s -17490.0816  2p -14886.0507  3s  -4290.0335  3p  -3549.5131
       3d  -2832.4671  4s  -1021.7413  4p   -777.8146  4d   -506.5935  4f   -209.5427
       5s   -190.7251  5p   -119.7770
  18-  1s -96155.5380  2s -17490.3150  2p -14886.2841  3s  -4290.2662  3p  -3549.7457
       3d  -2832.7001  4s  -1021.9720  4p   -778.0452  4d   -506.8240  4f   -209.7732
       5s   -190.9552  5p   -120.0087
  19-  1s -96154.9378  2s -17489.7141  2p -14885.6831  3s  -4289.6682  3p  -3549.1478
       3d  -2832.1016  4s  -1021.3792  4p   -777.4531  4d   -506.2322  4f   -209.1815
       5s   -190.3684  5p   -119.4206
  20-  1s -96156.2076  2s -17490.9797  2p -14886.9489  3s  -4290.9303  3p  -3550.4099
       3d  -2833.3639  4s  -1022.6367  4p   -778.7100  4d   -507.4887  4f   -210.4377
       5s   -191.6180  5p   -120.6704
  21-  1s -96155.5414  2s -17490.3179  2p -14886.2870  3s  -4290.2687  3p  -3549.7482
       3d  -2832.7026  4s  -1021.9741  4p   -778.0473  4d   -506.8260  4f   -209.7751
       5s   -190.9565  5p   -120.0098
  22-  1s -96155.5611  2s -17490.3376  2p -14886.3067  3s  -4290.2885  3p  -3549.7680
       3d  -2832.7224  4s  -1021.9939  4p   -778.0670  4d   -506.8458  4f   -209.7949
       5s   -190.9763  5p   -120.0296
  23-  1s -96156.2115  2s -17490.9837  2p -14886.9529  3s  -4290.9343  3p  -3550.4139
       3d  -2833.3679  4s  -1022.6407  4p   -778.7140  4d   -507.4927  4f   -210.4417
       5s   -191.6221  5p   -120.6744
  24-  1s -96155.5603  2s -17490.3368  2p -14886.3059  3s  -4290.2875  3p  -3549.7670
       3d  -2832.7214  4s  -1021.9928  4p   -778.0659  4d   -506.8446  4f   -209.7938
       5s   -190.9749  5p   -120.0282
  25-  1s -96154.9376  2s -17489.7139  2p -14885.6829  3s  -4289.6681  3p  -3549.1477
       3d  -2832.1014  4s  -1021.3791  4p   -777.4529  4d   -506.2321  4f   -209.1814
       5s   -190.3683  5p   -119.4205
  26-  1s -96155.3044  2s -17490.0790  2p -14886.0481  3s  -4290.0309  3p  -3549.5104
       3d  -2832.4645  4s  -1021.7384  4p   -777.8118  4d   -506.5906  4f   -209.5398
       5s   -190.7221  5p   -119.7739
  27-  1s -96156.2049  2s -17490.9769  2p -14886.9462  3s  -4290.9275  3p  -3550.4071
       3d  -2833.3611  4s  -1022.6338  4p   -778.7070  4d   -507.4857  4f   -210.4347
       5s   -191.6148  5p   -120.6672
  28-  1s -96155.5434  2s -17490.3199  2p -14886.2890  3s  -4290.2707  3p  -3549.7502
       3d  -2832.7046  4s  -1021.9760  4p   -778.0492  4d   -506.8279  4f   -209.7770
       5s   -190.9582  5p   -120.0115
```

A level's depth is the highest filled level less its own energy:

| Site | Shell | Depth in r²SCAN (eV) | Depth in LAK (eV) |
| --- | --- | --- | --- |
| Mg1 | 2p | 49.160 | 50.451 |
| Mg2 | 2p | 49.197 | 50.493 |
| Mg3 | 2p | 49.173 | 50.466 |
| Mg4 | 2p | 49.185 | 50.478 |
| Al1 | 2p | 72.291 | 73.660 |
| Al2 | 2p | 72.295 | 73.664 |
| Al3 | 2p | 72.288 | 73.657 |
| Al4 | 2p | 72.286 | 73.656 |
| At1 | 4f | 205.555 | 210.599 |
| At2 | 4f | 205.862 | 210.953 |
| At3 | 4f | 206.134 | 211.185 |
| At4 | 4f | 206.149 | 211.203 |
| At5 | 4f | 205.863 | 210.954 |
| At6 | 4f | 206.147 | 211.200 |
| At7 | 4f | 205.555 | 210.598 |
| At8 | 4f | 206.760 | 211.850 |
| At9 | 4f | 205.867 | 210.957 |
| At10 | 4f | 206.137 | 211.188 |
| At11 | 4f | 205.553 | 210.596 |
| At12 | 4f | 206.763 | 211.852 |
| At13 | 4f | 206.133 | 211.190 |
| At14 | 4f | 206.150 | 211.210 |
| At15 | 4f | 206.766 | 211.856 |
| At16 | 4f | 206.150 | 211.209 |
| At17 | 4f | 205.553 | 210.596 |
| At18 | 4f | 205.864 | 210.955 |
| At19 | 4f | 206.759 | 211.849 |
| At20 | 4f | 206.135 | 211.192 |

Its holes are made in a supercell of 56 atoms, in which a hole's images lie at least 11.4 Å away. The electron leaves the cell, whose charge a uniform background cancels.

The charge's images are screened by the electrons' permittivity, which r²SCAN gives, for independent particles and at zero frequency, as:

```
  frequency dependent      REAL DIELECTRIC FUNCTION (independent particle, no local field effects) density-density
     E(ev)        X           Y           Z
  ------------------------------------------------
    0.000000    5.078727    5.068268    5.123698
```

Only the diagonal is shown and used.

With it, Ewald's sum for a point charge in this supercell gives 0.281 eV, which the images have taken off the hole's energy and is added back.

A hole in Mg4's 2p shell, on a 2×2×2 mesh. The settings with the hole are below, and then the last cycles without it and with it.

```
ENCUT = 450
LREAL = Auto
NBANDS = 369
ISMEAR = 0
SIGMA = 0.03
METAGGA = R2SCAN
ICORELEVEL = 2
CLNT = 1
CLN = 2
CLL = 1
CLZ = 1
NELECT = 720.0

       N       E                     dE             d eps       ncg     rms          rms(c)
DAV:   8    -0.251853883458E+04    0.30281E-03   -0.17473E-03  7760   0.369E-01    0.127E-01
DAV:   9    -0.251853886521E+04   -0.30624E-04   -0.38675E-04  5712   0.115E-01
   1 F= -.25185389E+04 E0= -.25185389E+04  d E =-.280227E-25
the core state eigenenergies are
   1-  1s  -1277.7820  2s    -81.8977  2p    -48.0184

       N       E                     dE             d eps       ncg     rms          rms(c)
DAV:  18    -0.250868767163E+04   -0.23073E-04   -0.69556E-04  5576   0.751E-02    0.138E-02
DAV:  19    -0.250868767893E+04   -0.73065E-05   -0.52648E-05  3264   0.381E-02
   1 F= -.25086877E+04 E0= -.25086877E+04  d E =-.299414E-30
```

VASP's list of core levels for the supercell without the hole has it at -48.0184 eV. So the hole adds (-2508.688) − (-2518.539) + (-48.018) + 0.281 = -37.886 eV to the level's depth.

A hole in Al3's 2p shell, on a 2×2×2 mesh. The settings with the hole are below, and then the last cycles without it and with it.

```
ENCUT = 450
LREAL = Auto
NBANDS = 369
ISMEAR = 0
SIGMA = 0.03
METAGGA = R2SCAN
ICORELEVEL = 2
CLNT = 2
CLN = 2
CLL = 1
CLZ = 1
NELECT = 720.0

       N       E                     dE             d eps       ncg     rms          rms(c)
DAV:   9    -0.251852524234E+04   -0.67734E-04   -0.82184E-04  7336   0.184E-01    0.115E-01
DAV:  10    -0.251852523690E+04    0.54386E-05   -0.65442E-05  3312   0.155E-01
   1 F= -.25185252E+04 E0= -.25185252E+04  d E =-.167340E-22
the core state eigenenergies are
   9-  1s  -1530.5666  2s   -110.1743  2p    -71.1262

       N       E                     dE             d eps       ncg     rms          rms(c)
DAV:  15    -0.252033964584E+04    0.77898E-04   -0.53708E-04  5672   0.916E-02    0.223E-02
DAV:  16    -0.252033964611E+04   -0.27381E-06   -0.16780E-04  4120   0.696E-02
   1 F= -.25203396E+04 E0= -.25203396E+04  d E =-.428593E-14
```

VASP's list of core levels for the supercell without the hole has it at -71.1262 eV. So the hole adds (-2520.340) − (-2518.525) + (-71.126) + 0.281 = -72.659 eV to the level's depth.

A hole in At9's 4f shell, on a 2×2×2 mesh. The settings with the hole are below, and then the last cycles without it and with it.

```
ENCUT = 450
LREAL = Auto
NBANDS = 369
ISMEAR = 0
SIGMA = 0.03
METAGGA = R2SCAN
ICORELEVEL = 2
CLNT = 3
CLN = 4
CLL = 3
CLZ = 1
NELECT = 720.0

       N       E                     dE             d eps       ncg     rms          rms(c)
DAV:  15    -0.251853901086E+04   -0.23748E-04   -0.12453E-03  8432   0.189E-01    0.351E-01
DAV:  16    -0.251853897934E+04    0.31519E-04   -0.27934E-04  4688   0.821E-02
   1 F= -.25185390E+04 E0= -.25185390E+04  d E =-.480413E-25
the core state eigenenergies are
  17-  1s -96120.2219  2s -17467.0010  2p -14860.4201  3s  -4279.3779  3p  -3538.1820
       3d  -2819.8168  4s  -1016.6332  4p   -772.7728  4d   -501.3901  4f   -204.6974
       5s   -188.4346  5p   -117.7423

       N       E                     dE             d eps       ncg     rms          rms(c)
DAV:  14    -0.279463658361E+04   -0.37451E-04   -0.14523E-03  6728   0.128E-01    0.360E-02
DAV:  15    -0.279463654634E+04    0.37268E-04   -0.28637E-04  5320   0.733E-02
   1 F= -.27946365E+04 E0= -.27946365E+04  d E =-.263997E-29
```

VASP's list of core levels for the supercell without the hole has it at -204.6974 eV. So the hole adds (-2794.637) − (-2518.539) + (-204.697) + 0.281 = -480.514 eV to the level's depth.

A hole in At14's 4f shell, on a 2×2×2 mesh. The settings with the hole are below, and then the last cycles without it and with it.

```
ENCUT = 450
LREAL = Auto
NBANDS = 369
ISMEAR = 0
SIGMA = 0.03
METAGGA = R2SCAN
ICORELEVEL = 2
CLNT = 3
CLN = 4
CLL = 3
CLZ = 1
NELECT = 720.0

       N       E                     dE             d eps       ncg     rms          rms(c)
DAV:  15    -0.251853901014E+04   -0.22819E-04   -0.12559E-03  8448   0.189E-01    0.349E-01
DAV:  16    -0.251853897936E+04    0.30777E-04   -0.27719E-04  4632   0.822E-02
   1 F= -.25185390E+04 E0= -.25185390E+04  d E =-.482165E-25
the core state eigenenergies are
  17-  1s -96120.5080  2s -17467.2884  2p -14860.7074  3s  -4279.6651  3p  -3538.4692
       3d  -2820.1041  4s  -1016.9194  4p   -773.0589  4d   -501.6762  4f   -204.9835
       5s   -188.7191  5p   -118.0259

       N       E                     dE             d eps       ncg     rms          rms(c)
DAV:  15    -0.279436648586E+04    0.11509E-03   -0.42706E-04  5864   0.102E-01    0.328E-02
DAV:  16    -0.279436649138E+04   -0.55265E-05   -0.45605E-04  6016   0.786E-02
   1 F= -.27943665E+04 E0= -.27943665E+04  d E =-.726095E-15
```

VASP's list of core levels for the supercell without the hole has it at -204.9835 eV. So the hole adds (-2794.366) − (-2518.539) + (-204.983) + 0.281 = -480.530 eV to the level's depth.

A hole in At15's 4f shell, on a 2×2×2 mesh. The settings with the hole are below, and then the last cycles without it and with it.

```
ENCUT = 450
LREAL = Auto
NBANDS = 369
ISMEAR = 0
SIGMA = 0.03
METAGGA = R2SCAN
ICORELEVEL = 2
CLNT = 3
CLN = 4
CLL = 3
CLZ = 1
NELECT = 720.0

       N       E                     dE             d eps       ncg     rms          rms(c)
DAV:  15    -0.251853901047E+04   -0.23380E-04   -0.12503E-03  8448   0.189E-01    0.350E-01
DAV:  16    -0.251853897939E+04    0.31077E-04   -0.27631E-04  4640   0.819E-02
   1 F= -.25185390E+04 E0= -.25185390E+04  d E =-.480955E-25
the core state eigenenergies are
  17-  1s -96121.1276  2s -17467.9048  2p -14861.3239  3s  -4280.2814  3p  -3539.0855
       3d  -2820.7201  4s  -1017.5369  4p   -773.6766  4d   -502.2938  4f   -205.6011
       5s   -189.3390  5p   -118.6472

       N       E                     dE             d eps       ncg     rms          rms(c)
DAV:  14    -0.279384538125E+04    0.25411E-04   -0.18105E-03  6384   0.129E-01    0.381E-02
DAV:  15    -0.279384538577E+04   -0.45164E-05   -0.49331E-04  6760   0.831E-02
   1 F= -.27938454E+04 E0= -.27938454E+04  d E =-.110321E-35
```

VASP's list of core levels for the supercell without the hole has it at -205.6011 eV. So the hole adds (-2793.845) − (-2518.539) + (-205.601) + 0.281 = -480.626 eV to the level's depth.

A hole in At17's 4f shell, on a 2×2×2 mesh. The settings with the hole are below, and then the last cycles without it and with it.

```
ENCUT = 450
LREAL = Auto
NBANDS = 369
ISMEAR = 0
SIGMA = 0.03
METAGGA = R2SCAN
ICORELEVEL = 2
CLNT = 3
CLN = 4
CLL = 3
CLZ = 1
NELECT = 720.0

       N       E                     dE             d eps       ncg     rms          rms(c)
DAV:  15    -0.251853901020E+04   -0.22893E-04   -0.12550E-03  8448   0.189E-01    0.350E-01
DAV:  16    -0.251853897937E+04    0.30828E-04   -0.27706E-04  4632   0.822E-02
   1 F= -.25185390E+04 E0= -.25185390E+04  d E =-.481943E-25
the core state eigenenergies are
  17-  1s -96119.8999  2s -17466.6800  2p -14860.0991  3s  -4279.0582  3p  -3537.8623
       3d  -2819.4970  4s  -1016.3156  4p   -772.4555  4d   -501.0730  4f   -204.3804
       5s   -188.1211  5p   -117.4299

       N       E                     dE             d eps       ncg     rms          rms(c)
DAV:  15    -0.279491600778E+04   -0.64635E-04   -0.63422E-04  6208   0.909E-02    0.338E-02
DAV:  16    -0.279491604322E+04   -0.35445E-04   -0.13877E-04  3792   0.619E-02
   1 F= -.27949160E+04 E0= -.27949160E+04  d E =-.653965E-12
```

VASP's list of core levels for the supercell without the hole has it at -204.3804 eV. So the hole adds (-2794.916) − (-2518.539) + (-204.380) + 0.281 = -480.476 eV to the level's depth.

| Site | Depth (eV) | Hole taken from | What it adds (eV) | Sum (eV) |
| --- | --- | --- | --- | --- |
| Mg1 | 49.160 | Mg4 | -37.886 | 11.274 |
| Mg2 | 49.197 | Mg4 | -37.886 | 11.311 |
| Mg3 | 49.173 | Mg4 | -37.886 | 11.287 |
| Mg4 | 49.185 | Mg4 | -37.886 | 11.299 |
| Al1 | 72.291 | Al3 | -72.659 | -0.368 |
| Al2 | 72.295 | Al3 | -72.659 | -0.364 |
| Al3 | 72.288 | Al3 | -72.659 | -0.371 |
| Al4 | 72.286 | Al3 | -72.659 | -0.373 |
| At1 | 205.555 | At17 | -480.476 | -274.921 |
| At2 | 205.862 | At9 | -480.514 | -274.651 |
| At3 | 206.134 | At14 | -480.530 | -274.396 |
| At4 | 206.149 | At14 | -480.530 | -274.380 |
| At5 | 205.863 | At9 | -480.514 | -274.650 |
| At6 | 206.147 | At14 | -480.530 | -274.383 |
| At7 | 205.555 | At17 | -480.476 | -274.921 |
| At8 | 206.760 | At15 | -480.626 | -273.866 |
| At9 | 205.867 | At9 | -480.514 | -274.647 |
| At10 | 206.137 | At14 | -480.530 | -274.393 |
| At11 | 205.553 | At17 | -480.476 | -274.923 |
| At12 | 206.763 | At15 | -480.626 | -273.864 |
| At13 | 206.133 | At14 | -480.530 | -274.396 |
| At14 | 206.150 | At14 | -480.530 | -274.379 |
| At15 | 206.766 | At15 | -480.626 | -273.860 |
| At16 | 206.150 | At14 | -480.530 | -274.380 |
| At17 | 205.553 | At17 | -480.476 | -274.924 |
| At18 | 205.864 | At9 | -480.514 | -274.650 |
| At19 | 206.759 | At15 | -480.626 | -273.867 |
| At20 | 206.135 | At14 | -480.530 | -274.394 |

### MgAl2At8, a competing phase

Within 0.02 Å its space group is P1, and its cell of 22 atoms has these vectors in Å, which fix x, y and z: a₁ = (8.8771, 0.0103, 0.0018); a₂ = (4.4424, 10.1895, -0.0189); a₃ = (4.4297, 0.8379, 10.3040). Each atom's number in VASP's tables for this cell (a supercell has its own), its site and its fractional coordinates are:

```
  1 Mg1   0.00267 0.74975 0.25051
  2 Mg2   0.99665 0.24916 0.74948
  3 Al1   0.82972 0.36115 0.47030
  4 Al2   0.66386 0.14012 0.02883
  5 Al3   0.16874 0.63973 0.53026
  6 Al4   0.33877 0.85927 0.97055
  7 At1   0.67700 0.21458 0.44730
  8 At2   0.34099 0.28709 0.05149
  9 At3   0.32246 0.78557 0.55352
 10 At4   0.66236 0.71405 0.94629
 11 At5   0.15596 0.21078 0.46634
 12 At6   0.83598 0.28924 0.03319
 13 At7   0.84257 0.79090 0.53400
 14 At8   0.16568 0.71042 0.96696
 15 At9   0.82846 0.54808 0.27234
 16 At10  0.65039 0.95267 0.22594
 17 At11  0.16861 0.45281 0.72782
 18 At12  0.34975 0.04736 0.77356
 19 At13  0.68000 0.46069 0.70070
 20 At14  0.84342 0.03805 0.79958
 21 At15  0.31788 0.53856 0.30056
 22 At16  0.15809 0.95996 0.20050
```

(This table is printed above, under “NMR shieldings of MgAlAt5, polymorph S5”.)

The ground state in r²SCAN, on a 3×3×3 mesh, where the highest filled level is at 0.3869 and the lowest empty one at 2.8182 eV. Its core levels, by atom, are:

```
       N       E                     dE             d eps       ncg     rms          rms(c)
DAV:   8    -0.100640277346E+04   -0.36992E-06   -0.72127E-06  3264   0.383E-02
   1 F= -.10064028E+04 E0= -.10064028E+04  d E =-.740309E-14

the core state eigenenergies are
   1-  1s  -1278.0255  2s    -82.1447  2p    -48.2655
   2-  1s  -1278.0249  2s    -82.1449  2p    -48.2657
   3-  1s  -1530.7699  2s   -110.3638  2p    -71.3161
   4-  1s  -1530.7636  2s   -110.3588  2p    -71.3111
   5-  1s  -1530.7694  2s   -110.3628  2p    -71.3152
   6-  1s  -1530.7673  2s   -110.3617  2p    -71.3140
   7-  1s -96120.2998  2s -17467.0791  2p -14860.4982  3s  -4279.4558  3p  -3538.2599
       3d  -2819.8948  4s  -1016.7107  4p   -772.8503  4d   -501.4676  4f   -204.7749
       5s   -188.5115  5p   -117.8189
   8-  1s -96120.2945  2s -17467.0738  2p -14860.4928  3s  -4279.4504  3p  -3538.2545
       3d  -2819.8893  4s  -1016.7052  4p   -772.8448  4d   -501.4621  4f   -204.7693
       5s   -188.5058  5p   -117.8131
   9-  1s -96120.3036  2s -17467.0828  2p -14860.5019  3s  -4279.4595  3p  -3538.2636
       3d  -2819.8984  4s  -1016.7143  4p   -772.8539  4d   -501.4712  4f   -204.7784
       5s   -188.5149  5p   -117.8223
  10-  1s -96120.3062  2s -17467.0855  2p -14860.5046  3s  -4279.4622  3p  -3538.2663
       3d  -2819.9012  4s  -1016.7171  4p   -772.8567  4d   -501.4740  4f   -204.7813
       5s   -188.5179  5p   -117.8253
  11-  1s -96120.8227  2s -17467.6022  2p -14861.0213  3s  -4279.9798  3p  -3538.7839
       3d  -2820.4187  4s  -1017.2362  4p   -773.3759  4d   -501.9933  4f   -205.3007
       5s   -189.0397  5p   -118.3478
  12-  1s -96120.8275  2s -17467.6071  2p -14861.0261  3s  -4279.9847  3p  -3538.7888
       3d  -2820.4235  4s  -1017.2410  4p   -773.3808  4d   -501.9982  4f   -205.3056
       5s   -189.0447  5p   -118.3529
  13-  1s -96120.8164  2s -17467.5958  2p -14861.0149  3s  -4279.9733  3p  -3538.7774
       3d  -2820.4121  4s  -1017.2295  4p   -773.3692  4d   -501.9866  4f   -205.2940
       5s   -189.0327  5p   -118.3408
  14-  1s -96120.8254  2s -17467.6050  2p -14861.0241  3s  -4279.9827  3p  -3538.7868
       3d  -2820.4215  4s  -1017.2391  4p   -773.3788  4d   -501.9963  4f   -205.3036
       5s   -189.0428  5p   -118.3510
  15-  1s -96120.7929  2s -17467.5712  2p -14860.9903  3s  -4279.9474  3p  -3538.7515
       3d  -2820.3863  4s  -1017.2017  4p   -773.3412  4d   -501.9584  4f   -205.2656
       5s   -189.0012  5p   -118.3084
  16-  1s -96120.7834  2s -17467.5618  2p -14860.9810  3s  -4279.9381  3p  -3538.7422
       3d  -2820.3771  4s  -1017.1925  4p   -773.3320  4d   -501.9493  4f   -205.2565
       5s   -188.9923  5p   -118.2995
  17-  1s -96120.7841  2s -17467.5625  2p -14860.9816  3s  -4279.9388  3p  -3538.7428
       3d  -2820.3777  4s  -1017.1931  4p   -773.3326  4d   -501.9498  4f   -205.2571
       5s   -188.9928  5p   -118.3000
  18-  1s -96120.7810  2s -17467.5593  2p -14860.9784  3s  -4279.9355  3p  -3538.7396
       3d  -2820.3745  4s  -1017.1898  4p   -773.3293  4d   -501.9465  4f   -205.2538
       5s   -188.9894  5p   -118.2965
  19-  1s -96120.7421  2s -17467.5216  2p -14860.9407  3s  -4279.8995  3p  -3538.7036
       3d  -2820.3383  4s  -1017.1563  4p   -773.2962  4d   -501.9136  4f   -205.2210
       5s   -188.9609  5p   -118.2694
  20-  1s -96120.7440  2s -17467.5237  2p -14860.9427  3s  -4279.9016  3p  -3538.7057
       3d  -2820.3404  4s  -1017.1586  4p   -773.2984  4d   -501.9159  4f   -205.2233
       5s   -188.9634  5p   -118.2719
  21-  1s -96120.7446  2s -17467.5242  2p -14860.9432  3s  -4279.9021  3p  -3538.7062
       3d  -2820.3408  4s  -1017.1590  4p   -773.2988  4d   -501.9162  4f   -205.2236
       5s   -188.9636  5p   -118.2721
  22-  1s -96120.7358  2s -17467.5154  2p -14860.9345  3s  -4279.8933  3p  -3538.6974
       3d  -2820.3321  4s  -1017.1502  4p   -773.2900  4d   -501.9075  4f   -205.2148
       5s   -188.9548  5p   -118.2632
```

The ground state in LAK, on a 3×3×3 mesh, where the highest filled level is at 0.6930 and the lowest empty one at 2.9710 eV. Its core levels, by atom, are:

```
       N       E                     dE             d eps       ncg     rms          rms(c)
DAV:   9     0.864352319039E+03    0.57836E-06   -0.65618E-06  3216   0.253E-02
   1 F= 0.86435232E+03 E0= 0.86435232E+03  d E =-.277795E-25

the core state eigenenergies are
   1-  1s  -1279.4565  2s    -83.5600  2p    -49.2429
   2-  1s  -1279.4562  2s    -83.5604  2p    -49.2433
   3-  1s  -1532.5670  2s   -111.8092  2p    -72.3562
   4-  1s  -1532.5614  2s   -111.8047  2p    -72.3517
   5-  1s  -1532.5665  2s   -111.8082  2p    -72.3552
   6-  1s  -1532.5647  2s   -111.8073  2p    -72.3543
   7-  1s -96155.3036  2s -17490.0788  2p -14886.0479  3s  -4290.0308  3p  -3549.5104
       3d  -2832.4644  4s  -1021.7385  4p   -777.8119  4d   -506.5907  4f   -209.5399
       5s   -190.7226  5p   -119.7747
   8-  1s -96155.2988  2s -17490.0740  2p -14886.0431  3s  -4290.0259  3p  -3549.5055
       3d  -2832.4595  4s  -1021.7335  4p   -777.8068  4d   -506.5857  4f   -209.5348
       5s   -190.7174  5p   -119.7695
   9-  1s -96155.3070  2s -17490.0822  2p -14886.0513  3s  -4290.0341  3p  -3549.5137
       3d  -2832.4677  4s  -1021.7418  4p   -777.8151  4d   -506.5940  4f   -209.5432
       5s   -190.7258  5p   -119.7779
  10-  1s -96155.3093  2s -17490.0846  2p -14886.0537  3s  -4290.0366  3p  -3549.5162
       3d  -2832.4702  4s  -1021.7443  4p   -777.8177  4d   -506.5965  4f   -209.5457
       5s   -190.7285  5p   -119.7806
  11-  1s -96155.8162  2s -17490.5914  2p -14886.5605  3s  -4290.5438  3p  -3550.0234
       3d  -2832.9773  4s  -1022.2522  4p   -778.3257  4d   -507.1046  4f   -210.0538
       5s   -191.2375  5p   -120.2899
  12-  1s -96155.8204  2s -17490.5956  2p -14886.5647  3s  -4290.5481  3p  -3550.0277
       3d  -2832.9816  4s  -1022.2566  4p   -778.3301  4d   -507.1090  4f   -210.0582
       5s   -191.2421  5p   -120.2945
  13-  1s -96155.8104  2s -17490.5855  2p -14886.5546  3s  -4290.5378  3p  -3550.0174
       3d  -2832.9713  4s  -1022.2460  4p   -778.3195  4d   -507.0984  4f   -210.0476
       5s   -191.2311  5p   -120.2835
  14-  1s -96155.8182  2s -17490.5935  2p -14886.5625  3s  -4290.5459  3p  -3550.0255
       3d  -2832.9795  4s  -1022.2544  4p   -778.3280  4d   -507.1069  4f   -210.0561
       5s   -191.2400  5p   -120.2925
  15-  1s -96155.7884  2s -17490.5625  2p -14886.5316  3s  -4290.5131  3p  -3549.9926
       3d  -2832.9468  4s  -1022.2188  4p   -778.2919  4d   -507.0706  4f   -210.0197
       5s   -191.2000  5p   -120.2527
  16-  1s -96155.7789  2s -17490.5530  2p -14886.5222  3s  -4290.5037  3p  -3549.9832
       3d  -2832.9374  4s  -1022.2095  4p   -778.2826  4d   -507.0613  4f   -210.0104
       5s   -191.1909  5p   -120.2437
  17-  1s -96155.7788  2s -17490.5530  2p -14886.5222  3s  -4290.5037  3p  -3549.9832
       3d  -2832.9374  4s  -1022.2095  4p   -778.2826  4d   -507.0613  4f   -210.0104
       5s   -191.1910  5p   -120.2437
  18-  1s -96155.7769  2s -17490.5511  2p -14886.5202  3s  -4290.5016  3p  -3549.9812
       3d  -2832.9354  4s  -1022.2073  4p   -778.2805  4d   -507.0591  4f   -210.0082
       5s   -191.1886  5p   -120.2413
  19-  1s -96155.7251  2s -17490.5003  2p -14886.4694  3s  -4290.4532  3p  -3549.9328
       3d  -2832.8867  4s  -1022.1625  4p   -778.2361  4d   -507.0151  4f   -209.9643
       5s   -191.1491  5p   -120.2014
  20-  1s -96155.7270  2s -17490.5023  2p -14886.4714  3s  -4290.4553  3p  -3549.9350
       3d  -2832.8888  4s  -1022.1647  4p   -778.2383  4d   -507.0173  4f   -209.9666
       5s   -191.1515  5p   -120.2039
  21-  1s -96155.7276  2s -17490.5028  2p -14886.4719  3s  -4290.4558  3p  -3549.9354
       3d  -2832.8892  4s  -1022.1650  4p   -778.2386  4d   -507.0176  4f   -209.9669
       5s   -191.1517  5p   -120.2041
  22-  1s -96155.7192  2s -17490.4944  2p -14886.4635  3s  -4290.4473  3p  -3549.9269
       3d  -2832.8808  4s  -1022.1566  4p   -778.2301  4d   -507.0091  4f   -209.9584
       5s   -191.1431  5p   -120.1955
```

A level's depth is the highest filled level less its own energy:

| Site | Shell | Depth in r²SCAN (eV) | Depth in LAK (eV) |
| --- | --- | --- | --- |
| Mg1 | 2p | 48.652 | 49.936 |
| Mg2 | 2p | 48.653 | 49.936 |
| Al1 | 2p | 71.703 | 73.049 |
| Al2 | 2p | 71.698 | 73.045 |
| Al3 | 2p | 71.702 | 73.048 |
| Al4 | 2p | 71.701 | 73.047 |
| At1 | 4f | 205.162 | 210.233 |
| At2 | 4f | 205.156 | 210.228 |
| At3 | 4f | 205.165 | 210.236 |
| At4 | 4f | 205.168 | 210.239 |
| At5 | 4f | 205.688 | 210.747 |
| At6 | 4f | 205.692 | 210.751 |
| At7 | 4f | 205.681 | 210.741 |
| At8 | 4f | 205.690 | 210.749 |
| At9 | 4f | 205.653 | 210.713 |
| At10 | 4f | 205.643 | 210.703 |
| At11 | 4f | 205.644 | 210.703 |
| At12 | 4f | 205.641 | 210.701 |
| At13 | 4f | 205.608 | 210.657 |
| At14 | 4f | 205.610 | 210.660 |
| At15 | 4f | 205.611 | 210.660 |
| At16 | 4f | 205.602 | 210.651 |

Its holes are made in a supercell of 44 atoms, in which a hole's images lie at least 11.1 Å away. The electron leaves the cell, whose charge a uniform background cancels.

The charge's images are screened by the electrons' permittivity, which r²SCAN gives, for independent particles and at zero frequency, as:

```
  frequency dependent      REAL DIELECTRIC FUNCTION (independent particle, no local field effects) density-density
     E(ev)        X           Y           Z
  ------------------------------------------------
    0.000000    4.944011    5.019362    5.057907
```

Only the diagonal is shown and used.

With it, Ewald's sum for a point charge in this supercell gives 0.322 eV, which the images have taken off the hole's energy and is added back.

A hole in Mg2's 2p shell, on a 2×2×1 mesh. The settings with the hole are below, and then the last cycles without it and with it.

```
ENCUT = 450
LREAL = Auto
NBANDS = 296
ISMEAR = 0
SIGMA = 0.03
METAGGA = R2SCAN
ICORELEVEL = 2
CLNT = 1
CLN = 2
CLL = 1
CLZ = 1
NELECT = 576.0

       N       E                     dE             d eps       ncg     rms          rms(c)
DAV:   8    -0.201287441004E+04    0.51459E-03   -0.17213E-03  3728   0.305E-01    0.103E-01
DAV:   9    -0.201287443001E+04   -0.19976E-04   -0.35454E-04  2568   0.944E-02
   1 F= -.20128744E+04 E0= -.20128744E+04  d E =-.413909E-25
the core state eigenenergies are
   1-  1s  -1277.9369  2s    -82.0567  2p    -48.1775

       N       E                     dE             d eps       ncg     rms          rms(c)
DAV:  13    -0.200295966705E+04    0.59656E-05   -0.58026E-04  2784   0.151E-01    0.382E-02
DAV:  14    -0.200295967456E+04   -0.75080E-05   -0.34629E-04  2120   0.795E-02
   1 F= -.20029597E+04 E0= -.20029597E+04  d E =-.844010E-13
```

VASP's list of core levels for the supercell without the hole has it at -48.1775 eV. So the hole adds (-2002.960) − (-2012.874) + (-48.178) + 0.322 = -37.941 eV to the level's depth.

A hole in Al4's 2p shell, on a 2×2×1 mesh. The settings with the hole are below, and then the last cycles without it and with it.

```
ENCUT = 450
LREAL = Auto
NBANDS = 296
ISMEAR = 0
SIGMA = 0.03
METAGGA = R2SCAN
ICORELEVEL = 2
CLNT = 2
CLN = 2
CLL = 1
CLZ = 1
NELECT = 576.0

       N       E                     dE             d eps       ncg     rms          rms(c)
DAV:   8    -0.201285938326E+04    0.46056E-03   -0.17693E-03  3656   0.377E-01    0.165E-01
DAV:   9    -0.201285941166E+04   -0.28404E-04   -0.25060E-04  2128   0.897E-02
   1 F= -.20128594E+04 E0= -.20128594E+04  d E =-.144839E-23
the core state eigenenergies are
   5-  1s  -1530.6895  2s   -110.2835  2p    -71.2358

       N       E                     dE             d eps       ncg     rms          rms(c)
DAV:  12    -0.201461032632E+04   -0.10468E-03   -0.11557E-03  3024   0.133E-01    0.397E-02
DAV:  13    -0.201461032506E+04    0.12634E-05   -0.49449E-05  1360   0.555E-02
   1 F= -.20146103E+04 E0= -.20146103E+04  d E =-.324661E-15
```

VASP's list of core levels for the supercell without the hole has it at -71.2358 eV. So the hole adds (-2014.610) − (-2012.859) + (-71.236) + 0.322 = -72.665 eV to the level's depth.

A hole in At2's 4f shell, on a 2×2×1 mesh. The settings with the hole are below, and then the last cycles without it and with it.

```
ENCUT = 450
LREAL = Auto
NBANDS = 296
ISMEAR = 0
SIGMA = 0.03
METAGGA = R2SCAN
ICORELEVEL = 2
CLNT = 3
CLN = 4
CLL = 3
CLZ = 1
NELECT = 576.0

       N       E                     dE             d eps       ncg     rms          rms(c)
DAV:   9    -0.201287457713E+04   -0.21995E-04   -0.74090E-04  3344   0.144E-01    0.195E-01
DAV:  10    -0.201287458664E+04   -0.95081E-05   -0.13841E-05  1280   0.317E-02
   1 F= -.20128746E+04 E0= -.20128746E+04  d E =-.141243E-22
the core state eigenenergies are
  13-  1s -96120.1930  2s -17466.9725  2p -14860.3916  3s  -4279.3494  3p  -3538.1535
       3d  -2819.7883  4s  -1016.6045  4p   -772.7441  4d   -501.3615  4f   -204.6688
       5s   -188.4057  5p   -117.7132

       N       E                     dE             d eps       ncg     rms          rms(c)
DAV:  12    -0.228902460760E+04   -0.10508E-03   -0.13121E-03  3032   0.162E-01    0.639E-02
DAV:  13    -0.228902462346E+04   -0.15864E-04   -0.41215E-04  2208   0.891E-02
   1 F= -.22890246E+04 E0= -.22890246E+04  d E =-.687553E-30
```

VASP's list of core levels for the supercell without the hole has it at -204.6688 eV. So the hole adds (-2289.025) − (-2012.875) + (-204.669) + 0.322 = -480.497 eV to the level's depth.

A hole in At6's 4f shell, on a 2×2×1 mesh. The settings with the hole are below, and then the last cycles without it and with it.

```
ENCUT = 450
LREAL = Auto
NBANDS = 296
ISMEAR = 0
SIGMA = 0.03
METAGGA = R2SCAN
ICORELEVEL = 2
CLNT = 3
CLN = 4
CLL = 3
CLZ = 1
NELECT = 576.0

       N       E                     dE             d eps       ncg     rms          rms(c)
DAV:   9    -0.201287457515E+04   -0.19294E-04   -0.70002E-04  3224   0.140E-01    0.194E-01
DAV:  10    -0.201287458193E+04   -0.67789E-05   -0.15860E-05  1280   0.327E-02
   1 F= -.20128746E+04 E0= -.20128746E+04  d E =-.140851E-22
the core state eigenenergies are
  13-  1s -96120.7299  2s -17467.5098  2p -14860.9289  3s  -4279.8878  3p  -3538.6920
       3d  -2820.3266  4s  -1017.1448  4p   -773.2846  4d   -501.9021  4f   -205.2095
       5s   -188.9496  5p   -118.2580

       N       E                     dE             d eps       ncg     rms          rms(c)
DAV:  13    -0.228853122689E+04   -0.69520E-04   -0.37725E-04  2144   0.768E-02    0.351E-02
DAV:  14    -0.228853122046E+04    0.64264E-05   -0.23124E-04  2240   0.857E-02
   1 F= -.22885312E+04 E0= -.22885312E+04  d E =-.214904E-14
```

VASP's list of core levels for the supercell without the hole has it at -205.2095 eV. So the hole adds (-2288.531) − (-2012.875) + (-205.209) + 0.322 = -480.545 eV to the level's depth.

| Site | Depth (eV) | Hole taken from | What it adds (eV) | Sum (eV) |
| --- | --- | --- | --- | --- |
| Mg1 | 48.652 | Mg2 | -37.941 | 10.711 |
| Mg2 | 48.653 | Mg2 | -37.941 | 10.711 |
| Al1 | 71.703 | Al4 | -72.665 | -0.962 |
| Al2 | 71.698 | Al4 | -72.665 | -0.967 |
| Al3 | 71.702 | Al4 | -72.665 | -0.963 |
| Al4 | 71.701 | Al4 | -72.665 | -0.964 |
| At1 | 205.162 | At2 | -480.497 | -275.335 |
| At2 | 205.156 | At2 | -480.497 | -275.341 |
| At3 | 205.165 | At2 | -480.497 | -275.332 |
| At4 | 205.168 | At2 | -480.497 | -275.329 |
| At5 | 205.688 | At6 | -480.545 | -274.857 |
| At6 | 205.692 | At6 | -480.545 | -274.852 |
| At7 | 205.681 | At6 | -480.545 | -274.864 |
| At8 | 205.690 | At6 | -480.545 | -274.854 |
| At9 | 205.653 | At6 | -480.545 | -274.892 |
| At10 | 205.643 | At6 | -480.545 | -274.901 |
| At11 | 205.644 | At6 | -480.545 | -274.901 |
| At12 | 205.641 | At6 | -480.545 | -274.904 |
| At13 | 205.608 | At6 | -480.545 | -274.937 |
| At14 | 205.610 | At6 | -480.545 | -274.934 |
| At15 | 205.611 | At6 | -480.545 | -274.934 |
| At16 | 205.602 | At6 | -480.545 | -274.943 |

### MgAt2, a competing phase

Within 0.02 Å its space group is C2/m, and its cell of 3 atoms has these vectors in Å, which fix x, y and z: a₁ = (3.7005, -2.1409, 0.0061); a₂ = (3.7005, 2.1409, 0.0061); a₃ = (-2.4398, 0.0000, 7.0948). Each atom's number in VASP's tables for this cell (a supercell has its own), its site and its fractional coordinates are:

```
  1 Mg1   0.99998 0.00002 0.00000
  2 At1   0.74745 0.74685 0.24576
  3 At1   0.25315 0.25255 0.75424
```

| Site | Atoms in the cell | Neighbours (within 1.2 times either atom's nearest, as they are or scaled by covalent radii, with no atom but hydrogen between; a cation among anions lists only those) |
| --- | --- | --- |
| Mg1 | 1 | 6 At at 3.02 Å |
| At1 | 2 | 3 Mg at 3.02 Å |

The ground state in r²SCAN, on a 6×6×3 mesh, where the highest filled level is at 0.7808 and the lowest empty one at 3.8106 eV. Its core levels, by atom, are:

```
       N       E                     dE             d eps       ncg     rms          rms(c)
DAV:   8    -0.126661848172E+03    0.50778E-07   -0.27235E-07  1856   0.103E-02
   1 F= -.12666185E+03 E0= -.12666185E+03  d E =-.407427E-27

the core state eigenenergies are
   1-  1s  -1277.2953  2s    -81.4228  2p    -47.5436
   2-  1s -96120.0662  2s -17466.8472  2p -14860.2662  3s  -4279.2245  3p  -3538.0286
       3d  -2819.6635  4s  -1016.4796  4p   -772.6192  4d   -501.2365  4f   -204.5439
       5s   -188.2808  5p   -117.5878
   3-  1s -96120.0662  2s -17466.8472  2p -14860.2662  3s  -4279.2245  3p  -3538.0286
       3d  -2819.6635  4s  -1016.4796  4p   -772.6192  4d   -501.2365  4f   -204.5439
       5s   -188.2808  5p   -117.5878
```

The ground state in LAK, on a 6×6×3 mesh, where the highest filled level is at 1.0675 and the lowest empty one at 3.9224 eV. Its core levels, by atom, are:

```
       N       E                     dE             d eps       ncg     rms          rms(c)
DAV:   8     0.107893745042E+03   -0.28247E-06   -0.16780E-06  2808   0.165E-02
   1 F= 0.10789375E+03 E0= 0.10789375E+03  d E =-.356944E-19

the core state eigenenergies are
   1-  1s  -1278.7235  2s    -82.8358  2p    -48.5188
   2-  1s -96155.0384  2s -17489.8158  2p -14885.7848  3s  -4289.7673  3p  -3549.2468
       3d  -2832.2011  4s  -1021.4735  4p   -777.5468  4d   -506.3256  4f   -209.2748
       5s   -190.4575  5p   -119.5111
   3-  1s -96155.0384  2s -17489.8158  2p -14885.7848  3s  -4289.7673  3p  -3549.2468
       3d  -2832.2011  4s  -1021.4735  4p   -777.5468  4d   -506.3256  4f   -209.2748
       5s   -190.4575  5p   -119.5111
```

A level's depth is the highest filled level less its own energy:

| Site | Shell | Depth in r²SCAN (eV) | Depth in LAK (eV) |
| --- | --- | --- | --- |
| Mg1 | 2p | 48.324 | 49.586 |
| At1 | 4f | 205.325 | 210.342 |

Its holes are made in a supercell of 33 atoms, in which a hole's images lie at least 11.3 Å away. The electron leaves the cell, whose charge a uniform background cancels.

The charge's images are screened by the electrons' permittivity, which r²SCAN gives, for independent particles and at zero frequency, as:

```
  frequency dependent      REAL DIELECTRIC FUNCTION (independent particle, no local field effects) density-density
     E(ev)        X           Y           Z
  ------------------------------------------------
    0.000000    5.139119    5.143331    4.926934
```

Only the diagonal is shown and used.

With it, Ewald's sum for a point charge in this supercell gives 0.380 eV, which the images have taken off the hole's energy and is added back.

A hole in Mg1's 2p shell, on a 2×2×2 mesh. The settings with the hole are below, and then the last cycles without it and with it.

```
ENCUT = 450
LREAL = Auto
NBANDS = 206
ISMEAR = 0
SIGMA = 0.03
METAGGA = R2SCAN
ICORELEVEL = 2
CLNT = 1
CLN = 2
CLL = 1
CLZ = 1
NELECT = 396.0

       N       E                     dE             d eps       ncg     rms          rms(c)
DAV:   6    -0.139328762579E+04   -0.56857E-05   -0.51721E-04  4240   0.234E-01    0.419E-02
DAV:   7    -0.139328761769E+04    0.80990E-05   -0.41114E-05  1992   0.167E-01
   1 F= -.13932876E+04 E0= -.13932876E+04  d E =-.184410E-25
the core state eigenenergies are
   1-  1s  -1277.2959  2s    -81.4231  2p    -47.5439

       N       E                     dE             d eps       ncg     rms          rms(c)
DAV:  12    -0.138403371038E+04   -0.59624E-04   -0.16221E-04  2904   0.881E-02    0.232E-02
DAV:  13    -0.138403370945E+04    0.93287E-06   -0.80911E-05  2360   0.627E-02
   1 F= -.13840337E+04 E0= -.13840337E+04  d E =-.778542E-28
```

VASP's list of core levels for the supercell without the hole has it at -47.5439 eV. So the hole adds (-1384.034) − (-1393.288) + (-47.544) + 0.380 = -37.910 eV to the level's depth.

A hole in At1's 4f shell, on a 2×2×2 mesh. The settings with the hole are below, and then the last cycles without it and with it.

```
ENCUT = 450
LREAL = Auto
NBANDS = 206
ISMEAR = 0
SIGMA = 0.03
METAGGA = R2SCAN
ICORELEVEL = 2
CLNT = 2
CLN = 4
CLL = 3
CLZ = 1
NELECT = 396.0

       N       E                     dE             d eps       ncg     rms          rms(c)
DAV:   6    -0.139328767644E+04    0.14976E-04   -0.61085E-04  4224   0.237E-01    0.393E-02
DAV:   7    -0.139328767710E+04   -0.65895E-06   -0.58889E-05  2176   0.143E-01
   1 F= -.13932877E+04 E0= -.13932877E+04  d E =-.595442E-23
the core state eigenenergies are
  12-  1s -96120.0688  2s -17466.8498  2p -14860.2688  3s  -4279.2268  3p  -3538.0309
       3d  -2819.6659  4s  -1016.4816  4p   -772.6211  4d   -501.2385  4f   -204.5458
       5s   -188.2821  5p   -117.5890

       N       E                     dE             d eps       ncg     rms          rms(c)
DAV:  12    -0.166968667091E+04   -0.35129E-04   -0.10870E-04  2480   0.884E-02    0.170E-02
DAV:  13    -0.166968666924E+04    0.16782E-05   -0.61818E-05  2280   0.720E-02
   1 F= -.16696867E+04 E0= -.16696867E+04  d E =-.497508E-17
```

VASP's list of core levels for the supercell without the hole has it at -204.5458 eV. So the hole adds (-1669.687) − (-1393.288) + (-204.546) + 0.380 = -480.565 eV to the level's depth.

| Site | Depth (eV) | Hole taken from | What it adds (eV) | Sum (eV) |
| --- | --- | --- | --- | --- |
| Mg1 | 48.324 | Mg1 | -37.910 | 10.415 |
| At1 | 205.325 | At1 | -480.565 | -275.240 |

### Shifts

The mean of Mg's sums in MgAl2At8, weighted by atoms, is 10.711 eV. So Mg1's line lies at 11.274 − (10.711) = +0.56 eV from it. The column without the hole is the same difference of the depths alone, and the error bar is how much that changes in LAK.

| Element | Reference | Mean of its sums (eV) |
| --- | --- | --- |
| Mg | MgAl2At8 | 10.711 |
| Al | MgAl2At8 | -0.964 |
| At | MgAl2At8 | -275.007 |

| Line | Phase | Site | Atoms | Reference | Shift (eV) | That shell's level, without the hole (eV) | Own hole |
| --- | --- | --- | --- | --- | --- | --- | --- |
| Mg 2p | S5 | Mg1 | 1 | MgAl2At8 | +0.56 ± 0.01 | +0.51 | no |
| Mg 2p | S5 | Mg2 | 1 | MgAl2At8 | +0.60 ± 0.01 | +0.54 | no |
| Mg 2p | S5 | Mg3 | 1 | MgAl2At8 | +0.58 ± 0.01 | +0.52 | no |
| Mg 2p | S5 | Mg4 | 1 | MgAl2At8 | +0.59 ± 0.01 | +0.53 | yes |
| Mg 2p | MgAl2At8 | Mg1 | 1 | MgAl2At8 | +0.00 ± <0.01 | +0.00 | no |
| Mg 2p | MgAl2At8 | Mg2 | 1 | MgAl2At8 | +0.00 ± <0.01 | +0.00 | yes |
| Mg 2p | MgAt2 | Mg1 | 1 | MgAl2At8 | -0.30 ± 0.02 | -0.33 | yes |
| Al 2p | S5 | Al1 | 1 | MgAl2At8 | +0.60 ± 0.02 | +0.59 | no |
| Al 2p | S5 | Al2 | 1 | MgAl2At8 | +0.60 ± 0.02 | +0.59 | no |
| Al 2p | S5 | Al3 | 1 | MgAl2At8 | +0.59 ± 0.02 | +0.59 | yes |
| Al 2p | S5 | Al4 | 1 | MgAl2At8 | +0.59 ± 0.02 | +0.58 | no |
| Al 2p | MgAl2At8 | Al1 | 1 | MgAl2At8 | +0.00 ± <0.01 | +0.00 | no |
| Al 2p | MgAl2At8 | Al2 | 1 | MgAl2At8 | +0.00 ± <0.01 | +0.00 | no |
| Al 2p | MgAl2At8 | Al3 | 1 | MgAl2At8 | +0.00 ± <0.01 | +0.00 | no |
| Al 2p | MgAl2At8 | Al4 | 1 | MgAl2At8 | +0.00 ± <0.01 | +0.00 | yes |
| At 4f | S5 | At1 | 1 | MgAl2At8 | +0.09 ± 0.02 | +0.03 | no |
| At 4f | S5 | At2 | 1 | MgAl2At8 | +0.36 ± 0.03 | +0.34 | no |
| At 4f | S5 | At3 | 1 | MgAl2At8 | +0.61 ± 0.01 | +0.61 | no |
| At 4f | S5 | At4 | 1 | MgAl2At8 | +0.63 ± 0.01 | +0.62 | no |
| At 4f | S5 | At5 | 1 | MgAl2At8 | +0.36 ± 0.03 | +0.34 | no |
| At 4f | S5 | At6 | 1 | MgAl2At8 | +0.62 ± 0.01 | +0.62 | no |
| At 4f | S5 | At7 | 1 | MgAl2At8 | +0.09 ± 0.02 | +0.03 | no |
| At 4f | S5 | At8 | 1 | MgAl2At8 | +1.14 ± 0.03 | +1.23 | no |
| At 4f | S5 | At9 | 1 | MgAl2At8 | +0.36 ± 0.03 | +0.34 | yes |
| At 4f | S5 | At10 | 1 | MgAl2At8 | +0.61 ± 0.01 | +0.61 | no |
| At 4f | S5 | At11 | 1 | MgAl2At8 | +0.08 ± 0.02 | +0.03 | no |
| At 4f | S5 | At12 | 1 | MgAl2At8 | +1.14 ± 0.03 | +1.24 | no |
| At 4f | S5 | At13 | 1 | MgAl2At8 | +0.61 ± <0.01 | +0.61 | no |
| At 4f | S5 | At14 | 1 | MgAl2At8 | +0.63 ± <0.01 | +0.62 | yes |
| At 4f | S5 | At15 | 1 | MgAl2At8 | +1.15 ± 0.03 | +1.24 | yes |
| At 4f | S5 | At16 | 1 | MgAl2At8 | +0.63 ± <0.01 | +0.62 | no |
| At 4f | S5 | At17 | 1 | MgAl2At8 | +0.08 ± 0.02 | +0.03 | yes |
| At 4f | S5 | At18 | 1 | MgAl2At8 | +0.36 ± 0.03 | +0.34 | no |
| At 4f | S5 | At19 | 1 | MgAl2At8 | +1.14 ± 0.03 | +1.23 | no |
| At 4f | S5 | At20 | 1 | MgAl2At8 | +0.61 ± <0.01 | +0.61 | no |
| At 4f | MgAl2At8 | At1 | 1 | MgAl2At8 | -0.33 ± 0.01 | -0.36 | no |
| At 4f | MgAl2At8 | At2 | 1 | MgAl2At8 | -0.33 ± 0.01 | -0.37 | yes |
| At 4f | MgAl2At8 | At3 | 1 | MgAl2At8 | -0.33 ± 0.01 | -0.36 | no |
| At 4f | MgAl2At8 | At4 | 1 | MgAl2At8 | -0.32 ± 0.01 | -0.36 | no |
| At 4f | MgAl2At8 | At5 | 1 | MgAl2At8 | +0.15 ± <0.01 | +0.16 | no |
| At 4f | MgAl2At8 | At6 | 1 | MgAl2At8 | +0.15 ± <0.01 | +0.17 | yes |
| At 4f | MgAl2At8 | At7 | 1 | MgAl2At8 | +0.14 ± <0.01 | +0.16 | no |
| At 4f | MgAl2At8 | At8 | 1 | MgAl2At8 | +0.15 ± <0.01 | +0.16 | no |
| At 4f | MgAl2At8 | At9 | 1 | MgAl2At8 | +0.11 ± <0.01 | +0.13 | no |
| At 4f | MgAl2At8 | At10 | 1 | MgAl2At8 | +0.11 ± <0.01 | +0.12 | no |
| At 4f | MgAl2At8 | At11 | 1 | MgAl2At8 | +0.11 ± <0.01 | +0.12 | no |
| At 4f | MgAl2At8 | At12 | 1 | MgAl2At8 | +0.10 ± <0.01 | +0.11 | no |
| At 4f | MgAl2At8 | At13 | 1 | MgAl2At8 | +0.07 ± 0.01 | +0.08 | no |
| At 4f | MgAl2At8 | At14 | 1 | MgAl2At8 | +0.07 ± 0.01 | +0.08 | no |
| At 4f | MgAl2At8 | At15 | 1 | MgAl2At8 | +0.07 ± 0.01 | +0.08 | no |
| At 4f | MgAl2At8 | At16 | 1 | MgAl2At8 | +0.06 ± 0.01 | +0.08 | no |
| At 4f | MgAt2 | At1 | 2 | MgAl2At8 | -0.23 ± 0.04 | -0.20 | yes |

The spacing of two elements' lines needs no valence top, and no correction for images while both holes stay compact, so its change from a competing phase is the surer mark. Its error bar is how much the same change, taken from the depths alone, differs in LAK.

| Lines | Phase | Competing phase | Difference of the mean sums (eV) | The same in the competing phase (eV) | Change (eV) |
| --- | --- | --- | --- | --- | --- |
| Al 2p − Mg 2p | S5 | MgAl2At8 | -11.662 | -11.675 | +0.01 ± 0.01 |
| At 4f − Mg 2p | S5 | MgAl2At8 | -285.735 | -285.718 | -0.02 ± <0.01 |
| At 4f − Mg 2p | S5 | MgAt2 | -285.735 | -285.655 | -0.08 ± 0.02 |
| At 4f − Al 2p | S5 | MgAl2At8 | -274.073 | -274.043 | -0.03 ± 0.02 |

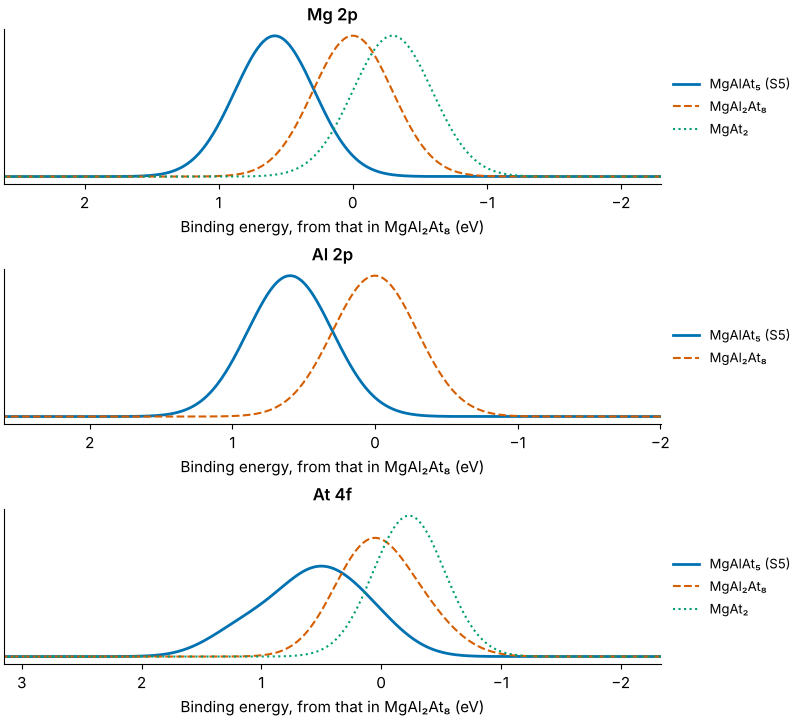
The core-level photoemission lines of MgAlAt5 (S5) and of its competing phases, with a core hole, in r²SCAN. Each crystal's energies are counted from its own valence top, or Fermi level if it has no gap, so unless both are metals, an offset between two crystals' lines includes the difference between those zeros. Each panel's zero is the mean line of the phase that its axis names. Lines are drawn 0.7 eV wide, without spin–orbit partners or satellites.

Each is the whole time from the start to the converged result. Like runs can differ several times over from one machine to another.

```
```

## Surface energies, cleavage and equilibrium shape of MgAlAt₅, polymorph S5

### Set-up

The slabs are cut from polymorph S5, as DFT relaxed it. Miller indices refer to the conventional P1 cell with a = 7.386, b = 8.731 and c = 18.065 Å, α = 83.0°, β = 85.9° and γ = 90.0°.

A face's energy γ is what it costs to make a unit of its area, found from a slab with two faces: γ = (E_slab − N e_crystal)/2A, where the slab has N atoms and A is the area of one side. It sets which faces a crystal shows, where it cleaves, and how much small particles or thin films pay for their surface.

The many faces and cuts are ranked first in PET-MAD, an open machine-learned potential trained on r²SCAN, with the D3 dispersion correction added. The faces tried are the lattice's densest planes and those whose planes of atoms lie furthest apart. Each is cut between every two planes of atoms, through a plane whose atoms can be shared between the two sides, and along the path that breaks the weakest bonds, which needn't be flat. Every slab has the crystal's own composition. The lowest cuts are relaxed with their middle held, first in their own symmetry and then after a random shake of 0.1 Å.

### The ranking in PET-MAD

| Face | Spacing of lattice planes (Å) | Widest empty space between planes of atoms (Å) | Faces of its kind, with their opposites |
| --- | --- | --- | --- |
| (001) | 17.88 | 3.57 | 2 |
| (010) | 8.66 | 0.58 | 2 |
| (011) | 8.20 | 0.57 | 2 |
| (0 1 −1) | 7.45 | 0.91 | 2 |
| (100) | 7.37 | 0.86 | 2 |
| (101) | 6.99 | 0.87 | 2 |
| (1 0 −1) | 6.65 | 0.71 | 2 |
| (012) | 6.64 | 0.43 | 2 |
| (102) | 5.90 | 1.20 | 2 |
| (0 1 −2) | 5.87 | 0.41 | 2 |
| (041) | 2.18 | 2.00 | 2 |
| (321) | 2.15 | 1.91 | 2 |
| (3 −2 0) | 2.14 | 1.90 | 2 |
| (128) | 2.05 | 1.47 | 2 |

For the cuts that were relaxed the program returned the following, with energies in J/m². Each relaxation has at most 90 steps, and a shake is kept only if it gains over 0.02 J/m² and 4%. A result is rejected if an atom moves over 3 Å, atoms come too close, the slab swells by 2.4 Å or its surface energy falls below −0.03 J/m², which may also drop a real reconstruction. Broken bonds are counted for one surface cell, whose area is given. A bond's cutoff is put in the widest gap among that pair's distances in the crystal, between 1.15 and 1.4 times the shortest, which gives 3.25 Å for Al–At and 3.83 Å for Mg–At.

| Face | Atoms | Area (Å²) | Like sides | Broken bonds | Largest move (Å) | As cut | Relaxed | Shaken |
| --- | --- | --- | --- | --- | --- | --- | --- | --- |
| (001) | 28 | 64.5 | no | none | 0.11 | 0.092 | 0.091 | 0.091 |
| (001) | 28 | 64.5 | no | none | 0.10 | 0.094 | 0.093 | 0.093 |
| (0 1 −2) | 56 | 196.4 | no | 4 Mg–At | 0.60 | 0.185 | 0.148 | 0.148 |
| (0 1 −1) | 56 | 154.8 | no | 4 Mg–At | 0.64 | 0.202 | 0.153 | 0.153 |
| (011) | 56 | 140.6 | no | 4 Mg–At | 0.62 | 0.207 | 0.155 | 0.155 |
| (012) | 56 | 173.6 | no | 4 Mg–At | 0.62 | 0.196 | 0.156 | 0.156 |
| (0 1 −1) | 56 | 154.8 | no | 4 Mg–At | 0.63 | 0.204 | 0.157 | 0.157 |
| (010) | 56 | 133.1 | no | 4 Mg–At | 0.64 | 0.217 | 0.162 | 0.162 |
| (010) | 56 | 133.1 | no | 4 Mg–At, 2 Al–At | 0.89 | 0.311 | 0.181 | 0.181 |
| (010) | 56 | 133.1 | no | 2 Al–At, 4 Mg–At | 0.93 | 0.309 | 0.182 | 0.182 |
| (101) | 112 | 330.0 | no | 4 Al–At, 8 Mg–At | 1.83 | 0.303 | 0.184 | 0.184 |
| (101) | 56 | 165.0 | no | 2 Al–At, 4 Mg–At | 1.83 | 0.303 | 0.184 | 0.184 |
| (010) | 56 | 133.1 | no | 4 Mg–At, 2 Al–At | 0.91 | 0.312 | 0.184 | 0.184 |
| (012) | 112 | 347.2 | no | 10 Mg–At | 1.36 | 0.259 | 0.186 | 0.186 |
| (101) | 112 | 330.0 | no | 4 Al–At, 8 Mg–At | 1.77 | 0.305 | 0.186 | 0.186 |
| (101) | 56 | 165.0 | no | 2 Al–At, 4 Mg–At | 1.77 | 0.305 | 0.186 | 0.186 |
| (100) | 56 | 156.5 | no | 2 Al–At, 4 Mg–At | 2.17 | 0.329 | 0.192 | 0.192 |
| (0 1 −1) | 112 | 309.7 | no | 10 Mg–At | 1.21 | 0.275 | 0.195 | 0.195 |
| (011) | 112 | 281.2 | no | 10 Mg–At | 1.19 | 0.291 | 0.205 | 0.205 |
| (102) | 56 | 195.6 | no | 2 Al–At, 4 Mg–At | 1.83 | 0.282 | 0.206 | 0.206 |
| (100) | 56 | 156.5 | no | 2 Al–At, 4 Mg–At | 2.15 | 0.326 | 0.234 | 0.211 |
| (100) | 56 | 156.5 | no | 2 Al–At, 4 Mg–At | 0.56 | 0.310 | 0.212 | 0.212 |
| (1 0 −1) | 56 | 173.5 | no | 4 Mg–At, 2 Al–At | 0.58 | 0.300 | 0.213 | 0.213 |
| (100) | 56 | 156.5 | no | 2 Al–At, 4 Mg–At | 1.20 | 0.323 | 0.216 | 0.216 |
| (102) | 56 | 195.6 | no | 2 Al–At, 4 Mg–At | 1.32 | 0.290 | 0.221 | 0.221 |
| (101) | 56 | 165.0 | no | 4 Mg–At, 2 Al–At | 0.89 | 0.317 | 0.223 | 0.223 |
| (012) | 56 | 173.6 | no | 5 Mg–At | 1.33 | 0.282 | 0.224 | 0.224 |
| (3 −2 0) | 140 | 537.9 | no | 6 Al–At, 16 Mg–At | 1.13 | 0.320 | 0.225 | 0.225 |
| (1 0 −1) | 56 | 173.5 | no | 2 Al–At, 4 Mg–At | 2.56 | 0.322 | 0.226 | 0.226 |
| (012) | 56 | 173.6 | no | 5 Mg–At | 1.42 | 0.285 | 0.228 | 0.228 |
| (321) | 140 | 537.7 | no | 6 Al–At, 16 Mg–At | 2.03 | 0.324 | 0.234 | 0.234 |
| (0 1 −1) | 56 | 154.8 | no | 5 Mg–At | 1.12 | 0.300 | 0.234 | 0.234 |
| (3 −2 0) | 140 | 537.9 | no | 6 Al–At, 16 Mg–At | 2.04 | 0.324 | 0.235 | 0.235 |
| (0 1 −1) | 56 | 154.8 | no | 5 Mg–At | 1.11 | 0.301 | 0.236 | 0.236 |
| (1 0 −1) | 112 | 347.0 | no | 12 Mg–At, 4 Al–At | 1.18 | 0.391 | 0.241 | 0.241 |
| (1 0 −1) | 56 | 173.5 | no | 6 Mg–At, 2 Al–At | 1.18 | 0.391 | 0.241 | 0.241 |
| (321) | 140 | 537.7 | no | 6 Al–At, 16 Mg–At | 2.01 | 0.328 | 0.247 | 0.247 |
| (3 −2 0) | 140 | 537.9 | no | 8 Al–At, 16 Mg–At | 1.03 | 0.373 | 0.247 | 0.247 |
| (011) | 56 | 140.6 | no | 5 Mg–At | 1.02 | 0.317 | 0.248 | 0.248 |
| (011) | 56 | 140.6 | no | 5 Mg–At | 1.02 | 0.322 | 0.253 | 0.253 |
| (0 1 −2) | 56 | 196.4 | no | 1 Al–At, 6 Mg–At | 2.72 | 0.347 | 0.253 | 0.253 |
| (041) | 140 | 528.3 | no | 8 Al–At, 16 Mg–At | 1.75 | 0.413 | 0.270 | 0.270 |
| (321) | 140 | 537.7 | no | 16 Mg–At, 6 Al–At | 1.86 | 0.326 | 0.276 | 0.276 |
| (0 1 −2) | 56 | 196.4 | no | 1 Al–At, 6 Mg–At | 0.65 | 0.349 | 0.278 | 0.278 |
| (102) | 56 | 195.6 | no | 4 Mg–At, 4 Al–At | 2.33 | 0.436 | 0.296 | 0.296 |
| (102) | 56 | 195.6 | no | 4 Mg–At, 4 Al–At | 2.35 | 0.437 | 0.296 | 0.296 |
| (0 1 −2) | 112 | 392.7 | no | 3 Al–At, 12 Mg–At | 2.27 | 0.401 | 0.301 | 0.301 |
| (128) | 140 | 563.0 | no | 8 Al–At, 16 Mg–At | 2.38 | 0.500 | 0.324 | rejected |
| (041) | 140 | 528.3 | no | 11 Al–At, 16 Mg–At | 1.67 | 0.471 | 0.344 (cut to 40 steps, as more were rejected) | rejected |
| (128) | 140 | 563.0 | no | 11 Al–At, 16 Mg–At | 2.23 | 0.545 | 0.366 (cut to 40 steps, as more were rejected) | rejected |
| (001) | 28 | 64.5 | no | 1 Al–At | 0.93 | 0.516 | 0.481 | 0.481 |
| (001) | 28 | 64.5 | no | 1 Al–At | 0.93 | 0.516 | 0.482 | 0.482 |

A face's best cut is its lowest, though a tie within 5% goes to one with like sides, and then to the one with fewest atoms.

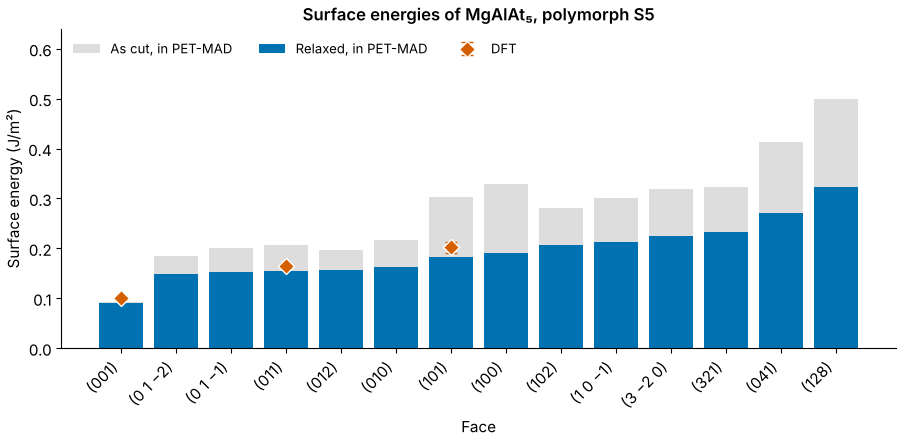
The energy of each face's best cut, before and after relaxing in PET-MAD, and in DFT for the faces that were run there, with their numerical errors where those are larger than the markers.

### The equilibrium shape

By Wulff's construction, the shape of least surface energy for its volume has each face at a distance from the centre in proportion to its γ. A face whose plane lies outside the others' doesn't appear. Where a slab's sides differ, both get their mean energy.

| Face | γ (J/m²) | Share of the area |
| --- | --- | --- |
| (001) | 0.091 | 40% |
| (0 1 −2) | 0.148 | 2% |
| (0 1 −1) | 0.153 | 10% |
| (011) | 0.155 | 14% |
| (012) | 0.156 | 2% |
| (010) | 0.162 | 6% |
| (101) | 0.184 | 12% |
| (100) | 0.192 | 12% |
| (102) | 0.206 | none |
| (1 0 −1) | 0.213 | none |
| (3 −2 0) | 0.225 | 2% |
| (321) | 0.234 | 1% |
| (041) | 0.270 | none |
| (128) | 0.324 | none |

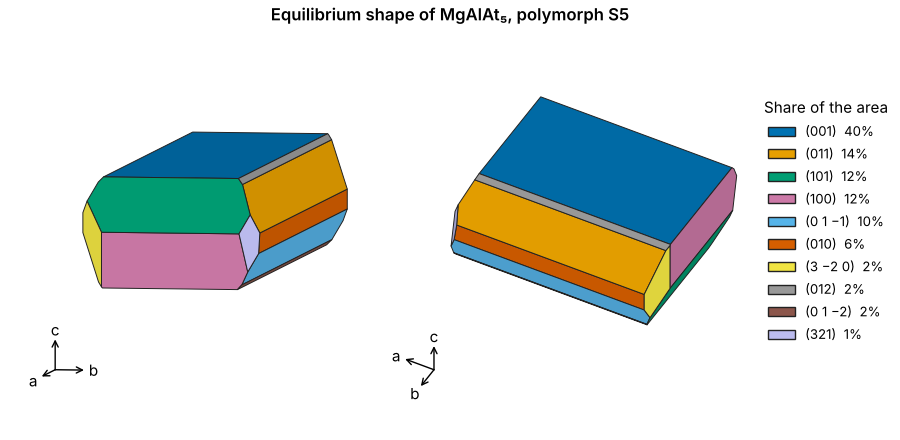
The equilibrium shape by Wulff's construction from PET-MAD's surface energies, seen from two directions. Faces that symmetry makes equal share a colour with their opposites, and the arrows are the cell's edges.

The mean over the area is Σ share × γ = 0.139 J/m², and the faces' spread about it is 30% of that. With the distances in units of γ, the shape has an area of 0.4269 and a volume of 0.0198, so its shape factor A/V^(2/3) is 5.83, against (36π)^(1/3) = 4.84 for a sphere. The crystal has 41.19 Å³ an atom, so a particle whose volume is that of a cube of side L has a surface energy per atom of 8.68 meV/Å² × 5.83 × 41.19 Å³/L, which is 42 meV for 5 nm, 10 meV for 20 nm and 2 meV for 100 nm.

### Slabs in DFT

The faces (001), (011) and (101) are calculated in r²SCAN+rVV10, in VASP with a 600 eV cutoff. Each run starts from PET-MAD's slab. After each DFT point, the next geometry is the least of PET-MAD's energy with its slope corrected to DFT's forces, within 0.2 Å.

#### The (001) face

The slab has 28 atoms in 1 repeat of the crystal, and as cut is 14.3 Å thick between its outermost atoms, with 14.5 Å of vacuum. Its surface cell is 7.386 by 8.731 Å at 90.0°, with an area of 64.49 Å², and its k-mesh is 3×2×1. The cut breaks no bond of the crystal's first shells. Its two sides differ, so a dipole correction is applied, and the energy is the mean of the two. The 6 atoms nearest the middle are held.

The crystal itself is calculated first, in a cell with the same surface vectors and a 3×2×1 mesh, so that errors of the mesh cancel. VASP printed:

```
  FREE ENERGIE OF THE ION-ELECTRON SYSTEM (eV)
  ---------------------------------------------------
  free  energy   TOTEN  =     -1246.20399943 eV

  energy  without entropy=    -1246.20399943  energy(sigma->0) =    -1246.20399943

 POSITION                                       TOTAL-FORCE (eV/Angst)
 -----------------------------------------------------------------------------------
      1.26661      6.26082      3.53933         0.001716     -0.003674     -0.000803
      1.26669      1.89074      3.53803         0.001921      0.001778     -0.001473
      4.97179      8.43700      3.55625        -0.000330     -0.000577     -0.000283
      4.94611      4.08043      3.52669        -0.000064      0.001127      0.002504
      3.67561      6.35674     10.05560        -0.006970     -0.001508     -0.016286
      7.56536      8.37408     14.93138         0.004225      0.002261      0.001984
      7.36759      4.01817     10.04586         0.005200     -0.000358     -0.002389
      3.88042      1.98576     14.92698        -0.015833     -0.012689     -0.000105
      3.75884      6.18311     12.59623         0.010428      0.003426     -0.003438
      2.60662      8.42273      8.88752         0.001335     -0.005286      0.000365
      6.18666      6.27515      1.81368         0.003590     -0.009063     -0.016714
      2.49888      8.43175      1.82681        -0.002340      0.005471     -0.008517
      1.23766      6.30236     16.09804         0.005907      0.010303     -0.004170
      7.42764      4.08246      5.24619        -0.009431      0.010592      0.023537
      7.47706      8.54267     12.38938        -0.004279     -0.005094      0.011496
      2.51099      4.11095      8.90460         0.006783      0.009006      0.008901
      4.94509      4.05140     16.09235         0.005877      0.000199      0.005254
      3.73371      6.24830      5.26740        -0.000186     -0.008798      0.022162
      7.45881      4.17539     12.58793        -0.001056     -0.010729     -0.007327
      6.20768      6.27629      8.92302         0.003679     -0.003129     -0.010767
      2.49415      4.07362      1.78475         0.010729     -0.000937      0.000721
      6.18588      1.88313      1.80916         0.009122      0.004639     -0.017048
      5.03535      8.46553     16.07089         0.003070      0.012062     -0.009995
      3.72636      1.89737      5.27784        -0.000833      0.011296      0.003248
      3.78369      1.81361     12.38686        -0.003664      0.011278     -0.003538
      6.29435      1.96632      8.85932        -0.000635     -0.007036      0.015653
      1.35638     10.61905     16.07225        -0.026800     -0.007115     -0.006986
      7.42604      8.44570      5.29267        -0.001164     -0.007442      0.014012
 -----------------------------------------------------------------------------------
    total drift:                                0.000680     -0.000213     -0.006525
```

Its 28 atoms have −1246.2040 eV, or −44.50729 eV each, and its largest force is 0.029 eV/Å. Those leftover forces are taken off the slab's, and the work that they do is added back to its energy, so that only the face moves the atoms.

The slab's point 1:

```
       N       E                     dE             d eps       ncg     rms          rms(c)
DAV:   1    -0.124539091480E+04   -0.12454E+04   -0.57007E+00  2200   0.107E+01    0.255E+00
DAV:   2    -0.124540923334E+04   -0.18319E-01   -0.59024E-01  2984   0.464E+00    0.269E+00
DAV:   3    -0.124542975584E+04   -0.20523E-01   -0.33189E-02  2936   0.107E+00    0.352E+00
DAV:   4    -0.124538261250E+04    0.47143E-01   -0.13765E-01  2680   0.134E+00    0.183E+00
DAV:   5    -0.124538746277E+04   -0.48503E-02   -0.54328E-02  3128   0.102E+00    0.145E+00
DAV:   6    -0.124538642391E+04    0.10389E-02   -0.54198E-03  2704   0.418E-01    0.142E+00
DAV:   7    -0.124538576319E+04    0.66072E-03   -0.28913E-03  2696   0.337E-01    0.106E+00
DAV:   8    -0.124538590606E+04   -0.14288E-03   -0.65727E-04  3008   0.140E-01    0.901E-01
DAV:   9    -0.124538594358E+04   -0.37517E-04   -0.18297E-04  2120   0.114E-01    0.572E-01
DAV:  10    -0.124538597094E+04   -0.27357E-04   -0.19794E-04  2152   0.904E-02    0.383E-01
DAV:  11    -0.124538600740E+04   -0.36464E-04   -0.89235E-05  1960   0.441E-02    0.333E-01
DAV:  12    -0.124538617535E+04   -0.16795E-03   -0.34689E-05  1504   0.506E-02    0.262E-01
DAV:  13    -0.124538660523E+04   -0.42988E-03   -0.28268E-04  1736   0.102E-01    0.592E-02
DAV:  14    -0.124538668598E+04   -0.80755E-04   -0.10276E-04  1920   0.369E-02    0.354E-02
DAV:  15    -0.124538685103E+04   -0.16505E-03   -0.28119E-05  1528   0.286E-02    0.720E-03
DAV:  16    -0.124538707177E+04   -0.22073E-03   -0.64466E-05  1456   0.271E-02    0.205E-02
DAV:  17    -0.124538720102E+04   -0.12925E-03   -0.33336E-05  1648   0.264E-02    0.104E-02
DAV:  18    -0.124538727244E+04   -0.71425E-04   -0.25728E-05  1552   0.216E-02    0.455E-03
DAV:  19    -0.124538729967E+04   -0.27222E-04   -0.15637E-05  1552   0.257E-02    0.173E-02
DAV:  20    -0.124538730772E+04   -0.80563E-05   -0.45615E-06  1360   0.168E-02
   1 F= -.12453873E+04 E0= -.12453873E+04  d E =-.111019E-20

  FREE ENERGIE OF THE ION-ELECTRON SYSTEM (eV)
  ---------------------------------------------------
  free  energy   TOTEN  =     -1245.38730772 eV

  energy  without entropy=    -1245.38730772  energy(sigma->0) =    -1245.38730772

 dipolmoment           0.000000      0.000000     -0.027486 electrons x Angstroem

 POSITION                                       TOTAL-FORCE (eV/Angst)
 -----------------------------------------------------------------------------------
      6.23326      6.28930     19.77135        -0.009509     -0.002291     -0.021432
      2.53757      4.09847     19.76103         0.007440     -0.002554     -0.018310
      2.55310      8.47106     19.78690        -0.006773     -0.004832     -0.025185
      6.24053      1.91615     19.78002         0.001691      0.001135     -0.017765
      7.38393      4.02461      8.47191        -0.014591     -0.029170     -0.043756
      3.69552      6.35745      8.49101        -0.037124      0.019954     -0.050765
      3.88042      1.98576     13.31766        -0.018489     -0.015386      0.012932
      0.17964      8.37408     13.32206         0.000997      0.006343      0.016419
      6.33579      2.00655      7.20439        -0.004745     -0.003700      0.028079
      2.64378      8.39341      7.25557        -0.007223     -0.002643      0.008992
      2.54705      4.08373      7.39447         0.028616      0.024318     -0.048659
      6.23918      6.30988      7.40663         0.026748     -0.008649     -0.059504
      3.75756      1.82200     10.77972         0.005893      0.000589     -0.019648
      0.06694      8.53858     10.78254         0.002248      0.002224     -0.005661
      0.03414      4.15219     11.01363         0.004657     -0.004579      0.042728
      3.72207      6.20657     11.03102         0.017524     -0.002089      0.044597
      5.03535      8.46553     14.46157         0.000543      0.016396     -0.006577
      1.35315      1.88759     14.46293        -0.033006     -0.010480     -0.006584
      4.94509      4.05140     14.48303         0.006241      0.006701      0.006667
      1.23766      6.30236     14.48872         0.006113      0.005206     -0.004268
      3.77865      6.28758     18.02196         0.004058      0.003899      0.040207
      0.07498      4.09588     18.03126         0.018665      0.007535     -0.000266
      0.08477      8.48060     18.05178         0.000546     -0.015715      0.027022
      3.76948      1.90370     18.05297         0.007631      0.006718      0.008669
      1.31969      6.27378     21.48983        -0.008727      0.025048      0.020485
      5.01252      8.47027     21.51100        -0.003761     -0.025738      0.025569
      5.00394      4.09836     21.49151         0.000281      0.022287      0.015024
      1.31242      1.93099     21.50754         0.004059     -0.020526      0.030989
 -----------------------------------------------------------------------------------
    total drift:                                0.000070     -0.001256      0.015372
```

The slab's point 2, which is its lowest:

```
       N       E                     dE             d eps       ncg     rms          rms(c)
DAV:   1    -0.124445945235E+04   -0.12445E+04   -0.32360E+02  2632   0.737E+01    0.221E+00
DAV:   2    -0.124536738708E+04   -0.90793E+00   -0.93915E+00  2952   0.123E+01    0.464E-01
DAV:   3    -0.124539280792E+04   -0.25421E-01   -0.27288E-01  3208   0.252E+00    0.384E-01
DAV:   4    -0.124539378893E+04   -0.98101E-03   -0.12498E-02  3040   0.583E-01    0.356E-01
DAV:   5    -0.124539393894E+04   -0.15001E-03   -0.39565E-03  2864   0.476E-01    0.164E-01
DAV:   6    -0.124539483514E+04   -0.89619E-03   -0.35997E-03  2848   0.367E-01    0.785E-02
DAV:   7    -0.124539467050E+04    0.16464E-03   -0.74489E-04  2712   0.174E-01    0.477E-02
DAV:   8    -0.124539462028E+04    0.50215E-04   -0.17760E-04  2560   0.681E-02    0.294E-02
DAV:   9    -0.124539460600E+04    0.14287E-04   -0.48129E-05  2184   0.466E-02    0.164E-02
DAV:  10    -0.124539461208E+04   -0.60892E-05   -0.69028E-05  2360   0.456E-02
   1 F= -.12453946E+04 E0= -.12453946E+04  d E =-.244573E-17

  FREE ENERGIE OF THE ION-ELECTRON SYSTEM (eV)
  ---------------------------------------------------
  free  energy   TOTEN  =     -1245.39461208 eV

  energy  without entropy=    -1245.39461208  energy(sigma->0) =    -1245.39461208

 dipolmoment           0.000000      0.000000     -0.017117 electrons x Angstroem

 POSITION                                       TOTAL-FORCE (eV/Angst)
 -----------------------------------------------------------------------------------
      6.23049      6.28135     19.78377         0.001070      0.000493      0.014205
      2.54155      4.09105     19.78551         0.001422      0.002066      0.009024
      2.55157      8.46853     19.79924         0.002747     -0.003672      0.010571
      6.24344      1.91383     19.80549         0.000468     -0.001989      0.010276
      7.38103      4.02296      8.44029         0.008904     -0.001432     -0.002123
      3.68794      6.36800      8.46063        -0.002808      0.002229     -0.019623
      3.88042      1.98576     13.31766        -0.015548     -0.013704     -0.004678
      0.17964      8.37408     13.32206         0.003769      0.003595     -0.001254
      6.32053      1.99351      7.20845         0.000846     -0.010303      0.018873
      2.62870      8.41875      7.26077         0.002150     -0.002994      0.006007
      2.53377      4.11574      7.32108        -0.000415      0.008714      0.010858
      6.22827      6.29540      7.34795        -0.003701      0.000534     -0.009648
      3.78027      1.81609     10.77717        -0.004616      0.011151     -0.003958
      0.08742      8.54191     10.77993        -0.003586     -0.005661      0.012381
      0.06159      4.16189     10.98624         0.002180     -0.007805     -0.014220
      3.74838      6.19530     11.00365         0.010221      0.000725     -0.007927
      5.03535      8.46553     14.46157         0.003455      0.010377     -0.007397
      1.35315      1.88759     14.46293        -0.029473     -0.006585     -0.007583
      4.94509      4.05140     14.48303         0.007142      0.009062      0.005352
      1.23766      6.30236     14.48872         0.006458      0.004282     -0.003741
      3.77438      6.28364     18.04938         0.013555     -0.002261     -0.009197
      0.08171      4.09018     18.05545         0.006299      0.003693     -0.019690
      0.08191      8.47686     18.08045         0.005142     -0.007834     -0.024824
      3.77694      1.90357     18.07594        -0.004262      0.004658     -0.010086
      1.31849      6.27514     21.50605        -0.009427      0.005406      0.018354
      5.00976      8.45848     21.52949         0.000816     -0.004973      0.019915
      5.00732      4.09851     21.51796        -0.001203      0.007098     -0.001741
      1.31706      1.92107     21.53523        -0.001605     -0.004870      0.011874
 -----------------------------------------------------------------------------------
    total drift:                               -0.003203      0.001412     -0.022816
```

For each point the relaxation's driver returned the following. Its force is the largest on a free atom, after the crystal's are taken off.

| Point | Energy (eV) | Work added back (eV) | Largest force (eV/Å) | Surface energy (J/m²) | Expected further fall (J/m²) | Electronic cycles |
| --- | --- | --- | --- | --- | --- | --- |
| 1 | −1245.3873 | −0.0028 | 0.063 | 0.1011 | 0.0007 | 20 |
| 2 | −1245.3946 | −0.0015 | 0.012 | 0.1004 | 0.0000 | 10 |

At the lowest point, γ = (E_slab + W − N e_crystal)/2A = (−1245.3946 + (−0.0015) − 28 × (−44.50729))/(2 × 64.49) = 0.00626 eV/Å², or 0.100 J/m². PET-MAD gave 0.091. The largest force on a held atom is 0.03 eV/Å. The relaxation ends here, since the forces on free atoms are under 0.04 eV/Å.

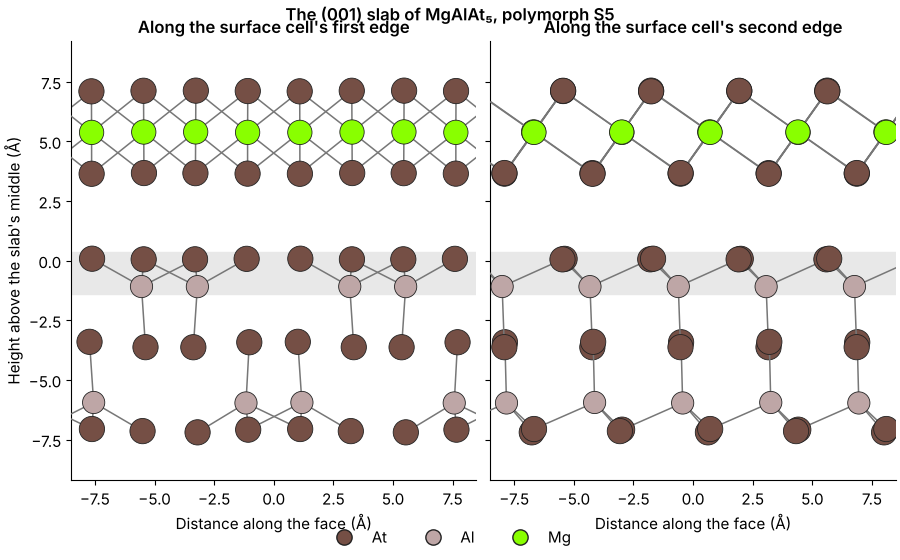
The (001) slab at its lowest point in DFT, seen edge on from two directions, with vacuum above and below. The grey band spans the atoms that were held where the crystal has them.

To test the thickness, the same cut is relaxed in PET-MAD with more repeats and a deeper skin of free atoms, in the cut's own symmetry. It returned:

| Atoms | Thickness (Å) | Energy (eV) | Crystal's energy per atom (eV) | γ (J/m²) |
| --- | --- | --- | --- | --- |
| 28 | 14.32 | −75.0208 | −2.705545 | 0.0912 |
| 56 | 32.20 | −150.7841 | −2.705545 | 0.0902 |
| 84 | 50.08 | −226.5638 | −2.705545 | 0.0872 |

To test the mesh, the first point is run again on 4×3×1, with the crystal on 4×3×2. The crystal's energy and then the slab's:

```
  FREE ENERGIE OF THE ION-ELECTRON SYSTEM (eV)
  ---------------------------------------------------
  free  energy   TOTEN  =     -1246.28309510 eV

  energy  without entropy=    -1246.28309510  energy(sigma->0) =    -1246.28309510

  FREE ENERGIE OF THE ION-ELECTRON SYSTEM (eV)
  ---------------------------------------------------
  free  energy   TOTEN  =     -1245.45572970 eV

  energy  without entropy=    -1245.45572970  energy(sigma->0) =    -1245.45572970
```

With −0.0031 eV of work added back, they give 0.1024 J/m² against 0.1011, a change of +0.0013.

Once relaxed it has At outermost. The atom that moved most is At 9, by 0.06 Å. The atoms are numbered in the order of VASP's output. In the table x and y lie in the face and z is the height above the slab's middle, all in Å. The move is from the atom's place in the crystal, and a positive outward move is away from the middle. Neighbours are counted out to the bonds' cutoffs.

| Atom | x | y | z | Move | Outward | Neighbours in the crystal, as cut and relaxed |
| --- | --- | --- | --- | --- | --- | --- |
| Mg 1 | 6.230 | 6.281 | 5.376 | 0.020 | −0.016 | 6, 6, 6 |
| Mg 2 | 2.542 | 4.091 | 5.377 | 0.029 | −0.026 | 6, 6, 6 |
| Mg 3 | 2.552 | 8.469 | 5.391 | 0.014 | −0.014 | 6, 6, 6 |
| Mg 4 | 6.243 | 1.914 | 5.397 | 0.026 | −0.024 | 6, 6, 6 |
| Al 5 | 7.381 | 4.023 | −5.968 | 0.015 | −0.004 | 4, 4, 4 |
| Al 6 | 3.688 | 6.368 | −5.947 | 0.022 | −0.014 | 4, 4, 4 |
| Al 7 | 3.880 | 1.986 | −1.090 | held |  | 4, 4, 4 |
| Al 8 | 0.180 | 8.374 | −1.086 | held |  | 4, 4, 4 |
| At 9 | 6.321 | 1.994 | −7.200 | 0.056 | +0.042 | 1, 1, 1 |
| At 10 | 2.629 | 8.419 | −7.147 | 0.028 | +0.017 | 1, 1, 1 |
| At 11 | 2.534 | 4.116 | −7.087 | 0.035 | −0.026 | 2, 2, 2 |
| At 12 | 6.228 | 6.295 | −7.060 | 0.044 | −0.034 | 2, 2, 2 |
| At 13 | 3.780 | 1.816 | −3.631 | 0.004 | 0.000 | 1, 1, 1 |
| At 14 | 0.087 | 8.542 | −3.628 | 0.004 | 0.000 | 1, 1, 1 |
| At 15 | 0.062 | 4.162 | −3.422 | 0.019 | −0.008 | 1, 1, 1 |
| At 16 | 3.748 | 6.195 | −3.404 | 0.023 | −0.017 | 1, 1, 1 |
| At 17 | 5.035 | 8.466 | 0.054 | held |  | 2, 2, 2 |
| At 18 | 1.353 | 1.888 | 0.055 | held |  | 2, 2, 2 |
| At 19 | 4.945 | 4.051 | 0.075 | held |  | 1, 1, 1 |
| At 20 | 1.238 | 6.302 | 0.081 | held |  | 1, 1, 1 |
| At 21 | 3.774 | 6.284 | 3.641 | 0.009 | −0.009 | 3, 3, 3 |
| At 22 | 0.082 | 4.090 | 3.647 | 0.028 | −0.027 | 3, 3, 3 |
| At 23 | 0.082 | 8.477 | 3.672 | 0.012 | −0.007 | 3, 3, 3 |
| At 24 | 3.777 | 1.904 | 3.668 | 0.026 | −0.024 | 3, 3, 3 |
| At 25 | 1.318 | 6.275 | 7.098 | 0.024 | −0.014 | 3, 3, 3 |
| At 26 | 5.010 | 8.458 | 7.121 | 0.013 | −0.011 | 3, 3, 3 |
| At 27 | 5.007 | 4.099 | 7.110 | 0.035 | −0.033 | 3, 3, 3 |
| At 28 | 1.317 | 1.921 | 7.127 | 0.031 | −0.031 | 3, 3, 3 |

These are the cut slab's bonds that have an atom within 2 Å of the outermost ones, with the same pairs of atoms after relaxing.

| Bond | Count | Mean and range as cut (Å) | Relaxed (Å) |
| --- | --- | --- | --- |
| Al–At | 8 | 2.676 (2.55 to 2.78) | 2.675 (2.55 to 2.78) |
| Mg–At | 24 | 3.034 (3.01 to 3.06) | 3.032 (3.01 to 3.06) |

The surface stress f is the face's pull on the crystal along it. VASP printed these stresses for the slab's lowest point and then for the crystal, where a negative one is tension. x and y are those of the coordinates above, in which the surface cell's edges are (7.386, 0.000) and (0.003, 8.731) Å.

```
  Direction    XX          YY          ZZ          XY          YZ          ZX
  in kB      -0.34747    -0.51859    -0.19916    -0.03621     0.02398     0.00948

  Direction    XX          YY          ZZ          XY          YZ          ZX
  in kB      -0.76200    -0.97653    -0.64219    -0.04972    -0.06069    -0.05919
```

With the slab's cell of 1858.3 Å³, and the 1153.2 Å³ that its atoms fill in the crystal, f = −0.01 (σ_slab V_slab − σ_crystal V_crystal)/2A in N/m. So f_xx = −0.01 × (−0.347 × 1858.3 − (−0.762) × 1153.2)/(2 × 64.49) = −0.02 N/m, and likewise f_yy = −0.01 and f_xy = 0.00. Its principal values are −0.02 and −0.01 N/m. A positive value means that the face would shrink, and each is the mean of the slab's two sides.

At point 1, one step from the lowest, the slab's stress was:

```
  Direction    XX          YY          ZZ          XY          YZ          ZX
  in kB      -0.24622    -0.56857     0.39034    -0.04916    -0.01030    -0.04964
```

That step changes a principal value by at most 0.01 N/m.

At the starting geometry the slab's stress and the crystal's on the finer mesh were:

```
  Direction    XX          YY          ZZ          XY          YZ          ZX
  in kB      -0.13524    -1.33825     0.48377    -0.04965    -0.01006    -0.01722

  Direction    XX          YY          ZZ          XY          YZ          ZX
  in kB      -0.58324    -2.24211    -0.54005    -0.05486    -0.08138    -0.01827
```

There f_xx, f_yy and f_xy are −0.03, −0.01 and 0.00 N/m on the usual mesh, and −0.03, −0.01 and 0.00 on the finer. The largest change of a principal value is 0.00 N/m.

The error bar of this face's principal stresses, in N/m, is 0.015 for the last step and 0.002 for the mesh, which combine as √(0.015² + 0.002²) = 0.015. It leaves out the thickness and the held atoms.

By Tersoff and Hamann's rule, an STM's current follows the density of the states between the Fermi level and the bias, at the tip. The tip is set to follow the density that those states have on average 2.5 Å above the outermost atom, or 8 times their largest near 5 Å if that is more. From VASP's partial densities the program returned:

| States | Window on the slab's zero (eV) | Levels in it | Density followed (e/Å³) | Lowest and highest tip (Å) | Corrugation (Å) |
| --- | --- | --- | --- | --- | --- |
| filled | −1.79 to −1.28 | 8 | 3.10e−07 | −0.83 and 2.92 | 3.75 |
| empty | 0.68 to 1.19 | 3 | 3.15e−05 | 2.28 and 2.82 | 0.54 |

The tip is kept between −2.0 and 5 Å. An image that rests on few levels depends on the k-mesh. A crystal with a gap would have to be doped, or be a thin film on a conductor, to be imaged.

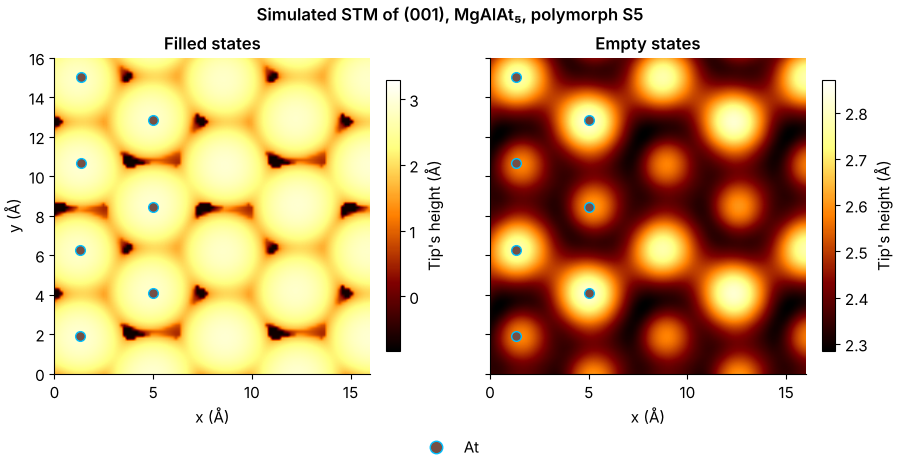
The (001) slab's upper side in a simulated constant-current STM, from its filled and empty states within 0.5 eV of the gap. Heights are from the outermost atom, and the atoms within 1.2 Å of that are marked in the left half.

#### The (011) face

The slab has 56 atoms in 2 repeats of the crystal, and as cut is 16.8 Å thick between its outermost atoms, with 14.5 Å of vacuum. Its surface cell is 7.386 by 19.077 Å at 93.8°, with an area of 140.58 Å², and its k-mesh is 3×1×1. The cut breaks 4 Mg–At bonds in each surface cell. For speed the projectors are applied in real space, here and in the crystal's run. Its two sides differ, so a dipole correction is applied, and the energy is the mean of the two. The 19 atoms nearest the middle are held.

The crystal itself is calculated first, in a cell with the same surface vectors and a 3×1×2 mesh, so that errors of the mesh cancel. VASP printed:

```
  FREE ENERGIE OF THE ION-ELECTRON SYSTEM (eV)
  ---------------------------------------------------
  free  energy   TOTEN  =     -1246.20677887 eV

  energy  without entropy=    -1246.20677887  energy(sigma->0) =    -1246.20677887

 POSITION                                       TOTAL-FORCE (eV/Angst)
 -----------------------------------------------------------------------------------
     -0.01603      1.38778      0.86265         0.001159     -0.001126     -0.003003
     -0.01273      2.88290      4.95975         0.001151      0.001791      0.001887
      3.68915      2.11729      2.91298         0.000223     -0.000178     -0.001430
      3.66670      3.64358      7.01310        -0.000755     -0.002141      0.002950
      1.11355     14.33275      3.18477        -0.004477      0.013574     -0.006567
      5.00330     10.44291      6.75016         0.003979      0.000519      0.001934
      4.80553     13.54088      0.98432         0.006054      0.000847      0.001113
      1.31836      8.25887      0.74677        -0.018565     -0.004423     -0.011013
      1.19679     11.88634      3.89187         0.009817      0.001278      0.002215
      0.04457     16.13783      4.72568         0.000384     -0.002241     -0.005405
      4.90401      3.01395      0.28502         0.004392      0.011347     -0.012072
      1.21624      3.74031      2.31566        -0.000931      0.008880      0.004191
      6.06132      8.63721      5.20337         0.006658      0.007516      0.008430
      4.86882     21.06299      7.60398        -0.011064     -0.017324      0.015570
      4.91500     12.88889      6.03784        -0.003797     -0.011777     -0.001234
     -0.05106     14.64488      0.68058         0.006341     -0.006220      0.012394
      2.38303      7.87154      3.08663         0.005525     -0.003665      0.001787
      1.17165     18.79416      1.44279        -0.000436     -0.021888     -0.003896
      4.89676     11.20643      2.00276        -0.001551      0.004156     -0.013638
      3.64563     15.36927      2.72124         0.002888      0.007989     -0.008134
      1.21474      5.27782      6.41004         0.011254     -0.002815      0.001689
      4.90647      4.50458      4.36041         0.010720      0.016757      0.000220
      2.47329      9.40366      7.22639         0.003976      0.015705      0.008952
      1.16754     20.28480      5.56191        -0.001063      0.002388      0.009112
      1.22486     13.57713      7.91825        -0.003802      0.007626      0.010258
      3.73552     16.94359      6.85344        -0.000635     -0.018748     -0.001627
      6.17681      7.14926      1.04683        -0.026159      0.005364     -0.010025
      4.86399     19.52309      3.51592        -0.001287     -0.013190     -0.004658
 -----------------------------------------------------------------------------------
    total drift:                                0.002589      0.003064      0.002379
```

Its 28 atoms have −1246.2068 eV, or −44.50738 eV each, and its largest force is 0.029 eV/Å. Those leftover forces are taken off the slab's, and the work that they do is added back to its energy, so that only the face moves the atoms.

The slab's point 1:

```
       N       E                     dE             d eps       ncg     rms          rms(c)
DAV:   1    -0.248948688380E+04   -0.24895E+04   -0.11413E+01  2168   0.109E+01    0.364E+00
DAV:   2    -0.248953971678E+04   -0.52833E-01   -0.13543E+00  2960   0.479E+00    0.380E+00
DAV:   3    -0.248957009810E+04   -0.30381E-01   -0.78614E-02  3016   0.106E+00    0.484E+00
DAV:   4    -0.248948688076E+04    0.83217E-01   -0.22557E-01  2552   0.115E+00    0.305E+00
DAV:   5    -0.248949532106E+04   -0.84403E-02   -0.12719E-01  2984   0.101E+00    0.235E+00
DAV:   6    -0.248949249530E+04    0.28258E-02   -0.18444E-02  2680   0.444E-01    0.221E+00
DAV:   7    -0.248949185455E+04    0.64076E-03   -0.54448E-03  2848   0.320E-01    0.188E+00
DAV:   8    -0.248949186334E+04   -0.87995E-05   -0.79198E-04  2208   0.872E-02    0.186E+00
DAV:   9    -0.248949169150E+04    0.17184E-03   -0.30165E-04  2336   0.830E-02    0.160E+00
DAV:  10    -0.248949135389E+04    0.33762E-03   -0.98574E-04  2360   0.145E-01    0.894E-01
DAV:  11    -0.248949129765E+04    0.56237E-04   -0.62013E-04  2072   0.776E-02    0.837E-01
DAV:  12    -0.248949124545E+04    0.52196E-04   -0.60296E-05  1544   0.430E-02    0.720E-01
DAV:  13    -0.248949112996E+04    0.11549E-03   -0.27663E-04  2040   0.721E-02    0.285E-01
DAV:  14    -0.248949120916E+04   -0.79194E-04   -0.57373E-04  1856   0.480E-02    0.170E-01
DAV:  15    -0.248949125786E+04   -0.48707E-04   -0.52583E-05  1576   0.283E-02    0.887E-02
DAV:  16    -0.248949131855E+04   -0.60682E-04   -0.18248E-05  1208   0.281E-02    0.386E-02
DAV:  17    -0.248949140746E+04   -0.88915E-04   -0.35235E-05  1312   0.242E-02    0.175E-02
DAV:  18    -0.248949149507E+04   -0.87607E-04   -0.26218E-05  1312   0.230E-02    0.361E-02
DAV:  19    -0.248949155194E+04   -0.56874E-04   -0.13283E-05  1224   0.207E-02    0.383E-02
DAV:  20    -0.248949159880E+04   -0.46859E-04   -0.97463E-06  1208   0.181E-02    0.387E-02
DAV:  21    -0.248949170256E+04   -0.10376E-03   -0.25696E-05  1312   0.188E-02    0.285E-02
DAV:  22    -0.248949175862E+04   -0.56060E-04   -0.97057E-06  1232   0.150E-02    0.147E-02
DAV:  23    -0.248949178776E+04   -0.29133E-04   -0.12481E-05  1256   0.133E-02    0.102E-02
DAV:  24    -0.248949181088E+04   -0.23123E-04   -0.58819E-06  1232   0.120E-02    0.836E-03
DAV:  25    -0.248949183919E+04   -0.28311E-04   -0.12849E-05  1280   0.108E-02    0.125E-03
DAV:  26    -0.248949184529E+04   -0.60978E-05   -0.40444E-06  1192   0.106E-02
   1 F= -.24894918E+04 E0= -.24894918E+04  d E =-.307655E-26

  FREE ENERGIE OF THE ION-ELECTRON SYSTEM (eV)
  ---------------------------------------------------
  free  energy   TOTEN  =     -2489.49184529 eV

  energy  without entropy=    -2489.49184529  energy(sigma->0) =    -2489.49184529

 dipolmoment           0.000000      0.000000      0.012284 electrons x Angstroem

 POSITION                                       TOTAL-FORCE (eV/Angst)
 -----------------------------------------------------------------------------------
      3.71038      0.84871      9.59913        -0.015132      0.066699      0.105192
      0.01438      1.36142     11.01170         0.002281     -0.005682     -0.001851
      3.68915      2.11729     13.16288         0.050159      0.021521      0.240090
     -0.01273      2.88290     15.20966        -0.005920     -0.020342     -0.009449
      3.66670      3.64358     17.26300        -0.001508      0.004255     -0.012759
     -0.02217      4.36320     19.24847        -0.000196     -0.017153     -0.057673
      3.66174      5.17052     21.43704        -0.004761     -0.013542      0.031635
     -0.05498      5.68873     22.82576         0.022837     -0.058572     -0.077187
      5.00830      7.30712      8.81461         0.022806     -0.012969      0.026949
      1.33054      8.23857     10.98711         0.015514     -0.017915      0.034351
      4.81587     13.53050     11.25505        -0.073507     -0.002426     -0.036443
      1.11355     14.33275     13.43467         0.028688      0.006383      0.039784
      5.00330     10.44291     17.00006         0.006352     -0.003896     -0.013116
      1.30263     11.24399     19.19041         0.027572      0.009544      0.007205
      4.82942     16.51941     19.42741        -0.037798     -0.008700     -0.031271
      1.12073     17.39159     21.63479        -0.030810      0.059975     -0.019110
      6.04610      5.43745      7.35360         0.036666     -0.015874     -0.056886
      4.92658      9.69435      7.92779         0.000775      0.066052     -0.049784
      1.48522      2.08983      8.42419        -0.000532     -0.022957      0.024870
      3.82616     13.90118      8.88441        -0.040582     -0.000887     -0.036071
      2.47278      6.33106      9.35143        -0.023085      0.003304     -0.074624
      4.70283     18.24560      9.45486        -0.006096     -0.018429      0.003445
      1.25133     10.56178      9.94552         0.004297      0.033315     -0.076509
      5.00230      3.19363     10.68874         0.036615     -0.090514     -0.065559
     -0.06706     14.66068     10.95440         0.073732      0.004916     -0.049833
      6.18622      7.17763     11.33283        -0.083451      0.005305     -0.009686
      1.11036     18.71556     11.88134        -0.029553      0.010219     -0.087968
      4.90689     11.17886     12.23118         0.003043     -0.006028      0.011076
      1.24299      3.71644     12.57593        -0.011064     -0.011804     -0.034110
      3.64563     15.36927     12.97115         0.014289     -0.013214     -0.011133
      2.38303      7.87154     13.33654         0.012265      0.024516      0.042381
      6.14340      0.48889     13.76583        -0.034558      0.025635     -0.063644
      1.19679     11.88634     14.14178         0.015472     -0.011594     -0.007784
      4.90647      4.50458     14.61032         0.022701      0.036011      0.099484
      0.04457     16.13783     14.97558        -0.022880     -0.014256      0.064905
      6.06132      8.63721     15.45328         0.010965     -0.002654     -0.007749
      2.44695      1.25060     15.81182         0.005010      0.018881      0.061122
      4.91500     12.88889     16.28775        -0.008259      0.006947     -0.018933
      1.21474      5.27782     16.65995         0.013281      0.002345     -0.178140
      3.73552     16.94359     17.10335         0.020735     -0.044927     -0.038363
      2.47329      9.40366     17.47629         0.015200      0.023997     -0.065789
      6.14823      2.02879     17.85388        -0.040126     -0.098610     -0.094893
      1.22486     13.57713     18.16816        -0.023788      0.023825      0.034959
      4.91890      5.99014     18.72944         0.003757      0.022258      0.027209
     -0.02678     17.58554     19.10803         0.050737      0.007961      0.016100
      6.17952     10.12435     19.48901        -0.078451      0.005515      0.026244
      2.42121      2.77836     19.85766         0.006123     -0.000672      0.048012
      4.84504     14.18732     20.45973         0.019627     -0.019877      0.056676
      1.27517      6.80791     20.52621         0.016570     -0.035592      0.079109
      3.67264     18.34933     21.13254         0.016072      0.026794      0.051350
      2.34622     10.84936     21.53580         0.022527      0.010665      0.063480
      6.01814      3.30619     21.85152        -0.006862      0.080132      0.032525
      1.14143     15.01167     22.53762         0.017383     -0.098016      0.027456
      5.08882      7.37138     22.95319         0.037125      0.012437     -0.010698
      1.43902      0.26862     23.08772        -0.028831      0.017178      0.065050
      2.20700      4.52218     24.01573        -0.043427      0.030513     -0.023643
 -----------------------------------------------------------------------------------
    total drift:                               -0.002790      0.007017      0.000045
```

The slab's point 2, which is its lowest:

```
       N       E                     dE             d eps       ncg     rms          rms(c)
DAV:   1    -0.248109490879E+04   -0.24811E+04   -0.17265E+03  2504   0.142E+02    0.673E+00
DAV:   2    -0.248900663668E+04   -0.79117E+01   -0.81051E+01  2856   0.201E+01    0.148E+00
DAV:   3    -0.248951647416E+04   -0.50984E+00   -0.54057E+00  3088   0.580E+00    0.121E+00
DAV:   4    -0.248952855959E+04   -0.12085E-01   -0.17204E-01  2952   0.121E+00    0.115E+00
DAV:   5    -0.248952611447E+04    0.24451E-02   -0.18235E-02  2744   0.419E-01    0.769E-01
DAV:   6    -0.248952973073E+04   -0.36163E-02   -0.40470E-02  2752   0.592E-01    0.231E-01
DAV:   7    -0.248953002897E+04   -0.29824E-03   -0.91685E-03  2680   0.406E-01    0.158E-01
DAV:   8    -0.248952971890E+04    0.31007E-03   -0.20287E-03  2528   0.136E-01    0.778E-02
DAV:   9    -0.248952975008E+04   -0.31185E-04   -0.31220E-04  2400   0.631E-02    0.609E-02
DAV:  10    -0.248952978300E+04   -0.32920E-04   -0.86734E-05  1840   0.500E-02    0.291E-02
DAV:  11    -0.248952981941E+04   -0.36410E-04   -0.15643E-04  2296   0.392E-02    0.103E-02
DAV:  12    -0.248952982796E+04   -0.85446E-05   -0.14924E-05  1224   0.260E-02
   1 F= -.24895298E+04 E0= -.24895298E+04  d E =-.119440E-27

  FREE ENERGIE OF THE ION-ELECTRON SYSTEM (eV)
  ---------------------------------------------------
  free  energy   TOTEN  =     -2489.52982796 eV

  energy  without entropy=    -2489.52982796  energy(sigma->0) =    -2489.52982796

 dipolmoment           0.000000      0.000000      0.018514 electrons x Angstroem

 POSITION                                       TOTAL-FORCE (eV/Angst)
 -----------------------------------------------------------------------------------
      3.70243      0.86094      9.63176        -0.004721      0.000109     -0.002606
      0.00696      1.33005     10.99001         0.005408      0.009788      0.006324
      3.68915      2.11729     13.16288         0.054709      0.022950      0.212353
     -0.01273      2.88290     15.20966         0.002942     -0.020531     -0.041731
      3.66670      3.64358     17.26300        -0.002950      0.006338      0.043315
     -0.01823      4.36033     19.23033         0.003461     -0.005945      0.004254
      3.66301      5.17241     21.49073        -0.000040      0.004525     -0.004920
     -0.05102      5.67605     22.79474        -0.000567      0.006452      0.009605
      5.03010      7.34561      8.73884         0.016759     -0.010509     -0.001638
      1.35416      8.23540     10.97086        -0.004681     -0.015339     -0.019126
      4.77821     13.55126     11.20153         0.029902      0.009219      0.012857
      1.11355     14.33275     13.43467        -0.008864      0.011227     -0.034816
      5.00330     10.44291     17.00006         0.024565     -0.004418      0.030996
      1.32274     11.25183     19.21691        -0.029197     -0.007072     -0.022129
      4.79031     16.52604     19.45036         0.006787      0.004134      0.007620
      1.08266     17.37281     21.71321        -0.006673      0.022231     -0.006304
      6.06671      5.47032      7.27446         0.009804      0.002207     -0.001112
      4.96731      9.73085      7.82524         0.000155      0.014557     -0.015781
      1.47206      2.06200      8.42541         0.010903      0.001068     -0.004995
      3.75104     13.94913      8.85164         0.008434     -0.020150     -0.001351
      2.48149      6.37028      9.25825         0.008555      0.000884      0.017718
      4.67988     18.22565      9.46337        -0.015990     -0.021940      0.000117
      1.29180     10.53419      9.86318        -0.004759      0.032082      0.008056
      5.02902      3.17786     10.65766        -0.010386      0.019639      0.001992
     -0.05983     14.64144     10.92818        -0.005639     -0.000382      0.011088
      6.17606      7.20674     11.27297        -0.026581      0.003193     -0.008263
      1.08970     18.70831     11.86897         0.010718     -0.020598      0.008197
      4.91133     11.20726     12.20167        -0.010111     -0.006198     -0.024471
      1.24548      3.69948     12.54978        -0.006348      0.019947      0.015505
      3.64563     15.36927     12.97115         0.005011     -0.018221     -0.039021
      2.38303      7.87154     13.33654        -0.018819      0.016116     -0.060881
      6.14340      0.48889     13.76583        -0.061206      0.026953     -0.063494
      1.19679     11.88634     14.14178         0.016674     -0.022735     -0.024958
      4.90647      4.50458     14.61032         0.028434      0.035700      0.076306
      0.04457     16.13783     14.97558        -0.025044     -0.017838      0.058662
      6.06132      8.63721     15.45328         0.009740      0.000005     -0.010293
      2.44695      1.25060     15.81182        -0.001079      0.023655      0.074403
      4.91500     12.88889     16.28775        -0.007969      0.012282     -0.013888
      1.21474      5.27782     16.65995         0.034404      0.004812     -0.189641
      3.73552     16.94359     17.10335         0.033244     -0.044898      0.043323
      2.47329      9.40366     17.47629         0.005148      0.065230     -0.000050
      6.14823      2.02879     17.85388        -0.052348     -0.114188     -0.077442
      1.22486     13.57713     18.16816        -0.004096      0.002562      0.067375
      4.92353      5.98558     18.75750         0.000764      0.011153     -0.023102
     -0.04806     17.60285     19.18122         0.004023      0.000696      0.009799
      6.17431     10.14779     19.50385        -0.023642     -0.001390     -0.014444
      2.41530      2.78844     19.89742         0.003440     -0.026557     -0.019857
      4.86384     14.20695     20.51864        -0.008761     -0.007968     -0.014681
      1.30050      6.80365     20.54146        -0.008071      0.013936     -0.007772
      3.63907     18.33864     21.19220         0.001984      0.012526     -0.006517
      2.35546     10.86748     21.57170         0.000643     -0.005351      0.000688
      6.00649      3.31601     21.87437         0.001812     -0.022833     -0.005894
      1.16024     14.96248     22.55606         0.001559     -0.002910      0.018465
      5.11228      7.38328     22.95093         0.013755      0.013885      0.002957
      1.40434      0.22349     23.20985        -0.003614     -0.010424      0.003924
      2.19077      4.54766     24.03972        -0.001583     -0.001667      0.015282
 -----------------------------------------------------------------------------------
    total drift:                               -0.007323      0.014834      0.003390
```

For each point the relaxation's driver returned the following. Its force is the largest on a free atom, after the crystal's are taken off.

| Point | Energy (eV) | Work added back (eV) | Largest force (eV/Å) | Surface energy (J/m²) | Expected further fall (J/m²) | Electronic cycles |
| --- | --- | --- | --- | --- | --- | --- |
| 1 | −2489.4918 | 0.0066 | 0.126 | 0.1669 | 0.0025 | 26 |
| 2 | −2489.5298 | 0.0025 | 0.029 | 0.1645 | 0.0002 | 12 |

At the lowest point, γ = (E_slab + W − N e_crystal)/2A = (−2489.5298 + (0.0025) − 56 × (−44.50738))/(2 × 140.58) = 0.01027 eV/Å², or 0.164 J/m². PET-MAD gave 0.155. The largest force on a held atom is 0.22 eV/Å. The relaxation ends here, since the forces on free atoms are under 0.04 eV/Å.

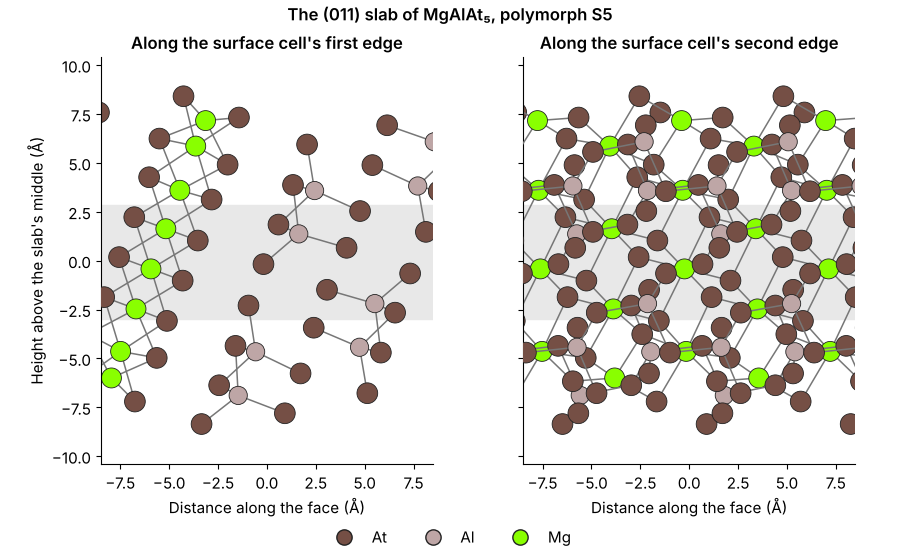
The (011) slab at its lowest point in DFT, seen edge on from two directions, with vacuum above and below. The grey band spans the atoms that were held where the crystal has them.

To test the thickness, the same cut is relaxed in PET-MAD with more repeats and a deeper skin of free atoms, in the cut's own symmetry. It returned:

| Atoms | Thickness (Å) | Energy (eV) | Crystal's energy per atom (eV) | γ (J/m²) |
| --- | --- | --- | --- | --- |
| 56 | 16.77 | −148.7999 | −2.705646 | 0.1548 |
| 84 | 24.97 | −224.5908 | −2.705646 | 0.1529 |
| 112 | 33.17 | −300.3729 | −2.705646 | 0.1515 |

Once relaxed it has At outermost. The atom that moved most is Mg 8, by 0.65 Å. The atoms are numbered in the order of VASP's output. In the table x and y lie in the face and z is the height above the slab's middle, all in Å. The move is from the atom's place in the crystal, and a positive outward move is away from the middle. Neighbours are counted out to the bonds' cutoffs.

| Atom | x | y | z | Move | Outward | Neighbours in the crystal, as cut and relaxed |
| --- | --- | --- | --- | --- | --- | --- |
| Mg 1 | 3.702 | 0.861 | −6.001 | 0.610 | −0.572 | 6, 4, 4 |
| Mg 2 | 0.007 | 1.330 | −4.643 | 0.137 | +0.123 | 6, 6, 6 |
| Mg 3 | 3.689 | 2.117 | −2.470 | held |  | 6, 6, 6 |
| Mg 4 | −0.013 | 2.883 | −0.423 | held |  | 6, 6, 6 |
| Mg 5 | 3.667 | 3.644 | 1.630 | held |  | 6, 6, 6 |
| Mg 6 | −0.018 | 4.360 | 3.598 | 0.088 | −0.086 | 6, 6, 6 |
| Mg 7 | 3.663 | 5.172 | 5.858 | 0.143 | +0.125 | 6, 6, 6 |
| Mg 8 | −0.051 | 5.676 | 7.162 | 0.650 | −0.618 | 6, 4, 4 |
| Al 9 | 5.030 | 7.346 | −6.894 | 0.125 | +0.058 | 4, 4, 4 |
| Al 10 | 1.354 | 8.235 | −4.662 | 0.050 | +0.026 | 4, 4, 4 |
| Al 11 | 4.778 | 13.551 | −4.431 | 0.044 | +0.033 | 4, 4, 4 |
| Al 12 | 1.114 | 14.333 | −2.198 | held |  | 4, 4, 4 |
| Al 13 | 5.003 | 10.443 | 1.368 | held |  | 4, 4, 4 |
| Al 14 | 1.323 | 11.252 | 3.584 | 0.017 | +0.017 | 4, 4, 4 |
| Al 15 | 4.790 | 16.526 | 3.818 | 0.023 | +0.013 | 4, 4, 4 |
| Al 16 | 1.083 | 17.373 | 6.081 | 0.096 | +0.075 | 4, 4, 4 |
| At 17 | 6.067 | 5.470 | −8.358 | 0.178 | −0.024 | 1, 1, 1 |
| At 18 | 4.967 | 9.731 | −7.807 | 0.313 | +0.259 | 1, 1, 1 |
| At 19 | 1.472 | 2.062 | −7.207 | 0.346 | +0.031 | 3, 2, 2 |
| At 20 | 3.751 | 13.949 | −6.781 | 0.052 | +0.048 | 1, 1, 1 |
| At 21 | 2.481 | 6.370 | −6.374 | 0.047 | +0.015 | 2, 2, 2 |
| At 22 | 4.680 | 18.226 | −6.169 | 0.305 | +0.187 | 3, 2, 2 |
| At 23 | 1.292 | 10.534 | −5.769 | 0.134 | +0.102 | 1, 1, 1 |
| At 24 | 5.029 | 3.178 | −4.975 | 0.240 | −0.123 | 3, 3, 3 |
| At 25 | −0.060 | 14.641 | −4.704 | 0.010 | +0.002 | 2, 2, 2 |
| At 26 | 6.176 | 7.207 | −4.360 | 0.062 | +0.024 | 2, 2, 2 |
| At 27 | 1.090 | 18.708 | −3.764 | 0.213 | −0.176 | 3, 3, 3 |
| At 28 | 4.911 | 11.207 | −3.431 | 0.053 | +0.051 | 1, 1, 1 |
| At 29 | 1.245 | 3.699 | −3.083 | 0.053 | +0.016 | 3, 3, 3 |
| At 30 | 3.646 | 15.369 | −2.661 | held |  | 2, 2, 2 |
| At 31 | 2.383 | 7.872 | −2.296 | held |  | 1, 1, 1 |
| At 32 | 6.143 | 0.489 | −1.867 | held |  | 3, 3, 3 |
| At 33 | 1.197 | 11.886 | −1.491 | held |  | 1, 1, 1 |
| At 34 | 4.906 | 4.505 | −1.022 | held |  | 3, 3, 3 |
| At 35 | 0.045 | 16.138 | −0.657 | held |  | 1, 1, 1 |
| At 36 | 6.061 | 8.637 | −0.179 | held |  | 1, 1, 1 |
| At 37 | 2.447 | 1.251 | 0.179 | held |  | 3, 3, 3 |
| At 38 | 4.915 | 12.889 | 0.655 | held |  | 1, 1, 1 |
| At 39 | 1.215 | 5.278 | 1.027 | held |  | 3, 3, 3 |
| At 40 | 3.736 | 16.944 | 1.471 | held |  | 1, 1, 1 |
| At 41 | 2.473 | 9.404 | 1.844 | held |  | 2, 2, 2 |
| At 42 | 6.148 | 2.029 | 2.221 | held |  | 3, 3, 3 |
| At 43 | 1.225 | 13.577 | 2.536 | held |  | 1, 1, 1 |
| At 44 | 4.924 | 5.986 | 3.125 | 0.032 | +0.019 | 3, 3, 3 |
| At 45 | −0.048 | 17.603 | 3.549 | 0.058 | +0.047 | 2, 2, 2 |
| At 46 | 6.174 | 10.148 | 3.871 | 0.010 | +0.004 | 2, 2, 2 |
| At 47 | 2.415 | 2.788 | 4.265 | 0.054 | +0.001 | 3, 3, 3 |
| At 48 | 4.864 | 14.207 | 4.886 | 0.073 | +0.063 | 1, 1, 1 |
| At 49 | 1.300 | 6.804 | 4.909 | 0.252 | −0.227 | 3, 3, 3 |
| At 50 | 3.639 | 18.339 | 5.560 | 0.029 | +0.018 | 2, 2, 2 |
| At 51 | 2.355 | 10.867 | 5.939 | 0.045 | +0.032 | 1, 1, 1 |
| At 52 | 6.006 | 3.316 | 6.242 | 0.235 | −0.095 | 3, 3, 3 |
| At 53 | 1.160 | 14.962 | 6.924 | 0.231 | +0.211 | 1, 1, 1 |
| At 54 | 5.112 | 7.383 | 7.318 | 0.269 | +0.137 | 3, 2, 2 |
| At 55 | 1.404 | 0.223 | 7.577 | 0.154 | +0.031 | 1, 1, 1 |
| At 56 | 2.191 | 4.548 | 8.407 | 0.402 | +0.025 | 3, 2, 2 |

These are the cut slab's bonds that have an atom within 2 Å of the outermost ones, with the same pairs of atoms after relaxing.

| Bond | Count | Mean and range as cut (Å) | Relaxed (Å) |
| --- | --- | --- | --- |
| Al–At | 8 | 2.654 (2.55 to 2.78) | 2.653 (2.55 to 2.78) |
| Mg–At | 8 | 3.035 (3.01 to 3.06) | 2.901 (2.80 to 3.04) |

The surface stress f is the face's pull on the crystal along it. VASP printed these stresses for the slab's lowest point and then for the crystal, where a negative one is tension. x and y are those of the coordinates above, in which the surface cell's edges are (7.386, 0.000) and (−1.279, 19.034) Å.

```
  Direction    XX          YY          ZZ          XY          YZ          ZX
  in kB      -0.89170    -0.05068    -0.49801     0.31504    -0.09179    -0.11089

  Direction    XX          YY          ZZ          XY          YZ          ZX
  in kB      -0.71820    -0.61286    -1.00467     0.02659    -0.03165    -0.06532
```

With the slab's cell of 4395.3 Å³, and the 2306.5 Å³ that its atoms fill in the crystal, f = −0.01 (σ_slab V_slab − σ_crystal V_crystal)/2A in N/m. So f_xx = −0.01 × (−0.892 × 4395.3 − (−0.718) × 2306.5)/(2 × 140.58) = 0.08 N/m, and likewise f_yy = −0.04 and f_xy = −0.05. Its principal values are −0.06 and 0.10 N/m. A positive value means that the face would shrink, and each is the mean of the slab's two sides.

At point 1, one step from the lowest, the slab's stress was:

```
  Direction    XX          YY          ZZ          XY          YZ          ZX
  in kB      -0.50775     0.18943     0.34915     0.36566    -0.08593    -0.02529
```

That step changes a principal value by at most 0.05 N/m.

The error bar of this face's principal stresses, in N/m, is 0.052 for the last step and 0.002 for the mesh, as tested on (001), which combine as √(0.052² + 0.002²) = 0.052. It leaves out the thickness and the held atoms.

By Tersoff and Hamann's rule, an STM's current follows the density of the states between the Fermi level and the bias, at the tip. The tip is set to follow the density that those states have on average 2.5 Å above the outermost atom, or 8 times their largest near 5 Å if that is more. From VASP's partial densities the program returned:

| States | Window on the slab's zero (eV) | Levels in it | Density followed (e/Å³) | Lowest and highest tip (Å) | Corrugation (Å) |
| --- | --- | --- | --- | --- | --- |
| filled | −2.62 to −2.11 | 8 | 8.64e−07 | −0.15 and 3.23 | 3.38 |
| empty | 0.00 to 0.51 | 5 | 1.06e−05 | −1.43 and 3.40 | 4.83 |

The tip is kept between −2.0 and 5 Å. An image that rests on few levels depends on the k-mesh. A crystal with a gap would have to be doped, or be a thin film on a conductor, to be imaged.

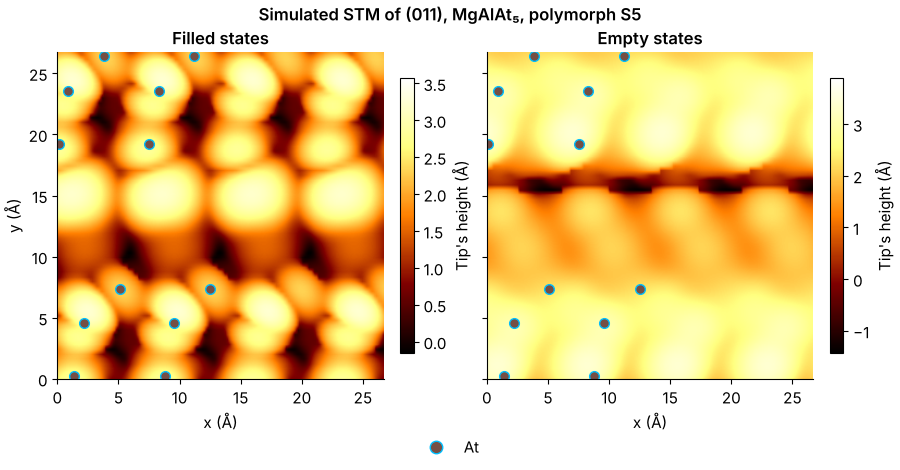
The (011) slab's upper side in a simulated constant-current STM, from its filled and empty states within 0.5 eV of the gap. Heights are from the outermost atom, and the atoms within 1.2 Å of that are marked in the left half.

#### The (101) face

The slab has 56 atoms in 2 repeats of the crystal, and as cut is 14.0 Å thick between its outermost atoms, with 14.5 Å of vacuum. Its surface cell is 8.731 by 19.025 Å at 83.3°, with an area of 164.99 Å², and its k-mesh is 2×1×1. The cut breaks 2 Al–At bonds and 4 Mg–At bonds in each surface cell. For speed the projectors are applied in real space, here and in the crystal's run. Its two sides differ, so a dipole correction is applied, and the energy is the mean of the two. The 24 atoms nearest the middle are held.

The crystal itself is calculated first, in a cell with the same surface vectors and a 2×1×3 mesh, so that errors of the mesh cancel. VASP printed:

```
  FREE ENERGIE OF THE ION-ELECTRON SYSTEM (eV)
  ---------------------------------------------------
  free  energy   TOTEN  =     -1246.21005740 eV

  energy  without entropy=    -1246.21005740  energy(sigma->0) =    -1246.21005740

 POSITION                                       TOTAL-FORCE (eV/Angst)
 -----------------------------------------------------------------------------------
      6.26129     16.51480      1.27076        -0.003193     -0.001060     -0.000004
     10.62267     16.51302      1.27194         0.001334     -0.002534      0.000282
      8.43884     15.33419      4.78200        -0.000375     -0.000538     -0.001636
      4.08226     15.31399      4.74967         0.000437      0.002092      0.000479
      4.14863      3.00776      5.65552        -0.000777     -0.014320     -0.010249
      6.16468      8.75169      3.92128        -0.000198      0.002269      0.005982
      1.80869      4.19144      2.15748         0.002053     -0.005211      0.004115
      8.50645      9.93710      0.43471        -0.013097      0.005083     -0.013379
      3.97503      5.38528      6.55505         0.001960     -0.002269      0.010191
      6.21423      2.24786      4.26579        -0.000444     -0.002110     -0.002557
      6.27744     13.29235      5.36960        -0.010239     -0.013231      0.000504
      8.43267     14.49629      1.88301         0.006037     -0.001899     -0.002896
      4.09335      9.51378      5.30017         0.006541     -0.004601      0.007105
      4.08247     18.52550      0.66386         0.010854      0.020470     -0.002503
      6.33323      6.37451      3.01652        -0.004516      0.009094     -0.002231
      1.90241      2.29440      4.18232         0.007624      0.008169      0.009989
      1.84103     10.69632      1.81803         0.005758      0.003668      0.008851
      6.24968     17.35328      4.16381        -0.008118      0.017227      0.005540
      1.96594      6.56779      3.06492        -0.011438     -0.003111     -0.001870
      4.06639      3.50375      0.69626        -0.003675     -0.012724      0.000005
      4.07455     14.45749      1.86648        -0.001624      0.000186      0.012265
      1.88542     13.28779      5.36894         0.005010     -0.014340      0.005421
      6.25519     10.64738      1.89497         0.012058     -0.008998     -0.001283
     10.63021     17.36502      4.16176         0.011500     -0.002042     -0.001276
      8.33700      5.17858      6.51246         0.012298     -0.003732     -0.006046
      8.48791      3.41496      0.75921        -0.012630      0.014441      0.002750
      8.41008      9.45154      5.40269        -0.006384     -0.000234     -0.029447
      8.44572     18.57053      0.67583        -0.006756      0.010255      0.001894
 -----------------------------------------------------------------------------------
    total drift:                                0.001357      0.000561      0.003282
```

Its 28 atoms have −1246.2101 eV, or −44.50750 eV each, and its largest force is 0.030 eV/Å. Those leftover forces are taken off the slab's, and the work that they do is added back to its energy, so that only the face moves the atoms.

The slab's point 1:

```
       N       E                     dE             d eps       ncg     rms          rms(c)
DAV:   1    -0.248813468660E+04   -0.24881E+04   -0.11003E+01  2265   0.107E+01    0.356E+00
DAV:   2    -0.248819662161E+04   -0.61935E-01   -0.12809E+00  3045   0.433E+00    0.376E+00
DAV:   3    -0.248823129315E+04   -0.34672E-01   -0.75078E-02  2955   0.101E+00    0.500E+00
DAV:   4    -0.248815234199E+04    0.78951E-01   -0.19677E-01  2715   0.135E+00    0.275E+00
DAV:   5    -0.248816135944E+04   -0.90174E-02   -0.11026E-01  3045   0.101E+00    0.200E+00
DAV:   6    -0.248815980397E+04    0.15555E-02   -0.10164E-02  2775   0.376E-01    0.200E+00
DAV:   7    -0.248815877575E+04    0.10282E-02   -0.42469E-03  2865   0.310E-01    0.153E+00
DAV:   8    -0.248815865934E+04    0.11641E-03   -0.19750E-03  2865   0.173E-01    0.124E+00
DAV:   9    -0.248815858598E+04    0.73358E-04   -0.47709E-04  2535   0.942E-02    0.854E-01
DAV:  10    -0.248815853802E+04    0.47961E-04   -0.31879E-04  2235   0.611E-02    0.499E-01
DAV:  11    -0.248815855906E+04   -0.21039E-04   -0.35455E-04  1980   0.578E-02    0.421E-01
DAV:  12    -0.248815859733E+04   -0.38270E-04   -0.52202E-05  1635   0.493E-02    0.226E-01
DAV:  13    -0.248815868292E+04   -0.85593E-04   -0.18363E-04  1875   0.384E-02    0.872E-02
DAV:  14    -0.248815874511E+04   -0.62191E-04   -0.94819E-05  1860   0.400E-02    0.271E-02
DAV:  15    -0.248815878419E+04   -0.39076E-04   -0.92760E-06  1275   0.185E-02    0.155E-02
DAV:  16    -0.248815886891E+04   -0.84719E-04   -0.21573E-05  1320   0.224E-02    0.448E-02
DAV:  17    -0.248815893891E+04   -0.70003E-04   -0.16115E-05  1335   0.180E-02    0.489E-02
DAV:  18    -0.248815896382E+04   -0.24910E-04   -0.82076E-06  1305   0.169E-02    0.462E-02
DAV:  19    -0.248815899434E+04   -0.30521E-04   -0.66914E-06  1230   0.138E-02    0.370E-02
DAV:  20    -0.248815905406E+04   -0.59722E-04   -0.13886E-05  1305   0.131E-02    0.172E-02
DAV:  21    -0.248815908062E+04   -0.26553E-04   -0.59565E-06  1290   0.115E-02    0.607E-03
DAV:  22    -0.248815909150E+04   -0.10879E-04   -0.46527E-06  1305   0.965E-03
   1 F= -.24881591E+04 E0= -.24881591E+04  d E =-.928433E-21

  FREE ENERGIE OF THE ION-ELECTRON SYSTEM (eV)
  ---------------------------------------------------
  free  energy   TOTEN  =     -2488.15909150 eV

  energy  without entropy=    -2488.15909150  energy(sigma->0) =    -2488.15909150

 dipolmoment           0.000000      0.000000      0.010517 electrons x Angstroem

 POSITION                                       TOTAL-FORCE (eV/Angst)
 -----------------------------------------------------------------------------------
      6.26149     14.23538      9.06855        -0.004087      0.018180      0.090783
      1.86659     14.24035      9.06900         0.017233      0.021199      0.090129
      4.08499     12.92820     12.47698         0.002975     -0.024126     -0.061333
      8.44157     12.94840     12.50931         0.001875     -0.030312     -0.073411
      6.26676     11.74321     15.98782        -0.002448      0.029481      0.079899
      1.89668     11.74142     15.98900         0.006306      0.019769      0.052464
      4.10188     10.45015     19.40155        -0.010577     -0.044308     -0.080310
      8.44918     10.46768     19.42107        -0.022553     -0.051182     -0.067715
      9.44100      6.24975      8.91906         0.054524     -0.200399     -0.147209
      1.79672      1.65677      9.69500        -0.016134     -0.219395     -0.166342
      6.17084      6.28910     11.66569        -0.098649      0.028463      0.145702
      4.15137      0.62196     13.38282         0.068401     -0.243453     -0.248250
      8.51192      5.16550     15.15178         0.055869      0.252957      0.220381
      4.02364     18.40203     16.86420        -0.086602      0.006944     -0.160409
      6.16696      4.14626     18.85006         0.009283      0.255364      0.181662
      7.33864     18.47613     19.59188         0.074832      0.218148      0.187031
      8.98891      5.20383      6.61968        -0.032655     -0.056256      0.020670
      4.06600     15.85813      8.05945         0.007491     -0.054481     -0.037027
      8.42891     15.90293      8.05285        -0.013019     -0.085640     -0.012610
      3.97581      1.25593      8.36543        -0.039045      0.064824      0.005912
      8.31752      0.85085      8.62418        -0.004240      0.035323     -0.026493
      2.55023      8.04735      9.17821        -0.016149      0.092404      0.019727
      4.08618     12.05448      9.57021         0.011277     -0.005101     -0.039300
      8.45282     12.07108      9.56726         0.003416      0.041964     -0.050715
      7.10862      7.72936      9.51863        -0.053437      0.111063     -0.086129
      6.06095      3.90567     10.74582         0.034354     -0.066355     -0.079553
      1.62708      4.22070     10.66898         0.031247      0.205829      0.189121
      1.90148     14.97922     11.88906        -0.000375      0.048370      0.112651
      6.25242     14.96748     11.89112         0.006725      0.061931      0.108242
      4.11462     18.80440     11.90962        -0.016349      0.249227      0.023349
      8.42643     18.75787     11.99310        -0.050076     -0.010158      0.090053
      4.09608      7.12798     13.02748         0.253483     -0.009051     -0.123133
      1.88815     10.90199     13.09624         0.003814     -0.017242     -0.025611
      6.28017     10.90655     13.09690        -0.002598     -0.023505     -0.048544
      8.41282      7.06574     13.12999        -0.032114     -0.165686      0.173778
      8.33974      2.79278     14.23976        -0.113168     -0.130955     -0.080909
      3.97777      2.99948     14.28235        -0.117458      0.127422      0.056917
      4.08794     13.75390     15.38092         0.016401      0.025448      0.024493
      8.45118     13.79893     15.39290        -0.001863      0.015252      0.023300
      6.28132     17.62796     15.41332        -0.062089      0.140390     -0.145563
     10.70284     17.53916     15.47627         0.264460      0.032673      0.155958
      1.84650      5.92472     16.53509        -0.034805      0.017492     -0.071072
      4.08002      9.68589     16.58354         0.009588     -0.036588     -0.075857
      8.43814      9.72469     16.60008         0.010762     -0.056823     -0.104771
      6.26066      5.87578     16.61204        -0.015349     -0.246344      0.016870
      6.02346      1.60070     17.83296         0.022285     -0.219710     -0.194907
      1.70418      1.90424     17.75483         0.024153      0.063142      0.072842
      1.92399     12.61830     18.89825         0.011079      0.006721      0.054137
      6.28311     12.63356     18.90926        -0.008836     -0.025471      0.049737
      4.96162     17.04526     19.06687        -0.038562     -0.139625      0.083082
      9.14311     16.64295     19.31757        -0.024854     -0.096790     -0.034945
      3.94109      4.92031     19.91767         0.022623     -0.030418      0.003134
      1.89613      8.83225     20.45930         0.010364      0.089632     -0.003164
      6.26950      8.81347     20.44042         0.013755      0.083858      0.004430
      8.33397      4.58988     20.19667        -0.075083     -0.099556     -0.057070
      4.79893      0.66537     21.89846        -0.055404      0.025461     -0.034105
 -----------------------------------------------------------------------------------
    total drift:                                0.001056      0.006505      0.001914
```

The slab's point 2, which is its lowest:

```
       N       E                     dE             d eps       ncg     rms          rms(c)
DAV:   1    -0.238027574262E+04   -0.23803E+04   -0.62537E+03  2580   0.381E+02    0.325E+01
DAV:   2    -0.247291437138E+04   -0.92639E+02   -0.95177E+02  3180   0.595E+01    0.854E+00
DAV:   3    -0.248784193955E+04   -0.14928E+02   -0.15448E+02  2940   0.236E+01    0.722E+00
DAV:   4    -0.248841739982E+04   -0.57546E+00   -0.73441E+00  3120   0.576E+00    0.593E+00
DAV:   5    -0.248839824420E+04    0.19156E-01   -0.41370E-01  2835   0.121E+00    0.512E+00
DAV:   6    -0.248835024187E+04    0.48002E-01   -0.53695E-02  2805   0.537E-01    0.433E+00
DAV:   7    -0.248825252560E+04    0.97716E-01   -0.26468E-01  2685   0.140E+00    0.170E+00
DAV:   8    -0.248825305052E+04   -0.52492E-03   -0.42051E-02  2985   0.594E-01    0.108E+00
DAV:   9    -0.248825497363E+04   -0.19231E-02   -0.57574E-03  2715   0.283E-01    0.519E-01
DAV:  10    -0.248825513029E+04   -0.15666E-03   -0.13223E-02  2595   0.371E-01    0.375E-01
DAV:  11    -0.248825558600E+04   -0.45571E-03   -0.22178E-03  2565   0.177E-01    0.241E-01
DAV:  12    -0.248825577387E+04   -0.18786E-03   -0.33368E-04  2280   0.631E-02    0.125E-01
DAV:  13    -0.248825598903E+04   -0.21517E-03   -0.20285E-04  2010   0.435E-02    0.469E-02
DAV:  14    -0.248825627016E+04   -0.28113E-03   -0.20412E-04  2070   0.382E-02    0.360E-02
DAV:  15    -0.248825648149E+04   -0.21133E-03   -0.95761E-05  1965   0.240E-02    0.470E-02
DAV:  16    -0.248825657603E+04   -0.94540E-04   -0.87648E-06  1320   0.173E-02    0.299E-02
DAV:  17    -0.248825688382E+04   -0.30779E-03   -0.70707E-05  1710   0.221E-02    0.102E-02
DAV:  18    -0.248825695026E+04   -0.66444E-04   -0.69997E-06  1320   0.110E-02    0.133E-02
DAV:  19    -0.248825708590E+04   -0.13564E-03   -0.99900E-06  1335   0.130E-02    0.106E-02
DAV:  20    -0.248825734043E+04   -0.25452E-03   -0.48550E-05  1590   0.156E-02    0.312E-03
DAV:  21    -0.248825739811E+04   -0.57682E-04   -0.40549E-06  1320   0.107E-02    0.399E-03
DAV:  22    -0.248825746901E+04   -0.70907E-04   -0.47819E-06  1290   0.101E-02    0.344E-03
DAV:  23    -0.248825756890E+04   -0.99884E-04   -0.15323E-05  1395   0.116E-02    0.243E-03
DAV:  24    -0.248825760581E+04   -0.36908E-04   -0.49179E-06  1320   0.102E-02    0.239E-03
DAV:  25    -0.248825763251E+04   -0.26704E-04   -0.36759E-06  1290   0.814E-03    0.149E-03
DAV:  26    -0.248825766873E+04   -0.36223E-04   -0.34184E-06  1275   0.837E-03    0.170E-03
DAV:  27    -0.248825768350E+04   -0.14767E-04   -0.28157E-06  1320   0.685E-03
   1 F= -.24882577E+04 E0= -.24882577E+04  d E =-.281207E-19

  FREE ENERGIE OF THE ION-ELECTRON SYSTEM (eV)
  ---------------------------------------------------
  free  energy   TOTEN  =     -2488.25768350 eV

  energy  without entropy=    -2488.25768350  energy(sigma->0) =    -2488.25768350

 dipolmoment           0.000000      0.000000     -0.000788 electrons x Angstroem

 POSITION                                       TOTAL-FORCE (eV/Angst)
 -----------------------------------------------------------------------------------
      6.27016     14.18406      9.10328        -0.002264     -0.016956     -0.021822
      1.88869     14.18637      9.10274         0.002248     -0.012600     -0.021176
      4.08499     12.92820     12.47698         0.005975     -0.060948     -0.051935
      8.44157     12.94840     12.50931        -0.001455     -0.063514     -0.061915
      6.26676     11.74321     15.98782        -0.002663      0.054682      0.058564
      1.89668     11.74142     15.98900         0.004700      0.058513      0.063276
      4.10586     10.47275     19.36800        -0.004546      0.016027      0.024875
      8.44206     10.50151     19.39062         0.007687      0.005103      0.016503
      9.44735      6.14396      8.88698        -0.021285     -0.004303      0.066220
      1.75974      1.63324      9.66996         0.019861      0.047102      0.015835
      6.15991      6.28472     11.66294         0.014843      0.022730     -0.016052
      4.15137      0.62196     13.38282         0.088044     -0.259697     -0.222683
      8.51192      5.16550     15.15178         0.078865      0.261766      0.185653
      4.01619     18.41332     16.85604         0.009573     -0.029861      0.041246
      6.12759      4.16738     18.85596         0.016594     -0.061583     -0.009859
      7.33380     18.58252     19.63009        -0.044944     -0.015818     -0.067251
      8.90988      5.00383      6.65982         0.002055     -0.045353     -0.011710
      4.07907     15.72990      7.97458         0.005982      0.017570      0.003777
      8.44128     15.76284      7.97674        -0.000816      0.021291      0.000697
      3.92902      1.41551      8.30022         0.004820     -0.026940     -0.003279
      8.29589      0.81463      8.59122        -0.015724      0.017827      0.011249
      2.45083      8.06169      9.12410         0.014928     -0.008363     -0.021498
      4.09374     11.99829      9.58156        -0.001085      0.004832      0.027985
      8.45576     12.03889      9.59008         0.007614     -0.020657      0.005673
      7.08867      7.69896      9.48384        -0.017814     -0.010352      0.003590
      6.10254      3.89264     10.73296        -0.009808     -0.009412     -0.000943
      1.64113      4.23705     10.73629        -0.025669     -0.025145     -0.034348
      1.90148     14.97922     11.88906         0.016756      0.067293      0.116480
      6.25242     14.96748     11.89112        -0.002121      0.081203      0.113864
      4.11462     18.80440     11.90962        -0.029850      0.245171     -0.061250
      8.42643     18.75787     11.99310        -0.055856     -0.008564      0.061064
      4.09608      7.12798     13.02748         0.205254     -0.008374     -0.130026
      1.88815     10.90199     13.09624         0.006629     -0.019904      0.000556
      6.28017     10.90655     13.09690        -0.003039     -0.024784     -0.019255
      8.41282      7.06574     13.12999        -0.079544     -0.162747      0.160376
      8.33974      2.79278     14.23976        -0.110122     -0.142558     -0.052453
      3.97777      2.99948     14.28235        -0.118217      0.139660      0.035211
      4.08794     13.75390     15.38092         0.018972      0.024118      0.005333
      8.45118     13.79893     15.39290        -0.007721      0.018579      0.004646
      6.28132     17.62796     15.41332        -0.092891      0.147971     -0.170951
     10.70284     17.53916     15.47627         0.210958      0.033667      0.153766
      1.84650      5.92472     16.53509        -0.050329      0.017575     -0.053550
      4.08002      9.68589     16.58354        -0.000680     -0.067702     -0.109916
      8.43814      9.72469     16.60008         0.016268     -0.077835     -0.127947
      6.26066      5.87578     16.61204        -0.021122     -0.219874      0.067256
      6.02628      1.57377     17.76096        -0.024892      0.030561      0.048713
      1.73925      1.91413     17.77715        -0.015167      0.010556     -0.003669
      1.91467     12.66596     18.88691         0.012776     -0.008964     -0.014199
      6.27108     12.63892     18.90239        -0.004707      0.045658      0.002500
      4.94541     17.04552     19.07129        -0.011019      0.010838     -0.009652
      9.03139     16.63210     19.37326         0.017496      0.018953      0.027094
      3.91217      4.95553     19.91655        -0.010312     -0.003904     -0.002879
      1.90217      8.94841     20.51271         0.003930     -0.015365      0.002641
      6.28190      8.89522     20.49080        -0.009982     -0.016289     -0.002609
      8.27664      4.39721     20.25750         0.000734      0.014418     -0.024007
      4.63900      0.86537     21.85144         0.002082      0.014701      0.002190
 -----------------------------------------------------------------------------------
    total drift:                               -0.001213      0.011135     -0.001449
```

For each point the relaxation's driver returned the following. Its force is the largest on a free atom, after the crystal's are taken off.

| Point | Energy (eV) | Work added back (eV) | Largest force (eV/Å) | Surface energy (J/m²) | Expected further fall (J/m²) | Electronic cycles |
| --- | --- | --- | --- | --- | --- | --- |
| 1 | −2488.1591 | −0.0007 | 0.310 | 0.2069 | 0.0056 | 22 |
| 2 | −2488.2577 | −0.0043 | 0.082 | 0.2019 | 0.0005 | 27 |

At the lowest point, γ = (E_slab + W − N e_crystal)/2A = (−2488.2577 + (−0.0043) − 56 × (−44.50750))/(2 × 164.99) = 0.01260 eV/Å², or 0.202 J/m². PET-MAD gave 0.184. The largest force on a held atom is 0.35 eV/Å. The relaxation ends here, since a further step is expected to gain under 0.004 J/m².

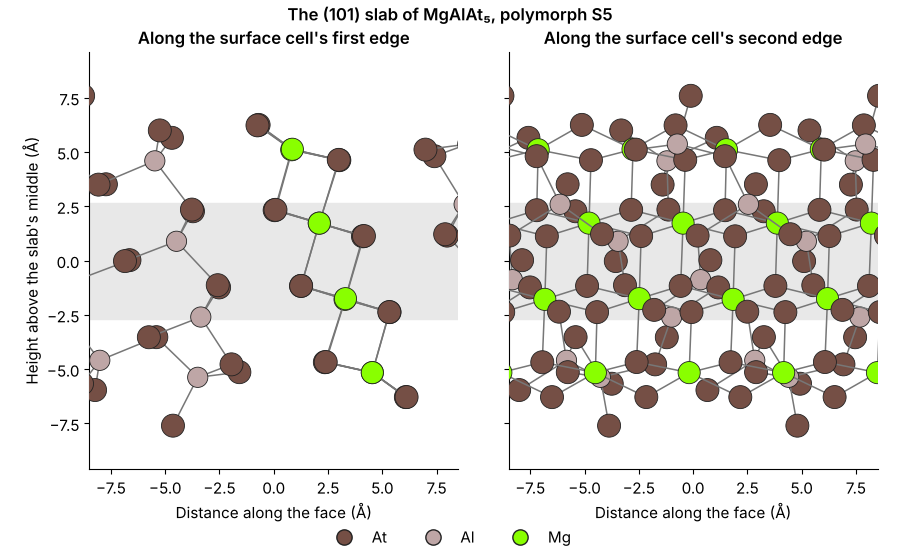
The (101) slab at its lowest point in DFT, seen edge on from two directions, with vacuum above and below. The grey band spans the atoms that were held where the crystal has them.

To test the thickness, the same cut is relaxed in PET-MAD with more repeats and a deeper skin of free atoms, in the cut's own symmetry. It returned:

| Atoms | Thickness (Å) | Energy (eV) | Crystal's energy per atom (eV) | γ (J/m²) |
| --- | --- | --- | --- | --- |
| 56 | 14.02 | −147.7344 | −2.705621 | 0.1836 |
| 84 | 21.01 | −223.6208 | −2.705621 | 0.1773 |
| 112 | 28.00 | −299.4660 | −2.705621 | 0.1730 |

Once relaxed it has At outermost. The atom that moved most is Al 16, by 1.90 Å. The atoms are numbered in the order of VASP's output. In the table x and y lie in the face and z is the height above the slab's middle, all in Å. The move is from the atom's place in the crystal, and a positive outward move is away from the middle. Neighbours are counted out to the bonds' cutoffs.

| Atom | x | y | z | Move | Outward | Neighbours in the crystal, as cut and relaxed |
| --- | --- | --- | --- | --- | --- | --- |
| Mg 1 | 6.270 | 14.184 | −5.158 | 0.119 | −0.105 | 6, 5, 5 |
| Mg 2 | 1.889 | 14.186 | −5.158 | 0.119 | −0.103 | 6, 5, 5 |
| Mg 3 | 4.085 | 12.928 | −1.784 | held |  | 6, 6, 6 |
| Mg 4 | 8.442 | 12.948 | −1.752 | held |  | 6, 6, 6 |
| Mg 5 | 6.267 | 11.743 | 1.727 | held |  | 6, 6, 6 |
| Mg 6 | 1.897 | 11.741 | 1.728 | held |  | 6, 6, 6 |
| Mg 7 | 4.106 | 10.473 | 5.107 | 0.122 | −0.099 | 6, 5, 5 |
| Mg 8 | 8.442 | 10.502 | 5.130 | 0.124 | −0.108 | 6, 5, 5 |
| Al 9 | 9.447 | 6.144 | −5.374 | 1.840 | −0.725 | 4, 3, 4 |
| Al 10 | 1.760 | 1.633 | −4.591 | 0.280 | +0.215 | 4, 4, 4 |
| Al 11 | 6.160 | 6.285 | −2.598 | 0.083 | −0.014 | 4, 4, 4 |
| Al 12 | 4.151 | 0.622 | −0.878 | held |  | 4, 4, 4 |
| Al 13 | 8.512 | 5.165 | 0.891 | held |  | 4, 4, 4 |
| Al 14 | 4.016 | 18.413 | 2.595 | 0.100 | −0.019 | 4, 4, 4 |
| Al 15 | 6.128 | 4.167 | 4.595 | 0.290 | +0.218 | 4, 4, 4 |
| Al 16 | 7.334 | 18.583 | 5.369 | 1.897 | −0.742 | 4, 3, 4 |
| At 17 | 8.910 | 5.004 | −7.601 | 0.841 | +0.590 | 1, 1, 1 |
| At 18 | 4.079 | 15.730 | −6.286 | 0.584 | +0.417 | 3, 2, 2 |
| At 19 | 8.441 | 15.763 | −6.284 | 0.600 | +0.426 | 3, 2, 2 |
| At 20 | 3.929 | 1.416 | −5.961 | 0.351 | +0.123 | 2, 1, 1 |
| At 21 | 8.296 | 0.815 | −5.670 | 0.308 | −0.105 | 1, 1, 1 |
| At 22 | 2.451 | 8.062 | −5.137 | 0.780 | +0.421 | 1, 1, 1 |
| At 23 | 4.094 | 11.998 | −4.679 | 0.076 | +0.012 | 3, 3, 3 |
| At 24 | 8.456 | 12.039 | −4.671 | 0.077 | +0.020 | 3, 3, 3 |
| At 25 | 7.089 | 7.699 | −4.777 | 1.013 | +0.138 | 2, 2, 2 |
| At 26 | 6.103 | 3.893 | −3.528 | 0.253 | +0.011 | 1, 1, 1 |
| At 27 | 1.641 | 4.237 | −3.525 | 0.337 | +0.056 | 1, 1, 2 |
| At 28 | 1.901 | 14.979 | −2.372 | held |  | 3, 3, 3 |
| At 29 | 6.252 | 14.967 | −2.370 | held |  | 3, 3, 3 |
| At 30 | 4.115 | 18.804 | −2.351 | held |  | 2, 2, 2 |
| At 31 | 8.426 | 18.758 | −2.268 | held |  | 1, 1, 1 |
| At 32 | 4.096 | 7.128 | −1.234 | held |  | 1, 1, 1 |
| At 33 | 1.888 | 10.902 | −1.165 | held |  | 3, 3, 3 |
| At 34 | 6.280 | 10.907 | −1.164 | held |  | 3, 3, 3 |
| At 35 | 8.413 | 7.066 | −1.131 | held |  | 2, 2, 2 |
| At 36 | 8.340 | 2.793 | −0.021 | held |  | 1, 1, 1 |
| At 37 | 3.978 | 2.999 | 0.021 | held |  | 1, 1, 1 |
| At 38 | 4.088 | 13.754 | 1.120 | held |  | 3, 3, 3 |
| At 39 | 8.451 | 13.799 | 1.132 | held |  | 3, 3, 3 |
| At 40 | 6.281 | 17.628 | 1.152 | held |  | 2, 2, 2 |
| At 41 | 10.703 | 17.539 | 1.215 | held |  | 1, 1, 1 |
| At 42 | 1.847 | 5.925 | 2.274 | held |  | 1, 1, 1 |
| At 43 | 4.080 | 9.686 | 2.322 | held |  | 3, 3, 3 |
| At 44 | 8.438 | 9.725 | 2.339 | held |  | 3, 3, 3 |
| At 45 | 6.261 | 5.876 | 2.351 | held |  | 2, 2, 2 |
| At 46 | 6.026 | 1.574 | 3.500 | 0.315 | +0.027 | 1, 1, 2 |
| At 47 | 1.739 | 1.914 | 3.516 | 0.260 | −0.005 | 1, 1, 1 |
| At 48 | 1.915 | 12.666 | 4.626 | 0.074 | +0.008 | 3, 3, 3 |
| At 49 | 6.271 | 12.639 | 4.641 | 0.063 | +0.022 | 3, 3, 3 |
| At 50 | 4.945 | 17.046 | 4.810 | 1.053 | +0.172 | 2, 2, 2 |
| At 51 | 9.031 | 16.632 | 5.112 | 0.763 | +0.390 | 1, 1, 1 |
| At 52 | 3.912 | 4.956 | 5.655 | 0.301 | −0.101 | 1, 1, 1 |
| At 53 | 1.902 | 8.948 | 6.252 | 0.607 | +0.427 | 3, 2, 2 |
| At 54 | 6.282 | 8.895 | 6.230 | 0.551 | +0.404 | 3, 2, 2 |
| At 55 | 8.277 | 4.397 | 5.996 | 0.344 | +0.138 | 2, 1, 1 |
| At 56 | 4.639 | 0.865 | 7.590 | 0.912 | +0.579 | 1, 1, 1 |

These are the cut slab's bonds that have an atom within 2 Å of the outermost ones, with the same pairs of atoms after relaxing.

| Bond | Count | Mean and range as cut (Å) | Relaxed (Å) |
| --- | --- | --- | --- |
| Al–At | 6 | 2.643 (2.55 to 2.78) | 2.572 (2.56 to 2.58) |
| Mg–At | 8 | 3.044 (3.03 to 3.06) | 2.911 (2.91 to 2.92) |

The surface stress f is the face's pull on the crystal along it. VASP printed these stresses for the slab's lowest point and then for the crystal, where a negative one is tension. x and y are those of the coordinates above, in which the surface cell's edges are (8.731, 0.000) and (2.209, 18.896) Å.

```
  Direction    XX          YY          ZZ          XY          YZ          ZX
  in kB      -3.79163    -2.48775    -0.55061    -0.00821     0.04175    -0.04479

  Direction    XX          YY          ZZ          XY          YZ          ZX
  in kB      -1.02940    -0.66206    -0.87393    -0.05833    -0.07067    -0.06919
```

With the slab's cell of 4705.8 Å³, and the 2306.5 Å³ that its atoms fill in the crystal, f = −0.01 (σ_slab V_slab − σ_crystal V_crystal)/2A in N/m. So f_xx = −0.01 × (−3.792 × 4705.8 − (−1.029) × 2306.5)/(2 × 164.99) = 0.47 N/m, and likewise f_yy = 0.31 and f_xy = 0.00. Its principal values are 0.31 and 0.47 N/m. A positive value means that the face would shrink, and each is the mean of the slab's two sides.

At point 1, one step from the lowest, the slab's stress was:

```
  Direction    XX          YY          ZZ          XY          YZ          ZX
  in kB      -3.95692    -2.22726    -0.14026    -0.05168     0.29139    -0.06619
```

That step changes a principal value by at most 0.04 N/m.

The error bar of this face's principal stresses, in N/m, is 0.037 for the last step and 0.002 for the mesh, as tested on (001), which combine as √(0.037² + 0.002²) = 0.037. It leaves out the thickness and the held atoms.

By Tersoff and Hamann's rule, an STM's current follows the density of the states between the Fermi level and the bias, at the tip. The tip is set to follow the density that those states have on average 2.5 Å above the outermost atom, or 8 times their largest near 5 Å if that is more. From VASP's partial densities the program returned:

| States | Window on the slab's zero (eV) | Levels in it | Density followed (e/Å³) | Lowest and highest tip (Å) | Corrugation (Å) |
| --- | --- | --- | --- | --- | --- |
| filled | −3.15 to −2.64 | 17 | 7.86e−06 | −1.33 and 3.59 | 4.92 |
| empty | −0.49 to 0.02 | 5 | 3.33e−05 | −1.84 and 3.84 | at least 5.68 |

The tip is kept between −2.0 and 5 Å. An image that rests on few levels depends on the k-mesh. A crystal with a gap would have to be doped, or be a thin film on a conductor, to be imaged.

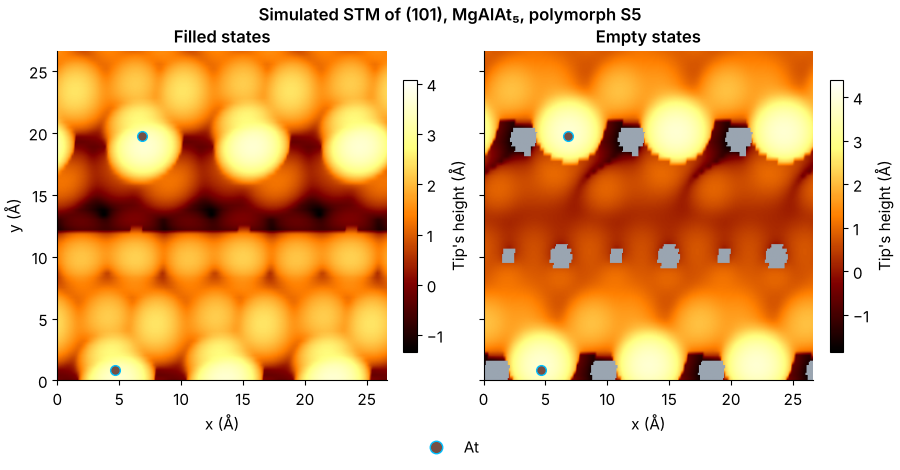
The (101) slab's upper side in a simulated constant-current STM, from its filled and empty states within 0.5 eV of the gap. Heights are from the outermost atom, and the atoms within 1.2 Å of that are marked in the left half. In the grey areas the tip came within 1.5 Å of an atom, or within 0.15 Å of its lowest allowed height, before it reached that current, and gaps of under about 1 Å between such areas are grey too.

### What the slabs give

| Face | DFT (J/m²) | PET-MAD (J/m²) | Ratio | 2γ in DFT (meV/Å²) |
| --- | --- | --- | --- | --- |
| (001) | 0.100 | 0.091 | 1.10 | 12.5 |
| (011) | 0.164 | 0.155 | 1.06 | 20.5 |
| (101) | 0.202 | 0.184 | 1.10 | 25.2 |

The errors of (001) in J/m² are 0.000 for further relaxation, 0.004 for the thickness and 0.001 for the mesh, which combine as √(0.000² + 0.004² + 0.001²) = 0.004 (rounded up to 0.01). The errors of (011) in J/m² are 0.000 for further relaxation, 0.003 for the thickness and 0.001 for the mesh, which combine as √(0.000² + 0.003² + 0.001²) = 0.003 (rounded up to 0.01). The errors of (101) in J/m² are 0.001 for further relaxation, 0.011 for the thickness and 0.001 for the mesh, which combine as √(0.001² + 0.011² + 0.001²) = 0.011. The mesh's was found on (001), and is taken for every face. The error bars cover further relaxation, the thickness and the mesh. They don't cover the functional's own error.

The least work that parts the crystal along (001) is that of making two faces, 2γ = 0.201 J/m². A real crack takes more. Since that cut breaks no bond of the first shells, it is also the energy of peeling thick flakes apart there.

### Result

Of the 3 faces calculated in r²SCAN+rVV10, the lowest is (001) at 0.10 ± 0.01 J/m², with At outermost. Its cut breaks no bond of the crystal's first shells. Making two such faces takes 2γ = 0.20 J/m², or 13 meV/Å². Next come (011) at 0.16 ± 0.01 and (101) at 0.20 ± 0.01 J/m². PET-MAD gives 0.09, 0.15 and 0.18 for these. The error bars cover further relaxation, the thickness and the mesh. They don't cover the functional's own error. In PET-MAD the 14 faces run from 0.09 to 0.32 J/m².

By PET-MAD's energies the equilibrium crystal has the most area on (001) (40% of its area), (011) (14%) and (101) (12%), with a mean of 0.14 J/m².

### Limits

The faces are clean, in vacuum and at 0 K, and have the crystal's own composition. A rearrangement that one shake missed, a reconstruction in a larger cell, another termination or adsorbed molecules could lower them. The two sides of (001) differ, so its energy is their mean. The two sides of (011) differ, so its energy is their mean. The two sides of (101) differ, so its energy is their mean. In PET-MAD an atom moves over 2 Å on (100), (321) and (128), which may be a reaction. DFT didn't check that, and the ranking depends on it. Spin–orbit coupling is left out, though it is strong in At.

Further known sources of error: the slab's atoms that were held still.

## Band edges against the vacuum of MgAlAt₅, polymorph S5

### Set-up

The slabs are cut from polymorph S5, as DFT relaxed it. The slabs are those of the surface energies, with the same indices.

A crystal's levels have no zero of their own, so a slab ties them to the vacuum. A thin slab's own levels are moved by its faces and by confinement, so the crystal's edges are carried into it instead, by the potential at the cores of the atoms in its middle. The ionisation energy runs from the valence top to the vacuum, and the electron affinity from the conduction bottom. Both depend on the face, through its dipole.

### The crystal

In r²SCAN+rVV10 on a 3×3×2 mesh, VASP printed the potential at each atom's core, and the levels at the k-points of the two edges:

```
 average (electrostatic) potential at core
       1 -44.4249       2 -44.4610       3 -44.4375       4 -44.4493       5 -82.8730
       6 -82.8763       7 -82.8705       8 -82.8688       9 -84.5048      10 -84.8083
      11 -85.0757      12 -85.0915      13 -84.8096      14 -85.0883      15 -84.5039
      16 -85.7024      17 -84.8135      18 -85.0784      19 -84.5020      20 -85.7052
      21 -85.0746      22 -85.0919      23 -85.7092      24 -85.0906      25 -84.5019
      26 -84.8098      27 -85.7013      28 -85.0762

 k-point     1 :       0.0000    0.0000    0.0000
  band No.  band energies     occupation 
    178       0.5753      2.00000
    179       1.0731      2.00000
    180       1.1571      2.00000
    181       2.9923      0.00000
    182       3.5269      0.00000
    183       3.6841      0.00000
```

The highest filled level is 1.157 eV and the lowest empty one 2.992, on the crystal's own zero. The band structure of this state, which has more k-points and is given with its DFT results, found its top 0.000 eV above the mesh's, so at 1.157 eV, and a gap of 1.835.

### The (001) face

The slab has 28 atoms in 1 repeat of the crystal, and as cut is 14.3 Å thick. No thicker one was run in DFT.

This is VASP's electrostatic energy of an electron, averaged over planes, on the slab's own zero. Each pair is a height above the slab's middle in Å and the energy in eV.

```
−13.91 4.035; −13.41 4.035; −12.91 4.035; −12.41 4.034; −11.91 4.034; −11.41 4.033; −10.91 4.032; −10.41 4.027; −9.91 4.012; −9.41 3.949; −8.91 3.686; −8.41 2.600; −7.91 −1.421; −7.41 −7.051; −6.91 −8.216; −6.41 −5.406; −5.91 −2.894; −5.41 0.633; −4.91 2.323; −4.41 0.266; −3.91 −4.808; −3.41 −6.437; −2.91 −2.549; −2.41 1.792; −1.91 1.982; −1.41 −1.109; −0.91 −4.096; −0.41 −6.944; 0.09 −8.481; 0.59 −4.625; 1.09 1.089; 1.59 3.202; 2.09 3.284; 2.59 1.490; 3.09 −3.945; 3.59 −8.004; 4.09 −6.433; 4.59 −2.795; 5.09 −2.979; 5.59 −3.117; 6.09 −2.546; 6.59 −5.716; 7.09 −8.129; 7.59 −4.961; 8.09 0.783; 8.59 3.226; 9.09 3.816; 9.59 3.952; 10.09 3.982; 10.59 3.988; 11.09 3.989; 11.59 3.989; 12.09 3.989; 12.59 3.989; 13.09 3.989; 13.59 3.989; 14.09 3.989
```

The vacuum level, read 1.5 Å from the cell's edge, is 4.035 eV below the slab and 3.989 above it. It changes by 0.001 eV over the next 0.7 Å inward.

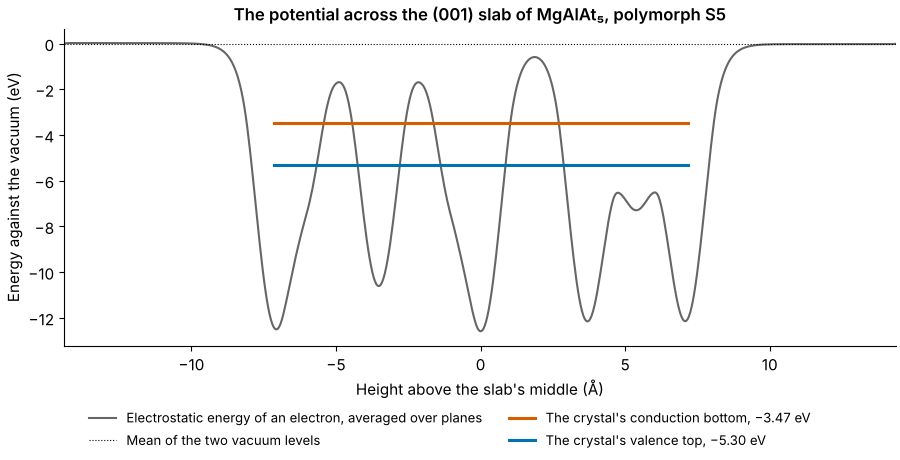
The potential across the (001) slab in r²SCAN+rVV10, with the crystal's band edges placed on it.

VASP printed the potential at each atom's core, and the levels at the k-points of the slab's highest filled one and its lowest empty one:

```
 average (electrostatic) potential at core
       1 -46.9102       2 -46.9056       3 -46.8869       4 -46.8836       5 -85.3139
       6 -85.3132       7 -85.3195       8 -85.3264       9 -87.2224      10 -87.2188
      11 -88.1230      12 -88.1243      13 -86.9441      14 -86.9461      15 -86.9376
      16 -86.9403      17 -88.1527      18 -88.1452      19 -87.2577      20 -87.2536
      21 -87.5267      22 -87.5296      23 -87.5288      24 -87.5305      25 -87.5174
      26 -87.5048      27 -87.5195      28 -87.5034

 k-point     1 :       0.0000    0.0000    0.0000
  band No.  band energies     occupation 
    178      -1.8696      2.00000
    179      -1.3666      2.00000
    180      -1.2867      2.00000
    181       0.6880      0.00000
    182       1.0254      0.00000
    183       1.2058      0.00000
```

The potential at each atom's core, in eV, is compared with that at the same site of the crystal. The atoms marked as inner give the shift between the two zeros, and the others show how far the face's influence reaches.

| Atom | Height (Å) | In the slab | In the crystal | Shift | Inner |
| --- | --- | --- | --- | --- | --- |
| At 9 | −7.20 | −87.222 | −84.810 | −2.413 |  |
| At 10 | −7.15 | −87.219 | −84.808 | −2.410 |  |
| At 11 | −7.09 | −88.123 | −85.702 | −2.421 |  |
| At 12 | −7.06 | −88.124 | −85.705 | −2.419 |  |
| Al 5 | −5.97 | −85.314 | −82.871 | −2.443 |  |
| Al 6 | −5.95 | −85.313 | −82.873 | −2.440 |  |
| At 13 | −3.63 | −86.944 | −84.502 | −2.442 |  |
| At 14 | −3.63 | −86.946 | −84.504 | −2.442 |  |
| At 15 | −3.42 | −86.938 | −84.502 | −2.436 |  |
| At 16 | −3.40 | −86.940 | −84.505 | −2.435 |  |
| Al 7 | −1.09 | −85.320 | −82.869 | −2.451 | yes |
| Al 8 | −1.09 | −85.326 | −82.876 | −2.450 | yes |
| At 17 | 0.05 | −88.153 | −85.709 | −2.444 | yes |
| At 18 | 0.05 | −88.145 | −85.701 | −2.444 | yes |
| At 19 | 0.07 | −87.258 | −84.814 | −2.444 | yes |
| At 20 | 0.08 | −87.254 | −84.810 | −2.444 | yes |
| At 21 | 3.64 | −87.527 | −85.075 | −2.452 |  |
| At 22 | 3.65 | −87.530 | −85.092 | −2.438 |  |
| At 24 | 3.67 | −87.531 | −85.091 | −2.439 |  |
| At 23 | 3.67 | −87.529 | −85.076 | −2.453 |  |
| Mg 1 | 5.38 | −46.910 | −44.449 | −2.461 |  |
| Mg 2 | 5.38 | −46.906 | −44.461 | −2.445 |  |
| Mg 3 | 5.39 | −46.887 | −44.425 | −2.462 |  |
| Mg 4 | 5.40 | −46.884 | −44.438 | −2.446 |  |
| At 25 | 7.10 | −87.517 | −85.088 | −2.429 |  |
| At 27 | 7.11 | −87.519 | −85.091 | −2.429 |  |
| At 26 | 7.12 | −87.505 | −85.078 | −2.426 |  |
| At 28 | 7.13 | −87.503 | −85.076 | −2.427 |  |

The 6 inner atoms' mean shift is −2.446 eV, with a scatter of 0.000 about a slope that, if it went on, would drop 0.04 eV from the middle to a side.

So the crystal's valence top lies at 1.157 + (−2.446) = −1.289 eV on the slab's zero. The ionisation energy is 4.012 − (−1.289) = 5.301 eV, as the mean of 5.32 below and 5.28 above. The electron affinity is that less the gap, 5.301 − 1.835 = 3.466 eV.

To test the mesh, the slab's starting geometry is run on 3×2×1 and on 4×3×1. The cores' potentials and the planar averages, on each in turn:

```
 average (electrostatic) potential at core
       1 -46.9236       2 -46.9085       3 -46.9007       4 -46.8832       5 -85.2969
       6 -85.2957       7 -85.3134       8 -85.3204       9 -87.2101      10 -87.2059
      11 -88.1143      12 -88.1235      13 -86.9441      14 -86.9462      15 -86.9336
      16 -86.9346      17 -88.1459      18 -88.1376      19 -87.2546      20 -87.2512
      21 -87.5194      22 -87.5242      23 -87.5213      24 -87.5239      25 -87.5408
      26 -87.5270      27 -87.5273      28 -87.5138

−12.91 4.048; −11.41 4.049; −9.91 4.032; −8.41 2.715; −6.91 −8.251; −5.41 0.400; −3.91 −4.658; −2.41 1.679; −0.91 −4.094; 0.59 −4.622; 2.09 3.241; 3.59 −8.050; 5.09 −3.002; 6.59 −5.925; 8.09 0.962; 9.59 3.938; 11.09 3.973; 12.59 3.972

 average (electrostatic) potential at core
       1 -46.9204       2 -46.9054       3 -46.8977       4 -46.8804       5 -85.2968
       6 -85.2956       7 -85.3130       8 -85.3200       9 -87.2164      10 -87.2123
      11 -88.1192      12 -88.1283      13 -86.9465      14 -86.9486      15 -86.9363
      16 -86.9373      17 -88.1504      18 -88.1421      19 -87.2602      20 -87.2568
      21 -87.5239      22 -87.5287      23 -87.5263      24 -87.5290      25 -87.5456
      26 -87.5322      27 -87.5322      28 -87.5191

−12.91 4.048; −11.41 4.048; −9.91 4.032; −8.41 2.715; −6.91 −8.252; −5.41 0.399; −3.91 −4.658; −2.41 1.679; −0.91 −4.095; 0.59 −4.623; 2.09 3.240; 3.59 −8.051; 5.09 −3.002; 6.59 −5.925; 8.09 0.962; 9.59 3.940; 11.09 3.975; 12.59 3.974
```

The vacuum level less the inner cores' mean is 4.010 − (−86.904) = 90.914 eV on the first, and 4.011 − (−86.907) = 90.918 on the second.

At each point of the relaxation the driver returned the mean vacuum level and the held cores' mean potential, in eV.

| Point | Vacuum | Cores | Difference |
| --- | --- | --- | --- |
| 1 | 4.010 | −86.904 | 90.914 |
| 2 | 4.012 | −86.909 | 90.921 |

For both energies the error in eV is 0.000 for the inner cores' scatter, 0.040 for the field inside, 0.007 for the last step of the relaxation and 0.004 for the mesh, which combine as √(0.000² + 0.040² + 0.007² + 0.004²) = 0.041. The slab's highest filled level lies 0.00 eV above the crystal's valence top. Within the atoms' spheres it is 99% At p, with 3% on the 50% of the atoms that lie within 2.5 Å of the outermost. The slab's lowest empty level lies 0.14 eV above the crystal's conduction bottom. Within the atoms' spheres it is 41% At p, 26% At s and 24% Al s, with 38% on the 50% of the atoms that lie within 2.5 Å of the outermost.

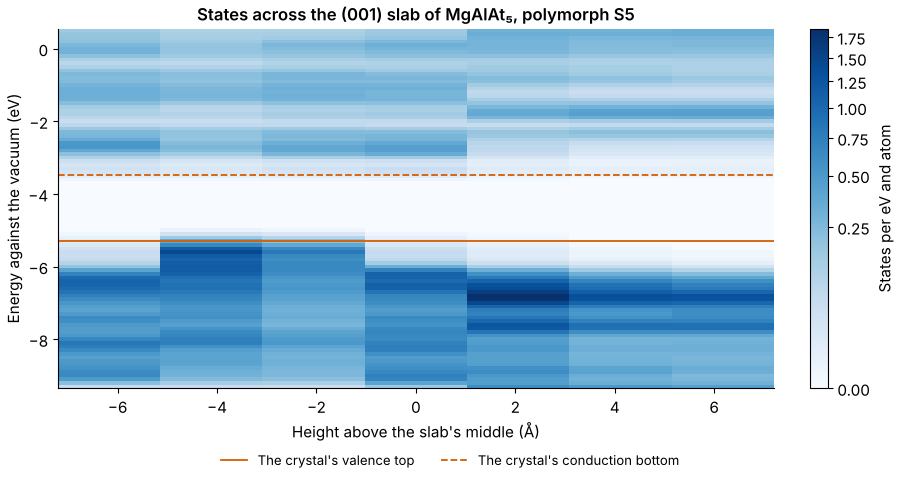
The density of states in slices across the (001) slab in r²SCAN+rVV10, counting only what lies within the atoms' spheres, with each atom shared between its two nearest slices. It comes from a 3×2×1 mesh with each level broadened by a Gaussian of 0.1 eV, so edges are blurred and a wide band can show false dips. The colour scale is stretched at its low end, so that faint states show.

These are the states per eV and atom near the edges, by slices of height in Å. Energies are in eV from the crystal's valence top.

| Energy | −7.2 to −5.1 | −5.1 to −3.1 | −3.1 to −1.0 | −1.0 to 1.0 | 1.0 to 3.1 | 3.1 to 5.1 | 5.1 to 7.2 |
| --- | --- | --- | --- | --- | --- | --- | --- |
| −2.40 | 0.478 | 0.544 | 0.338 | 0.650 | 1.222 | 0.894 | 0.910 |
| −2.20 | 0.599 | 0.483 | 0.297 | 0.608 | 1.019 | 0.733 | 0.721 |
| −2.00 | 0.490 | 0.555 | 0.326 | 0.511 | 0.728 | 0.508 | 0.608 |
| −1.80 | 0.456 | 0.537 | 0.325 | 0.524 | 1.057 | 0.761 | 0.751 |
| −1.60 | 0.631 | 0.696 | 0.419 | 0.655 | 1.814 | 1.329 | 1.292 |
| −1.40 | 0.872 | 0.817 | 0.483 | 0.881 | 1.603 | 1.132 | 1.031 |
| −1.20 | 1.050 | 0.900 | 0.511 | 1.113 | 1.323 | 0.884 | 0.729 |
| −1.00 | 0.972 | 0.926 | 0.524 | 1.054 | 0.808 | 0.484 | 0.393 |
| −0.80 | 0.410 | 1.173 | 0.662 | 0.721 | 0.327 | 0.155 | 0.099 |
| −0.60 | 0.094 | 1.155 | 0.650 | 0.141 | 0.043 | 0.015 | 0.006 |
| −0.40 | 0.046 | 1.168 | 0.656 | 0.055 | 0.011 | 0.002 | 0.001 |
| −0.20 | 0.036 | 1.172 | 0.659 | 0.042 | 0.008 | 0.001 | 0.000 |
| 0.00 | 0.008 | 0.384 | 0.217 | 0.009 | 0.001 | 0.000 | 0.000 |
| 0.20 | 0.001 | 0.030 | 0.017 | 0.001 | 0.000 | 0.000 | 0.000 |
| 0.40 | 0.000 | 0.000 | 0.000 | 0.000 | 0.000 | 0.000 | 0.000 |
| 0.60 | 0.000 | 0.000 | 0.000 | 0.000 | 0.000 | 0.000 | 0.000 |
| 0.80 | 0.000 | 0.000 | 0.000 | 0.000 | 0.000 | 0.000 | 0.000 |
| 1.00 | 0.000 | 0.000 | 0.000 | 0.000 | 0.000 | 0.000 | 0.000 |
| 1.20 | 0.000 | 0.000 | 0.000 | 0.000 | 0.000 | 0.000 | 0.000 |
| 1.40 | 0.000 | 0.000 | 0.000 | 0.000 | 0.000 | 0.000 | 0.000 |
| 1.60 | 0.000 | 0.000 | 0.000 | 0.000 | 0.000 | 0.000 | 0.000 |
| 1.80 | 0.007 | 0.004 | 0.007 | 0.011 | 0.002 | 0.001 | 0.001 |
| 2.00 | 0.032 | 0.019 | 0.032 | 0.048 | 0.010 | 0.005 | 0.005 |
| 2.20 | 0.043 | 0.022 | 0.033 | 0.041 | 0.007 | 0.002 | 0.002 |
| 2.40 | 0.211 | 0.155 | 0.276 | 0.344 | 0.053 | 0.017 | 0.017 |
| 2.60 | 0.528 | 0.264 | 0.377 | 0.440 | 0.076 | 0.033 | 0.031 |
| 2.80 | 0.345 | 0.183 | 0.247 | 0.281 | 0.112 | 0.100 | 0.094 |
| 3.00 | 0.253 | 0.198 | 0.244 | 0.239 | 0.185 | 0.218 | 0.219 |
| 3.20 | 0.076 | 0.066 | 0.070 | 0.058 | 0.055 | 0.066 | 0.067 |
| 3.40 | 0.083 | 0.085 | 0.115 | 0.130 | 0.279 | 0.333 | 0.337 |
| 3.60 | 0.114 | 0.080 | 0.110 | 0.127 | 0.350 | 0.419 | 0.428 |
| 3.80 | 0.229 | 0.165 | 0.211 | 0.217 | 0.187 | 0.190 | 0.190 |
| 4.00 | 0.328 | 0.282 | 0.313 | 0.281 | 0.086 | 0.061 | 0.061 |
| 4.20 | 0.322 | 0.266 | 0.319 | 0.314 | 0.097 | 0.065 | 0.062 |

### The (011) face

The slab has 56 atoms in 2 repeats of the crystal, and as cut is 16.8 Å thick. No thicker one was run in DFT.

This is VASP's electrostatic energy of an electron, averaged over planes, on the slab's own zero. Each pair is a height above the slab's middle in Å and the energy in eV.

```
−15.13 3.485; −14.63 3.485; −14.13 3.485; −13.63 3.485; −13.13 3.484; −12.63 3.484; −12.13 3.484; −11.63 3.483; −11.13 3.481; −10.63 3.472; −10.13 3.436; −9.63 3.281; −9.13 2.681; −8.63 1.503; −8.13 0.246; −7.63 −0.861; −7.13 −2.380; −6.63 −3.458; −6.13 −3.179; −5.63 −2.675; −5.13 −3.353; −4.63 −4.781; −4.13 −4.114; −3.63 −2.992; −3.13 −3.114; −2.63 −3.625; −2.13 −3.722; −1.63 −2.773; −1.13 −2.338; −0.63 −2.390; −0.13 −2.367; 0.37 −2.327; 0.87 −2.866; 1.37 −3.787; 1.87 −3.531; 2.37 −2.837; 2.87 −2.897; 3.37 −4.334; 3.87 −4.834; 4.37 −3.489; 4.87 −2.769; 5.37 −3.035; 5.87 −3.496; 6.37 −3.089; 6.87 −2.330; 7.37 −1.728; 7.87 −0.524; 8.37 0.985; 8.87 2.171; 9.37 3.055; 9.87 3.401; 10.37 3.484; 10.87 3.503; 11.37 3.507; 11.87 3.508; 12.37 3.508; 12.87 3.509; 13.37 3.509; 13.87 3.509; 14.37 3.509; 14.87 3.509; 15.37 3.509
```

The vacuum level, read 1.5 Å from the cell's edge, is 3.485 eV below the slab and 3.509 above it. It changes by 0.000 eV over the next 0.7 Å inward.

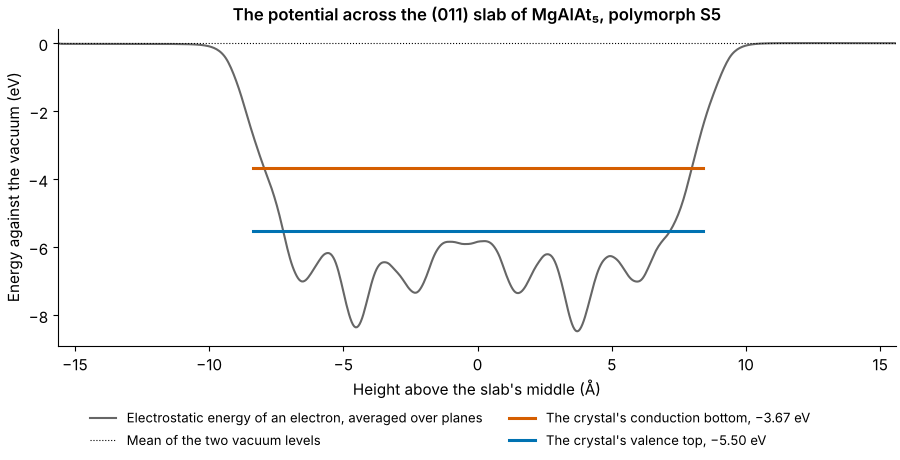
The potential across the (011) slab in r²SCAN+rVV10, with the crystal's band edges placed on it.

VASP printed the potential at each atom's core, and the levels at the k-points of the slab's highest filled one and its lowest empty one:

```
 average (electrostatic) potential at core
       1 -47.3996       2 -47.6423       3 -47.6229       4 -47.6018       5 -47.5740
       6 -47.5531       7 -47.5830       8 -47.3202       9 -86.1001      10 -86.0976
      11 -86.0638      12 -86.0649      13 -86.0373      14 -86.0578      15 -86.0725
      16 -86.0533      17 -87.9123      18 -87.7377      19 -87.9017      20 -87.9416
      21 -88.8746      22 -87.9378      23 -87.7281      24 -88.4335      25 -88.8590
      26 -88.9076      27 -88.4362      28 -87.6878      29 -88.2135      30 -88.8819
      31 -88.0158      32 -88.1555      33 -87.6960      34 -88.2221      35 -88.0023
      36 -87.9698      37 -88.2185      38 -87.6754      39 -88.2378      40 -87.9961
      41 -88.8766      42 -88.2466      43 -87.6844      44 -88.1499      45 -88.8754
      46 -88.8333      47 -88.1395      48 -87.7089      49 -88.3572      50 -88.8397
      51 -87.9512      52 -88.3376      53 -87.7170      54 -87.8654      55 -87.8611
      56 -87.8397

 k-point     1 :       0.0000    0.0000    0.0000
  band No.  band energies     occupation 
    358      -2.3787      2.00000
    359      -2.3356      2.00000
    360      -2.1178      2.00000
    361       0.0072      0.00000
    362       0.3981      0.00000
    363       0.4820      0.00000
```

The potential at each atom's core, in eV, is compared with that at the same site of the crystal. The atoms marked as inner give the shift between the two zeros, and the others show how far the face's influence reaches.

| Atom | Height (Å) | In the slab | In the crystal | Shift | Inner |
| --- | --- | --- | --- | --- | --- |
| At 17 | −8.36 | −87.912 | −84.810 | −3.103 |  |
| At 18 | −7.81 | −87.738 | −84.504 | −3.234 |  |
| At 19 | −7.21 | −87.902 | −85.075 | −2.827 |  |
| Al 9 | −6.89 | −86.100 | −82.876 | −3.224 |  |
| At 20 | −6.78 | −87.942 | −84.810 | −3.132 |  |
| At 21 | −6.37 | −88.875 | −85.709 | −3.165 |  |
| At 22 | −6.17 | −87.938 | −85.088 | −2.849 |  |
| Mg 1 | −6.00 | −47.400 | −44.449 | −2.950 |  |
| At 23 | −5.77 | −87.728 | −84.502 | −3.226 |  |
| At 24 | −4.97 | −88.433 | −85.076 | −3.358 |  |
| At 25 | −4.70 | −88.859 | −85.702 | −3.157 |  |
| Al 10 | −4.66 | −86.098 | −82.869 | −3.229 |  |
| Mg 2 | −4.64 | −47.642 | −44.425 | −3.217 |  |
| Al 11 | −4.43 | −86.064 | −82.871 | −3.193 |  |
| At 26 | −4.36 | −88.908 | −85.701 | −3.206 |  |
| At 27 | −3.76 | −88.436 | −85.078 | −3.358 |  |
| At 28 | −3.43 | −87.688 | −84.502 | −3.186 |  |
| At 29 | −3.08 | −88.213 | −85.091 | −3.122 |  |
| At 30 | −2.66 | −88.882 | −85.705 | −3.177 | yes |
| Mg 3 | −2.47 | −47.623 | −44.438 | −3.185 | yes |
| At 31 | −2.30 | −88.016 | −84.814 | −3.202 | yes |
| Al 12 | −2.20 | −86.065 | −82.873 | −3.192 | yes |
| At 32 | −1.87 | −88.156 | −85.076 | −3.079 | yes |
| At 33 | −1.49 | −87.696 | −84.505 | −3.191 | yes |
| At 34 | −1.02 | −88.222 | −85.092 | −3.130 | yes |
| At 35 | −0.66 | −88.002 | −84.808 | −3.194 | yes |
| Mg 4 | −0.42 | −47.602 | −44.461 | −3.141 | yes |
| At 36 | −0.18 | −87.970 | −84.810 | −3.160 | yes |
| At 37 | 0.18 | −88.219 | −85.091 | −3.128 | yes |
| At 38 | 0.66 | −87.675 | −84.504 | −3.171 | yes |
| At 39 | 1.03 | −88.238 | −85.075 | −3.163 | yes |
| Al 13 | 1.37 | −86.037 | −82.876 | −3.161 | yes |
| At 40 | 1.47 | −87.996 | −84.810 | −3.186 | yes |
| Mg 5 | 1.63 | −47.574 | −44.449 | −3.125 | yes |
| At 41 | 1.84 | −88.877 | −85.709 | −3.167 | yes |
| At 42 | 2.22 | −88.247 | −85.088 | −3.158 | yes |
| At 43 | 2.54 | −87.684 | −84.502 | −3.182 | yes |
| At 44 | 3.12 | −88.150 | −85.076 | −3.074 |  |
| At 45 | 3.55 | −88.875 | −85.702 | −3.173 |  |
| Al 14 | 3.58 | −86.058 | −82.869 | −3.189 |  |
| Mg 6 | 3.60 | −47.553 | −44.425 | −3.128 |  |
| Al 15 | 3.82 | −86.073 | −82.871 | −3.202 |  |
| At 46 | 3.87 | −88.833 | −85.701 | −3.132 |  |
| At 47 | 4.26 | −88.139 | −85.078 | −3.061 |  |
| At 48 | 4.89 | −87.709 | −84.502 | −3.207 |  |
| At 49 | 4.91 | −88.357 | −85.091 | −3.266 |  |
| At 50 | 5.56 | −88.840 | −85.705 | −3.134 |  |
| Mg 7 | 5.86 | −47.583 | −44.438 | −3.145 |  |
| At 51 | 5.94 | −87.951 | −84.814 | −3.138 |  |
| Al 16 | 6.08 | −86.053 | −82.873 | −3.180 |  |
| At 52 | 6.24 | −88.338 | −85.076 | −3.261 |  |
| At 53 | 6.92 | −87.717 | −84.505 | −3.212 |  |
| Mg 8 | 7.16 | −47.320 | −44.461 | −2.859 |  |
| At 54 | 7.32 | −87.865 | −85.092 | −2.773 |  |
| At 55 | 7.58 | −87.861 | −84.808 | −3.053 |  |
| At 56 | 8.41 | −87.840 | −85.091 | −2.749 |  |

The 19 inner atoms' mean shift is −3.163 eV, with a scatter of 0.030 about a slope that, if it went on, would drop 0.01 eV from the middle to a side.

So the crystal's valence top lies at 1.157 + (−3.163) = −2.006 eV on the slab's zero. The ionisation energy is 3.497 − (−2.006) = 5.503 eV, as the mean of 5.49 below and 5.51 above. The electron affinity is that less the gap, 5.503 − 1.835 = 3.668 eV.

At each point of the relaxation the driver returned the mean vacuum level and the held cores' mean potential, in eV.

| Point | Vacuum | Cores | Difference |
| --- | --- | --- | --- |
| 1 | 3.489 | −81.490 | 84.979 |
| 2 | 3.497 | −81.515 | 85.012 |

For both energies the error in eV is 0.030 for the inner cores' scatter, 0.015 for the field inside, 0.033 for the last step of the relaxation and 0.004 for the mesh, which combine as √(0.030² + 0.015² + 0.033² + 0.004²) = 0.047, with the mesh's taken from (001). The slab's highest filled level lies 0.11 eV below the crystal's valence top. Within the atoms' spheres it is 99% At p, with 4% on the 29% of the atoms that lie within 2.5 Å of the outermost. The slab's lowest empty level lies 0.18 eV above the crystal's conduction bottom. Within the atoms' spheres it is 42% At p, 25% At s and 23% Al s, with 25% on the 29% of the atoms that lie within 2.5 Å of the outermost.

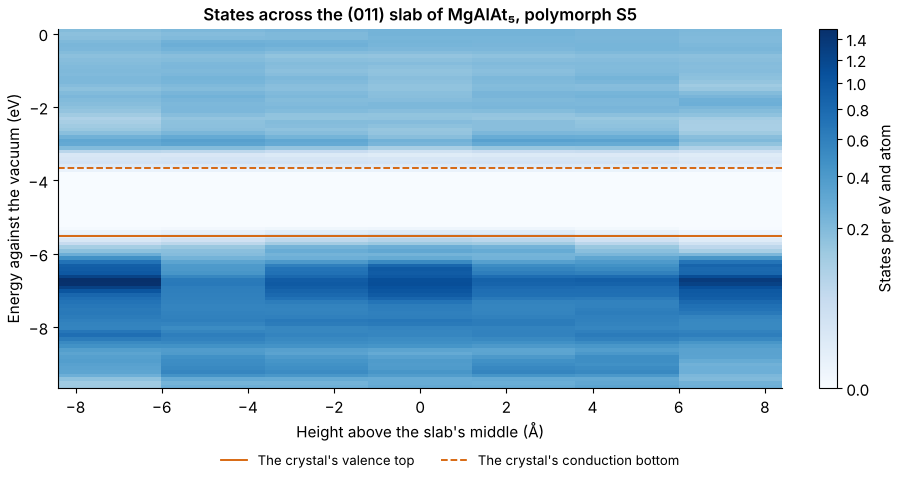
The density of states in slices across the (011) slab in r²SCAN+rVV10, counting only what lies within the atoms' spheres, with each atom shared between its two nearest slices. It comes from a 3×1×1 mesh with each level broadened by a Gaussian of 0.1 eV, so edges are blurred and a wide band can show false dips. The colour scale is stretched at its low end, so that faint states show.

These are the states per eV and atom near the edges, by slices of height in Å. Energies are in eV from the crystal's valence top.

| Energy | −8.4 to −6.0 | −6.0 to −3.6 | −3.6 to −1.2 | −1.2 to 1.2 | 1.2 to 3.6 | 3.6 to 6.0 | 6.0 to 8.4 |
| --- | --- | --- | --- | --- | --- | --- | --- |
| −2.31 | 0.605 | 0.609 | 0.661 | 0.672 | 0.639 | 0.597 | 0.533 |
| −2.11 | 0.660 | 0.581 | 0.576 | 0.598 | 0.567 | 0.624 | 0.660 |
| −1.91 | 0.670 | 0.572 | 0.572 | 0.624 | 0.558 | 0.588 | 0.741 |
| −1.71 | 0.753 | 0.591 | 0.724 | 0.842 | 0.658 | 0.649 | 0.906 |
| −1.51 | 1.025 | 0.606 | 0.861 | 1.012 | 0.760 | 0.760 | 0.977 |
| −1.31 | 1.483 | 0.665 | 0.971 | 1.111 | 0.861 | 0.867 | 1.264 |
| −1.11 | 1.243 | 0.542 | 0.818 | 0.994 | 0.767 | 0.775 | 1.119 |
| −0.91 | 0.943 | 0.408 | 0.700 | 0.967 | 0.563 | 0.516 | 0.808 |
| −0.71 | 0.722 | 0.329 | 0.407 | 0.521 | 0.358 | 0.401 | 0.697 |
| −0.51 | 0.265 | 0.186 | 0.236 | 0.238 | 0.232 | 0.219 | 0.216 |
| −0.31 | 0.109 | 0.137 | 0.232 | 0.264 | 0.240 | 0.139 | 0.061 |
| −0.11 | 0.015 | 0.027 | 0.061 | 0.078 | 0.067 | 0.027 | 0.008 |
| 0.09 | 0.001 | 0.002 | 0.006 | 0.009 | 0.007 | 0.002 | 0.001 |
| 0.29 | 0.000 | 0.000 | 0.000 | 0.000 | 0.000 | 0.000 | 0.000 |
| 0.49 | 0.000 | 0.000 | 0.000 | 0.000 | 0.000 | 0.000 | 0.000 |
| 0.69 | 0.000 | 0.000 | 0.000 | 0.000 | 0.000 | 0.000 | 0.000 |
| 0.89 | 0.000 | 0.000 | 0.000 | 0.000 | 0.000 | 0.000 | 0.000 |
| 1.09 | 0.000 | 0.000 | 0.000 | 0.000 | 0.000 | 0.000 | 0.000 |
| 1.29 | 0.000 | 0.000 | 0.000 | 0.000 | 0.000 | 0.000 | 0.000 |
| 1.49 | 0.000 | 0.000 | 0.000 | 0.000 | 0.000 | 0.000 | 0.000 |
| 1.69 | 0.000 | 0.000 | 0.000 | 0.000 | 0.000 | 0.000 | 0.000 |
| 1.89 | 0.011 | 0.012 | 0.011 | 0.009 | 0.011 | 0.010 | 0.007 |
| 2.09 | 0.018 | 0.020 | 0.018 | 0.015 | 0.018 | 0.017 | 0.011 |
| 2.29 | 0.067 | 0.060 | 0.042 | 0.026 | 0.039 | 0.044 | 0.028 |
| 2.49 | 0.296 | 0.327 | 0.291 | 0.222 | 0.289 | 0.283 | 0.161 |
| 2.69 | 0.246 | 0.287 | 0.233 | 0.180 | 0.278 | 0.275 | 0.180 |
| 2.89 | 0.137 | 0.180 | 0.166 | 0.147 | 0.182 | 0.176 | 0.102 |
| 3.09 | 0.104 | 0.167 | 0.194 | 0.187 | 0.179 | 0.158 | 0.107 |
| 3.29 | 0.121 | 0.185 | 0.160 | 0.156 | 0.151 | 0.170 | 0.162 |
| 3.49 | 0.170 | 0.216 | 0.210 | 0.212 | 0.220 | 0.224 | 0.219 |
| 3.69 | 0.196 | 0.222 | 0.193 | 0.186 | 0.207 | 0.216 | 0.251 |
| 3.89 | 0.197 | 0.225 | 0.203 | 0.176 | 0.222 | 0.227 | 0.193 |
| 4.09 | 0.187 | 0.206 | 0.181 | 0.160 | 0.191 | 0.185 | 0.124 |
| 4.29 | 0.210 | 0.234 | 0.208 | 0.178 | 0.209 | 0.232 | 0.167 |

### The (101) face

The slab has 56 atoms in 2 repeats of the crystal, and as cut is 14.0 Å thick. No thicker one was run in DFT.

This is VASP's electrostatic energy of an electron, averaged over planes, on the slab's own zero. Each pair is a height above the slab's middle in Å and the energy in eV.

```
−13.76 3.287; −13.26 3.287; −12.76 3.287; −12.26 3.287; −11.76 3.287; −11.26 3.287; −10.76 3.287; −10.26 3.285; −9.76 3.279; −9.26 3.249; −8.76 3.112; −8.26 2.626; −7.76 2.018; −7.26 1.438; −6.76 0.083; −6.26 −1.933; −5.76 −3.807; −5.26 −4.988; −4.76 −4.633; −4.26 −2.853; −3.76 −1.258; −3.26 −1.569; −2.76 −3.471; −2.26 −4.562; −1.76 −4.806; −1.26 −4.513; −0.76 −3.550; −0.26 −1.782; 0.24 −1.781; 0.74 −3.587; 1.24 −4.580; 1.74 −4.822; 2.24 −4.539; 2.74 −3.479; 3.24 −1.583; 3.74 −1.257; 4.24 −2.814; 4.74 −4.607; 5.24 −4.968; 5.74 −3.854; 6.24 −1.986; 6.74 0.072; 7.24 1.463; 7.74 2.016; 8.24 2.613; 8.74 3.106; 9.24 3.247; 9.74 3.278; 10.24 3.285; 10.74 3.286; 11.24 3.286; 11.74 3.287; 12.24 3.287; 12.74 3.287; 13.24 3.287; 13.74 3.287
```

The vacuum level, read 1.5 Å from the cell's edge, is 3.287 eV below the slab and 3.286 above it. It changes by 0.000 eV over the next 0.7 Å inward.

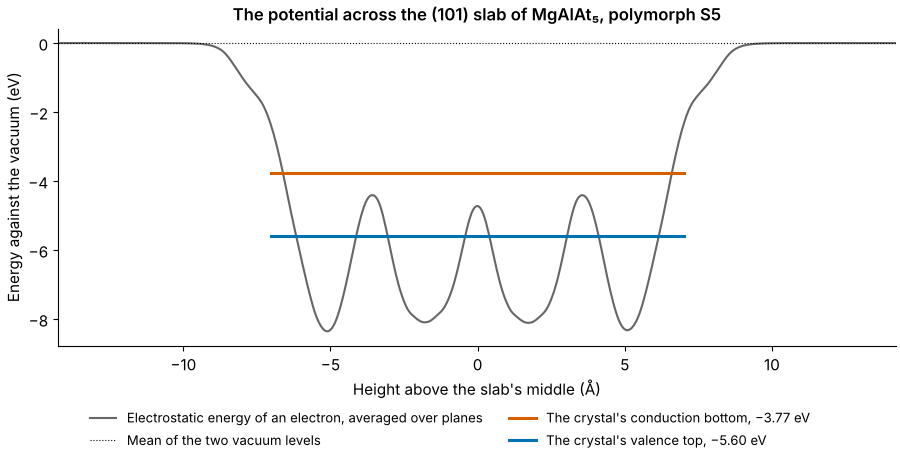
The potential across the (101) slab in r²SCAN+rVV10, with the crystal's band edges placed on it.

VASP printed the potential at each atom's core, and the levels at the k-points of the slab's highest filled one and its lowest empty one:

```
 average (electrostatic) potential at core
       1 -47.7565       2 -47.7690       3 -47.9647       4 -47.9514       5 -47.9357
       6 -47.9699       7 -47.7563       8 -47.7581       9 -86.5106      10 -86.3887
      11 -86.3601      12 -86.2972      13 -86.2929      14 -86.3656      15 -86.3855
      16 -86.5034      17 -88.1170      18 -87.9635      19 -87.9574      20 -88.0310
      21 -88.1060      22 -88.1835      23 -88.4099      24 -88.4194      25 -89.0072
      26 -88.0146      27 -89.0170      28 -88.6309      29 -88.6215      30 -89.0573
      31 -88.1080      32 -88.2774      33 -88.5646      34 -88.5414      35 -89.1838
      36 -88.1303      37 -88.1316      38 -88.5567      39 -88.5450      40 -89.1934
      41 -88.2803      42 -88.1155      43 -88.6090      44 -88.6276      45 -89.0701
      46 -89.0257      47 -88.0104      48 -88.4009      49 -88.4202      50 -88.9788
      51 -88.1795      52 -88.0997      53 -87.9704      54 -87.9429      55 -88.0331
      56 -88.1158

 k-point     1 :       0.0000    0.0000    0.0000
  band No.  band energies     occupation 
    358      -2.8742      2.00000
    359      -2.7554      2.00000
    360      -2.6490      2.00000
    361      -0.4761      0.00000
    362      -0.3332      0.00000
    363      -0.0668      0.00000
```

The potential at each atom's core, in eV, is compared with that at the same site of the crystal. The atoms marked as inner give the shift between the two zeros, and the others show how far the face's influence reaches.

| Atom | Height (Å) | In the slab | In the crystal | Shift | Inner |
| --- | --- | --- | --- | --- | --- |
| At 17 | −7.60 | −88.117 | −84.502 | −3.615 |  |
| At 18 | −6.29 | −87.963 | −85.088 | −2.875 |  |
| At 19 | −6.28 | −87.957 | −85.076 | −2.881 |  |
| At 20 | −5.96 | −88.031 | −85.705 | −2.326 |  |
| At 21 | −5.67 | −88.106 | −84.810 | −3.296 |  |
| Al 9 | −5.37 | −86.511 | −82.869 | −3.642 |  |
| Mg 2 | −5.16 | −47.769 | −44.461 | −3.308 |  |
| Mg 1 | −5.16 | −47.757 | −44.425 | −3.332 |  |
| At 22 | −5.14 | −88.183 | −84.814 | −3.370 |  |
| At 25 | −4.78 | −89.007 | −85.709 | −3.298 |  |
| At 23 | −4.68 | −88.410 | −85.075 | −3.335 |  |
| At 24 | −4.67 | −88.419 | −85.091 | −3.328 |  |
| Al 10 | −4.59 | −86.389 | −82.871 | −3.518 |  |
| At 26 | −3.53 | −88.015 | −84.504 | −3.511 |  |
| At 27 | −3.52 | −89.017 | −84.502 | −4.515 |  |
| Al 11 | −2.60 | −86.360 | −82.876 | −3.484 |  |
| At 28 | −2.37 | −88.631 | −85.091 | −3.540 | yes |
| At 29 | −2.37 | −88.621 | −85.078 | −3.543 | yes |
| At 30 | −2.35 | −89.057 | −85.702 | −3.355 | yes |
| At 31 | −2.27 | −88.108 | −84.808 | −3.300 | yes |
| Mg 3 | −1.78 | −47.965 | −44.449 | −3.515 | yes |
| Mg 4 | −1.75 | −47.951 | −44.438 | −3.514 | yes |
| At 32 | −1.23 | −88.277 | −84.810 | −3.468 | yes |
| At 33 | −1.16 | −88.565 | −85.092 | −3.473 | yes |
| At 34 | −1.16 | −88.541 | −85.076 | −3.466 | yes |
| At 35 | −1.13 | −89.184 | −85.701 | −3.483 | yes |
| Al 12 | −0.88 | −86.297 | −82.873 | −3.424 | yes |
| At 36 | −0.02 | −88.130 | −84.502 | −3.628 | yes |
| At 37 | 0.02 | −88.132 | −84.505 | −3.627 | yes |
| Al 13 | 0.89 | −86.293 | −82.869 | −3.424 | yes |
| At 38 | 1.12 | −88.557 | −85.088 | −3.468 | yes |
| At 39 | 1.13 | −88.545 | −85.076 | −3.469 | yes |
| At 40 | 1.15 | −89.193 | −85.705 | −3.488 | yes |
| At 41 | 1.22 | −88.280 | −84.810 | −3.471 | yes |
| Mg 5 | 1.73 | −47.936 | −44.425 | −3.511 | yes |
| Mg 6 | 1.73 | −47.970 | −44.461 | −3.509 | yes |
| At 42 | 2.27 | −88.115 | −84.814 | −3.302 | yes |
| At 43 | 2.32 | −88.609 | −85.075 | −3.534 | yes |
| At 44 | 2.34 | −88.628 | −85.091 | −3.536 | yes |
| At 45 | 2.35 | −89.070 | −85.709 | −3.361 | yes |
| Al 14 | 2.59 | −86.366 | −82.871 | −3.495 |  |
| At 46 | 3.50 | −89.026 | −84.504 | −4.522 |  |
| At 47 | 3.52 | −88.010 | −84.502 | −3.508 |  |
| Al 15 | 4.59 | −86.385 | −82.876 | −3.509 |  |
| At 48 | 4.63 | −88.401 | −85.091 | −3.310 |  |
| At 49 | 4.64 | −88.420 | −85.078 | −3.342 |  |
| At 50 | 4.81 | −88.979 | −85.702 | −3.276 |  |
| Mg 7 | 5.11 | −47.756 | −44.449 | −3.307 |  |
| At 51 | 5.11 | −88.180 | −84.808 | −3.371 |  |
| Mg 8 | 5.13 | −47.758 | −44.438 | −3.321 |  |
| Al 16 | 5.37 | −86.503 | −82.873 | −3.630 |  |
| At 52 | 5.66 | −88.100 | −84.810 | −3.290 |  |
| At 55 | 6.00 | −88.033 | −85.701 | −2.332 |  |
| At 54 | 6.23 | −87.943 | −85.076 | −2.867 |  |
| At 53 | 6.25 | −87.970 | −85.092 | −2.879 |  |
| At 56 | 7.59 | −88.116 | −84.505 | −3.611 |  |

The 24 inner atoms' mean shift is −3.475 eV, with a scatter of 0.082 about a slope that, if it went on, would drop 0.00 eV from the middle to a side.

So the crystal's valence top lies at 1.157 + (−3.475) = −2.318 eV on the slab's zero. The ionisation energy is 3.287 − (−2.318) = 5.604 eV, as the mean of 5.61 below and 5.60 above. The electron affinity is that less the gap, 5.604 − 1.835 = 3.769 eV.

At each point of the relaxation the driver returned the mean vacuum level and the held cores' mean potential, in eV.

| Point | Vacuum | Cores | Difference |
| --- | --- | --- | --- |
| 1 | 3.287 | −81.589 | 84.876 |
| 2 | 3.287 | −81.611 | 84.898 |

For both energies the error in eV is 0.082 for the inner cores' scatter, 0.003 for the field inside, 0.022 for the last step of the relaxation and 0.004 for the mesh, which combine as √(0.082² + 0.003² + 0.022² + 0.004²) = 0.085, with the mesh's taken from (001). The slab's highest filled level lies 0.33 eV below the crystal's valence top. Within the atoms' spheres it is 99% At p, with 13% on the 32% of the atoms that lie within 2.5 Å of the outermost. The slab's lowest empty level lies 0.01 eV above the crystal's conduction bottom. Within the atoms' spheres it is 47% At p, 25% Al s and 14% At s, with 47% on the 32% of the atoms that lie within 2.5 Å of the outermost.

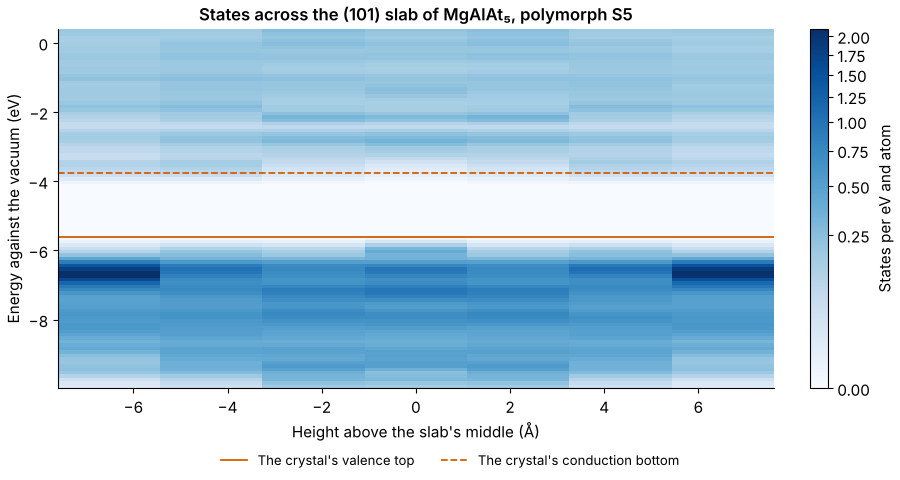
The density of states in slices across the (101) slab in r²SCAN+rVV10, counting only what lies within the atoms' spheres, with each atom shared between its two nearest slices. It comes from a 2×1×1 mesh with each level broadened by a Gaussian of 0.1 eV, so edges are blurred and a wide band can show false dips. The colour scale is stretched at its low end, so that faint states show.

These are the states per eV and atom near the edges, by slices of height in Å. Energies are in eV from the crystal's valence top.

| Energy | −7.6 to −5.4 | −5.4 to −3.3 | −3.3 to −1.1 | −1.1 to 1.1 | 1.1 to 3.3 | 3.3 to 5.4 | 5.4 to 7.6 |
| --- | --- | --- | --- | --- | --- | --- | --- |
| −2.33 | 0.575 | 0.630 | 0.698 | 0.697 | 0.730 | 0.669 | 0.585 |
| −2.13 | 0.563 | 0.578 | 0.698 | 0.604 | 0.671 | 0.543 | 0.540 |
| −1.93 | 0.495 | 0.528 | 0.597 | 0.559 | 0.593 | 0.542 | 0.490 |
| −1.73 | 0.495 | 0.590 | 0.753 | 0.838 | 0.782 | 0.588 | 0.510 |
| −1.53 | 0.766 | 0.740 | 0.889 | 0.964 | 0.876 | 0.717 | 0.770 |
| −1.33 | 1.173 | 0.673 | 0.634 | 0.713 | 0.631 | 0.678 | 1.146 |
| −1.13 | 2.110 | 0.827 | 0.680 | 0.790 | 0.696 | 0.814 | 2.039 |
| −0.93 | 1.806 | 1.023 | 0.745 | 0.938 | 0.742 | 1.063 | 1.882 |
| −0.73 | 0.877 | 0.577 | 0.522 | 0.523 | 0.509 | 0.579 | 0.908 |
| −0.53 | 0.224 | 0.260 | 0.190 | 0.331 | 0.189 | 0.251 | 0.223 |
| −0.33 | 0.051 | 0.125 | 0.089 | 0.322 | 0.097 | 0.136 | 0.055 |
| −0.13 | 0.003 | 0.006 | 0.004 | 0.025 | 0.004 | 0.006 | 0.003 |
| 0.07 | 0.000 | 0.000 | 0.000 | 0.000 | 0.000 | 0.000 | 0.000 |
| 0.27 | 0.000 | 0.000 | 0.000 | 0.000 | 0.000 | 0.000 | 0.000 |
| 0.47 | 0.000 | 0.000 | 0.000 | 0.000 | 0.000 | 0.000 | 0.000 |
| 0.67 | 0.000 | 0.000 | 0.000 | 0.000 | 0.000 | 0.000 | 0.000 |
| 0.87 | 0.000 | 0.000 | 0.000 | 0.000 | 0.000 | 0.000 | 0.000 |
| 1.07 | 0.000 | 0.000 | 0.000 | 0.000 | 0.000 | 0.000 | 0.000 |
| 1.27 | 0.000 | 0.000 | 0.000 | 0.000 | 0.000 | 0.000 | 0.000 |
| 1.47 | 0.000 | 0.000 | 0.000 | 0.000 | 0.000 | 0.000 | 0.000 |
| 1.67 | 0.012 | 0.015 | 0.004 | 0.001 | 0.003 | 0.011 | 0.009 |
| 1.87 | 0.077 | 0.095 | 0.027 | 0.009 | 0.025 | 0.082 | 0.068 |
| 2.07 | 0.118 | 0.156 | 0.051 | 0.017 | 0.044 | 0.132 | 0.104 |
| 2.27 | 0.062 | 0.101 | 0.087 | 0.071 | 0.096 | 0.132 | 0.088 |
| 2.47 | 0.079 | 0.115 | 0.134 | 0.163 | 0.141 | 0.118 | 0.084 |
| 2.67 | 0.109 | 0.161 | 0.201 | 0.258 | 0.204 | 0.165 | 0.115 |
| 2.87 | 0.165 | 0.224 | 0.271 | 0.290 | 0.263 | 0.222 | 0.168 |
| 3.07 | 0.108 | 0.125 | 0.131 | 0.152 | 0.130 | 0.115 | 0.098 |
| 3.27 | 0.066 | 0.085 | 0.132 | 0.107 | 0.130 | 0.088 | 0.067 |
| 3.47 | 0.116 | 0.164 | 0.321 | 0.280 | 0.326 | 0.166 | 0.113 |
| 3.67 | 0.206 | 0.229 | 0.172 | 0.147 | 0.169 | 0.236 | 0.205 |
| 3.87 | 0.194 | 0.218 | 0.153 | 0.145 | 0.154 | 0.210 | 0.190 |
| 4.07 | 0.181 | 0.194 | 0.169 | 0.206 | 0.172 | 0.198 | 0.188 |
| 4.27 | 0.179 | 0.215 | 0.206 | 0.252 | 0.209 | 0.210 | 0.178 |

### The hybrid's correction

A semilocal functional usually puts a crystal's filled levels too high and its gap too narrow. The effect of the hybrid HSE06 is found on a thin slab of 28 atoms cut on (001) and relaxed in PET-MAD, and on the crystal. Each is run in both functionals at one geometry, cutoff (500 eV) and mesh, so that those errors cancel. The slab gives the move of the valence top against the vacuum, and the crystal the change of the gap.

The thin slab in r²SCAN+rVV10, with its cycles, its levels at the two edges and its planar average:

```
       N       E                     dE             d eps       ncg     rms          rms(c)
DAV:   1    -0.124269403830E+04   -0.12427E+04   -0.58531E+00  1080   0.110E+01    0.257E+00
DAV:   2    -0.124271155408E+04   -0.17516E-01   -0.57686E-01  1530   0.422E+00    0.267E+00
DAV:   3    -0.124272665076E+04   -0.15097E-01   -0.30292E-02  1455   0.858E-01    0.342E+00
DAV:   4    -0.124268450334E+04    0.42147E-01   -0.10820E-01  1260   0.115E+00    0.211E+00
DAV:   5    -0.124268704207E+04   -0.25387E-02   -0.58939E-02  1455   0.979E-01    0.157E+00
DAV:   6    -0.124268594035E+04    0.11017E-02   -0.84570E-03  1320   0.545E-01    0.147E+00
DAV:   7    -0.124268557923E+04    0.36111E-03   -0.22249E-03  1290   0.311E-01    0.120E+00
DAV:   8    -0.124268563668E+04   -0.57451E-04   -0.47713E-04  1470   0.151E-01    0.113E+00
DAV:   9    -0.124268569197E+04   -0.55289E-04   -0.28035E-04  1245   0.179E-01    0.811E-01
DAV:  10    -0.124268574955E+04   -0.57573E-04   -0.22424E-04  1260   0.937E-02    0.584E-01
DAV:  11    -0.124268575606E+04   -0.65105E-05   -0.10908E-04  1065   0.540E-02    0.540E-01
DAV:  12    -0.124268583990E+04   -0.83839E-04   -0.19578E-05   675   0.500E-02    0.472E-01
DAV:  13    -0.124268616782E+04   -0.32792E-03   -0.24350E-04   960   0.111E-01    0.200E-01
DAV:  14    -0.124268626098E+04   -0.93158E-04   -0.13746E-04   990   0.418E-02    0.147E-01
DAV:  15    -0.124268636402E+04   -0.10304E-03   -0.16341E-05   735   0.337E-02    0.101E-01
DAV:  16    -0.124268656965E+04   -0.20564E-03   -0.78267E-05   885   0.337E-02    0.277E-02
DAV:  17    -0.124268666639E+04   -0.96735E-04   -0.32522E-05   810   0.255E-02    0.105E-02
DAV:  18    -0.124268676360E+04   -0.97209E-04   -0.30023E-05   705   0.273E-02    0.910E-03
DAV:  19    -0.124268679356E+04   -0.29961E-04   -0.20335E-05   765   0.292E-02    0.646E-03
DAV:  20    -0.124268680611E+04   -0.12549E-04   -0.39919E-06   600   0.194E-02    0.523E-03
DAV:  21    -0.124268681370E+04   -0.75968E-05   -0.71773E-06   660   0.197E-02
   1 F= -.12426868E+04 E0= -.12426868E+04  d E =-.579853E-33

 k-point     1 :       0.0000    0.0000    0.0000
  band No.  band energies     occupation 
    178      -1.8556      2.00000
    179      -1.3567      2.00000
    180      -1.2761      2.00000
    181       0.7230      0.00000
    182       1.0702      0.00000
    183       1.2338      0.00000

−13.91 4.040; −13.41 4.040; −12.91 4.040; −12.41 4.040; −11.91 4.040; −11.41 4.041; −10.91 4.040; −10.41 4.037; −9.91 4.024; −9.41 3.967; −8.91 3.722; −8.41 2.709; −7.91 −1.062; −7.41 −6.728; −6.91 −8.250; −6.41 −5.577; −5.91 −3.090; −5.41 0.397; −4.91 2.253; −4.41 0.351; −3.91 −4.672; −3.41 −6.459; −2.91 −2.721; −2.41 1.665; −1.91 1.949; −1.41 −1.117; −0.91 −4.097; −0.41 −6.940; 0.09 −8.476; 0.59 −4.619; 1.09 1.093; 1.59 3.202; 2.09 3.252; 2.59 1.317; 3.09 −4.224; 3.59 −8.033; 4.09 −6.194; 4.59 −2.648; 5.09 −2.979; 5.59 −3.076; 6.09 −2.604; 6.59 −5.913; 7.09 −8.119; 7.59 −4.713; 8.09 0.970; 8.59 3.259; 9.09 3.810; 9.59 3.937; 10.09 3.965; 10.59 3.971; 11.09 3.972; 11.59 3.971; 12.09 3.971; 12.59 3.970; 13.09 3.970; 13.59 3.970; 14.09 3.970
```

The crystal in r²SCAN+rVV10:

```
       N       E                     dE             d eps       ncg     rms          rms(c)
DAV:   1    -0.124618067651E+04   -0.12462E+04   -0.57322E+00  2175   0.111E+01    0.251E+00
DAV:   2    -0.124618388826E+04   -0.32118E-02   -0.55180E-01  3015   0.420E+00    0.215E+00
DAV:   3    -0.124618304058E+04    0.84769E-03   -0.12380E-01  2640   0.121E+00    0.910E-01
DAV:   4    -0.124618273909E+04    0.30149E-03   -0.16491E-02  2925   0.735E-01    0.458E-01
DAV:   5    -0.124618314953E+04   -0.41044E-03   -0.35179E-03  2850   0.369E-01    0.118E-01
DAV:   6    -0.124618306793E+04    0.81601E-04   -0.89400E-04  2685   0.237E-01    0.726E-02
DAV:   7    -0.124618309018E+04   -0.22258E-04   -0.11213E-04  2010   0.741E-02    0.346E-02
DAV:   8    -0.124618306962E+04    0.20564E-04   -0.95073E-06  1230   0.359E-02    0.390E-02
DAV:   9    -0.124618307316E+04   -0.35360E-05   -0.13160E-05  1125   0.270E-02
   1 F= -.12461831E+04 E0= -.12461831E+04  d E =-.109258E-10

 k-point     1 :       0.0000    0.0000    0.0000
  band No.  band energies     occupation 
    178       0.5752      2.00000
    179       1.0727      2.00000
    180       1.1567      2.00000
    181       2.9935      0.00000
    182       3.5277      0.00000
    183       3.6847      0.00000
```

The thin slab in HSE06, with its cycles, its levels at the two edges and its planar average:

```
       N       E                     dE             d eps       ncg     rms          rms(c)
DAV:   1    -0.791811877775E+02   -0.79181E+02   -0.59555E+00  1155   0.164E+01    0.137E+01
DAV:   2    -0.792426276501E+02   -0.61440E-01   -0.45158E-01  1455   0.317E+00    0.119E+01
DAV:   3    -0.793422197328E+02   -0.99592E-01   -0.87391E-01  1275   0.469E+00    0.105E+01
DAV:   4    -0.792181766225E+02    0.12404E+00   -0.18564E-01  1305   0.383E+00    0.141E+00
DAV:   5    -0.792277839267E+02   -0.96073E-02   -0.18946E-02  1425   0.628E-01    0.309E+00
DAV:   6    -0.792176672983E+02    0.10117E-01   -0.17717E-02  1320   0.604E-01    0.472E+00
DAV:   7    -0.792178709178E+02   -0.20362E-03   -0.27501E-02  1320   0.732E-01    0.340E+00
DAV:   8    -0.792219264123E+02   -0.40555E-02   -0.11763E-02  1365   0.457E-01    0.288E+00
DAV:   9    -0.792200421711E+02    0.18842E-02   -0.99047E-04  1350   0.206E-01    0.220E+00
DAV:  10    -0.792175115358E+02    0.25306E-02   -0.56264E-03  1275   0.287E-01    0.116E+00
DAV:  11    -0.792178949503E+02   -0.38341E-03   -0.17184E-03  1320   0.203E-01    0.797E-01
DAV:  12    -0.792179300189E+02   -0.35069E-04   -0.74618E-05  1080   0.354E-02    0.764E-01
DAV:  13    -0.792179904396E+02   -0.60421E-04   -0.95875E-05  1260   0.486E-02    0.704E-01
DAV:  14    -0.792179776273E+02    0.12812E-04   -0.88619E-05  1320   0.640E-02    0.217E-01
DAV:  15    -0.792179352759E+02    0.42351E-04   -0.28829E-05   915   0.303E-02    0.859E-02
DAV:  16    -0.792179119638E+02    0.23312E-04   -0.64705E-05  1125   0.331E-02    0.451E-02
DAV:  17    -0.792179196833E+02   -0.77196E-05   -0.25040E-05   930   0.200E-02    0.241E-02
DAV:  18    -0.792179292607E+02   -0.95774E-05   -0.13581E-05   840   0.139E-02    0.299E-03
DAV:  19    -0.792179372627E+02   -0.80020E-05   -0.20048E-06   600   0.195E-02    0.698E-03
DAV:  20    -0.792179439518E+02   -0.66891E-05   -0.12316E-06   600   0.631E-03    0.757E-03
DAV:  21    -0.792179475007E+02   -0.35489E-05   -0.47051E-07   600   0.761E-03    0.409E-03
DAV:  22    -0.792179589573E+02   -0.11457E-04   -0.84232E-07   570   0.434E-03    0.320E-03
DAV:  23    -0.792179681226E+02   -0.91654E-05   -0.94115E-07   600   0.522E-03    0.255E-03
DAV:  24    -0.792179706943E+02   -0.25717E-05   -0.63028E-07   600   0.540E-03
   1 F= -.79217971E+02 E0= -.79217971E+02  d E =-.231907E-16

 k-point     1 :       0.0000    0.0000    0.0000
  band No.  band energies     occupation 
    178      -2.2424      2.00000
    179      -1.7361      2.00000
    180      -1.6037      2.00000
    181       0.7521      0.00000
    182       1.1198      0.00000
    183       1.3080      0.00000

−13.91 4.016; −13.41 4.016; −12.91 4.016; −12.41 4.016; −11.91 4.016; −11.41 4.016; −10.91 4.015; −10.41 4.012; −9.91 3.998; −9.41 3.941; −8.91 3.697; −8.41 2.693; −7.91 −1.061; −7.41 −6.706; −6.91 −8.212; −6.41 −5.560; −5.91 −3.090; −5.41 0.383; −4.91 2.229; −4.41 0.344; −3.91 −4.649; −3.41 −6.427; −2.91 −2.713; −2.41 1.646; −1.91 1.921; −1.41 −1.132; −0.91 −4.098; −0.41 −6.921; 0.09 −8.447; 0.59 −4.622; 1.09 1.052; 1.59 3.147; 2.09 3.196; 2.59 1.277; 3.09 −4.218; 3.59 −7.991; 4.09 −6.130; 4.59 −2.572; 5.09 −2.879; 5.59 −2.975; 6.09 −2.534; 6.59 −5.846; 7.09 −8.060; 7.59 −4.682; 8.09 0.964; 8.59 3.240; 9.09 3.789; 9.59 3.917; 10.09 3.947; 10.59 3.954; 11.09 3.956; 11.59 3.957; 12.09 3.957; 12.59 3.957; 13.09 3.957; 13.59 3.957; 14.09 3.957
```

The crystal in HSE06:

```
       N       E                     dE             d eps       ncg     rms          rms(c)
DAV:   1    -0.815597293203E+02   -0.81560E+02   -0.57590E+00  2436   0.160E+01    0.138E+01
DAV:   2    -0.816197227516E+02   -0.59993E-01   -0.43843E-01  2892   0.351E+00    0.118E+01
DAV:   3    -0.817110226988E+02   -0.91300E-01   -0.73949E-01  2568   0.439E+00    0.951E+00
DAV:   4    -0.815970486363E+02    0.11397E+00   -0.15647E-01  2628   0.347E+00    0.145E+00
DAV:   5    -0.816097671169E+02   -0.12718E-01   -0.12883E-02  2928   0.580E-01    0.368E+00
DAV:   6    -0.815924389415E+02    0.17328E-01   -0.71891E-02  2700   0.149E+00    0.452E+00
DAV:   7    -0.815968716359E+02   -0.44327E-02   -0.14413E-02  2892   0.513E-01    0.228E+00
DAV:   8    -0.815962163628E+02    0.65527E-03   -0.63270E-04  2796   0.148E-01    0.180E+00
DAV:   9    -0.815954439866E+02    0.77238E-03   -0.25089E-03  2568   0.188E-01    0.916E-01
DAV:  10    -0.815956171158E+02   -0.17313E-03   -0.63488E-04  2736   0.154E-01    0.565E-01
DAV:  11    -0.815956254792E+02   -0.83634E-05   -0.38464E-05  2100   0.272E-02    0.469E-01
DAV:  12    -0.815955874268E+02    0.38052E-04   -0.10066E-04  2352   0.540E-02    0.161E-01
DAV:  13    -0.815955877608E+02   -0.33403E-06   -0.29449E-05  2148   0.392E-02    0.516E-02
DAV:  14    -0.815955873931E+02    0.36777E-06   -0.35498E-06  1272   0.139E-02
   1 F= -.81595587E+02 E0= -.81595587E+02  d E =-.120793E-27

 k-point     1 :       0.0000    0.0000    0.0000
  band No.  band energies     occupation 
    178       0.2191      2.00000
    179       0.7329      2.00000
    180       0.8249      2.00000
    181       2.9928      0.00000
    182       3.5925      0.00000
    183       3.7457      0.00000
```

| eV | r²SCAN+rVV10 | HSE06 |
| --- | --- | --- |
| Slab (2×1×1): vacuum level | 4.005 | 3.986 |
| Slab: highest filled level | −1.276 | −1.604 |
| Slab: their difference | 5.281 | 5.590 |
| Crystal (3×2×1): highest filled level | 1.157 | 0.825 |
| Crystal: lowest empty level | 2.994 | 2.993 |
| Crystal: gap on that mesh | 1.837 | 2.168 |

HSE06 changes the ionisation energy by 5.590 − 5.281 = +0.309 eV, and the gap by +0.331 eV, to 2.17. The electron affinity therefore changes by −0.022 eV. These changes are applied to every face, which assumes that the thin slab's levels respond as the crystal's do. As a test, the thin slab's own gap goes from 1.999 to 2.356 eV, a change that differs from the crystal's by 0.026 eV. That is taken as the error of the shift, though it tests the gap and not the valence top alone.

### The alignment

| Face | Ionisation energy, r²SCAN+rVV10 (eV) | Electron affinity (eV) | Ionisation energy, shifted by HSE06 (eV) | Electron affinity (eV) |
| --- | --- | --- | --- | --- |
| (001) | 5.30 | 3.47 | 5.61 | 3.44 |
| (011) | 5.50 | 3.67 | 5.81 | 3.65 |
| (101) | 5.60 | 3.77 | 5.91 | 3.75 |

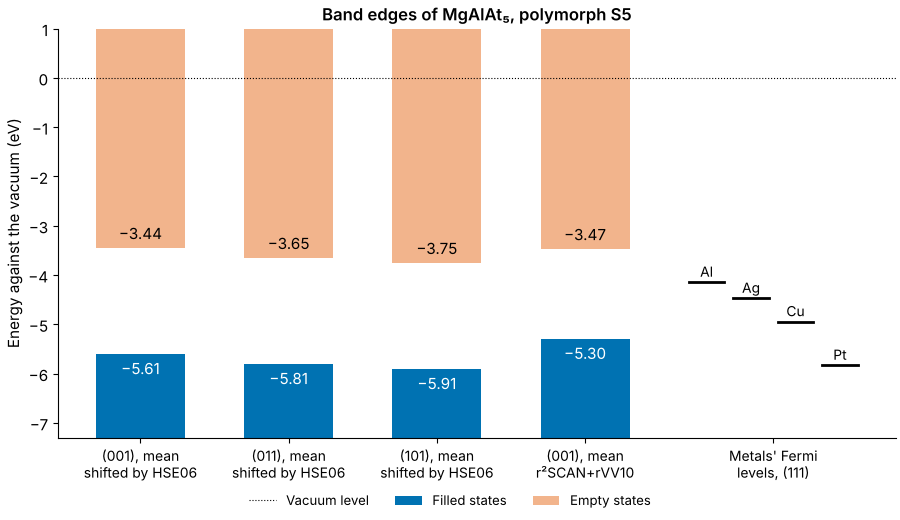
The band edges against the vacuum, face by face, beside the Fermi levels of metals as calculated in r²SCAN+rVV10. A mean is that of a slab's two unlike sides.

In r²SCAN+rVV10 the (001) slab has no state as much as 0.15 eV inside the crystal's gap, on its k-mesh.

By the Schottky–Mott rule a metal of work function Φ has a barrier of Φ less the affinity for electrons, and of the ionisation energy less Φ for holes. A negative barrier means that carriers spill in. Real interfaces have states of their own, which draw the barriers toward a common value. The metals' work functions come from (111) slabs, calculated in r²SCAN+rVV10 by the same method. For each, the Fermi level and the planar average were:

```
Al, 9 layers, 20×20×1 mesh

 E-fermi :   4.0038     XC(G=0):  -7.6679     alpha+bet : -9.9940

−14.64 8.146; −13.14 8.146; −11.64 8.032; −10.14 3.371; −8.64 −3.695; −7.14 −11.490; −5.64 3.044; −4.14 −6.661; −2.64 −9.401; −1.14 3.188; 0.36 −9.142; 1.86 −6.858; 3.36 3.047; 4.86 −11.383; 6.36 −4.547; 7.86 2.814; 9.36 −13.411; 10.86 7.278; 12.36 8.130; 13.86 8.147; 15.36 8.145
```

So Al has 8.146 − (4.004) = 4.14 eV.

```
Ag, 9 layers, 20×20×1 mesh

 E-fermi :   3.0705     XC(G=0):  -8.9833     alpha+bet : -6.3007

−15.12 7.538; −13.62 7.537; −12.12 7.489; −10.62 5.384; −9.12 −10.134; −7.62 −4.396; −6.12 2.654; −4.62 −13.264; −3.12 0.235; −1.62 −0.237; −0.12 −13.071; 1.38 2.918; 2.88 −5.026; 4.38 −9.917; 5.88 3.656; 7.38 −9.875; 8.88 −4.741; 10.38 3.585; 11.88 7.450; 13.38 7.536; 14.88 7.538
```

So Ag has 7.538 − (3.070) = 4.47 eV.

```
Cu, 10 layers, 22×22×1 mesh

 E-fermi :   1.7365     XC(G=0):  -9.4817     alpha+bet : -7.3724

−14.81 6.679; −13.31 6.674; −11.81 6.627; −10.31 4.255; −8.81 −5.879; −7.31 −8.695; −5.81 −1.137; −4.31 0.255; −2.81 −7.567; −1.31 −7.301; 0.19 0.661; 1.69 −1.623; 3.19 −9.003; 4.69 −5.147; 6.19 1.355; 7.69 −3.765; 9.19 −9.046; 10.69 5.743; 12.19 6.656; 13.69 6.675; 15.19 6.680
```

So Cu has 6.679 − (1.736) = 4.94 eV.

```
Pt, 9 layers, 20×20×1 mesh

 E-fermi :   4.3449     XC(G=0): -10.1580     alpha+bet : -9.2344

−14.69 10.172; −13.19 10.170; −11.69 10.127; −10.19 6.765; −8.69 −10.223; −7.19 −10.721; −5.69 3.965; −4.19 −12.144; −2.69 −10.215; −1.19 3.995; 0.31 −12.902; 1.81 −9.117; 3.31 3.831; 4.81 −13.684; 6.31 −8.427; 7.81 4.113; 9.31 −14.334; 10.81 9.616; 12.31 10.164; 13.81 10.171; 15.31 10.172
```

So Pt has 10.172 − (4.345) = 5.83 eV.

The barriers are those on (001), as the mean of its two sides, in the HSE06-shifted levels, whose ionisation energy is 5.61 eV and affinity 3.44 eV. Another face's differ as its edges do.

| Metal | Φ on (111) (eV) | Barrier for electrons (eV) | Barrier for holes (eV) |
| --- | --- | --- | --- |
| Al | 4.14 | 0.70 | 1.47 |
| Ag | 4.47 | 1.02 | 1.14 |
| Cu | 4.94 | 1.50 | 0.67 |
| Pt | 5.83 | 2.38 | −0.22 |

### Result

On (001), the lowest of the faces that give band edges in DFT, the ionisation energy is 5.61 ± 0.05 eV and the electron affinity 3.44 ± 0.05 eV in the HSE06-shifted levels, with a gap of 2.17 eV. These are the means of its two unlike sides. The error in eV is 0.000 for the inner cores' scatter, 0.040 for the field inside, 0.007 for the last step of the relaxation, 0.004 for the mesh and 0.026 for the hybrid's shift, which combine as √(0.000² + 0.040² + 0.007² + 0.004² + 0.026²) = 0.048, and leaves out the functional's own. In r²SCAN+rVV10 they are 5.30 and 3.47 eV, which shows how much the functional matters. In the HSE06-shifted levels they are 5.81 and 3.65 eV on (011) and 5.91 and 3.75 eV on (101).

By the Schottky–Mott rule, which ignores the interface's own states, the barrier for electrons from Al is 0.70 eV, and that for holes from Pt is none. Water's redox levels weren't simulated, so nothing is claimed about splitting it.

### Limits

The faces are clean and in vacuum. Water, adsorbates or another termination add dipoles, which would move these levels. Spin–orbit coupling is left out, and would move an edge that lies on a heavy element. The (001) slab's highest filled level is 99% At p, so spin–orbit coupling could move that edge, and the gap and barriers that rest on it. The (001) slab's lowest empty level is 41% At p, so spin–orbit coupling could move that edge, and the gap and barriers that rest on it.

## Native point defects in polymorph S5 of MgAlAt₅

### The set-up

The host is state S5. Its space group is P1, with 28 atoms in its smallest cell.

Each defect is put in a supercell of 56 atoms, whose edges are 11.43, 11.44 and 18.06 Å and whose angles are 82.0°, 92.7° and 99.5°. A defect lies 11.43 Å from its nearest image. The supercell's vectors are the rows (1, −1, 0), (1, 1, 0) and (0, 0, 1) in the small cell's. The cell is held at the perfect crystal's size and shape, as suits a dilute defect, and all the atoms move, with no symmetry imposed.

The energies are from VASP in r²SCAN+rVV10, with plane waves to 330 eV and lighter PAW datasets than the crystal's own relaxation had, as is usual for supercells. The supercell has one k-point, (0.230, −0.230, 0.458), chosen so that the waves of the shortest lattice vectors are small there, which is meant to average a defect level's dispersion. A second point, (0.272, 0.187, 0.500), is used to measure the error of that choice. VASP's output for the small cell, with these settings, ended as follows.

```
       N       E                     dE             d eps       ncg     rms          rms(c)
DAV:   1    -0.125158259556E+04   -0.12516E+04   -0.46668E+00  2565   0.550E+00    0.399E+00
DAV:   2    -0.125153890935E+04    0.43686E-01   -0.32536E-01  2715   0.131E+00    0.402E+00
DAV:   3    -0.125153574627E+04    0.31631E-02   -0.42354E-02  3150   0.415E-01    0.370E+00
DAV:   4    -0.125153310186E+04    0.26444E-02   -0.51100E-03  2880   0.182E-01    0.192E+00
DAV:   5    -0.125153183799E+04    0.12639E-02   -0.11464E-02  2865   0.267E-01    0.633E-01
DAV:   6    -0.125153209754E+04   -0.25955E-03   -0.33764E-03  2730   0.105E-01    0.368E-01
DAV:   7    -0.125153210999E+04   -0.12444E-04   -0.79989E-05  3105   0.233E-02
   1 F= -.12515321E+04 E0= -.12515321E+04  d E =-.410577E-19

  free  energy   TOTEN  =     -1251.53210999 eV
  energy  without entropy=    -1251.53210999  energy(sigma->0) =    -1251.53210999
```

VASP's last iterations for it, and its energy in eV, were these.

```
       N       E                     dE             d eps       ncg     rms          rms(c)
DAV:   1    -0.250310483032E+04   -0.25031E+04   -0.23327E-04   208   0.327E-02    0.153E-02
DAV:   2    -0.250310483319E+04   -0.28734E-05   -0.36399E-05   184   0.138E-02    0.182E-02
DAV:   3    -0.250310483391E+04   -0.72364E-06   -0.82291E-06   184   0.636E-03
   1 F= -.25031048E+04 E0= -.25031048E+04  d E =-.221468E-25

  free  energy   TOTEN  =     -2503.10483391 eV
  energy  without entropy=    -2503.10483391  energy(sigma->0) =    -2503.10483391
```

With the second sampling of k, which measures the error of the first, it gave this.

```
   1 F= -.25030579E+04 E0= -.25030579E+04  d E =-.860844E-12
```

Its levels round the gap, in eV, were these.

```
 k-point     1 :       0.2300   -0.2300    0.4580
  band No.  band energies     occupation
    155       2.0271      2.00000
    156       2.0312      2.00000
    157       2.0594      2.00000
    158       2.0621      2.00000
    159       2.2300      2.00000
    160       2.4877      2.00000
    161       4.8820      0.00000
    162       4.9834      0.00000
    163       5.0166      0.00000
    164       5.0301      0.00000
    165       5.1863      0.00000
    166       5.1913      0.00000
```

It printed this electrostatic potential at each atom, as an electron's energy in eV. Its atoms are Mg 1 to 8, Al 9 to 16 and At 17 to 56.

```
       1 -43.0418       2 -43.0787       3 -43.0595       4 -43.0617       5 -43.0418
       6 -43.0788       7 -43.0595       8 -43.0617       9 -81.4957      10 -81.4966
      11 -81.4940      12 -81.4954      13 -81.4957      14 -81.4966      15 -81.4940
      16 -81.4953      17 -94.0062      18 -94.3198      19 -94.5721      20 -94.5858
      21 -94.3214      22 -94.5867      23 -94.0048      24 -95.2107      25 -94.3210
      26 -94.5752      27 -94.0045      28 -95.2114      29 -94.5758      30 -94.5906
      31 -95.2132      32 -94.5912      33 -94.0044      34 -94.3178      35 -95.2114
      36 -94.5763      37 -94.0062      38 -94.3198      39 -94.5720      40 -94.5858
      41 -94.3214      42 -94.5867      43 -94.0048      44 -95.2107      45 -94.3211
      46 -94.5752      47 -94.0045      48 -95.2114      49 -94.5758      50 -94.5906
      51 -95.2132      52 -94.5911      53 -94.0044      54 -94.3179      55 -95.2114
      56 -94.5763
```

With these settings the largest force in the small cell was 0.047 eV/Å, so its atoms were relaxed again, which left 0.025 eV/Å on a 3×3×2 mesh. The perfect supercell's energy is −2503.1048 eV, or −44.6983 eV per atom, against −1251.5321/28 = −44.6976 from the small cell on that mesh. Defects are compared with the perfect supercell, and the second sampling shows how much of that difference cancels.

A defect's formation energy is

E_f = E_defect − E_perfect + E_corr − Σ n_i μ_i + q (E_v + E_F),

where n_i atoms of element i are added from a reservoir at the chemical potential μ_i, q is the defect's charge, E_v is the top of the valence band, E_F is the Fermi level above it, and E_corr removes what the charge owes to the cell's finite size. The sections that follow find each term.

### The band edges and the screening

These are the small cell's levels, in eV, at the k-points that hold the valence band's top and the conduction band's bottom.

```
 k-point     1 :       0.0000    0.0000    0.0000
  band No.  band energies     occupation
     77       1.8134      2.00000
     78       1.9670      2.00000
     79       2.4676      2.00000
     80       2.5507      2.00000
     81       4.3472      0.00000
     82       4.8829      0.00000
     83       5.0377      0.00000

 k-point     1 :       0.0000    0.0000    0.0000
  band No.  band energies     occupation
     78       1.9668      2.00000
     79       2.4674      2.00000
     80       2.5505      2.00000
     81       4.3464      0.00000
     82       4.8812      0.00000
     83       5.0363      0.00000
     84       5.0852      0.00000
```

In the small cell the valence band's top is at 2.551 eV and the conduction band's bottom at 4.346 eV, from the cell's mean electrostatic potential. That is a gap of 1.80 eV, against 1.83 eV with the fuller PAW datasets and cutoff of the crystal's own relaxation.

A semilocal gap is too narrow, and it's mostly the edges that are wrong, while a localised level stays nearly put against the mean potential. So the edges were also calculated in HSE06, at the same geometry, and both functionals were given the same 2×2×1 mesh.

r²SCAN+rVV10 gave these levels at the two edges.

```
 k-point     1 :       0.0000    0.0000    0.0000
  band No.  band energies     occupation
     77       1.8190      2.00000
     78       1.9667      2.00000
     79       2.4664      2.00000
     80       2.5499      2.00000
     81       4.3481      0.00000
     82       4.8824      0.00000
     83       5.0366      0.00000
     84       5.0877      0.00000
```

HSE06 gave these levels at the two edges.

```
 k-point     1 :       0.0000    0.0000    0.0000
  band No.  band energies     occupation
     77       1.4607      2.00000
     78       1.5632      2.00000
     79       2.0744      2.00000
     80       2.1631      2.00000
     81       4.3363      0.00000
     82       4.9303      0.00000
     83       5.1092      0.00000
     84       5.1267      0.00000
```

| Edge on that mesh | r²SCAN+rVV10 (eV) | HSE06 (eV) | Shift (eV) |
|---|---|---|---|
| Valence top | 2.550 | 2.163 | −0.387 |
| Conduction bottom | 4.348 | 4.336 | −0.012 |

With those shifts E_v = 2.551 + (−0.387) = 2.164 eV, and the gap is 4.346 + (−0.012) − (2.164) = 2.17 eV. All Fermi levels and transition levels below are measured from this E_v. The defects' own energies stay those of r²SCAN+rVV10. Spin–orbit coupling is left out.

A charged defect is screened by both the electrons and the relaxed ions, so its correction needs the static permittivity.

The tensor is the one that DFT gave for this polymorph's dielectric response, and its principal values are 5.1, 7.4 and 8.2.

| Static permittivity | x | y | z |
|---|---|---|---|
| x | 8.24 | 0.02 | −0.01 |
| y | 0.02 | 7.37 | 0.00 |
| z | −0.01 | 0.00 | 5.14 |

### The chemical potentials

The potentials must add up to the crystal's energy, and mustn't be so high that another phase would grow instead. From the competing phases that the structure search had relaxed in its learned potential, those that bound this region were picked, with the pure elements, and calculated with the supercells' settings. Each takes the form that that potential puts lowest at 0 K, or a nearly equal one, so molecular elements are solids or lone molecules with no thermal energy. A phase whose cell had already been relaxed in DFT, for the crystal's stability, keeps that cell, and only its atoms move.

VASP's last line for each phase is this, with the cell that it's for.

```
Al1             1 F= -.66671775E+01 E0= -.66661922E+01  d E =-.197075E-02
Mg2             1 F= -.80571146E+01 E0= -.80553713E+01  d E =-.348669E-02
Mg1At2          1 F= -.12587550E+03 E0= -.12587550E+03  d E =-.207138E-12
At4             1 F= -.23799956E+03 E0= -.23799956E+03  d E =-.387251E-08
```

A phase's energy is its E0 over its atoms, and its formation energy is that less the pure elements' in the same proportions. For the crystal that is −44.6976 − (0.1429 × (−4.0277) + 0.1429 × (−6.6662) + 0.7143 × (−59.4999)) = −0.670 eV per atom.

| Phase | Space group | Energy (eV/atom) | Formation energy (eV/atom) | In the learned potential | Source |
|---|---|---|---|---|---|
| Al | Fm-3m | −6.6662 | 0.000 | 0.000 | DFT |
| Mg | P6_3/mmc | −4.0277 | 0.000 | 0.000 | DFT |
| MgAt₂ | R-3m | −41.9585 | −0.949 | −0.894 | DFT |
| At | Cmce | −59.4999 | 0.000 | 0.000 | DFT |
| MgAlAt₅ | P1 | −44.6976 | −0.670 |  | DFT |

A choice has to be made, and the one made here is to raise every other phase by those 14 meV per atom. The crystal then just touches that mixture, and the potentials can move only as far as the mixture's own can. This describes a metastable crystal that is kept from splitting, and a potential can exceed its pure element's by that much.

Writing Δμ for a potential less the pure element's, the crystal requires 0.1429 Δμ(Mg) + 0.1429 Δμ(Al) + 0.7143 Δμ(At) = −0.670 eV. The region's corners are these, in eV.

| Δμ(Mg) | Δμ(Al) | Δμ(At) | Phases that it touches |
|---|---|---|---|

Two conditions are followed in full, each the mean of the corners at one extreme.

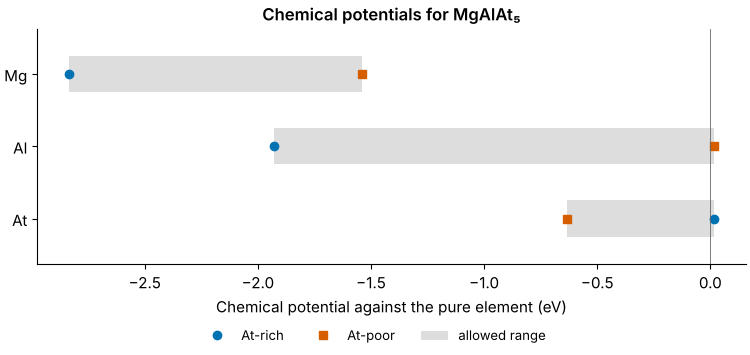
The range over which each element's chemical potential can vary, and its values under the two conditions that are used. The ranges aren't independent, since the potentials must add up to the crystal's own energy.

### Choosing each defect's site

The small cell has 28 distinct sites, and the widest corners of the atoms' Voronoi cells give 8 distinct voids. Its vectors are (7.386, −0.001, 0.015), (0.004, 8.731, 0.002) and (1.247, 2.208, 17.886) Å.

| Site | Fractional coordinates | In the small cell | Nearest atom (Å) |
|---|---|---|---|
| Mg1 | 0.998 0.464 0.000 | 1 |  |
| Mg2 | 0.998 0.963 0.000 | 1 |  |
| Mg3 | 0.499 0.713 0.001 | 1 |  |
| Mg4 | 0.496 0.214 0.999 | 1 |  |
| Al1 | 0.261 0.382 0.364 | 1 |  |
| Al2 | 0.740 0.544 0.637 | 1 |  |
| Al3 | 0.761 0.115 0.364 | 1 |  |
| Al4 | 0.241 0.813 0.637 | 1 |  |
| At1 | 0.247 0.327 0.506 | 1 |  |
| At2 | 0.127 0.636 0.299 | 1 |  |
| At3 | 0.681 0.490 0.903 | 1 |  |
| At4 | 0.181 0.737 0.904 | 1 |  |
| At5 | 0.872 0.291 0.702 | 1 |  |
| At6 | 0.815 0.190 0.095 | 1 |  |
| At7 | 0.753 0.600 0.495 | 1 |  |
| At8 | 0.114 0.142 0.300 | 1 |  |
| At9 | 0.374 0.033 0.702 | 1 |  |
| At10 | 0.315 0.438 0.097 | 1 |  |
| At11 | 0.748 0.097 0.506 | 1 |  |
| At12 | 0.614 0.389 0.301 | 1 |  |
| At13 | 0.181 0.238 0.902 | 1 |  |
| At14 | 0.681 0.987 0.903 | 1 |  |
| At15 | 0.386 0.539 0.701 | 1 |  |
| At16 | 0.314 0.939 0.097 | 1 |  |
| At17 | 0.253 0.829 0.495 | 1 |  |
| At18 | 0.627 0.897 0.297 | 1 |  |
| At19 | 0.888 0.785 0.701 | 1 |  |
| At20 | 0.814 0.689 0.098 | 1 |  |
| void 1 | 0.534 0.764 0.802 | 1 | 3.07 |
| void 2 | 0.467 0.170 0.199 | 1 | 3.06 |
| void 3 | 0.032 0.510 0.801 | 1 | 3.06 |
| void 4 | 0.962 0.409 0.197 | 1 | 3.06 |
| void 5 | 0.026 0.025 0.802 | 1 | 3.03 |
| void 6 | 0.526 0.246 0.802 | 1 | 3.01 |
| void 7 | 0.459 0.664 0.191 | 1 | 3.01 |
| void 8 | 0.972 0.896 0.199 | 1 | 3.01 |

Every vacancy, interstitial and antisite was first relaxed, shaken and neutral, in the potential PET-MAD, with the far atoms held, and the lowest site of each kind went on to DFT. Cations and anions were put on one another's sites only where their electronegativities are close. Such a potential knows no charge states, so a charged defect may prefer another site. The table gives the energy that it returned for each, in eV, with a star where the relaxation hadn't ended. The perfect supercell's was −143.820.

| Defect | Sites | Chosen |
|---|---|---|
| Mg vacancy | Mg1 −139.646; Mg2 −139.673; Mg3 −139.657; Mg4 −139.661 | Mg2 |
| Mg interstitial | void 1 −145.184; void 2 −145.181; void 3 −145.191; void 4 −145.171; void 5 −145.179; void 6 −145.189; void 7 −145.180; void 8 −145.182 | void 3 |
| Mg-on-Al antisite | Al1 −142.545; Al2 −142.536; Al3 −142.547; Al4 −142.531 | Al3 |
| Al vacancy | Al1 −137.619*; Al2 −138.177; Al3 −137.606*; Al4 −137.553* | Al2 |
| Al interstitial | void 1 −145.885; void 2 −145.892; void 3 −145.893; void 4 −145.891; void 5 −146.034; void 6 −146.046; void 7 −146.043; void 8 −146.060 | void 8 |
| Al-on-Mg antisite | Mg1 −144.037; Mg2 −144.020; Mg3 −144.029; Mg4 −144.030 | Mg1 |
| Al-on-At antisite | At1 −144.140; At2 −143.643; At3 −142.864; At4 −142.851; At5 −143.612; At6 −142.913; At7 −144.154; At8 −144.312; At9 −143.610; At10 −142.905; At11 −144.120*; At12 −144.290; At13 −142.827; At14 −142.849; At15 −144.293; At16 −142.810; At17 −144.167; At18 −143.648; At19 −144.290*; At20 −142.820 | At8 |
| At vacancy | At1 −140.547; At2 −140.329; At3 −140.628; At4 −140.615; At5 −140.280; At6 −140.614; At7 −140.556; At8 −140.043; At9 −140.290; At10 −140.626; At11 −140.548; At12 −140.083; At13 −140.604; At14 −140.590; At15 −140.067; At16 −140.589; At17 −140.564; At18 −140.321; At19 −140.085; At20 −140.600 | At3 |
| At interstitial | void 1 −144.125*; void 2 −144.230*; void 3 −144.152*; void 4 −144.148*; void 5 −143.960*; void 6 −143.954*; void 7 −143.986*; void 8 −143.956* | void 2 |
| At-on-Al antisite | Al1 −139.436; Al2 −139.405; Al3 −139.443; Al4 −139.417 | Al3 |

Together these 84 relaxations took 1 min of wall time on 60 CPU cores.

### How a charged supercell is read

A charged supercell has a neutralising background, and its charge meets its own images. The correction is that of Kumagai and Oba: the energy of a point charge's lattice in the permittivity above is taken away, and so is q times the constant by which the potential at the far atoms differs from that point charge's. The scatter about that constant, to which strain, shifted layers and any carrier held far from the defect also add, goes into the error bar. One thing is added to their method. A host atom whose potential misses the far atoms' median by over 1.5 V, and five times their median miss, has usually changed its charge or its bonds. So it and its nearest neighbours aren't counted among the far atoms.

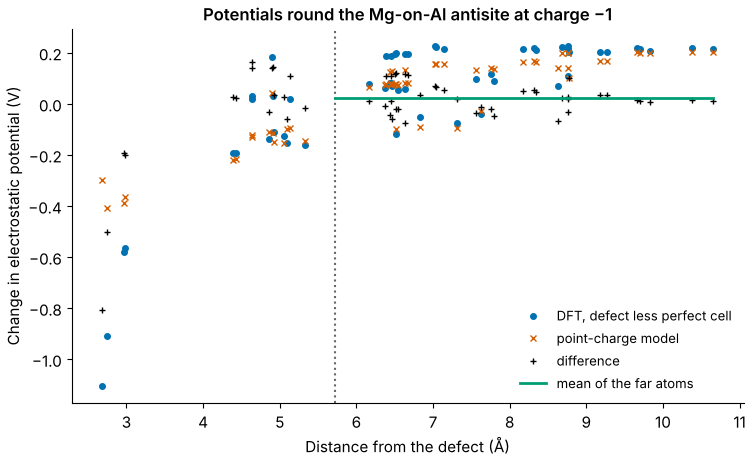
The change in potential at each atom round the Mg-on-Al antisite at charge −1, against that of a screened point charge. Beyond the dotted line, at 5.72 Å, the difference averages 0.025 V and scatters by 0.054 V.

Each defect's orbitals are measured from the perfect supercell's highest filled level, 2.488 eV, after aligning the two cells' mean potentials. Those well inside its gap, which ends at 2.39 eV on this scale, are listed, with the last filled and first empty ones. That highest level isn't E_v, since the supercell's one k-point misses the true band edges. In the same functional those lie at 0.06 and 1.86 eV on this scale. Atoms are numbered as in each supercell.

An orbital spans 1/Σw² atoms, where w are its shares in the atoms' spheres. The perfect supercell's highest filled and lowest empty orbitals span 9.2 and 30.5. A carrier counts as gone to a band if its orbital spans over 40% as many atoms as that band's, and lies no more than 0.35 eV into the gap from it. If the orbital closely resembles the band's own, twice that depth is allowed. An orbital that spans at most 12 atoms, and is centred within 3.2 Å of the defect, always counts as the defect's own. So does one that is mostly on a single ion, or whose band's edge is itself a level of single ions.

### The defects, one by one

Each energy's error bar adds these in quadrature, in this order: its change with the second sampling of k, the charge times the scatter of the far atoms' potentials, and the energy that the optimiser still expected to gain, or that of the last three steps where a large force was left. The sum goes up to the next 0.01 eV, unless it's within 0.003 eV of the one below, and is never under 0.01 eV. In VASP's lines F is the free energy and E0 the energy without smearing, which is the one used, and the count of steps starts again whenever the program did. Each defect's first charges were guessed from its ions' nominal charges or valence electrons, and go up to three steps towards neutral or just past it. The cheaper defects at least got a further charge where the last had a half-filled level or lost a carrier to a band, and some a second start where two charges had relaxed to different structures. A transition level's error bar is found in the same way, from the difference of its two states' changes with k and from their other parts, over the change of charge.

The nominal charges, +2 for Mg, +3 for Al and −1 for At, balance the formula and choose the charges and dopants that are tried. They needn't be the ions' real ones.

#### The Mg vacancy, on site Mg2

##### Charge 0

VASP printed this energy after each step of the relaxation, in eV, and then these last iterations.

```
   1 F= -.24947489E+04 E0= -.24947433E+04  d E =-.112107E-01  mag=     1.4316
   1 F= -.24948581E+04 E0= -.24948544E+04  d E =-.249486E+04  mag=     1.9885
   2 F= -.24948883E+04 E0= -.24948851E+04  d E =-.249489E+04  mag=     1.9969
   3 F= -.24948976E+04 E0= -.24948946E+04  d E =-.249490E+04  mag=     2.0108
   4 F= -.24949013E+04 E0= -.24948982E+04  d E =-.249490E+04  mag=     1.9958
   1 F= -.24949029E+04 E0= -.24948999E+04  d E =-.595300E-02  mag=     2.0023

       N       E                     dE             d eps       ncg     rms          rms(c)
...
DAV:   7    -0.249490386706E+04   -0.15162E-03   -0.22048E-02   736   0.211E-01    0.384E-01
DAV:   8    -0.249490191766E+04    0.19494E-02   -0.12023E-02   704   0.150E-01    0.204E-01
DAV:   9    -0.249490309307E+04   -0.11754E-02   -0.27517E-03   720   0.833E-02    0.191E-01
DAV:  10    -0.249490291160E+04    0.18148E-03   -0.37742E-03   680   0.899E-02    0.111E-01
DAV:  11    -0.249490281886E+04    0.92735E-04   -0.14981E-03   696   0.701E-02    0.107E-01
DAV:  12    -0.249490292506E+04   -0.10620E-03   -0.24376E-04   368   0.292E-02
   1 F= -.24949029E+04 E0= -.24948999E+04  d E =-.595300E-02  mag=     2.0023

  free  energy   TOTEN  =     -2494.90292506 eV
  energy  without entropy=    -2494.89697205  energy(sigma->0) =    -2494.89994856
```

It started from PET-MAD's structure, with the bonds round one or two ions bent to hold the extra charge, slightly shaken. In 6 steps F fell by 0.15 eV, E0 ended at −2494.8999 eV, and the largest force ended at 0.018 eV/Å. The cell's moment is 2.00 μB.

Its atoms are Mg 1 to 7, Al 8 to 15 and At 16 to 55. These are the relaxed atoms nearest to the defect, and any others that moved far or hold much spin, with the moments that VASP found in their spheres.

| Atom | From the defect (Å) | Offset x, y, z (Å) | Moved (Å) | Moment (μB) |
|---|---|---|---|---|
| At29 | 3.05 | −2.47 0.00 −1.78 | 0.04 | 0.15 |
| At51 | 3.05 | 2.48 0.01 1.78 | 0.04 | 0.15 |
| At41 | 3.07 | −1.18 2.26 1.72 | 0.09 | 0.12 |
| At39 | 3.08 | 1.19 −2.26 −1.72 | 0.08 | 0.12 |
| At35 | 3.12 | −1.19 −2.27 1.78 | 0.10 | 0.11 |
| At28 | 3.13 | 1.21 2.27 −1.79 | 0.10 | 0.11 |
| Mg2 | 4.15 | −3.56 −2.13 0.00 | 0.14 | 0.00 |
| Mg3 | 4.16 | 3.57 2.14 0.00 | 0.13 | 0.00 |
| Mg7 | 4.17 | −3.58 2.13 −0.03 | 0.13 | 0.00 |
| Mg6 | 4.18 | 3.59 −2.13 0.02 | 0.13 | 0.00 |
| Mg4 | 4.33 | 0.01 4.33 −0.02 | 0.04 | 0.00 |
| Mg1 | 4.33 | 0.00 −4.33 0.01 | 0.04 | 0.00 |
| At31 | 5.18 | −4.88 0.00 1.74 | 0.05 | 0.02 |
| At49 | 5.19 | 4.89 0.00 −1.75 | 0.04 | 0.02 |

VASP's levels round the last filled one were these, in eV.

```
 spin component 1
 k-point     1 :       0.2300   -0.2300    0.4580
  band No.  band energies     occupation
    155       1.7086      1.00000
    156       1.7692      1.00000
    157       1.8380      1.00000
    158       1.8716      1.00000
    159       1.9349      1.00000
    160       1.9778      1.00000
    161       4.6248      0.00000
    162       4.7403      0.00000
    163       4.7527      0.00000
    164       4.7658      0.00000
    165       4.9082      0.00000
    166       4.9146      0.00000
 spin component 2
 k-point     1 :       0.2300   -0.2300    0.4580
  band No.  band energies     occupation
    153       1.6759      1.00000
    154       1.7463      1.00000
    155       1.7815      1.00000
    156       1.8722      1.00000
    157       1.9272      1.00000
    158       2.0622      0.87095
    159       2.0942      0.12905
    160       2.1690      0.00000
    161       4.6308      0.00000
    162       4.7465      0.00000
    163       4.7588      0.00000
    164       4.7718      0.00000
```

The mean potential at the atoms differs from the perfect cell's so that +0.094 eV is added to each, and the perfect cell's highest filled level, 2.488 eV, is taken away. The shares are from VASP's projections on the atoms.

| Spin | Band | Level (eV) | Filling | Atoms spanned | Largest shares |
|---|---|---|---|---|---|
| up | 160 | −0.42 | 1.00 | 14.1 | At35 10%, At28 10%, At41 10% |
| up | 161 | 2.23 | 0.00 | 30.2 | At23 5%, At27 5%, At43 5% |
| down | 158 | −0.33 | 0.87 | 10.9 | At29 19%, At51 19%, At41 7% |
| down | 159 | −0.30 | 0.13 | 12.7 | At42 10%, At36 10%, At32 9% |
| down | 161 | 2.24 | 0.00 | 30.5 | At23 4%, At27 4%, At43 4% |

The orbital that holds the hole, or part of it, spans 12.7 atoms and lies near the valence band's edge, so the hole has gone to the band. From this start the defect doesn't localise that carrier, so this isn't counted as a charge state of its own. The carrier is taken as free, which leaves out any weaker binding.

##### Charge −1

VASP printed this energy after each step of the relaxation, in eV, and then these last iterations.

```
   1 F= -.24925429E+04 E0= -.24925380E+04  d E =-.989049E-02  mag=     0.9977
   1 F= -.24927363E+04 E0= -.24927331E+04  d E =-.249274E+04  mag=     0.9854
   2 F= -.24927825E+04 E0= -.24927788E+04  d E =-.249278E+04  mag=     0.9858
   3 F= -.24927924E+04 E0= -.24927888E+04  d E =-.249279E+04  mag=     1.0200
   4 F= -.24927956E+04 E0= -.24927921E+04  d E =-.249280E+04  mag=     1.0007
   1 F= -.24927968E+04 E0= -.24927936E+04  d E =-.652625E-02  mag=     1.0004

       N       E                     dE             d eps       ncg     rms          rms(c)
...
DAV:   6    -0.249279212189E+04    0.10486E-01   -0.49897E-02   712   0.341E-01    0.424E-01
DAV:   7    -0.249279832668E+04   -0.62048E-02   -0.27031E-03   688   0.133E-01    0.438E-01
DAV:   8    -0.249279597751E+04    0.23492E-02   -0.15972E-03   688   0.893E-02    0.199E-01
DAV:   9    -0.249279668086E+04   -0.70335E-03   -0.37526E-03   720   0.119E-01    0.315E-01
DAV:  10    -0.249279680348E+04   -0.12262E-03   -0.11797E-03   696   0.781E-02    0.299E-01
DAV:  11    -0.249279682832E+04   -0.24846E-04   -0.10796E-04   368   0.201E-02
   1 F= -.24927968E+04 E0= -.24927936E+04  d E =-.652625E-02  mag=     1.0004

  free  energy   TOTEN  =     -2492.79682832 eV
  energy  without entropy=    -2492.79030207  energy(sigma->0) =    -2492.79356520
```

It started from the perfect crystal's positions, with the bonds round one or two ions bent to hold the extra charge, slightly shaken. In 6 steps F fell by 0.25 eV, E0 ended at −2492.7936 eV, and the largest force ended at 0.017 eV/Å. The cell's moment is 1.00 μB.

Its atoms are Mg 1 to 7, Al 8 to 15 and At 16 to 55. These are the relaxed atoms nearest to the defect, and any others that moved far or hold much spin, with the moments that VASP found in their spheres.

| Atom | From the defect (Å) | Offset x, y, z (Å) | Moved (Å) | Moment (μB) |
|---|---|---|---|---|
| At39 | 3.07 | 1.19 −2.24 −1.72 | 0.06 | 0.08 |
| At41 | 3.07 | −1.20 2.24 1.72 | 0.06 | 0.08 |
| At51 | 3.07 | 2.51 0.01 1.78 | 0.06 | 0.09 |
| At29 | 3.08 | −2.51 −0.01 −1.77 | 0.06 | 0.10 |
| At28 | 3.12 | 1.21 2.25 −1.79 | 0.08 | 0.07 |
| At35 | 3.13 | −1.22 −2.25 1.80 | 0.08 | 0.07 |
| Mg3 | 4.15 | 3.56 2.13 0.00 | 0.14 | 0.00 |
| Mg2 | 4.16 | −3.57 −2.14 0.01 | 0.13 | 0.00 |
| Mg6 | 4.17 | 3.58 −2.13 0.02 | 0.14 | 0.00 |
| Mg7 | 4.17 | −3.59 2.13 −0.02 | 0.13 | 0.00 |
| Mg1 | 4.29 | −0.01 −4.29 0.02 | 0.08 | 0.00 |
| Mg4 | 4.29 | 0.00 4.29 −0.01 | 0.08 | 0.00 |
| At49 | 5.20 | 4.90 0.00 −1.75 | 0.04 | 0.01 |
| At31 | 5.21 | −4.90 0.00 1.75 | 0.04 | 0.01 |

VASP's levels round the last filled one were these, in eV.

```
 spin component 1
 k-point     1 :       0.2300   -0.2300    0.4580
  band No.  band energies     occupation
    155       1.7411      1.00000
    156       1.8133      1.00000
    157       1.8985      1.00000
    158       1.9393      1.00000
    159       2.0210      1.00000
    160       2.0791      0.99993
    161       4.6222      0.00000
    162       4.7355      0.00000
    163       4.7527      0.00000
    164       4.7655      0.00000
    165       4.9074      0.00000
    166       4.9133      0.00000
 spin component 2
 k-point     1 :       0.2300   -0.2300    0.4580
  band No.  band energies     occupation
    154       1.7731      1.00000
    155       1.7835      1.00000
    156       1.8864      1.00000
    157       1.9292      1.00000
    158       2.0578      1.00000
    159       2.1179      0.85251
    160       2.1475      0.14757
    161       4.6241      0.00000
    162       4.7372      0.00000
    163       4.7543      0.00000
    164       4.7671      0.00000
    165       4.9090      0.00000
```

The mean potential at the atoms differs from the perfect cell's so that +0.073 eV is added to each, and the perfect cell's highest filled level, 2.488 eV, is taken away. The shares are from VASP's projections on the atoms.

| Spin | Band | Level (eV) | Filling | Atoms spanned | Largest shares |
|---|---|---|---|---|---|
| up | 160 | −0.34 | 1.00 | 9.3 | At36 12%, At42 12%, At16 12% |
| up | 161 | 2.21 | 0.00 | 30.4 | At23 5%, At34 5%, At47 5% |
| down | 159 | −0.30 | 0.85 | 10.2 | At42 11%, At36 11%, At16 11% |
| down | 160 | −0.27 | 0.15 | 12.7 | At29 12%, At51 11%, At39 11% |
| down | 161 | 2.21 | 0.00 | 30.5 | At23 5%, At34 5%, At47 5% |

The orbital that holds the hole, or part of it, spans 12.7 atoms and lies near the valence band's edge, so the hole has gone to the band. From this start the defect doesn't localise that carrier, so this isn't counted as a charge state of its own. The carrier is taken as free, which leaves out any weaker binding.

##### Charge −2

VASP printed this energy after each step of the relaxation, in eV, and then these last iterations.

```
   1 F= -.24903297E+04 E0= -.24903297E+04  d E =-.183006E-26
   1 F= -.24905390E+04 E0= -.24905390E+04  d E =-.249054E+04
   2 F= -.24905847E+04 E0= -.24905847E+04  d E =-.249058E+04
   3 F= -.24905907E+04 E0= -.24905907E+04  d E =-.249059E+04
   4 F= -.24905928E+04 E0= -.24905928E+04  d E =-.249059E+04
   1 F= -.24905936E+04 E0= -.24905936E+04  d E =-.883280E-21

       N       E                     dE             d eps       ncg     rms          rms(c)
...
DAV:   2    -0.249061879984E+04    0.26965E-01   -0.24366E-01   360   0.105E+00    0.802E-01
DAV:   3    -0.249059985305E+04    0.18947E-01   -0.25329E-02   360   0.442E-01    0.680E-01
DAV:   4    -0.249059093867E+04    0.89144E-02   -0.53919E-02   368   0.597E-01    0.331E-01
DAV:   5    -0.249059378883E+04   -0.28502E-02   -0.30627E-02   360   0.297E-01    0.517E-01
DAV:   6    -0.249059364919E+04    0.13964E-03   -0.84232E-04   328   0.661E-02    0.417E-01
DAV:   7    -0.249059363288E+04    0.16309E-04   -0.65436E-05   184   0.209E-02
   1 F= -.24905936E+04 E0= -.24905936E+04  d E =-.883280E-21

  free  energy   TOTEN  =     -2490.59363288 eV
  energy  without entropy=    -2490.59363288  energy(sigma->0) =    -2490.59363288
```

At this charge every ion could keep its nominal one. It started from the perfect crystal's positions, slightly shaken. In 6 steps F fell by 0.26 eV, E0 ended at −2490.5936 eV, and the largest force ended at 0.019 eV/Å. Its electrons are even in number, and this run had no unpaired spins.

Its atoms are Mg 1 to 7, Al 8 to 15 and At 16 to 55. These are the relaxed atoms nearest to the defect, and any others that moved far.

| Atom | From the defect (Å) | Offset x, y, z (Å) | Moved (Å) |
|---|---|---|---|
| At29 | 3.05 | −2.49 −0.01 −1.75 | 0.04 |
| At51 | 3.05 | 2.50 0.01 1.75 | 0.04 |
| At41 | 3.09 | −1.24 2.24 1.74 | 0.06 |
| At39 | 3.10 | 1.24 −2.24 −1.75 | 0.06 |
| At35 | 3.16 | −1.26 −2.25 1.82 | 0.10 |
| At28 | 3.16 | 1.27 2.25 −1.83 | 0.11 |
| Mg2 | 4.14 | −3.56 −2.12 0.00 | 0.14 |
| Mg3 | 4.15 | 3.56 2.12 −0.01 | 0.14 |
| Mg7 | 4.16 | −3.58 2.13 −0.02 | 0.14 |
| Mg6 | 4.17 | 3.58 −2.13 0.02 | 0.14 |
| Mg4 | 4.23 | 0.01 4.23 −0.02 | 0.13 |
| Mg1 | 4.24 | 0.00 −4.24 0.01 | 0.13 |
| At31 | 5.24 | −4.93 0.00 1.76 | 0.03 |
| At49 | 5.24 | 4.94 −0.01 −1.77 | 0.04 |

VASP's levels round the last filled one were these, in eV.

```
 k-point     1 :       0.2300   -0.2300    0.4580
  band No.  band energies     occupation
    155       1.9572      2.00000
    156       1.9894      2.00000
    157       1.9956      2.00000
    158       2.0473      2.00000
    159       2.2508      2.00000
    160       2.3009      2.00000
    161       4.5218      0.00000
    162       4.6283      0.00000
    163       4.6435      0.00000
    164       4.6548      0.00000
    165       4.7927      0.00000
    166       4.8000      0.00000
```

The mean potential at the atoms differs from the perfect cell's so that +0.047 eV is added to each, and the perfect cell's highest filled level, 2.488 eV, is taken away. The shares are from VASP's projections on the atoms.

| Band | Level (eV) | Filling | Atoms spanned | Largest shares |
|---|---|---|---|---|
| 160 | −0.14 | 1.00 | 11.8 | At51 14%, At29 13%, At41 11% |
| 161 | 2.08 | 0.00 | 30.3 | At34 5%, At23 5%, At50 5% |
| 162 | 2.19 | 0.00 | 26.8 | Al14 6%, Al15 6%, At23 5% |
| 163 | 2.20 | 0.00 | 28.4 | Al10 6%, Al11 5%, Al15 5% |
| 164 | 2.21 | 0.00 | 25.7 | Al8 6%, Al9 6%, Al11 5% |

VASP's potentials at the atoms were these, in eV.

```
       1 -42.5540       2 -42.6353       3 -42.6359       4 -42.5547       5 -42.7580
       6 -42.6331       7 -42.6308       8 -81.9377       9 -81.9361      10 -81.9197
      11 -81.9179      12 -81.9249      13 -81.9265      14 -81.9337      15 -81.9331
      16 -94.5331      17 -94.7248      18 -94.2165      19 -94.2278      20 -94.7355
      21 -94.2175      22 -94.5294      23 -95.6277      24 -94.7139      25 -94.2035
      26 -94.5303      27 -95.6286      28 -93.7579      29 -93.7395      30 -95.6368
      31 -94.2993      32 -94.5272      33 -94.7016      34 -95.6383      35 -93.7443
      36 -94.5305      37 -94.7044      38 -94.2177      39 -93.7393      40 -94.7171
      41 -93.7259      42 -94.5267      43 -95.6285      44 -94.7076      45 -94.2031
      46 -94.5282      47 -95.6221      48 -94.2056      49 -94.3117      50 -95.6333
      51 -93.7294      52 -94.5249      53 -94.6957      54 -95.6376      55 -94.1933
```

The point-charge model gives +0.752 eV for the images. Beyond 5.72 Å the 37 far atoms' potentials differ from the model's by +0.111 V, with a scatter of 0.129 V. So E_corr = 0.752 − (−2)(0.111) = +0.974 eV.

E_defect − E_perfect = −2490.5936 − (−2503.1048) = 12.511 eV.

With the second sampling of k the same atoms gave this.

```
   1 F= -.24905522E+04 E0= -.24905522E+04  d E =-.148313E-26
```

There the difference is −2490.5522 − (−2503.0579) = 12.506 eV. The error bar is √(0.006² + 0.257² + 0.000²), which is rounded to 0.26 eV.

Against the pure elements, with E_F = 0, E_f = 12.511 + (0.974) + (−4.028) + (−2)(2.164) = 5.13 ± 0.26 eV. It becomes 5.13 + (−2.83) = 2.30 eV when At-rich and 5.13 + (−1.54) = 3.59 eV when At-poor.

##### Its transition levels

Only charge −2 counts as a state of its own, so no level is found.

#### The Mg interstitial, from void 3

##### Charge +2

VASP printed this energy after each step of the relaxation, in eV, and then these last iterations.

```
   1 F= -.25137258E+04 E0= -.25137258E+04  d E =-.364889E-21
   1 F= -.25138347E+04 E0= -.25138347E+04  d E =-.251383E+04
   2 F= -.25138544E+04 E0= -.25138544E+04  d E =-.251385E+04
   3 F= -.25138591E+04 E0= -.25138591E+04  d E =-.251386E+04
   4 F= -.25138611E+04 E0= -.25138611E+04  d E =-.251386E+04
   1 F= -.25138618E+04 E0= -.25138618E+04  d E =-.438059E-12

       N       E                     dE             d eps       ncg     rms          rms(c)
...
DAV:   2    -0.251389841788E+04    0.56556E-01   -0.31995E-01   360   0.120E+00    0.834E-01
DAV:   3    -0.251386879956E+04    0.29618E-01   -0.56437E-02   360   0.512E-01    0.699E-01
DAV:   4    -0.251386012002E+04    0.86795E-02   -0.62078E-02   376   0.492E-01    0.290E-01
DAV:   5    -0.251386190259E+04   -0.17826E-02   -0.18772E-02   368   0.237E-01    0.451E-01
DAV:   6    -0.251386177583E+04    0.12675E-03   -0.77623E-04   336   0.606E-02    0.337E-01
DAV:   7    -0.251386177635E+04   -0.51892E-06   -0.84381E-05   208   0.227E-02
   1 F= -.25138618E+04 E0= -.25138618E+04  d E =-.438059E-12

  free  energy   TOTEN  =     -2513.86177635 eV
  energy  without entropy=    -2513.86177635  energy(sigma->0) =    -2513.86177635
```

At this charge every ion could keep its nominal one. It started from PET-MAD's structure, slightly shaken. In 6 steps F fell by 0.14 eV, E0 ended at −2513.8618 eV, and the largest force ended at 0.026 eV/Å. Its electrons are even in number, and this run had no unpaired spins.

Its atoms are Mg 1 to 9, Al 10 to 17 and At 18 to 57. These are the relaxed atoms nearest to the defect, and any others that moved far.

| Atom | From the defect (Å) | Offset x, y, z (Å) | Moved (Å) |
|---|---|---|---|
| Mg9 (the defect's) | 0.00 | 0.00 0.00 0.00 |  |
| At42 | 2.97 | −1.15 −2.02 −1.85 | 0.11 |
| At40 | 2.97 | −2.41 0.08 1.74 | 0.04 |
| At30 | 2.99 | 1.29 −2.10 1.70 | 0.06 |
| At21 | 3.04 | 1.26 2.16 1.72 | 0.11 |
| At56 | 3.10 | −1.10 2.21 −1.88 | 0.05 |
| At32 | 3.23 | 2.54 0.03 −2.00 | 0.14 |
| Mg5 | 3.68 | 0.03 0.07 3.68 | 0.18 |
| Al15 | 3.92 | −2.41 0.01 −3.10 | 0.16 |
| Al13 | 4.20 | 1.52 2.36 −3.13 | 0.18 |
| At52 | 5.20 | −4.85 0.06 −1.88 | 0.02 |
| At31 | 5.28 | −2.40 −4.36 1.75 | 0.05 |
| At20 | 5.32 | 5.02 0.06 1.77 | 0.02 |
| At26 | 5.34 | 2.52 −4.34 −1.82 | 0.04 |

VASP's levels round the last filled one were these, in eV.

```
 k-point     1 :       0.2300   -0.2300    0.4580
  band No.  band energies     occupation
    155       2.2116      2.00000
    156       2.2279      2.00000
    157       2.3203      2.00000
    158       2.3378      2.00000
    159       2.4618      2.00000
    160       2.7225      2.00000
    161       4.5306      0.00000
    162       4.7969      0.00000
    163       5.0482      0.00000
    164       5.1314      0.00000
    165       5.2120      0.00000
    166       5.3039      0.00000
```

The mean potential at the atoms differs from the perfect cell's so that −0.051 eV is added to each, and the perfect cell's highest filled level, 2.488 eV, is taken away. The shares are from VASP's projections on the atoms.

| Band | Level (eV) | Filling | Atoms spanned | Largest shares |
|---|---|---|---|---|
| 160 | 0.18 | 1.00 | 8.5 | At28 16%, At38 14%, At18 14% |
| 161 | 1.99 | 0.00 | 12.4 | Mg9 15%, Al11 14%, At24 10% |
| 162 | 2.26 | 0.00 | 10.6 | Al15 18%, At52 12%, At56 12% |

VASP's potentials at the atoms were these, in eV.

```
       1 -43.0173       2 -43.1253       3 -43.1176       4 -43.1202       5 -43.2118
       6 -43.1341       7 -43.1010       8 -43.0915       9 -43.6865      10 -81.1455
      11 -81.4999      12 -81.1585      13 -81.5063      14 -81.1339      15 -81.6644
      16 -81.1726      17 -81.3692      18 -93.6546      19 -93.9814      20 -94.6183
      21 -94.9288      22 -94.3148      23 -94.5939      24 -93.9263      25 -94.8544
      26 -94.2311      27 -94.6320      28 -93.6720      29 -94.8500      30 -94.9288
      31 -94.6487      32 -95.2747      33 -94.6505      34 -93.9119      35 -93.9684
      36 -95.1814      37 -94.5815      38 -93.6465      39 -93.9534      40 -94.9627
      41 -94.5949      42 -95.0276      43 -94.6396      44 -93.9786      45 -94.8517
      46 -94.3478      47 -94.5578      48 -93.6977      49 -94.8578      50 -94.5878
      51 -94.6435      52 -95.2280      53 -94.6440      54 -93.7921      55 -93.9677
      56 -95.5978      57 -94.6334
```

The point-charge model gives +0.752 eV for the images. Beyond 5.72 Å the 36 far atoms' potentials differ from the model's by +0.049 V, with a scatter of 0.135 V. So E_corr = 0.752 − (+2)(0.049) = +0.654 eV.

E_defect − E_perfect = −2513.8618 − (−2503.1048) = −10.757 eV.

With the second sampling of k the same atoms gave this.

```
   1 F= -.25138155E+04 E0= -.25138155E+04  d E =-.716571E-13
```

There the difference is −2513.8155 − (−2503.0579) = −10.758 eV. The error bar is √(0.001² + 0.269² + 0.001²), which is rounded to 0.27 eV.

Against the pure elements, with E_F = 0, E_f = −10.757 + (0.654) − (−4.028) + (+2)(2.164) = −1.75 ± 0.27 eV. It becomes −1.75 − (−2.83) = 1.09 eV when At-rich and −1.75 − (−1.54) = −0.21 eV when At-poor.

##### Charge +1

VASP printed this energy after each step of the relaxation, in eV, and then these last iterations.

```
   1 F= -.25093154E+04 E0= -.25093154E+04  d E =-.355442E-16  mag=     1.0000
   1 F= -.25095265E+04 E0= -.25095265E+04  d E =-.250953E+04  mag=     0.9978
   2 F= -.25095977E+04 E0= -.25095977E+04  d E =-.250960E+04  mag=     1.0003
   3 F= -.25096272E+04 E0= -.25096272E+04  d E =-.250963E+04  mag=     1.0010
   4 F= -.25096389E+04 E0= -.25096389E+04  d E =-.250964E+04  mag=     1.0012
   5 F= -.25096428E+04 E0= -.25096428E+04  d E =-.250964E+04  mag=     0.9986
   1 F= -.25096465E+04 E0= -.25096465E+04  d E =-.186206E-16  mag=     1.0000

       N       E                     dE             d eps       ncg     rms          rms(c)
...
DAV:   2    -0.250971086640E+04    0.77027E-01   -0.54477E-01   744   0.147E+00    0.105E+00
DAV:   3    -0.250966505715E+04    0.45809E-01   -0.72486E-02   744   0.566E-01    0.817E-01
DAV:   4    -0.250964519641E+04    0.19861E-01   -0.89216E-02   752   0.643E-01    0.397E-01
DAV:   5    -0.250964667348E+04   -0.14771E-02   -0.34619E-02   768   0.317E-01    0.518E-01
DAV:   6    -0.250964643733E+04    0.23614E-03   -0.24812E-03   752   0.102E-01    0.409E-01
DAV:   7    -0.250964648401E+04   -0.46674E-04   -0.16496E-04   440   0.355E-02
   1 F= -.25096465E+04 E0= -.25096465E+04  d E =-.186206E-16  mag=     1.0000

  free  energy   TOTEN  =     -2509.64648401 eV
  energy  without entropy=    -2509.64648401  energy(sigma->0) =    -2509.64648401
```

It has 1 electron more than the nominal charges would give. It started from PET-MAD's structure, with the bonds round one or two ions bent to hold the extra charge, slightly shaken. In 7 steps F fell by 0.33 eV, E0 ended at −2509.6465 eV, and the largest force ended at 0.039 eV/Å. The cell's moment is 1.00 μB.

Its atoms are Mg 1 to 9, Al 10 to 17 and At 18 to 57. These are the relaxed atoms nearest to the defect, and any others that moved far or hold much spin, with the moments that VASP found in their spheres.

| Atom | From the defect (Å) | Offset x, y, z (Å) | Moved (Å) | Moment (μB) |
|---|---|---|---|---|
| Mg9 (the defect's) | 0.00 | 0.00 0.00 0.00 |  | 0.06 |
| At32 | 2.97 | 2.52 0.13 −1.55 | 0.24 | −0.01 |
| At42 | 2.97 | −1.24 −2.03 −1.78 | 0.19 | 0.01 |
| At40 | 2.97 | −2.30 0.17 1.88 | 0.06 | 0.00 |
| At30 | 3.11 | 1.39 −2.04 1.90 | 0.07 | 0.01 |
| At56 | 3.16 | −1.12 2.35 −1.78 | 0.15 | 0.01 |
| At21 | 3.32 | 1.37 2.30 1.95 | 0.09 | 0.01 |
| Al15 | 3.79 | −2.35 0.11 −2.97 | 0.24 | 0.00 |
| Mg5 | 3.80 | 0.17 0.17 3.80 | 0.17 | 0.00 |
| Al13 | 4.00 | 1.57 2.37 −2.82 | 0.05 | 0.00 |
| At52 | 5.11 | −4.79 0.18 −1.78 | 0.12 | 0.00 |
| At31 | 5.20 | −2.29 −4.26 1.91 | 0.06 | 0.00 |
| At26 | 5.26 | 2.71 −4.18 −1.70 | 0.12 | 0.01 |
| At46 | 5.39 | 2.56 4.45 −1.62 | 0.09 | 0.00 |
| Al11 | 6.06 | 5.26 0.02 −3.01 | 0.17 | 0.14 |

VASP's levels round the last filled one were these, in eV.

```
 spin component 1
 k-point     1 :       0.2300   -0.2300    0.4580
  band No.  band energies     occupation
    156       2.2586      1.00000
    157       2.2648      1.00000
    158       2.3044      1.00000
    159       2.4922      1.00000
    160       2.7111      1.00000
    161       3.9320      1.00000
    162       4.8816      0.00000
    163       5.0663      0.00000
    164       5.1294      0.00000
    165       5.1747      0.00000
    166       5.2500      0.00000
    167       5.2974      0.00000
 spin component 2
 k-point     1 :       0.2300   -0.2300    0.4580
  band No.  band energies     occupation
    155       2.2363      1.00000
    156       2.2634      1.00000
    157       2.2758      1.00000
    158       2.3149      1.00000
    159       2.5072      1.00000
    160       2.7288      1.00000
    161       4.7341      0.00000
    162       4.9175      0.00000
    163       5.1172      0.00000
    164       5.1423      0.00000
    165       5.2301      0.00000
    166       5.2955      0.00000
```

The mean potential at the atoms differs from the perfect cell's so that −0.070 eV is added to each, and the perfect cell's highest filled level, 2.488 eV, is taken away. The shares are from VASP's projections on the atoms.

| Spin | Band | Level (eV) | Filling | Atoms spanned | Largest shares |
|---|---|---|---|---|---|
| up | 160 | 0.15 | 1.00 | 8.5 | At24 16%, At38 15%, At54 14% |
| up | 161 | 1.37 | 1.00 | 8.7 | Al11 21%, At24 17%, At22 12% |
| up | 162 | 2.32 | 0.00 | 10.1 | Al15 20%, At56 13%, At52 12% |
| down | 160 | 0.17 | 1.00 | 8.2 | At24 19%, At38 15%, At54 14% |
| down | 161 | 2.18 | 0.00 | 15.2 | Mg9 16%, Al11 11%, At24 8% |

VASP's potentials at the atoms were these, in eV.

```
       1 -43.0586       2 -43.1375       3 -43.1423       4 -43.1541       5 -43.2045
       6 -43.1277       7 -43.1484       8 -43.1271       9 -43.0944      10 -81.2816
      11 -80.5685      12 -81.2577      13 -81.4288      14 -81.2494      15 -81.6300
      16 -81.2650      17 -81.2191      18 -93.7914      19 -94.1248      20 -94.6202
      21 -94.8383      22 -93.8642      23 -94.6326      24 -93.5210      25 -94.9746
      26 -94.1428      27 -94.6657      28 -93.7583      29 -94.9694      30 -94.8998
      31 -94.6624      32 -95.0278      33 -94.6610      34 -93.8960      35 -94.0745
      36 -94.7528      37 -94.6249      38 -93.7344      39 -94.0766      40 -95.0102
      41 -94.6191      42 -94.9279      43 -94.6592      44 -94.0098      45 -94.9653
      46 -94.2427      47 -94.6055      48 -93.7856      49 -94.9703      50 -94.5989
      51 -94.6599      52 -95.1310      53 -94.6788      54 -93.7300      55 -94.0981
      56 -95.4935      57 -94.6558
```

The point-charge model gives +0.188 eV for the images. Beyond 5.72 Å the 38 far atoms' potentials differ from the model's by −0.056 V, with a scatter of 0.228 V. So E_corr = 0.188 − (+1)(−0.056) = +0.243 eV.

E_defect − E_perfect = −2509.6465 − (−2503.1048) = −6.542 eV.

With the second sampling of k the same atoms gave this.

```
   1 F= -.25095532E+04 E0= -.25095532E+04  d E =-.109905E-11  mag=     1.0003
```

There the difference is −2509.5532 − (−2503.0579) = −6.495 eV. The error bar is √(0.046² + 0.228² + 0.001²), which is rounded to 0.23 eV.

Against the pure elements, with E_F = 0, E_f = −6.542 + (0.243) − (−4.028) + (+1)(2.164) = −0.11 ± 0.23 eV. It becomes −0.11 − (−2.83) = 2.73 eV when At-rich and −0.11 − (−1.54) = 1.43 eV when At-poor.

##### Charge 0

VASP printed this energy after each step of the relaxation, in eV, and then these last iterations.

```
   1 F= -.25044063E+04 E0= -.25044063E+04  d E =-.406892E-04
   1 F= -.25048507E+04 E0= -.25048507E+04  d E =-.250485E+04
   2 F= -.25049856E+04 E0= -.25049856E+04  d E =-.250499E+04
   3 F= -.25050520E+04 E0= -.25050520E+04  d E =-.250505E+04
   4 F= -.25050871E+04 E0= -.25050871E+04  d E =-.250509E+04
   5 F= -.25051086E+04 E0= -.25051086E+04  d E =-.250511E+04
   6 F= -.25051243E+04 E0= -.25051243E+04  d E =-.250512E+04
   7 F= -.25051393E+04 E0= -.25051393E+04  d E =-.250514E+04
   8 F= -.25051523E+04 E0= -.25051523E+04  d E =-.250515E+04
   9 F= -.25051647E+04 E0= -.25051647E+04  d E =-.250516E+04
  10 F= -.25052620E+04 E0= -.25052620E+04  d E =-.250526E+04
  11 F= -.25054577E+04 E0= -.25054577E+04  d E =-.250546E+04
  12 F= -.25053687E+04 E0= -.25053687E+04  d E =-.250537E+04
  13 F= -.25056359E+04 E0= -.25056359E+04  d E =-.250564E+04
  14 F= -.25058770E+04 E0= -.25058770E+04  d E =-.250588E+04
  15 F= -.25061051E+04 E0= -.25061051E+04  d E =-.250611E+04
  16 F= -.25064969E+04 E0= -.25064969E+04  d E =-.250650E+04
  17 F= -.25066563E+04 E0= -.25066563E+04  d E =-.250666E+04
  18 F= -.25067552E+04 E0= -.25067552E+04  d E =-.250676E+04
  19 F= -.25068042E+04 E0= -.25068042E+04  d E =-.250680E+04
  20 F= -.25068190E+04 E0= -.25068190E+04  d E =-.250682E+04
  21 F= -.25068236E+04 E0= -.25068236E+04  d E =-.250682E+04
  22 F= -.25068271E+04 E0= -.25068271E+04  d E =-.250683E+04
  23 F= -.25068307E+04 E0= -.25068307E+04  d E =-.250683E+04
  24 F= -.25068306E+04 E0= -.25068306E+04  d E =-.250683E+04
   1 F= -.25068301E+04 E0= -.25068301E+04  d E =-.172057E-24

       N       E                     dE             d eps       ncg     rms          rms(c)
DAV:   1    -0.250683007598E+04   -0.25068E+04   -0.84113E-05   200   0.221E-02    0.120E-02
DAV:   2    -0.250683007731E+04   -0.13332E-05   -0.17501E-05   176   0.110E-02    0.169E-02
DAV:   3    -0.250683007781E+04   -0.50197E-06   -0.47452E-06   176   0.585E-03
   1 F= -.25068301E+04 E0= -.25068301E+04  d E =-.172057E-24

  free  energy   TOTEN  =     -2506.83007781 eV
  energy  without entropy=    -2506.83007781  energy(sigma->0) =    -2506.83007781
```

It has 2 electrons more than the nominal charges would give. It started from PET-MAD's structure, slightly shaken. In 26 steps F fell by 2.42 eV, E0 ended at −2506.8301 eV, and the largest force ended at 0.025 eV/Å. Its electrons are even in number, and this run had no unpaired spins.

Its atoms are Mg 1 to 9, Al 10 to 17 and At 18 to 57. These are the relaxed atoms nearest to the defect, and any others that moved far.

| Atom | From the defect (Å) | Offset x, y, z (Å) | Moved (Å) |
|---|---|---|---|
| Mg9 (the defect's) | 0.00 | 0.00 0.00 0.00 |  |
| At32 | 2.77 | 2.53 −0.31 −1.07 | 0.68 |
| At56 | 2.86 | −0.99 2.18 −1.56 | 0.25 |
| At42 | 2.91 | −1.18 −2.20 −1.50 | 0.35 |
| At40 | 2.98 | −2.12 −0.04 2.10 | 0.13 |
| At21 | 3.37 | 1.52 2.09 2.16 | 0.20 |
| Al15 | 3.46 | −2.16 0.02 −2.69 | 0.30 |
| At30 | 3.49 | 1.52 −2.28 2.17 | 0.22 |
| Mg5 | 4.00 | 0.35 −0.06 3.99 | 0.21 |
| Al13 | 4.68 | 3.20 1.80 −2.90 | 1.49 |
| At52 | 4.93 | −4.66 −0.06 −1.60 | 0.23 |
| At46 | 5.10 | 2.80 4.01 −1.43 | 0.31 |
| At51 | 5.27 | −2.12 4.35 2.08 | 0.13 |
| At31 | 5.38 | −2.13 −4.47 2.11 | 0.16 |
| Al11 | 6.22 | 5.37 0.48 −3.12 | 0.75 |
| At36 | 6.46 | −0.60 −6.25 −1.52 | 0.36 |
| At22 | 6.75 | 6.31 −1.65 −1.74 | 0.63 |
| At24 | 8.08 | 5.79 0.00 −5.63 | 0.57 |

These pairs are much closer than any of their kind in the perfect crystal: Al–Al at 2.55 Å.

VASP's levels round the last filled one were these, in eV.

```
 k-point     1 :       0.2300   -0.2300    0.4580
  band No.  band energies     occupation
    156       2.3202      2.00000
    157       2.3928      2.00000
    158       2.5392      2.00000
    159       2.6611      2.00000
    160       2.7907      2.00000
    161       2.9134      2.00000
    162       4.9893      0.00000
    163       5.0477      0.00000
    164       5.1070      0.00000
    165       5.1643      0.00000
    166       5.2596      0.00000
    167       5.3306      0.00000
```

The mean potential at the atoms differs from the perfect cell's so that −0.088 eV is added to each, and the perfect cell's highest filled level, 2.488 eV, is taken away. The shares are from VASP's projections on the atoms.

| Band | Level (eV) | Filling | Atoms spanned | Largest shares |
|---|---|---|---|---|
| 160 | 0.21 | 1.00 | 7.8 | At34 25%, At24 13%, At54 12% |
| 161 | 0.34 | 1.00 | 7 | At24 33%, At32 8%, At38 8% |
| 162 | 2.41 | 0.00 | 33.2 | Al10 6%, At25 5%, Mg9 4% |

E_defect − E_perfect = −2506.8301 − (−2503.1048) = −3.725 eV.

With the second sampling of k the same atoms gave this.

```
   1 F= -.25067310E+04 E0= -.25067310E+04  d E =-.757539E-17
```

There the difference is −2506.7310 − (−2503.0579) = −3.673 eV. The error bar is √(0.052² + 0.002²), which is rounded to 0.05 eV.

Against the pure elements, with E_F = 0, E_f = −3.725 − (−4.028) = 0.30 ± 0.05 eV. It becomes 0.30 − (−2.83) = 3.14 eV when At-rich and 0.30 − (−1.54) = 1.84 eV when At-poor.

##### Its transition levels

Its lowest states cross where E_F = (0.30 − (−1.75))/2 = 1.03 eV, from +2 to 0.

#### The Mg-on-Al antisite, on site Al3

##### Charge 0

VASP printed this energy after each step of the relaxation, in eV, and then these last iterations.

```
   1 F= -.25006861E+04 E0= -.25006861E+04  d E =-.617689E-11  mag=     1.0000
   1 F= -.25007794E+04 E0= -.25007794E+04  d E =-.250078E+04  mag=     1.0000
   2 F= -.25007945E+04 E0= -.25007945E+04  d E =-.250079E+04  mag=     1.0000
   3 F= -.25008026E+04 E0= -.25008026E+04  d E =-.250080E+04  mag=     1.0000
   4 F= -.25008079E+04 E0= -.25008079E+04  d E =-.250081E+04  mag=     1.0000
   5 F= -.25008094E+04 E0= -.25008094E+04  d E =-.250081E+04  mag=     1.0000
   1 F= -.25008109E+04 E0= -.25008109E+04  d E =-.293930E-24  mag=     1.0000

       N       E                     dE             d eps       ncg     rms          rms(c)
DAV:   1    -0.250081086051E+04   -0.25008E+04   -0.21542E-04   400   0.361E-02    0.186E-02
DAV:   2    -0.250081086460E+04   -0.40914E-05   -0.47817E-05   416   0.174E-02    0.261E-02
DAV:   3    -0.250081086587E+04   -0.12706E-05   -0.13903E-05   416   0.947E-03
   1 F= -.25008109E+04 E0= -.25008109E+04  d E =-.293930E-24  mag=     1.0000

  free  energy   TOTEN  =     -2500.81086587 eV
  energy  without entropy=    -2500.81086587  energy(sigma->0) =    -2500.81086587
```

It started from PET-MAD's structure, with the bonds round one or two ions bent to hold the extra charge, slightly shaken. In 7 steps F fell by 0.12 eV, E0 ended at −2500.8109 eV, and the largest force ended at 0.017 eV/Å. The cell's moment is 1.00 μB.

Its atoms are Mg 1 to 9, Al 10 to 16 and At 17 to 56. These are the relaxed atoms nearest to the defect, and any others that moved far or hold much spin, with the moments that VASP found in their spheres.

| Atom | From the defect (Å) | Offset x, y, z (Å) | Moved (Å) | Moment (μB) |
|---|---|---|---|---|
| Mg5 (the defect's) | 0.00 | 0.00 0.00 0.00 | 0.12 | 0.00 |
| At54 | 2.72 | −1.18 −2.17 −1.14 | 0.24 | 0.01 |
| At27 | 2.77 | 0.20 0.43 2.73 | 0.23 | 0.34 |
| At44 | 2.92 | 2.68 0.01 −1.15 | 0.17 | 0.00 |
| At28 | 2.93 | −1.15 2.43 −1.18 | 0.17 | 0.00 |
| Al10 | 4.33 | −3.59 2.41 −0.05 | 0.12 | 0.00 |
| Al13 | 4.33 | 3.69 2.25 −0.05 | 0.21 | 0.00 |
| At22 | 4.70 | 0.13 0.12 −4.70 | 0.02 | 0.00 |
| At53 | 4.70 | −3.42 −2.14 2.41 | 0.10 | 0.06 |
| At17 | 4.75 | −3.42 2.13 2.53 | 0.18 | 0.12 |
| At43 | 4.81 | 0.16 −4.15 2.43 | 0.02 | 0.05 |
| At24 | 4.91 | −4.78 0.10 −1.10 | 0.04 | 0.00 |
| At37 | 4.95 | 3.70 2.06 2.55 | 0.24 | 0.16 |
| At33 | 5.02 | 3.81 −2.19 2.43 | 0.08 | 0.04 |

VASP's levels round the last filled one were these, in eV.

```
 spin component 1
 k-point     1 :       0.2300   -0.2300    0.4580
  band No.  band energies     occupation
    155       1.8472      1.00000
    156       1.8904      1.00000
    157       1.9797      1.00000
    158       2.0063      1.00000
    159       2.0729      1.00000
    160       2.2247      1.00000
    161       4.8026      0.00000
    162       4.9450      0.00000
    163       4.9615      0.00000
    164       5.0602      0.00000
    165       5.1630      0.00000
    166       5.2226      0.00000
 spin component 2
 k-point     1 :       0.2300   -0.2300    0.4580
  band No.  band energies     occupation
    154       1.8770      1.00000
    155       1.9166      1.00000
    156       1.9583      1.00000
    157       2.0177      1.00000
    158       2.0746      1.00000
    159       2.1385      1.00000
    160       2.5497      0.00000
    161       4.8061      0.00000
    162       4.9494      0.00000
    163       4.9651      0.00000
    164       5.0659      0.00000
    165       5.1679      0.00000
```

The mean potential at the atoms differs from the perfect cell's so that +0.027 eV is added to each, and the perfect cell's highest filled level, 2.488 eV, is taken away. The shares are from VASP's projections on the atoms.

| Spin | Band | Level (eV) | Filling | Atoms spanned | Largest shares |
|---|---|---|---|---|---|
| up | 160 | −0.24 | 1.00 | 11.4 | At53 12%, At43 11%, At27 10% |
| up | 161 | 2.34 | 0.00 | 17.3 | At35 8%, Al16 8%, At51 8% |
| down | 159 | −0.32 | 1.00 | 10.3 | At54 18%, At27 17%, At23 9% |
| down | 160 | 0.09 | 0.00 | 4.8 | At27 38%, At37 17%, At17 13% |

The orbital that holds the hole, or part of it, spans 4.8 atoms and lies near the valence band's edge, so the hole has gone to the band. From this start the defect doesn't localise that carrier, so this isn't counted as a charge state of its own. The carrier is taken as free, which leaves out any weaker binding.

##### Charge −1

VASP printed this energy after each step of the relaxation, in eV, and then these last iterations.

```
   1 F= -.24977919E+04 E0= -.24977919E+04  d E =-.597497E-17
   1 F= -.24981463E+04 E0= -.24981463E+04  d E =-.249815E+04
   2 F= -.24981653E+04 E0= -.24981653E+04  d E =-.249817E+04
   3 F= -.24981716E+04 E0= -.24981716E+04  d E =-.249817E+04
   4 F= -.24981759E+04 E0= -.24981759E+04  d E =-.249818E+04
   5 F= -.24981754E+04 E0= -.24981754E+04  d E =-.249818E+04
   6 F= -.24981783E+04 E0= -.24981783E+04  d E =-.249818E+04
   7 F= -.24981787E+04 E0= -.24981787E+04  d E =-.249818E+04
   1 F= -.24981794E+04 E0= -.24981794E+04  d E =-.226382E-21

       N       E                     dE             d eps       ncg     rms          rms(c)
DAV:   1    -0.249817937273E+04   -0.24982E+04   -0.54223E-05   180   0.194E-02    0.767E-03
DAV:   2    -0.249817937368E+04   -0.95041E-06   -0.10849E-05   172   0.879E-03    0.114E-02
DAV:   3    -0.249817937398E+04   -0.29493E-06   -0.30289E-06   172   0.473E-03
   1 F= -.24981794E+04 E0= -.24981794E+04  d E =-.226382E-21

  free  energy   TOTEN  =     -2498.17937398 eV
  energy  without entropy=    -2498.17937398  energy(sigma->0) =    -2498.17937398
```

At this charge every ion could keep its nominal one. It started from the perfect crystal's positions, slightly shaken. In 9 steps F fell by 0.39 eV, E0 ended at −2498.1794 eV, and the largest force ended at 0.023 eV/Å. Its electrons are even in number, and this run had no unpaired spins.

Its atoms are Mg 1 to 9, Al 10 to 16 and At 17 to 56. These are the relaxed atoms nearest to the defect, and any others that moved far.

| Atom | From the defect (Å) | Offset x, y, z (Å) | Moved (Å) |
|---|---|---|---|
| Mg5 (the defect's) | 0.00 | 0.00 0.00 0.00 | 0.18 |
| At27 | 2.68 | 0.16 0.27 2.66 | 0.24 |
| At54 | 2.75 | −1.10 −2.08 −1.41 | 0.19 |
| At44 | 2.97 | 2.68 0.14 −1.27 | 0.10 |
| At28 | 2.98 | −1.13 2.44 −1.29 | 0.07 |
| Al10 | 4.39 | −3.59 2.52 −0.19 | 0.09 |
| Al13 | 4.43 | 3.74 2.37 −0.16 | 0.10 |
| At53 | 4.64 | −3.53 −2.06 2.20 | 0.02 |
| At43 | 4.64 | 0.15 −4.07 2.22 | 0.02 |
| At17 | 4.85 | −3.56 2.31 2.37 | 0.05 |
| At22 | 4.90 | 0.13 0.18 −4.90 | 0.01 |
| At33 | 4.91 | 3.86 −2.07 2.23 | 0.02 |
| At24 | 4.93 | −4.76 0.19 −1.26 | 0.03 |
| At18 | 5.05 | 2.56 −4.17 −1.26 | 0.12 |

VASP's levels round the last filled one were these, in eV.

```
 k-point     1 :       0.2300   -0.2300    0.4580
  band No.  band energies     occupation
    155       2.1108      2.00000
    156       2.1605      2.00000
    157       2.2137      2.00000
    158       2.2951      2.00000
    159       2.6403      2.00000
    160       2.7919      2.00000
    161       4.8396      0.00000
    162       4.9835      0.00000
    163       5.0066      0.00000
    164       5.1421      0.00000
    165       5.1532      0.00000
    166       5.2981      0.00000
```

The mean potential at the atoms differs from the perfect cell's so that +0.028 eV is added to each, and the perfect cell's highest filled level, 2.488 eV, is taken away. The shares are from VASP's projections on the atoms.

| Band | Level (eV) | Filling | Atoms spanned | Largest shares |
|---|---|---|---|---|
| 159 | 0.18 | 1.00 | 2.2 | At27 66%, At43 8%, At23 6% |
| 160 | 0.33 | 1.00 | 3.5 | At27 50%, At37 11%, At17 9% |
| 161 | 2.38 | 0.00 | 17.3 | At55 8%, At51 8%, Al12 8% |

VASP's potentials at the atoms were these, in eV.

```
       1 -43.2556       2 -43.2817       3 -43.2700       4 -43.2898       5 -42.0072
       6 -43.2448       7 -43.3033       8 -43.2746       9 -43.2815      10 -81.3054
      11 -81.5522      12 -81.5791      13 -81.3024      14 -81.5594      15 -81.4188
      16 -81.5724      17 -93.8673      18 -94.1928      19 -94.7891      20 -94.7992
      21 -94.3793      22 -94.7715      23 -94.0227      24 -95.0991      25 -94.3927
      26 -94.7699      27 -92.8995      28 -94.6456      29 -94.7939      30 -94.8041
      31 -95.3014      32 -94.7925      33 -94.0372      34 -94.2649      35 -95.2833
      36 -94.7707      37 -93.8517      38 -94.1577      39 -94.7900      40 -94.7947
      41 -94.4310      42 -94.7898      43 -94.0240      44 -94.6324      45 -94.4402
      46 -94.7716      47 -93.9635      48 -95.0936      49 -94.8007      50 -94.8121
      51 -95.3115      52 -94.7783      53 -94.0367      54 -93.4100      55 -95.2943
      56 -94.7654
```

The point-charge model gives +0.188 eV for the images. Beyond 5.72 Å the 39 far atoms' potentials differ from the model's by +0.025 V, with a scatter of 0.054 V. So E_corr = 0.188 − (−1)(0.025) = +0.213 eV.

E_defect − E_perfect = −2498.1794 − (−2503.1048) = 4.925 eV.

With the second sampling of k the same atoms gave this.

```
   1 F= -.24981257E+04 E0= -.24981257E+04  d E =-.303232E-16
```

There the difference is −2498.1257 − (−2503.0579) = 4.932 eV. The error bar is √(0.007² + 0.054² + 0.002²), which is rounded to 0.06 eV.

Against the pure elements, with E_F = 0, E_f = 4.925 + (0.213) − (−4.028) + (−6.666) + (−1)(2.164) = 0.34 ± 0.06 eV. It becomes 0.34 − (−2.83) + (−1.93) = 1.24 eV when At-rich and 0.34 − (−1.54) + (0.01) = 1.89 eV when At-poor.

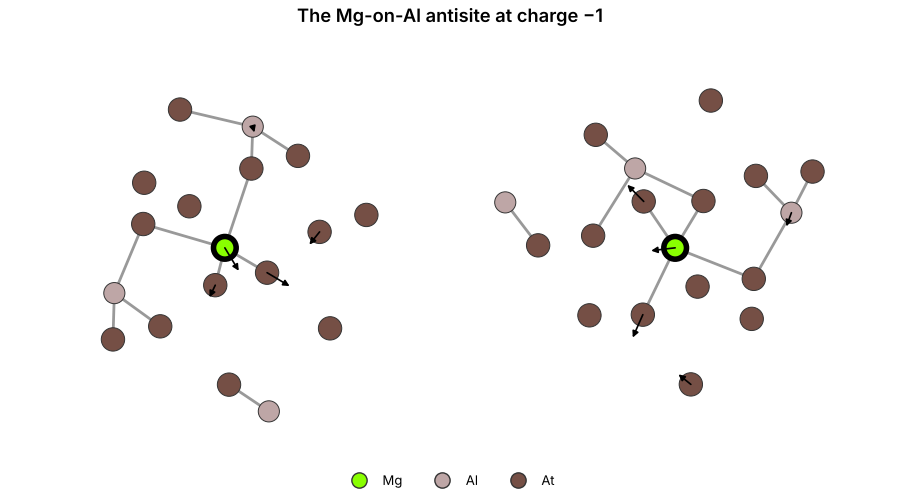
The relaxed atoms within 6.2 Å of the Mg-on-Al antisite at charge −1, in two views. The defect's own atom has a thick black ring. An arrow starts at an atom's new place and shows the move that brought it there, 5 times enlarged, where that is over 0.1 Å.

##### Its transition levels

Only charge −1 counts as a state of its own, so no level is found.

#### The Al vacancy, on site Al2

##### Charge 0

VASP printed this energy after each step of the relaxation, in eV, and then these last iterations.

```
   1 F= -.24935356E+04 E0= -.24935356E+04  d E =-.140355E-03  mag=     0.9992
   1 F= -.24936222E+04 E0= -.24936222E+04  d E =-.249362E+04  mag=     0.9987
   2 F= -.24936547E+04 E0= -.24936547E+04  d E =-.249365E+04  mag=     1.0030
   3 F= -.24936760E+04 E0= -.24936760E+04  d E =-.249368E+04  mag=     1.0006
   4 F= -.24936837E+04 E0= -.24936837E+04  d E =-.249368E+04  mag=     0.9998
   5 F= -.24936882E+04 E0= -.24936882E+04  d E =-.249369E+04  mag=     0.9995
   6 F= -.24936911E+04 E0= -.24936911E+04  d E =-.249369E+04  mag=     0.9994
   7 F= -.24936928E+04 E0= -.24936928E+04  d E =-.249369E+04  mag=     0.9990
   8 F= -.24936932E+04 E0= -.24936932E+04  d E =-.249369E+04  mag=     0.9993
   1 F= -.24936939E+04 E0= -.24936939E+04  d E =-.737873E-10  mag=     1.0000
   1 F= -.24935821E+04 E0= -.24935821E+04  d E =-.810296E-11  mag=     0.9999
   1 F= -.24936934E+04 E0= -.24936934E+04  d E =-.681144E-10  mag=     1.0007
   1 F= -.24936944E+04 E0= -.24936944E+04  d E =-.101283E-09  mag=     1.0000

       N       E                     dE             d eps       ncg     rms          rms(c)
...
DAV:   2    -0.249376546758E+04    0.11869E+00   -0.60558E-01   696   0.165E+00    0.126E+00
DAV:   3    -0.249370622101E+04    0.59247E-01   -0.10381E-01   720   0.664E-01    0.698E-01
DAV:   4    -0.249369339602E+04    0.12825E-01   -0.80412E-02   720   0.513E-01    0.290E-01
DAV:   5    -0.249369479952E+04   -0.14035E-02   -0.14882E-02   736   0.210E-01    0.391E-01
DAV:   6    -0.249369447871E+04    0.32080E-03   -0.13803E-03   736   0.772E-02    0.247E-01
DAV:   7    -0.249369438700E+04    0.91713E-04   -0.22447E-04   480   0.379E-02
   1 F= -.24936944E+04 E0= -.24936944E+04  d E =-.101283E-09  mag=     1.0000

  free  energy   TOTEN  =     -2493.69438700 eV
  energy  without entropy=    -2493.69438700  energy(sigma->0) =    -2493.69438700
```

It started from PET-MAD's structure, slightly shaken. In 13 steps F fell by 0.16 eV, E0 ended at −2493.6944 eV, and the largest force ended at 0.039 eV/Å. The cell's moment is 1.00 μB.

Its atoms are Mg 1 to 8, Al 9 to 15 and At 16 to 55. These are the relaxed atoms nearest to the defect, and any others that moved far or hold much spin, with the moments that VASP found in their spheres.

| Atom | From the defect (Å) | Offset x, y, z (Å) | Moved (Å) | Moment (μB) |
|---|---|---|---|---|
| At22 | 1.71 | −0.03 −0.08 −1.71 | 0.88 | 0.12 |
| At20 | 2.00 | 1.06 −1.64 0.44 | 0.84 | 0.02 |
| At30 | 3.00 | −2.65 0.13 1.40 | 0.30 | 0.02 |
| At34 | 3.10 | 1.22 2.55 1.29 | 0.33 | 0.01 |
| Al11 | 4.26 | −3.64 2.21 0.19 | 0.25 | 0.00 |
| Al15 | 4.41 | 3.60 2.54 0.22 | 0.31 | 0.00 |
| At18 | 4.73 | −0.08 0.12 4.73 | 0.03 | 0.00 |
| At32 | 4.74 | −3.56 1.99 −2.42 | 0.32 | 0.09 |
| At52 | 4.78 | 3.61 2.05 −2.38 | 0.21 | 0.18 |
| At24 | 4.89 | −2.41 −4.13 1.05 | 0.30 | 0.01 |
| At46 | 4.89 | 0.02 4.30 −2.33 | 0.25 | 0.10 |
| At26 | 4.96 | −0.06 −4.31 −2.44 | 0.15 | 0.06 |
| At16 | 4.99 | −3.77 −2.28 −2.34 | 0.09 | 0.07 |
| At50 | 4.99 | 4.83 0.21 1.23 | 0.17 | 0.00 |
| At42 | 7.70 | 7.28 0.16 −2.49 | 0.05 | 0.12 |

These pairs are much closer than any of their kind in the perfect crystal: At–At at 2.87 Å.

VASP's levels round the last filled one were these, in eV.

```
 spin component 1
 k-point     1 :       0.2300   -0.2300    0.4580
  band No.  band energies     occupation
    154       1.7712      1.00000
    155       1.8200      1.00000
    156       1.8497      1.00000
    157       1.8752      1.00000
    158       1.9711      1.00000
    159       2.0142      1.00000
    160       3.3502      0.00000
    161       4.6492      0.00000
    162       4.8066      0.00000
    163       4.8284      0.00000
    164       5.0285      0.00000
    165       5.1237      0.00000
 spin component 2
 k-point     1 :       0.2300   -0.2300    0.4580
  band No.  band energies     occupation
    153       1.7763      1.00000
    154       1.8057      1.00000
    155       1.8576      1.00000
    156       1.9186      1.00000
    157       1.9392      1.00000
    158       2.0244      1.00000
    159       2.1966      0.00000
    160       3.3903      0.00000
    161       4.6542      0.00000
    162       4.8124      0.00000
    163       4.8332      0.00000
    164       5.0351      0.00000
```

The mean potential at the atoms differs from the perfect cell's so that +0.112 eV is added to each, and the perfect cell's highest filled level, 2.488 eV, is taken away. The shares are from VASP's projections on the atoms.

| Spin | Band | Level (eV) | Filling | Atoms spanned | Largest shares |
|---|---|---|---|---|---|
| up | 159 | −0.36 | 1.00 | 14.3 | At34 12%, At24 10%, At22 9% |
| up | 160 | 0.97 | 0.00 | 2.3 | At22 47%, At20 46% |
| up | 161 | 2.27 | 0.00 | 15.5 | Al14 10%, At23 10%, At47 9% |
| down | 158 | −0.35 | 1.00 | 13 | At34 15%, At24 12%, At20 8% |
| down | 159 | −0.18 | 0.00 | 8.9 | At52 20%, At22 14%, At42 13% |
| down | 160 | 1.01 | 0.00 | 2.3 | At22 48%, At20 45%, At32 3% |
| down | 161 | 2.28 | 0.00 | 15.5 | Al14 10%, At23 10%, At47 9% |

The orbital that holds the hole, or part of it, spans 8.9 atoms and lies near the valence band's edge, so the hole has gone to the band. From this start the defect doesn't localise that carrier, so this isn't counted as a charge state of its own. The carrier is taken as free, which leaves out any weaker binding.

##### Charge −1

VASP printed this energy after each step of the relaxation, in eV, and then these last iterations.

```
   1 F= -.24893719E+04 E0= -.24893719E+04  d E =-.810084E-14  mag=     2.0000
   1 F= -.24901909E+04 E0= -.24901908E+04  d E =-.249019E+04  mag=    -0.0001
   2 F= -.24903529E+04 E0= -.24903529E+04  d E =-.249035E+04  mag=     0.0005
   3 F= -.24904444E+04 E0= -.24904444E+04  d E =-.249044E+04  mag=    -0.0018
   4 F= -.24907072E+04 E0= -.24907072E+04  d E =-.249071E+04  mag=     1.9790
   5 F= -.24909449E+04 E0= -.24909449E+04  d E =-.249094E+04  mag=     0.0029
   6 F= -.24907728E+04 E0= -.24907728E+04  d E =-.249077E+04  mag=    -0.0020
   7 F= -.24910951E+04 E0= -.24910951E+04  d E =-.249110E+04  mag=    -0.0041
   8 F= -.24913377E+04 E0= -.24913377E+04  d E =-.249134E+04  mag=    -0.0013
   9 F= -.24913622E+04 E0= -.24913622E+04  d E =-.249136E+04  mag=    -0.0006
  10 F= -.24913752E+04 E0= -.24913752E+04  d E =-.249138E+04  mag=     0.0023
  11 F= -.24913807E+04 E0= -.24913807E+04  d E =-.249138E+04  mag=     0.0003
  12 F= -.24913836E+04 E0= -.24913836E+04  d E =-.249138E+04  mag=    -0.0010
   1 F= -.24913858E+04 E0= -.24913858E+04  d E =-.171263E-16  mag=    -0.0000

       N       E                     dE             d eps       ncg     rms          rms(c)
...
DAV:   2    -0.249142774002E+04    0.54534E-01   -0.32791E-01   704   0.115E+00    0.856E-01
DAV:   3    -0.249139530186E+04    0.32438E-01   -0.51010E-02   728   0.452E-01    0.579E-01
DAV:   4    -0.249138501230E+04    0.10290E-01   -0.57119E-02   720   0.442E-01    0.248E-01
DAV:   5    -0.249138604268E+04   -0.10304E-02   -0.13586E-02   736   0.198E-01    0.336E-01
DAV:   6    -0.249138585417E+04    0.18851E-03   -0.91379E-04   672   0.620E-02    0.248E-01
DAV:   7    -0.249138580774E+04    0.46422E-04   -0.99433E-05   384   0.225E-02
   1 F= -.24913858E+04 E0= -.24913858E+04  d E =-.171263E-16  mag=    -0.0000

  free  energy   TOTEN  =     -2491.38580774 eV
  energy  without entropy=    -2491.38580774  energy(sigma->0) =    -2491.38580774
```

It has 2 holes more than the nominal charges would give. It started from the perfect crystal's positions, with the bonds round one or two ions bent to hold the extra charge, slightly shaken. In 14 steps F fell by 2.01 eV, E0 ended at −2491.3858 eV, and the largest force ended at 0.020 eV/Å. The cell's moment is 0.00 μB.

Its atoms are Mg 1 to 8, Al 9 to 15 and At 16 to 55. These are the relaxed atoms nearest to the defect, and any others that moved far or hold much spin, with the moments that VASP found in their spheres.

| Atom | From the defect (Å) | Offset x, y, z (Å) | Moved (Å) | Moment (μB) |
|---|---|---|---|---|
| At22 | 1.64 | −0.17 −0.15 −1.63 | 1.00 | 0.00 |
| At20 | 2.06 | 1.08 −1.69 0.47 | 0.77 | 0.00 |
| At34 | 3.07 | 1.19 2.53 1.29 | 0.32 | 0.00 |
| At30 | 3.10 | −2.73 0.13 1.47 | 0.41 | 0.00 |
| Al11 | 4.28 | −3.67 2.19 0.18 | 0.26 | 0.00 |
| Al15 | 4.36 | 3.54 2.54 0.13 | 0.30 | 0.00 |
| At32 | 4.69 | −3.50 1.97 −2.41 | 0.38 | 0.00 |
| At18 | 4.72 | −0.08 0.12 4.71 | 0.03 | 0.00 |
| At52 | 4.81 | 3.57 2.11 −2.43 | 0.15 | 0.00 |
| At24 | 4.94 | −2.46 −4.15 1.04 | 0.25 | 0.00 |
| At50 | 4.94 | 4.79 0.21 1.17 | 0.15 | 0.00 |
| At16 | 4.98 | −3.75 −2.28 −2.35 | 0.10 | 0.00 |
| At46 | 4.98 | −0.03 4.40 −2.33 | 0.15 | 0.00 |
| At36 | 4.98 | 3.67 −2.31 −2.45 | 0.16 | 0.00 |
| At44 | 5.49 | −2.88 4.54 1.13 | 0.30 | 0.00 |

These pairs are much closer than any of their kind in the perfect crystal: At–At at 2.89 Å.

VASP's levels round the last filled one were these, in eV. The second spin's were the same.

```
 spin component 1
 k-point     1 :       0.2300   -0.2300    0.4580
  band No.  band energies     occupation
    154       2.0389      1.00000
    155       2.0833      1.00000
    156       2.1231      1.00000
    157       2.2187      1.00000
    158       2.2875      1.00000
    159       2.4451      1.00000
    160       3.7256      0.00000
    161       4.7180      0.00000
    162       4.8830      0.00000
    163       4.8998      0.00000
    164       5.0570      0.00000
    165       5.2172      0.00000
```

The mean potential at the atoms differs from the perfect cell's so that +0.113 eV is added to each, and the perfect cell's highest filled level, 2.488 eV, is taken away. The shares are from VASP's projections on the atoms.

| Band | Level (eV) | Filling | Atoms spanned | Largest shares |
|---|---|---|---|---|
| 159 | 0.07 | 1.00 | 7.8 | At22 24%, At52 18%, At16 10% |
| 160 | 1.35 | 0.00 | 2.4 | At22 49%, At20 43%, At32 4% |

VASP's potentials at the atoms were these, in eV.

```
       1 -43.3319       2 -43.3454       3 -43.3717       4 -43.3537       5 -43.3393
       6 -43.3414       7 -43.3485       8 -43.3568       9 -81.6780      10 -81.6643
      11 -81.1844      12 -81.6574      13 -81.3378      14 -81.7029      15 -81.1091
      16 -94.1434      17 -94.5585      18 -94.8236      19 -94.8316      20 -94.7075
      21 -94.8854      22 -94.5632      23 -95.4204      24 -94.0526      25 -94.8815
      26 -94.1499      27 -95.4319      28 -94.8285      29 -94.8415      30 -93.9707
      31 -94.8690      32 -94.0458      33 -94.5645      34 -93.9753      35 -94.8850
      36 -94.1478      37 -94.5383      38 -94.8396      39 -94.8360      40 -94.1429
      41 -94.8752      42 -93.9559      43 -95.4311      44 -94.1876      45 -94.8706
      46 -94.1879      47 -95.4408      48 -94.8563      49 -94.8664      50 -94.9574
      51 -94.8636      52 -93.7862      53 -94.5310      54 -95.0116      55 -94.8683
```

The point-charge model gives +0.188 eV for the images. Beyond 5.72 Å the 39 far atoms' potentials differ from the model's by +0.100 V, with a scatter of 0.069 V. So E_corr = 0.188 − (−1)(0.100) = +0.288 eV.

E_defect − E_perfect = −2491.3858 − (−2503.1048) = 11.719 eV.

With the second sampling of k the same atoms gave this.

```
   1 F= -.24913299E+04 E0= -.24913299E+04  d E =-.574567E-13  mag=    -0.0000
```

There the difference is −2491.3299 − (−2503.0579) = 11.728 eV. The error bar is √(0.009² + 0.069² + 0.001²), which is rounded to 0.07 eV.

Against the pure elements, with E_F = 0, E_f = 11.719 + (0.288) + (−6.666) + (−1)(2.164) = 3.18 ± 0.07 eV. It becomes 3.18 + (−1.93) = 1.25 eV when At-rich and 3.18 + (0.01) = 3.19 eV when At-poor.

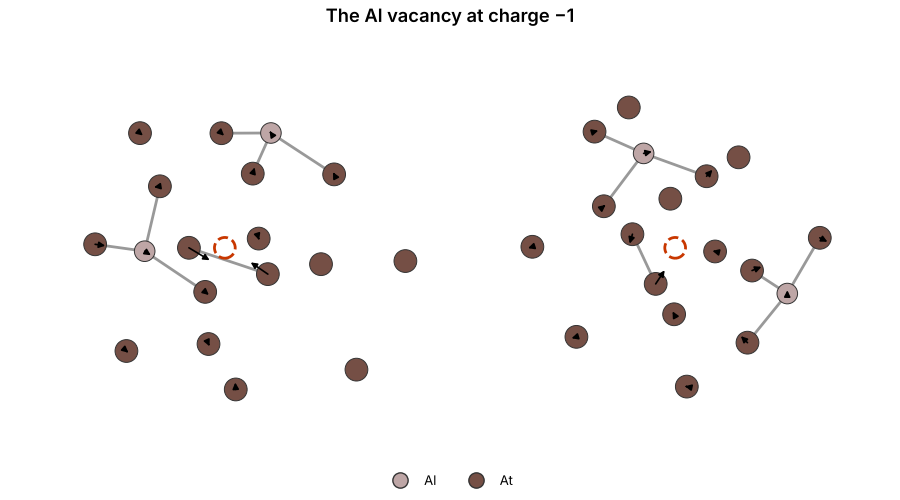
The relaxed atoms within 6.4 Å of the Al vacancy at charge −1, in two views. The dashed ring is the site that was emptied. An arrow starts at an atom's new place and shows the move that brought it there, at true scale, where that is over 0.1 Å.

##### Charge −2, from the atoms of charge −3

VASP printed this energy after each step of the relaxation, in eV, and then these last iterations.

```
   1 F= -.24888694E+04 E0= -.24888694E+04  d E =-.619581E-04  mag=     1.0000
   1 F= -.24889630E+04 E0= -.24889630E+04  d E =-.248896E+04  mag=     0.9995
   2 F= -.24890022E+04 E0= -.24890022E+04  d E =-.248900E+04  mag=     0.9996
   3 F= -.24890179E+04 E0= -.24890179E+04  d E =-.248902E+04  mag=     1.0000
   4 F= -.24890251E+04 E0= -.24890251E+04  d E =-.248903E+04  mag=     1.0004
   5 F= -.24890369E+04 E0= -.24890369E+04  d E =-.248904E+04  mag=     1.0007
   6 F= -.24890415E+04 E0= -.24890415E+04  d E =-.248904E+04  mag=     1.0008
   7 F= -.24890483E+04 E0= -.24890483E+04  d E =-.248905E+04  mag=     1.0006
   8 F= -.24890507E+04 E0= -.24890507E+04  d E =-.248905E+04  mag=     1.0002
   1 F= -.24890514E+04 E0= -.24890514E+04  d E =-.234491E-22  mag=     1.0000

       N       E                     dE             d eps       ncg     rms          rms(c)
...
DAV:  10    -0.248905227970E+04    0.29486E-02   -0.49464E-03   736   0.180E-01    0.112E+00
DAV:  11    -0.248905225549E+04    0.24214E-04   -0.31630E-03   736   0.932E-02    0.780E-01
DAV:  12    -0.248905209448E+04    0.16101E-03   -0.83021E-05   416   0.285E-02    0.687E-01
DAV:  13    -0.248905120335E+04    0.89114E-03   -0.25170E-03   808   0.160E-01    0.149E-01
DAV:  14    -0.248905139563E+04   -0.19228E-03   -0.23056E-03   736   0.731E-02    0.105E-01
DAV:  15    -0.248905136672E+04    0.28908E-04   -0.51877E-05   400   0.218E-02
   1 F= -.24890514E+04 E0= -.24890514E+04  d E =-.234491E-22  mag=     1.0000

  free  energy   TOTEN  =     -2489.05136672 eV
  energy  without entropy=    -2489.05136672  energy(sigma->0) =    -2489.05136672
```

It has 1 hole more than the nominal charges would give. It started from an earlier relaxed structure of charge −3, whose atoms had ended in other places. In 10 steps F fell by 0.18 eV, E0 ended at −2489.0514 eV, and the largest force ended at 0.037 eV/Å. The cell's moment is 1.00 μB.

Its atoms are Mg 1 to 8, Al 9 to 15 and At 16 to 55. These are the relaxed atoms nearest to the defect, and any others that moved far or hold much spin, with the moments that VASP found in their spheres.

| Atom | From the defect (Å) | Offset x, y, z (Å) | Moved (Å) | Moment (μB) |
|---|---|---|---|---|
| At22 | 2.35 | −0.09 0.02 −2.35 | 0.26 | 0.02 |
| At34 | 2.72 | 1.15 2.19 1.14 | 0.06 | 0.01 |
| At30 | 2.78 | −2.52 0.14 1.18 | 0.12 | 0.02 |
| At20 | 3.03 | 1.42 −2.42 1.13 | 0.45 | 0.52 |
| Al12 | 4.04 | 2.31 −0.17 −3.31 | 2.77 | 0.00 |
| Al15 | 4.28 | 3.55 2.37 0.16 | 0.26 | 0.00 |
| Al11 | 4.32 | −3.72 2.19 0.06 | 0.17 | 0.00 |
| At18 | 4.72 | −0.05 0.06 4.72 | 0.03 | 0.00 |
| At50 | 4.94 | 4.82 0.08 1.10 | 0.06 | 0.00 |
| At16 | 4.95 | −3.72 −2.18 −2.43 | 0.08 | 0.00 |
| At36 | 4.97 | 3.72 −2.17 −2.48 | 0.16 | 0.01 |
| At26 | 4.99 | −0.07 −4.31 −2.50 | 0.15 | 0.00 |
| At52 | 4.99 | 3.68 2.23 −2.53 | 0.11 | 0.00 |
| At32 | 5.00 | −3.71 2.23 −2.51 | 0.13 | 0.00 |
| At44 | 5.53 | −2.96 4.53 1.15 | 0.40 | 0.23 |

These pairs are much closer than any of their kind in the perfect crystal: At–At at 3.49 Å.

VASP's levels round the last filled one were these, in eV.

```
 spin component 1
 k-point     1 :       0.2300   -0.2300    0.4580
  band No.  band energies     occupation
    155       2.0149      1.00000
    156       2.0708      1.00000
    157       2.1039      1.00000
    158       2.1362      1.00000
    159       2.2188      1.00000
    160       2.3997      1.00000
    161       4.9134      0.00000
    162       4.9885      0.00000
    163       5.0410      0.00000
    164       5.1085      0.00000
    165       5.1681      0.00000
    166       5.2242      0.00000
 spin component 2
 k-point     1 :       0.2300   -0.2300    0.4580
  band No.  band energies     occupation
    154       2.0161      1.00000
    155       2.0899      1.00000
    156       2.1216      1.00000
    157       2.1758      1.00000
    158       2.2154      1.00000
    159       2.4001      1.00000
    160       2.8943      0.00000
    161       4.9152      0.00000
    162       4.9949      0.00000
    163       5.0448      0.00000
    164       5.1098      0.00000
    165       5.1696      0.00000
```

The mean potential at the atoms differs from the perfect cell's so that +0.104 eV is added to each, and the perfect cell's highest filled level, 2.488 eV, is taken away. The shares are from VASP's projections on the atoms.

| Spin | Band | Level (eV) | Filling | Atoms spanned | Largest shares |
|---|---|---|---|---|---|
| up | 160 | 0.02 | 1.00 | 7.5 | At36 23%, At26 16%, At32 12% |
| up | 161 | 2.53 | 0.00 | 12.5 | Al15 17%, At50 11%, At34 10% |
| down | 159 | 0.02 | 1.00 | 7.4 | At36 24%, At26 16%, At42 12% |
| down | 160 | 0.51 | 0.00 | 2.2 | At20 61%, At44 27%, At22 3% |

VASP's potentials at the atoms were these, in eV.

```
       1 -43.4686       2 -43.5000       3 -43.5007       4 -43.4848       5 -43.4782
       6 -43.4732       7 -43.4593       8 -43.4795       9 -81.4634      10 -81.1687
      11 -81.4993      12 -81.0421      13 -81.5821      14 -81.1834      15 -81.6911
      16 -94.1061      17 -94.2853      18 -94.9700      19 -94.9940      20 -94.1421
      21 -94.9699      22 -93.8474      23 -95.0773      24 -94.4970      25 -94.9986
      26 -93.8857      27 -95.0531      28 -94.9888      29 -94.9946      30 -94.4001
      31 -94.9611      32 -94.0776      33 -94.0778      34 -94.4355      35 -95.0008
      36 -93.7906      37 -94.0601      38 -95.0009      39 -94.9915      40 -94.4637
      41 -94.9884      42 -94.1360      43 -94.0680      44 -94.9068      45 -94.9526
      46 -93.9224      47 -94.0497      48 -94.9824      49 -94.9719      50 -95.3409
      51 -94.9929      52 -95.0216      53 -94.1821      54 -95.2820      55 -94.9557
```

At47, 8.9 Å away, lies 1.5 V from the far atoms' median. So the alignment leaves out Al14 and At47.

The point-charge model gives +0.752 eV for the images. Beyond 5.72 Å the 36 remaining far atoms' potentials differ from the model's by −0.030 V, with a scatter of 0.348 V. So E_corr = 0.752 − (−2)(−0.030) = +0.691 eV.

E_defect − E_perfect = −2489.0514 − (−2503.1048) = 14.053 eV.

With the second sampling of k the same atoms gave this.

```
   1 F= -.24889653E+04 E0= -.24889653E+04  d E =-.389661E-16  mag=     1.0000
```

There the difference is −2488.9653 − (−2503.0579) = 14.093 eV. The error bar is √(0.039² + 0.695² + 0.001²), which is rounded to 0.70 eV.

Against the pure elements, with E_F = 0, E_f = 14.053 + (0.691) + (−6.666) + (−2)(2.164) = 3.75 ± 0.70 eV. It becomes 3.75 + (−1.93) = 1.82 eV when At-rich and 3.75 + (0.01) = 3.77 eV when At-poor.

##### Charge −2, another start

VASP printed this energy after each step of the relaxation, in eV, and then these last iterations.

```
   1 F= -.24867914E+04 E0= -.24867914E+04  d E =-.207363E-18  mag=     1.0000
   1 F= -.24875917E+04 E0= -.24875917E+04  d E =-.248759E+04  mag=    -0.9819
   2 F= -.24877083E+04 E0= -.24877083E+04  d E =-.248771E+04  mag=    -1.0089
   3 F= -.24877691E+04 E0= -.24877691E+04  d E =-.248777E+04  mag=    -0.9998
   4 F= -.24878443E+04 E0= -.24878443E+04  d E =-.248784E+04  mag=    -1.0002
   5 F= -.24878708E+04 E0= -.24878708E+04  d E =-.248787E+04  mag=    -0.9998
   6 F= -.24878874E+04 E0= -.24878874E+04  d E =-.248789E+04  mag=    -1.0004
   7 F= -.24879227E+04 E0= -.24879227E+04  d E =-.248792E+04  mag=    -1.0004
   8 F= -.24879269E+04 E0= -.24879269E+04  d E =-.248793E+04  mag=    -0.9998
   1 F= -.24879286E+04 E0= -.24879286E+04  d E =-.806738E-12  mag=    -1.0000

       N       E                     dE             d eps       ncg     rms          rms(c)
...
DAV:   2    -0.248799201174E+04    0.96820E-01   -0.50680E-01   688   0.142E+00    0.112E+00
DAV:   3    -0.248793970861E+04    0.52303E-01   -0.88604E-02   712   0.572E-01    0.690E-01
DAV:   4    -0.248792718589E+04    0.12523E-01   -0.77695E-02   720   0.483E-01    0.274E-01
DAV:   5    -0.248792880868E+04   -0.16228E-02   -0.14856E-02   736   0.202E-01    0.388E-01
DAV:   6    -0.248792862458E+04    0.18410E-03   -0.96029E-04   656   0.628E-02    0.276E-01
DAV:   7    -0.248792861614E+04    0.84411E-05   -0.14026E-04   384   0.274E-02
   1 F= -.24879286E+04 E0= -.24879286E+04  d E =-.806738E-12  mag=    -1.0000

  free  energy   TOTEN  =     -2487.92861614 eV
  energy  without entropy=    -2487.92861614  energy(sigma->0) =    -2487.92861614
```

It has 1 hole more than the nominal charges would give. It started from the perfect crystal's positions, with the bonds round one or two ions bent to hold the extra charge, slightly shaken. In 10 steps F fell by 1.14 eV, E0 ended at −2487.9286 eV, and the largest force ended at 0.043 eV/Å. The cell's moment is −1.00 μB.

Its atoms are Mg 1 to 8, Al 9 to 15 and At 16 to 55. These are the relaxed atoms nearest to the defect, and any others that moved far or hold much spin, with the moments that VASP found in their spheres.

| Atom | From the defect (Å) | Offset x, y, z (Å) | Moved (Å) | Moment (μB) |
|---|---|---|---|---|
| At22 | 1.93 | 0.00 −0.12 −1.93 | 0.71 | −0.44 |
| At20 | 2.29 | 1.03 −1.88 0.81 | 0.39 | −0.31 |
| At30 | 2.96 | −2.65 0.05 1.30 | 0.23 | 0.00 |
| At34 | 2.98 | 1.16 2.44 1.26 | 0.23 | 0.00 |
| Al11 | 4.23 | −3.63 2.18 0.14 | 0.26 | 0.00 |
| Al15 | 4.32 | 3.52 2.50 0.14 | 0.28 | 0.00 |
| At18 | 4.68 | −0.08 0.11 4.68 | 0.06 | 0.00 |
| At36 | 4.85 | 3.61 −2.23 −2.33 | 0.06 | 0.00 |
| At26 | 4.86 | −0.06 −4.24 −2.37 | 0.06 | 0.00 |
| At50 | 4.89 | 4.76 0.12 1.11 | 0.09 | 0.00 |
| At52 | 4.89 | 3.61 2.22 −2.44 | 0.13 | 0.00 |
| At32 | 4.92 | −3.70 2.13 −2.45 | 0.16 | −0.01 |
| At16 | 4.93 | −3.77 −2.17 −2.32 | 0.06 | 0.00 |
| At46 | 4.99 | −0.07 4.43 −2.31 | 0.12 | 0.00 |

These pairs are much closer than any of their kind in the perfect crystal: At–At at 3.42 Å.

VASP's levels round the last filled one were these, in eV.

```
 spin component 1
 k-point     1 :       0.2300   -0.2300    0.4580
  band No.  band energies     occupation
    154       2.2358      1.00000
    155       2.3604      1.00000
    156       2.6226      1.00000
    157       2.7196      1.00000
    158       3.0787      1.00000
    159       3.1823      1.00000
    160       4.2895      0.00000
    161       4.6588      0.00000
    162       4.8141      0.00000
    163       4.8291      0.00000
    164       4.9360      0.00000
    165       5.0967      0.00000
 spin component 2
 k-point     1 :       0.2300   -0.2300    0.4580
  band No.  band energies     occupation
    155       2.3461      1.00000
    156       2.5240      1.00000
    157       2.6264      1.00000
    158       2.9239      1.00000
    159       3.0364      1.00000
    160       3.2608      1.00000
    161       4.6526      0.00000
    162       4.8129      0.00000
    163       4.8283      0.00000
    164       4.9341      0.00000
    165       5.0962      0.00000
    166       5.1002      0.00000
```

The mean potential at the atoms differs from the perfect cell's so that +0.123 eV is added to each, and the perfect cell's highest filled level, 2.488 eV, is taken away. The shares are from VASP's projections on the atoms.

| Spin | Band | Level (eV) | Filling | Atoms spanned | Largest shares |
|---|---|---|---|---|---|
| up | 156 | 0.26 | 1.00 | 2.1 | At20 67%, At34 11%, At26 8% |
| up | 157 | 0.36 | 1.00 | 2.4 | At20 63%, At30 9%, At44 6% |
| up | 158 | 0.71 | 1.00 | 1.7 | At22 76%, At26 5%, At34 4% |
| up | 159 | 0.82 | 1.00 | 2 | At22 71%, At52 8%, At20 6% |
| up | 160 | 1.93 | 0.00 | 2.3 | At22 54%, At20 37% |
| down | 156 | 0.16 | 1.00 | 2.2 | At20 65%, At34 11%, At26 9% |
| down | 157 | 0.26 | 1.00 | 2.8 | At20 59%, At30 8%, At36 6% |
| down | 158 | 0.56 | 1.00 | 1.8 | At22 74%, At26 5%, At34 5% |
| down | 159 | 0.67 | 1.00 | 2.1 | At22 67%, At52 9%, At20 6% |
| down | 160 | 0.90 | 1.00 | 2.3 | At22 48%, At20 44% |
| down | 161 | 2.29 | 0.00 | 16.8 | At23 9%, Al14 8%, At27 8% |

VASP's potentials at the atoms were these, in eV.

```
       1 -43.5314       2 -43.5514       3 -43.5598       4 -43.5532       5 -43.5425
       6 -43.5541       7 -43.5422       8 -43.5434       9 -81.7406      10 -81.6876
      11 -81.0271      12 -81.6970      13 -81.3121      14 -81.7480      15 -81.0171
      16 -94.1490      17 -94.6514      18 -94.9859      19 -95.0260      20 -93.0321
      21 -95.0834      22 -92.8221      23 -95.5042      24 -93.9860      25 -95.0830
      26 -94.1028      27 -95.4661      28 -95.0145      29 -95.0309      30 -93.8482
      31 -95.0703      32 -93.7514      33 -94.6183      34 -93.8812      35 -95.0771
      36 -94.1166      37 -94.5986      38 -95.0359      39 -95.0261      40 -94.1594
      41 -95.0738      42 -93.9249      43 -95.4764      44 -93.9980      45 -95.0643
      46 -94.1781      47 -95.5035      48 -95.0143      49 -95.0307      50 -94.9137
      51 -95.0726      52 -93.7045      53 -94.6445      54 -94.9188      55 -95.0733
```

The point-charge model gives +0.752 eV for the images. Beyond 5.72 Å the 39 far atoms' potentials differ from the model's by +0.117 V, with a scatter of 0.107 V. So E_corr = 0.752 − (−2)(0.117) = +0.985 eV.

E_defect − E_perfect = −2487.9286 − (−2503.1048) = 15.176 eV.

With the second sampling of k the same atoms gave this.

```
   1 F= -.24878719E+04 E0= -.24878719E+04  d E =-.785511E-23  mag=    -1.0000
```

There the difference is −2487.8719 − (−2503.0579) = 15.186 eV. The error bar is √(0.010² + 0.215² + 0.001²), which is rounded to 0.22 eV.

Against the pure elements, with E_F = 0, E_f = 15.176 + (0.985) + (−6.666) + (−2)(2.164) = 5.17 ± 0.22 eV. It becomes 5.17 + (−1.93) = 3.24 eV when At-rich and 5.17 + (0.01) = 5.18 eV when At-poor. The first start shown for this charge has a formation energy lower by 1.416 eV, and that one counts.

##### Charge −3

VASP printed this energy after each step of the relaxation, in eV, and then these last iterations.

```
   1 F= -.24836678E+04 E0= -.24836678E+04  d E =-.165350E-22
   1 F= -.24840984E+04 E0= -.24840984E+04  d E =-.248410E+04
   2 F= -.24841691E+04 E0= -.24841691E+04  d E =-.248417E+04
   3 F= -.24841964E+04 E0= -.24841964E+04  d E =-.248420E+04
   4 F= -.24842070E+04 E0= -.24842070E+04  d E =-.248421E+04
   5 F= -.24842116E+04 E0= -.24842116E+04  d E =-.248421E+04
   6 F= -.24842156E+04 E0= -.24842156E+04  d E =-.248422E+04
   7 F= -.24842178E+04 E0= -.24842178E+04  d E =-.248422E+04
   8 F= -.24842230E+04 E0= -.24842230E+04  d E =-.248422E+04
   9 F= -.24842513E+04 E0= -.24842513E+04  d E =-.248425E+04
  10 F= -.24843265E+04 E0= -.24843265E+04  d E =-.248433E+04
  11 F= -.24843872E+04 E0= -.24843872E+04  d E =-.248439E+04
  12 F= -.24844602E+04 E0= -.24844602E+04  d E =-.248446E+04
  13 F= -.24847043E+04 E0= -.24847043E+04  d E =-.248470E+04
  14 F= -.24848957E+04 E0= -.24848957E+04  d E =-.248490E+04
  15 F= -.24851299E+04 E0= -.24851299E+04  d E =-.248513E+04
  16 F= -.24853574E+04 E0= -.24853574E+04  d E =-.248536E+04
  17 F= -.24855288E+04 E0= -.24855288E+04  d E =-.248553E+04
  18 F= -.24856111E+04 E0= -.24856111E+04  d E =-.248561E+04
  19 F= -.24856354E+04 E0= -.24856354E+04  d E =-.248564E+04
  20 F= -.24856814E+04 E0= -.24856814E+04  d E =-.248568E+04
  21 F= -.24857343E+04 E0= -.24857343E+04  d E =-.248573E+04
  22 F= -.24857481E+04 E0= -.24857481E+04  d E =-.248575E+04
  23 F= -.24857562E+04 E0= -.24857562E+04  d E =-.248576E+04
  24 F= -.24857628E+04 E0= -.24857628E+04  d E =-.248576E+04
  25 F= -.24857666E+04 E0= -.24857666E+04  d E =-.248577E+04
  26 F= -.24857718E+04 E0= -.24857718E+04  d E =-.248577E+04
  27 F= -.24857981E+04 E0= -.24857981E+04  d E =-.248580E+04
  28 F= -.24858342E+04 E0= -.24858342E+04  d E =-.248583E+04
  29 F= -.24858673E+04 E0= -.24858673E+04  d E =-.248587E+04
  30 F= -.24860174E+04 E0= -.24860174E+04  d E =-.248602E+04
  31 F= -.24861700E+04 E0= -.24861700E+04  d E =-.248617E+04
  32 F= -.24861919E+04 E0= -.24861919E+04  d E =-.248619E+04
  33 F= -.24862758E+04 E0= -.24862758E+04  d E =-.248628E+04
  34 F= -.24863077E+04 E0= -.24863077E+04  d E =-.248631E+04
  35 F= -.24863186E+04 E0= -.24863186E+04  d E =-.248632E+04
  36 F= -.24863253E+04 E0= -.24863253E+04  d E =-.248633E+04
  37 F= -.24863285E+04 E0= -.24863285E+04  d E =-.248633E+04
   1 F= -.24863304E+04 E0= -.24863304E+04  d E =-.887947E-19

       N       E                     dE             d eps       ncg     rms          rms(c)
...
DAV:   2    -0.248640061028E+04    0.95186E-01   -0.59662E-01   344   0.161E+00    0.122E+00
DAV:   3    -0.248634326644E+04    0.57344E-01   -0.93213E-02   352   0.683E-01    0.888E-01
DAV:   4    -0.248632696632E+04    0.16300E-01   -0.12044E-01   360   0.688E-01    0.361E-01
DAV:   5    -0.248633064199E+04   -0.36757E-02   -0.35636E-02   356   0.330E-01    0.586E-01
DAV:   6    -0.248633044437E+04    0.19762E-03   -0.13183E-03   368   0.779E-02    0.456E-01
DAV:   7    -0.248633044700E+04   -0.26358E-05   -0.90046E-05   192   0.194E-02
   1 F= -.24863304E+04 E0= -.24863304E+04  d E =-.887947E-19

  free  energy   TOTEN  =     -2486.33044700 eV
  energy  without entropy=    -2486.33044700  energy(sigma->0) =    -2486.33044700
```

At this charge every ion could keep its nominal one. It started from the perfect crystal's positions, slightly shaken. In 39 steps F fell by 2.66 eV, E0 ended at −2486.3304 eV, and the largest force ended at 0.046 eV/Å. Its electrons are even in number, and this run had no unpaired spins.

Its atoms are Mg 1 to 8, Al 9 to 15 and At 16 to 55. These are the relaxed atoms nearest to the defect, and any others that moved far.

| Atom | From the defect (Å) | Offset x, y, z (Å) | Moved (Å) |
|---|---|---|---|
| At22 | 2.47 | −0.12 0.07 −2.47 | 0.16 |
| At34 | 2.68 | 1.12 2.16 1.13 | 0.11 |
| At30 | 2.73 | −2.50 −0.03 1.10 | 0.09 |
| At20 | 2.89 | 0.99 −2.28 1.47 | 0.41 |
| Al12 | 4.03 | 2.31 −0.18 −3.30 | 2.76 |
| Al11 | 4.19 | −3.60 2.14 0.11 | 0.26 |
| Al15 | 4.23 | 3.55 2.29 0.23 | 0.32 |
| At18 | 4.71 | −0.07 0.09 4.71 | 0.01 |
| At36 | 4.90 | 3.66 −2.20 −2.41 | 0.05 |
| At50 | 4.93 | 4.81 −0.04 1.10 | 0.12 |
| At26 | 4.94 | −0.08 −4.26 −2.50 | 0.12 |
| At52 | 4.95 | 3.68 2.19 −2.49 | 0.11 |
| At16 | 4.97 | −3.73 −2.19 −2.44 | 0.06 |
| At32 | 5.00 | −3.73 2.21 −2.48 | 0.13 |

VASP's levels round the last filled one were these, in eV.

```
 k-point     1 :       0.2300   -0.2300    0.4580
  band No.  band energies     occupation
    155       2.1160      2.00000
    156       2.2089      2.00000
    157       2.3844      2.00000
    158       2.7864      2.00000
    159       2.8648      2.00000
    160       2.8883      2.00000
    161       4.9213      0.00000
    162       4.9577      0.00000
    163       4.9819      0.00000
    164       5.0440      0.00000
    165       5.0837      0.00000
    166       5.2575      0.00000
```

The mean potential at the atoms differs from the perfect cell's so that +0.108 eV is added to each, and the perfect cell's highest filled level, 2.488 eV, is taken away. The shares are from VASP's projections on the atoms.

| Band | Level (eV) | Filling | Atoms spanned | Largest shares |
|---|---|---|---|---|
| 158 | 0.41 | 1.00 | 1.5 | At20 82%, At24 3%, At34 3% |
| 159 | 0.48 | 1.00 | 1.5 | At20 83%, At36 4%, At49 3% |
| 160 | 0.51 | 1.00 | 1.5 | At20 80%, At44 5%, At30 3% |
| 161 | 2.54 | 0.00 | 32.8 | Mg3 6%, Mg6 6%, Al9 6% |

VASP's potentials at the atoms were these, in eV.

```
       1 -43.5994       2 -43.6186       3 -43.5746       4 -43.6073       5 -43.6043
       6 -43.6030       7 -43.5317       8 -43.5800       9 -81.5955      10 -81.2933
      11 -81.1848      12 -81.0575      13 -81.5111      14 -81.3043      15 -81.5259
      16 -94.2039      17 -94.4207      18 -95.0444      19 -95.1150      20 -92.3595
      21 -95.1205      22 -93.7656      23 -95.2141      24 -94.4007      25 -95.1246
      26 -93.9634      27 -95.2049      28 -95.1180      29 -95.1125      30 -94.1256
      31 -95.0885      32 -93.9073      33 -94.2099      34 -94.3097      35 -95.1054
      36 -93.7928      37 -94.1252      38 -95.1253      39 -95.1181      40 -94.4101
      41 -95.1128      42 -94.0727      43 -94.2147      44 -94.1172      45 -95.0892
      46 -93.9977      47 -94.1897      48 -95.0706      49 -95.0612      50 -95.2658
      51 -95.1128      52 -94.9804      53 -94.3184      54 -95.1399      55 -95.0700
```

The point-charge model gives +1.692 eV for the images. Beyond 5.72 Å the 38 far atoms' potentials differ from the model's by −0.097 V, with a scatter of 0.417 V. So E_corr = 1.692 − (−3)(−0.097) = +1.402 eV.

E_defect − E_perfect = −2486.3304 − (−2503.1048) = 16.774 eV.

With the second sampling of k the same atoms gave this.

```
   1 F= -.24862576E+04 E0= -.24862576E+04  d E =-.202971E-12
```

There the difference is −2486.2576 − (−2503.0579) = 16.800 eV. The error bar is √(0.026² + 1.252² + 0.002²), which is rounded to 1.25 eV.

Against the pure elements, with E_F = 0, E_f = 16.774 + (1.402) + (−6.666) + (−3)(2.164) = 5.02 ± 1.25 eV. It becomes 5.02 + (−1.93) = 3.09 eV when At-rich and 5.02 + (0.01) = 5.03 eV when At-poor.

Another start, from the atoms of charge −2, ended at nearly the same energy.

```
1 F= -.24863265E+04 E0= -.24863265E+04  d E =-.113724E-17
```

##### Its transition levels

Its lowest states cross where E_F = (3.75 − (3.18))/1 = 0.57 eV, from −1 to −2 and E_F = (5.02 − (3.75))/1 = 1.27 eV, from −2 to −3.

#### The Al interstitial, from void 8

##### Charge +3

VASP printed this energy after each step of the relaxation, in eV, and then these last iterations.

```
   1 F= -.25162765E+04 E0= -.25162678E+04  d E =-.172744E-01
   1 F= -.25167306E+04 E0= -.25167239E+04  d E =-.251673E+04
   2 F= -.25169524E+04 E0= -.25169519E+04  d E =-.251695E+04
   3 F= -.25170387E+04 E0= -.25170387E+04  d E =-.251704E+04
   4 F= -.25170891E+04 E0= -.25170891E+04  d E =-.251709E+04
   5 F= -.25171136E+04 E0= -.25171136E+04  d E =-.251711E+04
   6 F= -.25171201E+04 E0= -.25171201E+04  d E =-.251712E+04
   7 F= -.25171290E+04 E0= -.25171290E+04  d E =-.251713E+04
   8 F= -.25171337E+04 E0= -.25171337E+04  d E =-.251713E+04
   9 F= -.25171403E+04 E0= -.25171403E+04  d E =-.251714E+04
  10 F= -.25171445E+04 E0= -.25171445E+04  d E =-.251714E+04
  11 F= -.25171509E+04 E0= -.25171509E+04  d E =-.251715E+04
  12 F= -.25171510E+04 E0= -.25171510E+04  d E =-.251715E+04
  13 F= -.25171589E+04 E0= -.25171589E+04  d E =-.251716E+04
  14 F= -.25171588E+04 E0= -.25171588E+04  d E =-.251716E+04
  15 F= -.25171612E+04 E0= -.25171612E+04  d E =-.251716E+04
  16 F= -.25171386E+04 E0= -.25171386E+04  d E =-.251714E+04
  17 F= -.25171638E+04 E0= -.25171638E+04  d E =-.251716E+04
  18 F= -.25171641E+04 E0= -.25171641E+04  d E =-.251716E+04
   1 F= -.25171658E+04 E0= -.25171658E+04  d E =-.138557E-20
   1 F= -.25171694E+04 E0= -.25171694E+04  d E =-.188973E-21
   1 F= -.25171872E+04 E0= -.25171872E+04  d E =-.183766E-22
   1 F= -.25171859E+04 E0= -.25171859E+04  d E =-.978542E-24
   1 F= -.25172497E+04 E0= -.25172497E+04  d E =-.802114E-26
   1 F= -.25172924E+04 E0= -.25172924E+04  d E =-.214841E-12
   1 F= -.25173125E+04 E0= -.25173125E+04  d E =-.405848E-11
   1 F= -.25173339E+04 E0= -.25173339E+04  d E =-.388075E-22
   1 F= -.25173442E+04 E0= -.25173442E+04  d E =-.186187E-25
   1 F= -.25173511E+04 E0= -.25173511E+04  d E =-.909592E-11
   1 F= -.25173554E+04 E0= -.25173554E+04  d E =-.997801E-26

       N       E                     dE             d eps       ncg     rms          rms(c)
DAV:   1    -0.251735537572E+04   -0.25174E+04   -0.20853E-04   208   0.372E-02    0.219E-02
DAV:   2    -0.251735537916E+04   -0.34338E-05   -0.40999E-05   184   0.171E-02    0.278E-02
DAV:   3    -0.251735538020E+04   -0.10484E-05   -0.10925E-05   184   0.872E-03
   1 F= -.25173554E+04 E0= -.25173554E+04  d E =-.997801E-26

  free  energy   TOTEN  =     -2517.35538020 eV
  energy  without entropy=    -2517.35538020  energy(sigma->0) =    -2517.35538020
```

At this charge every ion could keep its nominal one. It started from PET-MAD's structure, slightly shaken. In 30 steps F fell by 1.08 eV, E0 ended at −2517.3554 eV, and the largest force ended at 0.093 eV/Å. Its electrons are even in number, and this run had no unpaired spins.

Its atoms are Mg 1 to 8, Al 9 to 17 and At 18 to 57. These are the relaxed atoms nearest to the defect, and any others that moved far.

| Atom | From the defect (Å) | Offset x, y, z (Å) | Moved (Å) |
|---|---|---|---|
| Al17 (the defect's) | 0.00 | 0.00 0.00 0.00 |  |
| At37 | 2.66 | −1.53 −1.29 −1.76 | 0.36 |
| At53 | 2.70 | 1.93 1.09 −1.54 | 0.55 |
| At39 | 2.70 | 1.22 −1.01 2.19 | 0.62 |
| At35 | 2.80 | −2.13 1.14 1.42 | 0.52 |
| Mg2 | 4.09 | −0.26 1.29 −3.87 | 0.18 |
| At25 | 4.09 | 1.26 3.52 1.67 | 0.30 |
| At43 | 4.19 | −1.50 3.31 −2.08 | 0.08 |
| At47 | 4.46 | 2.23 −3.33 −1.96 | 0.12 |
| At29 | 4.48 | −2.56 −3.26 1.71 | 0.18 |
| Al15 | 4.55 | −1.18 3.39 2.79 | 0.38 |
| Al13 | 5.10 | 2.39 −3.52 2.81 | 0.48 |
| Mg1 | 5.11 | −0.12 −3.43 −3.78 | 0.26 |
| At55 | 5.28 | 4.89 1.14 1.62 | 0.15 |
| Mg7 | 5.37 | 3.56 −1.31 −3.80 | 0.31 |
| Mg3 | 5.90 | −4.26 −1.00 −3.96 | 0.41 |
| Mg4 | 6.42 | 3.57 3.61 −3.92 | 0.34 |
| Al9 | 6.52 | −5.04 −2.91 2.93 | 0.33 |

VASP's levels round the last filled one were these, in eV.

```
 k-point     1 :       0.2300   -0.2300    0.4580
  band No.  band energies     occupation
    155       2.3140      2.00000
    156       2.3356      2.00000
    157       2.4434      2.00000
    158       2.4664      2.00000
    159       2.5887      2.00000
    160       2.8218      2.00000
    161       3.8558      0.00000
    162       4.6046      0.00000
    163       4.7715      0.00000
    164       4.9796      0.00000
    165       5.1107      0.00000
    166       5.2810      0.00000
```

The mean potential at the atoms differs from the perfect cell's so that −0.064 eV is added to each, and the perfect cell's highest filled level, 2.488 eV, is taken away. The shares are from VASP's projections on the atoms.

| Band | Level (eV) | Filling | Atoms spanned | Largest shares |
|---|---|---|---|---|
| 160 | 0.27 | 1.00 | 8.1 | At44 19%, At34 15%, At54 14% |
| 161 | 1.30 | 0.00 | 7.4 | Al17 25%, At35 16%, At53 13% |
| 162 | 2.05 | 0.00 | 12 | Al13 14%, At49 13%, Al15 11% |
| 163 | 2.22 | 0.00 | 12.6 | Al15 16%, At49 14%, Al13 10% |

VASP's potentials at the atoms were these, in eV.

```
       1 -43.1180       2 -43.2671       3 -43.1199       4 -43.0815       5 -43.0418
       6 -43.0352       7 -43.0671       8 -43.0266       9 -81.2645      10 -81.0158
      11 -81.3055      12 -81.0203      13 -81.7932      14 -80.9818      15 -81.7096
      16 -80.9912      17 -82.4110      18 -93.7041      19 -94.1390      20 -94.7683
      21 -94.6212      22 -93.8393      23 -94.6280      24 -93.5503      25 -95.2216
      26 -93.7874      27 -94.6425      28 -93.7101      29 -95.0249      30 -94.6661
      31 -94.6583      32 -94.7092      33 -94.6223      34 -93.5542      35 -95.5161
      36 -94.7202      37 -95.3944      38 -94.1034      39 -95.3993      40 -94.5681
      41 -94.6865      42 -93.8052      43 -94.6637      44 -93.4805      45 -95.2864
      46 -93.8472      47 -94.6527      48 -93.9977      49 -95.4544      50 -94.5782
      51 -94.6066      52 -94.7030      53 -95.3421      54 -93.5476      55 -94.1619
      56 -94.6842      57 -94.5870
```

The point-charge model gives +1.692 eV for the images. Beyond 5.72 Å the 39 far atoms' potentials differ from the model's by +0.068 V, with a scatter of 0.228 V. So E_corr = 1.692 − (+3)(0.068) = +1.488 eV.

E_defect − E_perfect = −2517.3554 − (−2503.1048) = −14.251 eV.

With the second sampling of k the same atoms gave this.

```
   1 F= -.25173082E+04 E0= -.25173082E+04  d E =-.199778E-13
```

There the difference is −2517.3082 − (−2503.0579) = −14.250 eV. The error bar is √(0.000² + 0.685² + 0.021²), which is rounded to 0.69 eV.

Against the pure elements, with E_F = 0, E_f = −14.251 + (1.488) − (−6.666) + (+3)(2.164) = 0.40 ± 0.69 eV. It becomes 0.40 − (−1.93) = 2.32 eV when At-rich and 0.40 − (0.01) = 0.38 eV when At-poor.

##### Charge +2

VASP printed this energy after each step of the relaxation, in eV, and then these last iterations.

```
   1 F= -.25135263E+04 E0= -.25135240E+04  d E =-.453319E-02  mag=     1.0000
   1 F= -.25139956E+04 E0= -.25139932E+04  d E =-.251400E+04  mag=     1.0000
   2 F= -.25141987E+04 E0= -.25141987E+04  d E =-.251420E+04  mag=     1.0000
   3 F= -.25142383E+04 E0= -.25142383E+04  d E =-.251424E+04  mag=     1.0000
   4 F= -.25142709E+04 E0= -.25142709E+04  d E =-.251427E+04  mag=     1.0000
   5 F= -.25142762E+04 E0= -.25142762E+04  d E =-.251428E+04  mag=     1.0000
   6 F= -.25142826E+04 E0= -.25142826E+04  d E =-.251428E+04  mag=     1.0000
   7 F= -.25142736E+04 E0= -.25142736E+04  d E =-.251427E+04  mag=     1.0000
   8 F= -.25142854E+04 E0= -.25142854E+04  d E =-.251429E+04  mag=     1.0000
   9 F= -.25142841E+04 E0= -.25142841E+04  d E =-.251428E+04  mag=     1.0000
  10 F= -.25142857E+04 E0= -.25142857E+04  d E =-.251429E+04  mag=     1.0000
  11 F= -.25142869E+04 E0= -.25142869E+04  d E =-.251429E+04  mag=     1.0000
  12 F= -.25142867E+04 E0= -.25142867E+04  d E =-.251429E+04  mag=     1.0000
   1 F= -.25142879E+04 E0= -.25142879E+04  d E =-.513430E-24  mag=     1.0000

       N       E                     dE             d eps       ncg     rms          rms(c)
DAV:   1    -0.251428785129E+04   -0.25143E+04   -0.76341E-05   400   0.222E-02    0.942E-03
DAV:   2    -0.251428785261E+04   -0.13143E-05   -0.14939E-05   368   0.101E-02    0.147E-02
DAV:   3    -0.251428785301E+04   -0.40323E-06   -0.43915E-06   352   0.548E-03
   1 F= -.25142879E+04 E0= -.25142879E+04  d E =-.513430E-24  mag=     1.0000

  free  energy   TOTEN  =     -2514.28785301 eV
  energy  without entropy=    -2514.28785301  energy(sigma->0) =    -2514.28785301
```

It has 1 electron more than the nominal charges would give. It started from PET-MAD's structure, with the bonds round one or two ions bent to hold the extra charge, slightly shaken. In 14 steps F fell by 0.76 eV, E0 ended at −2514.2879 eV, and the largest force ended at 0.014 eV/Å. The cell's moment is 1.00 μB.

Its atoms are Mg 1 to 8, Al 9 to 17 and At 18 to 57. These are the relaxed atoms nearest to the defect, and any others that moved far or hold much spin, with the moments that VASP found in their spheres.

| Atom | From the defect (Å) | Offset x, y, z (Å) | Moved (Å) | Moment (μB) |
|---|---|---|---|---|
| Al17 (the defect's) | 0.00 | 0.00 0.00 0.00 |  | 0.20 |
| At37 | 2.83 | −1.04 −2.04 −1.66 | 0.12 | 0.04 |
| At35 | 2.89 | −2.16 0.23 1.90 | 0.10 | 0.09 |
| At43 | 3.01 | −0.98 2.26 −1.73 | 0.14 | 0.04 |
| At39 | 3.13 | 1.63 −1.87 1.91 | 0.20 | 0.02 |
| At53 | 3.19 | 2.66 0.16 −1.76 | 0.04 | 0.05 |
| At25 | 3.42 | 1.50 2.41 1.91 | 0.09 | 0.01 |
| Mg2 | 3.74 | 0.31 0.20 −3.72 | 0.22 | 0.00 |
| Al15 | 4.02 | −1.00 2.43 3.05 | 0.16 | 0.00 |
| At33 | 5.07 | −4.74 0.16 −1.80 | 0.04 | 0.00 |
| At29 | 5.09 | −2.22 −4.18 1.86 | 0.03 | 0.00 |
| At47 | 5.33 | 2.69 −4.25 −1.78 | 0.06 | 0.00 |
| At49 | 5.40 | −2.23 4.57 1.82 | 0.01 | 0.00 |
| Mg3 | 5.46 | −3.61 −1.97 −3.59 | 0.17 | 0.00 |

VASP's levels round the last filled one were these, in eV.

```
 spin component 1
 k-point     1 :       0.2300   -0.2300    0.4580
  band No.  band energies     occupation
    156       2.2902      1.00000
    157       2.3613      1.00000
    158       2.3835      1.00000
    159       2.5133      1.00000
    160       2.6023      1.00000
    161       2.7816      1.00000
    162       4.6354      0.00000
    163       4.8033      0.00000
    164       4.9705      0.00000
    165       5.1264      0.00000
    166       5.2224      0.00000
    167       5.2527      0.00000
 spin component 2
 k-point     1 :       0.2300   -0.2300    0.4580
  band No.  band energies     occupation
    155       2.2841      1.00000
    156       2.2966      1.00000
    157       2.3772      1.00000
    158       2.3870      1.00000
    159       2.5272      1.00000
    160       2.7850      1.00000
    161       3.2987      0.00000
    162       4.7755      0.00000
    163       4.9427      0.00000
    164       5.0218      0.00000
    165       5.1587      0.00000
    166       5.2465      0.00000
```

The mean potential at the atoms differs from the perfect cell's so that −0.066 eV is added to each, and the perfect cell's highest filled level, 2.488 eV, is taken away. The shares are from VASP's projections on the atoms.

| Spin | Band | Level (eV) | Filling | Atoms spanned | Largest shares |
|---|---|---|---|---|---|
| up | 161 | 0.23 | 1.00 | 8.6 | At44 16%, At54 15%, At24 12% |
| up | 162 | 2.08 | 0.00 | 12.8 | Al13 15%, At39 11%, Al17 10% |
| up | 163 | 2.25 | 0.00 | 12.2 | Al9 17%, Al17 12%, At25 9% |
| down | 160 | 0.23 | 1.00 | 8.6 | At44 15%, At54 15%, At24 13% |
| down | 161 | 0.75 | 0.00 | 8 | Al17 28%, At35 14%, At37 9% |
| down | 162 | 2.22 | 0.00 | 12.7 | Al13 14%, Al15 12%, At49 12% |

VASP's potentials at the atoms were these, in eV.

```
       1 -43.1181       2 -43.2555       3 -43.1519       4 -43.0959       5 -43.1302
       6 -43.0864       7 -43.0845       8 -43.1426       9 -81.3487      10 -81.1214
      11 -81.2817      12 -81.1517      13 -81.4701      14 -81.0975      15 -81.6112
      16 -81.0875      17 -81.7251      18 -93.8171      19 -94.2276      20 -94.6595
      21 -94.6485      22 -93.9392      23 -94.6156      24 -93.6361      25 -95.2667
      26 -93.9207      27 -94.6387      28 -93.7228      29 -95.0656      30 -94.6628
      31 -94.6797      32 -94.8328      33 -94.6672      34 -93.6905      35 -95.2116
      36 -94.8182      37 -95.1661      38 -93.8494      39 -94.5524      40 -94.6436
      41 -94.6660      42 -93.9321      43 -95.0480      44 -93.5943      45 -95.1261
      46 -93.9699      47 -94.6449      48 -93.9150      49 -95.2298      50 -94.6426
      51 -94.5773      52 -94.8079      53 -94.9052      54 -93.5934      55 -94.1287
      56 -94.8152      57 -94.6000
```

The point-charge model gives +0.752 eV for the images. Beyond 5.72 Å the 37 far atoms' potentials differ from the model's by +0.013 V, with a scatter of 0.160 V. So E_corr = 0.752 − (+2)(0.013) = +0.726 eV.

E_defect − E_perfect = −2514.2879 − (−2503.1048) = −11.183 eV.

With the second sampling of k the same atoms gave this.

```
   1 F= -.25142306E+04 E0= -.25142306E+04  d E =-.563111E-12  mag=     1.0000
```

There the difference is −2514.2306 − (−2503.0579) = −11.173 eV. The error bar is √(0.010² + 0.319² + 0.001²), which is rounded to 0.32 eV.

Against the pure elements, with E_F = 0, E_f = −11.183 + (0.726) − (−6.666) + (+2)(2.164) = 0.54 ± 0.32 eV. It becomes 0.54 − (−1.93) = 2.46 eV when At-rich and 0.54 − (0.01) = 0.52 eV when At-poor.

##### Charge +1

VASP printed this energy after each step of the relaxation, in eV, and then these last iterations.

```
   1 F= -.25112451E+04 E0= -.25112451E+04  d E =-.262022E-23
   1 F= -.25113034E+04 E0= -.25113034E+04  d E =-.251130E+04
   2 F= -.25113228E+04 E0= -.25113228E+04  d E =-.251132E+04
   3 F= -.25113281E+04 E0= -.25113281E+04  d E =-.251133E+04
   4 F= -.25113297E+04 E0= -.25113297E+04  d E =-.251133E+04
   5 F= -.25113312E+04 E0= -.25113312E+04  d E =-.251133E+04
   1 F= -.25113317E+04 E0= -.25113317E+04  d E =-.564690E-26

       N       E                     dE             d eps       ncg     rms          rms(c)
DAV:   1    -0.251133174485E+04   -0.25113E+04   -0.16375E-04   200   0.326E-02    0.111E-02
DAV:   2    -0.251133174736E+04   -0.25030E-05   -0.29864E-05   176   0.136E-02    0.152E-02
DAV:   3    -0.251133174806E+04   -0.70711E-06   -0.76619E-06   176   0.709E-03
   1 F= -.25113317E+04 E0= -.25113317E+04  d E =-.564690E-26

  free  energy   TOTEN  =     -2511.33174806 eV
  energy  without entropy=    -2511.33174806  energy(sigma->0) =    -2511.33174806
```

It has 2 electrons more than the nominal charges would give. It started from PET-MAD's structure, slightly shaken. In 7 steps F fell by 0.09 eV, E0 ended at −2511.3317 eV, and the largest force ended at 0.015 eV/Å. Its electrons are even in number, and this run had no unpaired spins.

Its atoms are Mg 1 to 8, Al 9 to 17 and At 18 to 57. These are the relaxed atoms nearest to the defect, and any others that moved far.

| Atom | From the defect (Å) | Offset x, y, z (Å) | Moved (Å) |
|---|---|---|---|
| Al17 (the defect's) | 0.00 | 0.00 0.00 0.00 |  |
| At35 | 3.08 | −2.46 0.26 1.84 | 0.29 |
| At37 | 3.10 | −1.15 −2.09 −1.97 | 0.08 |
| At39 | 3.12 | 1.53 −2.07 1.75 | 0.14 |
| At43 | 3.25 | −1.12 2.31 −1.99 | 0.04 |
| At25 | 3.29 | 1.40 2.38 1.79 | 0.12 |
| At53 | 3.33 | 2.64 0.14 −2.03 | 0.11 |
| Mg2 | 3.84 | 0.16 0.14 −3.83 | 0.16 |
| Al15 | 3.91 | −1.15 2.33 2.92 | 0.14 |
| At29 | 5.11 | −2.35 −4.21 1.70 | 0.03 |
| At33 | 5.21 | −4.82 0.13 −1.98 | 0.04 |
| At47 | 5.35 | 2.58 −4.25 −1.97 | 0.03 |
| At49 | 5.37 | −2.31 4.53 1.73 | 0.05 |
| At55 | 5.38 | 5.12 0.20 1.65 | 0.02 |

VASP's levels round the last filled one were these, in eV.

```
 k-point     1 :       0.2300   -0.2300    0.4580
  band No.  band energies     occupation
    156       2.2040      2.00000
    157       2.2495      2.00000
    158       2.2546      2.00000
    159       2.4077      2.00000
    160       2.6708      2.00000
    161       2.7073      2.00000
    162       4.7456      0.00000
    163       4.8483      0.00000
    164       5.0576      0.00000
    165       5.1203      0.00000
    166       5.1875      0.00000
    167       5.3011      0.00000
```

The mean potential at the atoms differs from the perfect cell's so that −0.087 eV is added to each, and the perfect cell's highest filled level, 2.488 eV, is taken away. The shares are from VASP's projections on the atoms.

| Band | Level (eV) | Filling | Atoms spanned | Largest shares |
|---|---|---|---|---|
| 161 | 0.13 | 1.00 | 12.9 | Al17 19%, At35 12%, At34 8% |
| 162 | 2.17 | 0.00 | 15.6 | Al13 13%, At25 9%, At39 8% |
| 163 | 2.27 | 0.00 | 15.8 | Al9 13%, Al17 10%, At25 8% |

VASP's potentials at the atoms were these, in eV.

```
       1 -43.0165       2 -43.1293       3 -43.0269       4 -42.9862       5 -43.0142
       6 -43.0089       7 -42.9815       8 -43.0249       9 -81.3581      10 -81.2664
      11 -81.3435      12 -81.2613      13 -81.3811      14 -81.2478      15 -81.5414
      16 -81.2431      17 -80.5482      18 -93.8685      19 -94.2527      20 -94.5381
      21 -94.5598      22 -94.0808      23 -94.5304      24 -93.7819      25 -95.2564
      26 -94.0743      27 -94.5192      28 -93.8185      29 -95.0933      30 -94.5483
      31 -94.5580      32 -94.9782      33 -94.5531      34 -93.7817      35 -94.7736
      36 -94.9770      37 -94.8435      38 -93.8770      39 -94.4264      40 -94.5326
      41 -94.5578      42 -94.0817      43 -94.7830      44 -93.7539      45 -95.1187
      46 -94.0943      47 -94.5230      48 -93.9217      49 -95.1873      50 -94.5513
      51 -94.4833      52 -94.9655      53 -94.6991      54 -93.7562      55 -94.1791
      56 -94.9663      57 -94.5163
```

The point-charge model gives +0.188 eV for the images. Beyond 5.72 Å the 39 far atoms' potentials differ from the model's by −0.044 V, with a scatter of 0.079 V. So E_corr = 0.188 − (+1)(−0.044) = +0.232 eV.

E_defect − E_perfect = −2511.3317 − (−2503.1048) = −8.227 eV.

With the second sampling of k the same atoms gave this.

```
   1 F= -.25112916E+04 E0= -.25112916E+04  d E =-.581428E-14
```

There the difference is −2511.2916 − (−2503.0579) = −8.234 eV. The error bar is √(0.007² + 0.079² + 0.000²), which is rounded to 0.08 eV.

Against the pure elements, with E_F = 0, E_f = −8.227 + (0.232) − (−6.666) + (+1)(2.164) = 0.84 ± 0.08 eV. It becomes 0.84 − (−1.93) = 2.76 eV when At-rich and 0.84 − (0.01) = 0.82 eV when At-poor.

##### Its transition levels

Its lowest states cross where E_F = (0.54 − (0.40))/1 = 0.14 eV, from +3 to +2 and E_F = (0.84 − (0.54))/1 = 0.30 eV, from +2 to +1.

#### The Al-on-Mg antisite, on site Mg1

##### Charge +1

VASP printed this energy after each step of the relaxation, in eV, and then these last iterations.

```
   1 F= -.25066051E+04 E0= -.25066051E+04  d E =-.652731E-15
   1 F= -.25067767E+04 E0= -.25067767E+04  d E =-.250678E+04
   2 F= -.25068430E+04 E0= -.25068430E+04  d E =-.250684E+04
   3 F= -.25068483E+04 E0= -.25068483E+04  d E =-.250685E+04
   4 F= -.25068485E+04 E0= -.25068485E+04  d E =-.250685E+04
   1 F= -.25068498E+04 E0= -.25068498E+04  d E =-.346194E-14

       N       E                     dE             d eps       ncg     rms          rms(c)
DAV:   1    -0.250684981745E+04   -0.25068E+04   -0.83914E-05   184   0.234E-02    0.130E-02
DAV:   2    -0.250684981906E+04   -0.16115E-05   -0.18384E-05   184   0.107E-02    0.176E-02
DAV:   3    -0.250684981951E+04   -0.45204E-06   -0.47976E-06   184   0.564E-03
   1 F= -.25068498E+04 E0= -.25068498E+04  d E =-.346194E-14

  free  energy   TOTEN  =     -2506.84981951 eV
  energy  without entropy=    -2506.84981951  energy(sigma->0) =    -2506.84981951
```

At this charge every ion could keep its nominal one. It started from the perfect crystal's positions, slightly shaken. In 6 steps F fell by 0.24 eV, E0 ended at −2506.8498 eV, and the largest force ended at 0.020 eV/Å. Its electrons are even in number, and this run had no unpaired spins.

Its atoms are Mg 1 to 7, Al 8 to 16 and At 17 to 56. These are the relaxed atoms nearest to the defect, and any others that moved far.

| Atom | From the defect (Å) | Offset x, y, z (Å) | Moved (Å) |
|---|---|---|---|
| Al8 (the defect's) | 0.00 | 0.00 0.00 0.00 | 0.01 |
| At19 | 2.89 | −2.35 0.01 −1.69 | 0.12 |
| At46 | 2.90 | 2.35 −0.01 1.70 | 0.12 |
| At40 | 2.91 | 1.18 2.06 −1.68 | 0.13 |
| At22 | 2.91 | −1.17 −2.06 1.69 | 0.13 |
| At36 | 2.93 | −1.17 2.08 1.70 | 0.13 |
| At49 | 2.93 | 1.17 −2.08 −1.70 | 0.13 |
| Mg7 | 4.33 | 3.72 −2.20 −0.01 | 0.05 |
| Mg2 | 4.33 | −3.73 2.20 0.01 | 0.05 |
| Mg6 | 4.35 | 3.75 2.20 0.01 | 0.05 |
| Mg3 | 4.35 | −3.75 −2.20 −0.01 | 0.05 |
| Mg5 | 4.42 | 0.00 −4.42 0.01 | 0.06 |
| Mg1 | 4.43 | 0.00 4.43 0.00 | 0.07 |
| At39 | 5.20 | 4.91 0.01 −1.71 | 0.01 |

VASP's levels round the last filled one were these, in eV.

```
 k-point     1 :       0.2300   -0.2300    0.4580
  band No.  band energies     occupation
    155       2.2731      2.00000
    156       2.2805      2.00000
    157       2.3100      2.00000
    158       2.3144      2.00000
    159       2.4774      2.00000
    160       2.7393      2.00000
    161       3.7505      0.00000
    162       5.0400      0.00000
    163       5.0939      0.00000
    164       5.1201      0.00000
    165       5.1326      0.00000
    166       5.2525      0.00000
```

The mean potential at the atoms differs from the perfect cell's so that +0.006 eV is added to each, and the perfect cell's highest filled level, 2.488 eV, is taken away. The shares are from VASP's projections on the atoms.

| Band | Level (eV) | Filling | Atoms spanned | Largest shares |
|---|---|---|---|---|
| 160 | 0.26 | 1.00 | 8.9 | At33 12%, At47 12%, At17 12% |
| 161 | 1.27 | 0.00 | 5.9 | Al8 33%, At22 10%, At40 10% |

VASP's potentials at the atoms were these, in eV.

```
       1 -43.3641       2 -43.3088       3 -43.3059       4 -43.2516       5 -43.3676
       6 -43.3055       7 -43.3088       8 -82.4140       9 -81.2866      10 -81.2800
      11 -81.2905      12 -81.2972      13 -81.2807      14 -81.2844      15 -81.2944
      16 -81.2915      17 -93.7516      18 -94.1283      19 -95.0911      20 -94.7958
      21 -94.1415      22 -95.1054      23 -93.7514      24 -95.0092      25 -94.1706
      26 -94.7547      27 -93.7585      28 -95.0101      29 -94.7910      30 -94.8107
      31 -95.0254      32 -94.8124      33 -93.7539      34 -94.1559      35 -95.0140
      36 -95.0810      37 -93.7523      38 -94.1407      39 -94.7548      40 -95.1047
      41 -94.1287      42 -94.7953      43 -93.7491      44 -95.0121      45 -94.1573
      46 -95.0891      47 -93.7515      48 -95.0230      49 -95.0843      50 -94.8138
      51 -95.0113      52 -94.8126      53 -93.7589      54 -94.1695      55 -95.0114
      56 -94.7888
```

The point-charge model gives +0.188 eV for the images. Beyond 5.72 Å the 37 far atoms' potentials differ from the model's by −0.038 V, with a scatter of 0.070 V. So E_corr = 0.188 − (+1)(−0.038) = +0.226 eV.

E_defect − E_perfect = −2506.8498 − (−2503.1048) = −3.745 eV.

With the second sampling of k the same atoms gave this.

```
   1 F= -.25068002E+04 E0= -.25068002E+04  d E =-.179969E-25
```

There the difference is −2506.8002 − (−2503.0579) = −3.742 eV. The error bar is √(0.003² + 0.070² + 0.001²), which is rounded to 0.07 eV.

Against the pure elements, with E_F = 0, E_f = −3.745 + (0.226) + (−4.028) − (−6.666) + (+1)(2.164) = 1.28 ± 0.07 eV. It becomes 1.28 + (−2.83) − (−1.93) = 0.38 eV when At-rich and 1.28 + (−1.54) − (0.01) = −0.27 eV when At-poor.

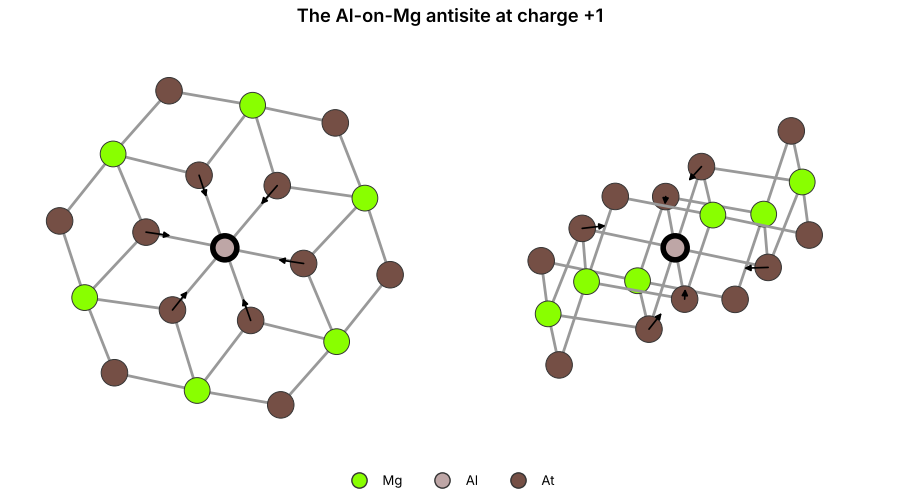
The relaxed atoms within 5.3 Å of the Al-on-Mg antisite at charge +1, in two views. The defect's own atom has a thick black ring. An arrow starts at an atom's new place and shows the move that brought it there, 6 times enlarged, where that is over 0.1 Å.

##### Charge 0

VASP printed this energy after each step of the relaxation, in eV, and then these last iterations.

```
   1 F= -.25031691E+04 E0= -.25031691E+04  d E =-.825221E-16  mag=     1.0000
   1 F= -.25033258E+04 E0= -.25033258E+04  d E =-.250333E+04  mag=     0.9587
   2 F= -.25033205E+04 E0= -.25033205E+04  d E =-.250332E+04  mag=     0.9700
   3 F= -.25032925E+04 E0= -.25032925E+04  d E =-.250329E+04  mag=     1.0000
   4 F= -.25033004E+04 E0= -.25033004E+04  d E =-.250330E+04  mag=     1.0002
   5 F= -.25033125E+04 E0= -.25033125E+04  d E =-.250331E+04  mag=     1.0001
   6 F= -.25033123E+04 E0= -.25033123E+04  d E =-.250331E+04  mag=     1.0001
   1 F= -.25033131E+04 E0= -.25033131E+04  d E =-.645108E-22  mag=     1.0000
   1 F= -.25032738E+04 E0= -.25032738E+04  d E =-.878116E-18  mag=     1.0000
   1 F= -.25033142E+04 E0= -.25033142E+04  d E =-.233132E-26  mag=     1.0000

       N       E                     dE             d eps       ncg     rms          rms(c)
DAV:   1    -0.250331423065E+04   -0.25033E+04   -0.10917E-04   424   0.268E-02    0.168E-02
DAV:   2    -0.250331423301E+04   -0.23656E-05   -0.26073E-05   400   0.131E-02    0.235E-02
DAV:   3    -0.250331423376E+04   -0.75086E-06   -0.82247E-06   400   0.734E-03
   1 F= -.25033142E+04 E0= -.25033142E+04  d E =-.233132E-26  mag=     1.0000

  free  energy   TOTEN  =     -2503.31423376 eV
  energy  without entropy=    -2503.31423376  energy(sigma->0) =    -2503.31423376
```

It has 1 electron more than the nominal charges would give. It started from PET-MAD's structure, with the bonds round one or two ions bent to hold the extra charge, slightly shaken. In 10 steps F fell by 0.15 eV, E0 ended at −2503.3142 eV, and the largest force ended at 0.016 eV/Å. The cell's moment is 1.00 μB.

Its atoms are Mg 1 to 7, Al 8 to 16 and At 17 to 56. These are the relaxed atoms nearest to the defect, and any others that moved far or hold much spin, with the moments that VASP found in their spheres.

| Atom | From the defect (Å) | Offset x, y, z (Å) | Moved (Å) | Moment (μB) |
|---|---|---|---|---|
| Al8 (the defect's) | 0.00 | 0.00 0.00 0.00 | 0.01 | 0.25 |
| At46 | 3.04 | 2.48 −0.01 1.75 | 0.03 | 0.06 |
| At19 | 3.04 | −2.48 0.01 −1.75 | 0.02 | 0.05 |
| At22 | 3.06 | −1.24 −2.19 1.73 | 0.03 | 0.06 |
| At40 | 3.06 | 1.24 2.20 −1.73 | 0.03 | 0.06 |
| At49 | 3.08 | 1.24 −2.19 −1.77 | 0.02 | 0.05 |
| At36 | 3.08 | −1.24 2.20 1.76 | 0.02 | 0.05 |
| Mg7 | 4.28 | 3.68 −2.18 −0.01 | 0.01 | 0.00 |
| Mg2 | 4.28 | −3.68 2.18 0.00 | 0.01 | 0.00 |
| Mg6 | 4.30 | 3.71 2.18 0.01 | 0.01 | 0.00 |
| Mg3 | 4.30 | −3.71 −2.18 −0.02 | 0.01 | 0.00 |
| Mg5 | 4.36 | 0.00 −4.36 0.00 | 0.01 | 0.00 |
| Mg1 | 4.37 | 0.00 4.37 0.00 | 0.01 | 0.00 |
| At39 | 5.21 | 4.92 0.01 −1.73 | 0.01 | 0.00 |

VASP's levels round the last filled one were these, in eV.

```
 spin component 1
 k-point     1 :       0.2300   -0.2300    0.4580
  band No.  band energies     occupation
    156       2.0571      1.00000
    157       2.0863      1.00000
    158       2.0880      1.00000
    159       2.2565      1.00000
    160       2.5143      1.00000
    161       3.3510      1.00000
    162       4.8975      0.00000
    163       5.0044      0.00000
    164       5.0374      0.00000
    165       5.0596      0.00000
    166       5.2046      0.00000
    167       5.2087      0.00000
 spin component 2
 k-point     1 :       0.2300   -0.2300    0.4580
  band No.  band energies     occupation
    155       2.0536      1.00000
    156       2.0574      1.00000
    157       2.0866      1.00000
    158       2.0885      1.00000
    159       2.2570      1.00000
    160       2.5145      1.00000
    161       4.0957      0.00000
    162       4.8992      0.00000
    163       5.0069      0.00000
    164       5.0394      0.00000
    165       5.0634      0.00000
    166       5.2060      0.00000
```

The mean potential at the atoms differs from the perfect cell's so that −0.016 eV is added to each, and the perfect cell's highest filled level, 2.488 eV, is taken away. The shares are from VASP's projections on the atoms.

| Spin | Band | Level (eV) | Filling | Atoms spanned | Largest shares |
|---|---|---|---|---|---|
| up | 161 | 0.85 | 1.00 | 6.4 | Al8 30%, At22 11%, At40 11% |
| up | 162 | 2.39 | 0.00 | 30.4 | At24 4%, At31 4%, At44 4% |
| down | 160 | 0.01 | 1.00 | 9.2 | At23 12%, At27 12%, At53 12% |
| down | 161 | 1.59 | 0.00 | 5.8 | Al8 35%, At22 10%, At40 10% |

E_defect − E_perfect = −2503.3142 − (−2503.1048) = −0.209 eV.

With the second sampling of k the same atoms gave this.

```
   1 F= -.25032544E+04 E0= -.25032544E+04  d E =-.214030E-16  mag=     1.0000
```

There the difference is −2503.2544 − (−2503.0579) = −0.197 eV. The error bar is √(0.013² + 0.013²), which is rounded to 0.02 eV.

Against the pure elements, with E_F = 0, E_f = −0.209 + (−4.028) − (−6.666) = 2.43 ± 0.02 eV. It becomes 2.43 + (−2.83) − (−1.93) = 1.52 eV when At-rich and 2.43 + (−1.54) − (0.01) = 0.88 eV when At-poor.

##### Charge −1

VASP printed this energy after each step of the relaxation, in eV, and then these last iterations.

```
   1 F= -.24989537E+04 E0= -.24989537E+04  d E =-.264959E-26
   1 F= -.24993839E+04 E0= -.24993839E+04  d E =-.249938E+04
   2 F= -.24994219E+04 E0= -.24994219E+04  d E =-.249942E+04
   3 F= -.24994295E+04 E0= -.24994295E+04  d E =-.249943E+04
   4 F= -.24994333E+04 E0= -.24994333E+04  d E =-.249943E+04
   5 F= -.24994347E+04 E0= -.24994347E+04  d E =-.249943E+04
   6 F= -.24994349E+04 E0= -.24994349E+04  d E =-.249943E+04
   7 F= -.24994360E+04 E0= -.24994360E+04  d E =-.249944E+04
   1 F= -.24994360E+04 E0= -.24994360E+04  d E =-.386230E-19

       N       E                     dE             d eps       ncg     rms          rms(c)
DAV:   1    -0.249943597446E+04   -0.24994E+04   -0.95089E-05   200   0.248E-02    0.107E-02
DAV:   2    -0.249943597598E+04   -0.15187E-05   -0.17022E-05   176   0.109E-02    0.171E-02
DAV:   3    -0.249943597644E+04   -0.45925E-06   -0.50023E-06   176   0.592E-03
   1 F= -.24994360E+04 E0= -.24994360E+04  d E =-.386230E-19

  free  energy   TOTEN  =     -2499.43597644 eV
  energy  without entropy=    -2499.43597644  energy(sigma->0) =    -2499.43597644
```

It has 2 electrons more than the nominal charges would give. It started from the perfect crystal's positions, slightly shaken. In 9 steps F fell by 0.48 eV, E0 ended at −2499.4360 eV, and the largest force ended at 0.019 eV/Å. Its electrons are even in number, and this run had no unpaired spins.

Its atoms are Mg 1 to 7, Al 8 to 16 and At 17 to 56. These are the relaxed atoms nearest to the defect, and any others that moved far.

| Atom | From the defect (Å) | Offset x, y, z (Å) | Moved (Å) |
|---|---|---|---|
| Al8 (the defect's) | 0.00 | 0.00 0.00 0.00 | 0.01 |
| At46 | 3.21 | 2.65 −0.02 1.81 | 0.20 |
| At19 | 3.21 | −2.64 0.01 −1.81 | 0.20 |
| At22 | 3.23 | −1.33 −2.34 1.79 | 0.20 |
| At40 | 3.23 | 1.33 2.34 −1.79 | 0.21 |
| At36 | 3.25 | −1.34 2.32 1.84 | 0.20 |
| At49 | 3.26 | 1.33 −2.33 −1.85 | 0.20 |
| Mg2 | 4.25 | −3.66 2.16 0.00 | 0.03 |
| Mg7 | 4.25 | 3.66 −2.16 0.00 | 0.03 |
| Mg6 | 4.27 | 3.68 2.16 0.02 | 0.02 |
| Mg3 | 4.27 | −3.68 −2.17 −0.02 | 0.03 |
| Mg1 | 4.32 | 0.00 4.32 0.01 | 0.05 |
| Mg5 | 4.32 | 0.00 −4.32 −0.01 | 0.05 |
| At26 | 5.23 | −4.93 −0.02 1.74 | 0.01 |

VASP's levels round the last filled one were these, in eV.

```
 k-point     1 :       0.2300   -0.2300    0.4580
  band No.  band energies     occupation
    156       1.8675      2.00000
    157       1.8804      2.00000
    158       1.9386      2.00000
    159       2.0448      2.00000
    160       2.2881      2.00000
    161       3.6888      2.00000
    162       4.7361      0.00000
    163       4.8591      0.00000
    164       4.8898      0.00000
    165       4.9006      0.00000
    166       5.0438      0.00000
    167       5.0462      0.00000
```

The mean potential at the atoms differs from the perfect cell's so that −0.034 eV is added to each, and the perfect cell's highest filled level, 2.488 eV, is taken away. The shares are from VASP's projections on the atoms.

| Band | Level (eV) | Filling | Atoms spanned | Largest shares |
|---|---|---|---|---|
| 161 | 1.17 | 1.00 | 6.2 | Al8 32%, At22 11%, At40 11% |
| 162 | 2.21 | 0.00 | 29.4 | At44 5%, At35 5%, At31 5% |

VASP's potentials at the atoms were these, in eV.

```
       1 -42.7206       2 -42.7910       3 -42.7882       4 -42.7823       5 -42.7211
       6 -42.7890       7 -42.7909       8 -79.3775       9 -81.6588      10 -81.6679
      11 -81.6569      12 -81.6370      13 -81.6673      14 -81.6584      15 -81.6384
      16 -81.6570      17 -94.2026      18 -94.4760      19 -94.1440      20 -94.3393
      21 -94.4647      22 -94.1354      23 -94.2040      24 -95.3719      25 -94.4499
      26 -94.3671      27 -94.1961      28 -95.3779      29 -94.3195      30 -94.3471
      31 -95.3592      32 -94.3500      33 -94.2017      34 -94.4496      35 -95.3740
      36 -94.1423      37 -94.2032      38 -94.4673      39 -94.3647      40 -94.1328
      41 -94.4740      42 -94.3413      43 -94.2032      44 -95.3757      45 -94.4478
      46 -94.1460      47 -94.2016      48 -95.3617      49 -94.1394      50 -94.3438
      51 -95.3753      52 -94.3463      53 -94.1961      54 -94.4520      55 -95.3693
      56 -94.3225
```

The point-charge model gives +0.188 eV for the images. Beyond 5.72 Å the 37 far atoms' potentials differ from the model's by −0.005 V, with a scatter of 0.071 V. So E_corr = 0.188 − (−1)(−0.005) = +0.183 eV.

E_defect − E_perfect = −2499.4360 − (−2503.1048) = 3.669 eV.

With the second sampling of k the same atoms gave this.

```
   1 F= -.24993603E+04 E0= -.24993603E+04  d E =-.700528E-12
```

There the difference is −2499.3603 − (−2503.0579) = 3.698 eV. The error bar is √(0.029² + 0.071² + 0.001²), which is rounded to 0.08 eV.

Against the pure elements, with E_F = 0, E_f = 3.669 + (0.183) + (−4.028) − (−6.666) + (−1)(2.164) = 4.33 ± 0.08 eV. It becomes 4.33 + (−2.83) − (−1.93) = 3.42 eV when At-rich and 4.33 + (−1.54) − (0.01) = 2.77 eV when At-poor.

##### Its transition levels

Its lowest states cross where E_F = (2.43 − (1.28))/1 = 1.15 eV, from +1 to 0 and E_F = (4.33 − (2.43))/1 = 1.90 eV, from 0 to −1.

#### The Al-on-At antisite, on site At8

##### Charge 0

VASP printed this energy after each step of the relaxation, in eV, and then these last iterations.

```
   1 F= -.24476419E+04 E0= -.24476419E+04  d E =-.118688E-15
   1 F= -.24477781E+04 E0= -.24477781E+04  d E =-.244778E+04
   2 F= -.24478243E+04 E0= -.24478243E+04  d E =-.244782E+04
   3 F= -.24478486E+04 E0= -.24478486E+04  d E =-.244785E+04
   4 F= -.24478640E+04 E0= -.24478640E+04  d E =-.244786E+04
   5 F= -.24478678E+04 E0= -.24478678E+04  d E =-.244787E+04
   6 F= -.24478700E+04 E0= -.24478700E+04  d E =-.244787E+04
   1 F= -.24478713E+04 E0= -.24478713E+04  d E =-.204098E-23

       N       E                     dE             d eps       ncg     rms          rms(c)
DAV:   1    -0.244799855319E+04   -0.24480E+04   -0.32295E+00   352   0.335E+00    0.407E+00
DAV:   2    -0.244791908403E+04    0.79469E-01   -0.42758E-01   348   0.135E+00    0.955E-01
DAV:   3    -0.244787956279E+04    0.39521E-01   -0.76213E-02   360   0.553E-01    0.672E-01
DAV:   4    -0.244786962965E+04    0.99331E-02   -0.70310E-02   376   0.496E-01    0.262E-01
DAV:   5    -0.244787136879E+04   -0.17391E-02   -0.16652E-02   368   0.219E-01    0.402E-01
DAV:   6    -0.244787125884E+04    0.10996E-03   -0.77807E-04   368   0.606E-02
   1 F= -.24478713E+04 E0= -.24478713E+04  d E =-.204098E-23

  free  energy   TOTEN  =     -2447.87125884 eV
  energy  without entropy=    -2447.87125884  energy(sigma->0) =    -2447.87125884
```

It started from PET-MAD's structure, slightly shaken. In 8 steps F fell by 0.23 eV, E0 ended at −2447.8713 eV, and the largest force ended at 0.030 eV/Å. Its electrons are even in number, and this run had no unpaired spins.

Its atoms are Mg 1 to 8, Al 9 to 17 and At 18 to 56. These are the relaxed atoms nearest to the defect, and any others that moved far.

| Atom | From the defect (Å) | Offset x, y, z (Å) | Moved (Å) |
|---|---|---|---|
| Al13 (the defect's) | 0.00 | 0.00 0.00 0.00 | 1.70 |
| Al16 | 2.52 | −2.31 −0.48 −0.90 | 0.69 |
| Al9 | 2.54 | 1.32 2.17 −0.15 | 0.49 |
| At47 | 2.84 | −2.15 0.36 1.82 | 0.25 |
| At53 | 2.96 | 1.47 −2.02 1.58 | 0.23 |
| At18 | 3.91 | 1.62 2.63 2.40 | 0.57 |
| At19 | 4.34 | 0.09 4.05 −1.57 | 0.51 |
| At48 | 4.44 | −3.54 1.98 −1.82 | 0.42 |
| At54 | 4.67 | 3.85 −2.04 −1.68 | 0.12 |
| At28 | 4.67 | 3.78 2.26 −1.56 | 0.18 |
| At38 | 4.68 | 0.27 −4.34 −1.75 | 0.14 |
| Al17 | 4.82 | 1.42 −1.77 4.25 | 0.18 |
| At34 | 4.87 | −3.90 −2.39 −1.68 | 0.62 |
| At24 | 4.94 | −2.17 −4.07 1.77 | 0.13 |

These pairs are much closer than any of their kind in the perfect crystal: Al–Al at 2.52 Å and Al–Al at 2.54 Å.

VASP's levels round the last filled one were these, in eV.

```
 k-point     1 :       0.2300   -0.2300    0.4580
  band No.  band energies     occupation
    153       1.8774      2.00000
    154       1.9465      2.00000
    155       1.9656      2.00000
    156       2.1222      2.00000
    157       2.3004      2.00000
    158       2.6312      2.00000
    159       4.2922      0.00000
    160       4.7300      0.00000
    161       4.8757      0.00000
    162       4.8997      0.00000
    163       5.0978      0.00000
    164       5.1773      0.00000
```

The mean potential at the atoms differs from the perfect cell's so that +0.054 eV is added to each, and the perfect cell's highest filled level, 2.488 eV, is taken away. The shares are from VASP's projections on the atoms.

| Band | Level (eV) | Filling | Atoms spanned | Largest shares |
|---|---|---|---|---|
| 158 | 0.20 | 1.00 | 8.5 | At18 26%, At47 11%, At34 10% |
| 159 | 1.86 | 0.00 | 10.3 | Al17 17%, At53 16%, At51 11% |

E_defect − E_perfect = −2447.8713 − (−2503.1048) = 55.234 eV.

With the second sampling of k the same atoms gave this.

```
   1 F= -.24478164E+04 E0= -.24478164E+04  d E =-.985179E-18
```

There the difference is −2447.8164 − (−2503.0579) = 55.242 eV. The error bar is √(0.008² + 0.001²), which is rounded to 0.01 eV.

Against the pure elements, with E_F = 0, E_f = 55.234 − (−6.666) + (−59.500) = 2.40 ± 0.01 eV. It becomes 2.40 − (−1.93) + (0.01) = 4.34 eV when At-rich and 2.40 − (0.01) + (−0.63) = 1.75 eV when At-poor.

##### Charge −1

VASP printed this energy after each step of the relaxation, in eV, and then these last iterations.

```
   1 F= -.24431091E+04 E0= -.24431091E+04  d E =-.338621E-16  mag=     1.0000
   1 F= -.24437015E+04 E0= -.24437015E+04  d E =-.244370E+04  mag=     1.0000
   2 F= -.24437575E+04 E0= -.24437575E+04  d E =-.244376E+04  mag=     1.0000
   3 F= -.24437782E+04 E0= -.24437782E+04  d E =-.244378E+04  mag=     1.0000
   4 F= -.24437893E+04 E0= -.24437893E+04  d E =-.244379E+04  mag=     1.0000
   5 F= -.24437918E+04 E0= -.24437918E+04  d E =-.244379E+04  mag=     1.0000
   1 F= -.24437931E+04 E0= -.24437931E+04  d E =-.474519E-16  mag=     1.0000

       N       E                     dE             d eps       ncg     rms          rms(c)
...
DAV:   2    -0.244384196499E+04    0.74074E-01   -0.39965E-01   696   0.127E+00    0.920E-01
DAV:   3    -0.244380264776E+04    0.39317E-01   -0.69077E-02   720   0.511E-01    0.633E-01
DAV:   4    -0.244379170248E+04    0.10945E-01   -0.67046E-02   736   0.473E-01    0.282E-01
DAV:   5    -0.244379320818E+04   -0.15057E-02   -0.15796E-02   744   0.208E-01    0.397E-01
DAV:   6    -0.244379307472E+04    0.13346E-03   -0.10434E-03   728   0.654E-02    0.287E-01
DAV:   7    -0.244379307472E+04    0.61937E-08   -0.75391E-05   376   0.198E-02
   1 F= -.24437931E+04 E0= -.24437931E+04  d E =-.474519E-16  mag=     1.0000

  free  energy   TOTEN  =     -2443.79307472 eV
  energy  without entropy=    -2443.79307472  energy(sigma->0) =    -2443.79307472
```

It started from the perfect crystal's positions, slightly shaken. In 7 steps F fell by 0.68 eV, E0 ended at −2443.7931 eV, and the largest force ended at 0.030 eV/Å. The cell's moment is 1.00 μB.

Its atoms are Mg 1 to 8, Al 9 to 17 and At 18 to 56. These are the relaxed atoms nearest to the defect, and any others that moved far or hold much spin, with the moments that VASP found in their spheres.

| Atom | From the defect (Å) | Offset x, y, z (Å) | Moved (Å) | Moment (μB) |
|---|---|---|---|---|
| Al13 (the defect's) | 0.00 | 0.00 0.00 0.00 | 0.16 | 0.14 |
| Al9 | 2.57 | 1.01 2.15 0.99 | 0.27 | 0.02 |
| Al16 | 2.60 | −2.40 −0.24 0.96 | 0.40 | 0.03 |
| At54 | 4.01 | 3.54 −1.87 −0.03 | 0.20 | 0.02 |
| At53 | 4.17 | 1.16 −2.13 3.40 | 0.07 | 0.00 |
| At38 | 4.19 | 0.04 −4.19 −0.04 | 0.12 | 0.00 |
| At52 | 4.33 | 1.12 −2.09 −3.62 | 0.02 | 0.01 |
| At19 | 4.36 | −0.10 4.36 −0.07 | 0.12 | 0.02 |
| At48 | 4.37 | −3.77 2.22 −0.05 | 0.09 | 0.01 |
| At26 | 4.37 | 1.13 2.24 −3.58 | 0.07 | 0.00 |
| At47 | 4.41 | −2.60 0.10 3.56 | 0.15 | 0.04 |
| At42 | 4.42 | −2.56 0.09 −3.60 | 0.07 | 0.00 |
| At18 | 4.43 | 1.19 2.29 3.60 | 0.12 | 0.03 |
| At28 | 4.50 | 3.74 2.49 0.05 | 0.25 | −0.01 |

These pairs are much closer than any of their kind in the perfect crystal: Al–Al at 2.57 Å and Al–Al at 2.60 Å.

VASP's levels round the last filled one were these, in eV.

```
 spin component 1
 k-point     1 :       0.2300   -0.2300    0.4580
  band No.  band energies     occupation
    154       2.1664      1.00000
    155       2.2514      1.00000
    156       2.3462      1.00000
    157       2.5327      1.00000
    158       2.8235      1.00000
    159       3.3712      1.00000
    160       4.4417      0.00000
    161       4.8019      0.00000
    162       4.9335      0.00000
    163       4.9450      0.00000
    164       5.1089      0.00000
    165       5.2341      0.00000
 spin component 2
 k-point     1 :       0.2300   -0.2300    0.4580
  band No.  band energies     occupation
    153       2.1010      1.00000
    154       2.1750      1.00000
    155       2.2630      1.00000
    156       2.3665      1.00000
    157       2.5570      1.00000
    158       2.8949      1.00000
    159       4.5329      0.00000
    160       4.6405      0.00000
    161       4.8410      0.00000
    162       4.9371      0.00000
    163       4.9539      0.00000
    164       5.1184      0.00000
```

The mean potential at the atoms differs from the perfect cell's so that +0.055 eV is added to each, and the perfect cell's highest filled level, 2.488 eV, is taken away. The shares are from VASP's projections on the atoms.

| Spin | Band | Level (eV) | Filling | Atoms spanned | Largest shares |
|---|---|---|---|---|---|
| up | 157 | 0.10 | 1.00 | 7.2 | At18 29%, At27 16%, At43 9% |
| up | 158 | 0.39 | 1.00 | 9.1 | At18 20%, At47 19%, At34 10% |
| up | 159 | 0.94 | 1.00 | 6.9 | Al13 31%, At47 14%, At18 8% |
| up | 160 | 2.01 | 0.00 | 11.3 | Al13 25%, Al17 9%, At51 6% |
| down | 157 | 0.12 | 1.00 | 7.3 | At18 28%, At27 15%, At47 10% |
| down | 158 | 0.46 | 1.00 | 9.4 | At47 19%, At18 17%, At34 12% |
| down | 159 | 2.10 | 0.00 | 13.2 | Al13 19%, At48 8%, Al17 8% |
| down | 160 | 2.21 | 0.00 | 17.9 | Al13 17%, At47 7%, At18 6% |

VASP's potentials at the atoms were these, in eV.

```
       1 -43.3170       2 -43.3564       3 -43.3616       4 -43.3399       5 -43.3449
       6 -43.3458       7 -43.3179       8 -43.3573       9 -80.2913      10 -81.6232
      11 -81.3492      12 -81.5968      13 -79.9096      14 -81.3574      15 -81.6214
      16 -80.3342      17 -81.6987      18 -93.5129      19 -93.8816      20 -94.8568
      21 -94.8660      22 -94.4926      23 -94.8448      24 -94.0835      25 -94.4940
      26 -94.8480      27 -93.9206      28 -94.8119      29 -94.8589      30 -94.8753
      31 -95.3513      32 -94.8487      33 -94.0553      34 -93.8613      35 -95.3722
      36 -94.8258      37 -93.9285      38 -94.2713      39 -94.8558      40 -94.8587
      41 -94.4547      42 -94.8624      43 -94.0820      44 -95.0927      45 -94.4705
      46 -94.8354      47 -93.5158      48 -94.7565      49 -94.8407      50 -94.8643
      51 -95.3712      52 -94.8442      53 -94.2078      54 -94.3150      55 -95.3592
      56 -94.8173
```

The point-charge model gives +0.188 eV for the images. Beyond 5.72 Å the 40 far atoms' potentials differ from the model's by +0.080 V, with a scatter of 0.103 V. So E_corr = 0.188 − (−1)(0.080) = +0.268 eV.

E_defect − E_perfect = −2443.7931 − (−2503.1048) = 59.312 eV.

With the second sampling of k the same atoms gave this.

```
   1 F= -.24437379E+04 E0= -.24437379E+04  d E =-.222566E-23  mag=     1.0001
```

There the difference is −2443.7379 − (−2503.0579) = 59.320 eV. The error bar is √(0.008² + 0.103² + 0.001²), which is rounded to 0.11 eV.

Against the pure elements, with E_F = 0, E_f = 59.312 + (0.268) − (−6.666) + (−59.500) + (−1)(2.164) = 4.58 ± 0.11 eV. It becomes 4.58 − (−1.93) + (0.01) = 6.53 eV when At-rich and 4.58 − (0.01) + (−0.63) = 3.93 eV when At-poor.

##### Charge −2, from the atoms of charge −3

VASP printed this energy after each step of the relaxation, in eV, and then these last iterations.

```
   1 F= -.24395657E+04 E0= -.24395657E+04  d E =-.426165E-25
   1 F= -.24399315E+04 E0= -.24399315E+04  d E =-.243993E+04
   2 F= -.24400552E+04 E0= -.24400552E+04  d E =-.244006E+04
   3 F= -.24401005E+04 E0= -.24401005E+04  d E =-.244010E+04
   4 F= -.24401254E+04 E0= -.24401254E+04  d E =-.244013E+04
   5 F= -.24401306E+04 E0= -.24401306E+04  d E =-.244013E+04
   6 F= -.24401283E+04 E0= -.24401283E+04  d E =-.244013E+04
   7 F= -.24401358E+04 E0= -.24401358E+04  d E =-.244014E+04
   8 F= -.24401318E+04 E0= -.24401318E+04  d E =-.244013E+04
   9 F= -.24401377E+04 E0= -.24401377E+04  d E =-.244014E+04
  10 F= -.24401122E+04 E0= -.24401122E+04  d E =-.244011E+04
  11 F= -.24401383E+04 E0= -.24401383E+04  d E =-.244014E+04
   1 F= -.24401393E+04 E0= -.24401393E+04  d E =-.160656E-25

       N       E                     dE             d eps       ncg     rms          rms(c)
DAV:   1    -0.244013929547E+04   -0.24401E+04   -0.92136E-05   172   0.241E-02    0.111E-02
DAV:   2    -0.244013929701E+04   -0.15379E-05   -0.18066E-05   172   0.108E-02    0.156E-02
DAV:   3    -0.244013929746E+04   -0.45198E-06   -0.49586E-06   172   0.575E-03
   1 F= -.24401393E+04 E0= -.24401393E+04  d E =-.160656E-25

  free  energy   TOTEN  =     -2440.13929746 eV
  energy  without entropy=    -2440.13929746  energy(sigma->0) =    -2440.13929746
```

It started from an earlier relaxed structure of charge −3, whose atoms had ended in other places. In 13 steps F fell by 0.57 eV, E0 ended at −2440.1393 eV, and the largest force ended at 0.030 eV/Å. Its electrons are even in number, and this run had no unpaired spins.

Its atoms are Mg 1 to 8, Al 9 to 17 and At 18 to 56. These are the relaxed atoms nearest to the defect, and any others that moved far.

| Atom | From the defect (Å) | Offset x, y, z (Å) | Moved (Å) |
|---|---|---|---|
| Al13 (the defect's) | 0.00 | 0.00 0.00 0.00 | 0.87 |
| Al9 | 2.51 | 1.23 2.18 0.11 | 0.19 |
| Al16 | 2.52 | −2.50 −0.27 0.22 | 0.17 |
| At53 | 2.64 | 0.99 −1.86 1.59 | 1.14 |
| At18 | 3.80 | 1.19 2.37 2.73 | 0.33 |
| At47 | 3.95 | −2.78 0.12 2.80 | 0.35 |
| At48 | 4.35 | −3.69 2.14 −0.89 | 0.03 |
| At19 | 4.42 | 0.10 4.30 −1.04 | 0.14 |
| At34 | 4.54 | −3.83 −2.27 −0.90 | 0.24 |
| At28 | 4.58 | 3.89 2.25 −0.88 | 0.21 |
| At54 | 4.67 | 4.00 −2.17 −1.08 | 0.29 |
| At38 | 4.70 | 0.04 −4.52 −1.25 | 0.37 |
| Al11 | 4.87 | 4.87 −0.06 0.22 | 0.08 |
| At42 | 5.09 | −2.41 −0.09 −4.48 | 0.08 |
| Al17 | 5.41 | 1.63 −2.15 4.69 | 0.55 |
| At43 | 5.96 | −2.70 4.53 2.77 | 0.34 |
| At37 | 6.98 | 1.04 −6.36 2.69 | 0.39 |
| At51 | 8.46 | 2.57 −4.61 6.60 | 0.38 |

These pairs are much closer than any of their kind in the perfect crystal: Al–Al at 2.51 Å and Al–Al at 2.52 Å.

VASP's levels round the last filled one were these, in eV.

```
 k-point     1 :       0.2300   -0.2300    0.4580
  band No.  band energies     occupation
    154       2.1188      2.00000
    155       2.2671      2.00000
    156       2.3656      2.00000
    157       2.5064      2.00000
    158       2.8827      2.00000
    159       3.3444      2.00000
    160       4.7218      0.00000
    161       4.9895      0.00000
    162       5.0277      0.00000
    163       5.0784      0.00000
    164       5.1144      0.00000
    165       5.1883      0.00000
```

The mean potential at the atoms differs from the perfect cell's so that +0.029 eV is added to each, and the perfect cell's highest filled level, 2.488 eV, is taken away. The shares are from VASP's projections on the atoms.

| Band | Level (eV) | Filling | Atoms spanned | Largest shares |
|---|---|---|---|---|
| 158 | 0.42 | 1.00 | 10.2 | At18 18%, At47 16%, At34 9% |
| 159 | 0.89 | 1.00 | 6.5 | Al17 26%, At25 20%, At53 17% |
| 160 | 2.26 | 0.00 | 11.9 | Al13 23%, At18 9%, At53 9% |

VASP's potentials at the atoms were these, in eV.

```
       1 -43.4459       2 -43.5101       3 -43.4986       4 -43.4731       5 -43.4386
       6 -43.4638       7 -43.5030       8 -43.4660       9 -80.4280      10 -81.2737
      11 -81.5631      12 -81.4548      13 -79.8814      14 -81.4758      15 -81.3164
      16 -80.4036      17 -79.9375      18 -93.6716      19 -94.0729      20 -94.9790
      21 -94.9943      22 -94.2050      23 -94.9908      24 -93.8812      25 -93.5030
      26 -94.9934      27 -94.1052      28 -95.1227      29 -94.9781      30 -94.9953
      31 -95.1282      32 -94.9959      33 -93.9942      34 -94.1102      35 -94.4569
      36 -95.0095      37 -94.0676      38 -94.3194      39 -94.9723      40 -94.9756
      41 -94.2173      42 -94.9908      43 -93.9959      44 -95.2605      45 -94.3068
      46 -94.9817      47 -93.6217      48 -94.9974      49 -94.9549      50 -94.9857
      51 -94.4836      52 -95.0121      53 -93.9299      54 -94.4069      55 -95.1270
      56 -94.9931
```

Al17, 5.4 Å away, lies 1.7 V from the far atoms' median. So the alignment leaves out At25, At35 and At51.

The point-charge model gives +0.752 eV for the images. Beyond 5.72 Å the 34 remaining far atoms' potentials differ from the model's by +0.002 V, with a scatter of 0.228 V. So E_corr = 0.752 − (−2)(0.002) = +0.756 eV.

E_defect − E_perfect = −2440.1393 − (−2503.1048) = 62.966 eV.

With the second sampling of k the same atoms gave this.

```
   1 F= -.24401060E+04 E0= -.24401060E+04  d E =-.176628E-14
```

There the difference is −2440.1060 − (−2503.0579) = 62.952 eV. The error bar is √(0.014² + 0.456² + 0.001²), which is rounded to 0.46 eV.

Against the pure elements, with E_F = 0, E_f = 62.966 + (0.756) − (−6.666) + (−59.500) + (−2)(2.164) = 6.56 ± 0.46 eV. It becomes 6.56 − (−1.93) + (0.01) = 8.50 eV when At-rich and 6.56 − (0.01) + (−0.63) = 5.91 eV when At-poor.

##### Charge −2, another start

VASP printed this energy after each step of the relaxation, in eV, and then these last iterations.

```
   1 F= -.24383925E+04 E0= -.24383925E+04  d E =-.167751E-04
   1 F= -.24393276E+04 E0= -.24393276E+04  d E =-.243933E+04
   2 F= -.24395431E+04 E0= -.24395431E+04  d E =-.243954E+04
   3 F= -.24396218E+04 E0= -.24396218E+04  d E =-.243962E+04
   4 F= -.24396562E+04 E0= -.24396562E+04  d E =-.243966E+04
   5 F= -.24396658E+04 E0= -.24396658E+04  d E =-.243967E+04
   6 F= -.24396700E+04 E0= -.24396700E+04  d E =-.243967E+04
   7 F= -.24396703E+04 E0= -.24396703E+04  d E =-.243967E+04
   8 F= -.24396686E+04 E0= -.24396686E+04  d E =-.243967E+04
   9 F= -.24396733E+04 E0= -.24396733E+04  d E =-.243967E+04
  10 F= -.24396709E+04 E0= -.24396709E+04  d E =-.243967E+04
  11 F= -.24396635E+04 E0= -.24396635E+04  d E =-.243966E+04
  12 F= -.24396729E+04 E0= -.24396729E+04  d E =-.243967E+04
  13 F= -.24396517E+04 E0= -.24396517E+04  d E =-.243965E+04
   1 F= -.24396734E+04 E0= -.24396734E+04  d E =-.253927E-19

       N       E                     dE             d eps       ncg     rms          rms(c)
DAV:   1    -0.243967344655E+04   -0.24397E+04   -0.11584E-04   200   0.305E-02    0.142E-02
DAV:   2    -0.243967344797E+04   -0.14191E-05   -0.18047E-05   192   0.118E-02    0.183E-02
DAV:   3    -0.243967344838E+04   -0.41193E-06   -0.45286E-06   184   0.551E-03
   1 F= -.24396734E+04 E0= -.24396734E+04  d E =-.253927E-19

  free  energy   TOTEN  =     -2439.67344838 eV
  energy  without entropy=    -2439.67344838  energy(sigma->0) =    -2439.67344838
```

It started from the perfect crystal's positions, slightly shaken. In 15 steps F fell by 1.28 eV, E0 ended at −2439.6734 eV, and the largest force ended at 0.045 eV/Å. Its electrons are even in number, and this run had no unpaired spins.

Its atoms are Mg 1 to 8, Al 9 to 17 and At 18 to 56. These are the relaxed atoms nearest to the defect, and any others that moved far.

| Atom | From the defect (Å) | Offset x, y, z (Å) | Moved (Å) |
|---|---|---|---|
| Al13 (the defect's) | 0.00 | 0.00 0.00 0.00 | 0.57 |
| Al9 | 2.60 | 0.50 2.09 1.46 | 0.68 |
| Al16 | 2.66 | −2.21 0.02 1.48 | 0.56 |
| At52 | 3.87 | 1.10 −1.96 −3.15 | 0.08 |
| At54 | 3.94 | 3.52 −1.71 0.46 | 0.16 |
| At38 | 3.97 | −0.03 −3.94 0.44 | 0.19 |
| At42 | 4.05 | −2.61 0.25 −3.09 | 0.10 |
| At26 | 4.06 | 1.08 2.41 −3.08 | 0.09 |
| At34 | 4.44 | −4.00 −1.86 0.53 | 0.22 |
| At53 | 4.47 | 1.06 −1.95 3.88 | 0.08 |
| At28 | 4.53 | 3.62 2.67 0.53 | 0.23 |
| At19 | 4.56 | −0.21 4.54 0.43 | 0.13 |
| At48 | 4.58 | −3.83 2.48 0.44 | 0.04 |
| At18 | 4.85 | 1.06 2.44 4.05 | 0.12 |

These pairs are much closer than any of their kind in the perfect crystal: Al–Al at 2.60 Å and Al–Al at 2.66 Å.

VASP's levels round the last filled one were these, in eV.

```
 k-point     1 :       0.2300   -0.2300    0.4580
  band No.  band energies     occupation
    154       2.2666      2.00000
    155       2.4331      2.00000
    156       2.5340      2.00000
    157       2.7256      2.00000
    158       3.3487      2.00000
    159       3.6099      2.00000
    160       4.5869      0.00000
    161       4.7535      0.00000
    162       4.8438      0.00000
    163       4.8631      0.00000
    164       5.0157      0.00000
    165       5.1671      0.00000
```

The mean potential at the atoms differs from the perfect cell's so that +0.058 eV is added to each, and the perfect cell's highest filled level, 2.488 eV, is taken away. The shares are from VASP's projections on the atoms.

| Band | Level (eV) | Filling | Atoms spanned | Largest shares |
|---|---|---|---|---|
| 156 | 0.10 | 1.00 | 5.2 | At18 34%, At47 23%, At27 7% |
| 157 | 0.30 | 1.00 | 5 | At18 31%, At47 29%, At27 8% |
| 158 | 0.92 | 1.00 | 9.2 | At34 20%, Al9 12%, Al13 11% |
| 159 | 1.18 | 1.00 | 7.7 | Al13 29%, At47 13%, Al16 8% |
| 160 | 2.16 | 0.00 | 17.5 | Al17 14%, At51 9%, At35 8% |

VASP's potentials at the atoms were these, in eV.

```
       1 -43.4481       2 -43.4923       3 -43.4627       4 -43.4708       5 -43.4752
       6 -43.4743       7 -43.3557       8 -43.4601       9 -79.7924      10 -81.7120
      11 -81.1364      12 -81.6946      13 -79.0637      14 -81.1807      15 -81.7117
      16 -79.8865      17 -81.7765      18 -93.2627      19 -93.5888      20 -94.9969
      21 -94.9971      22 -94.6131      23 -94.9626      24 -94.1391      25 -94.6090
      26 -94.9458      27 -93.8009      28 -94.2469      29 -95.0052      30 -95.0086
      31 -95.4605      32 -94.9491      33 -94.1190      34 -93.4444      35 -95.4766
      36 -94.9406      37 -93.8335      38 -94.1474      39 -94.9948      40 -94.9810
      41 -94.5593      42 -94.9714      43 -94.1500      44 -94.9239      45 -94.5904
      46 -94.9362      47 -93.2454      48 -94.4651      49 -94.9854      50 -94.9776
      51 -95.4669      52 -94.9364      53 -94.2415      54 -94.1343      55 -95.4652
      56 -94.9258
```

The point-charge model gives +0.752 eV for the images. Beyond 5.72 Å the 36 far atoms' potentials differ from the model's by +0.042 V, with a scatter of 0.184 V. So E_corr = 0.752 − (−2)(0.042) = +0.837 eV.

E_defect − E_perfect = −2439.6734 − (−2503.1048) = 63.431 eV.

With the second sampling of k the same atoms gave this.

```
   1 F= -.24395934E+04 E0= -.24395934E+04  d E =-.194879E-24
```

There the difference is −2439.5934 − (−2503.0579) = 63.465 eV. The error bar is √(0.033² + 0.367² + 0.006²), which is rounded to 0.37 eV.

Against the pure elements, with E_F = 0, E_f = 63.431 + (0.837) − (−6.666) + (−59.500) + (−2)(2.164) = 7.11 ± 0.37 eV. It becomes 7.11 − (−1.93) + (0.01) = 9.05 eV when At-rich and 7.11 − (0.01) + (−0.63) = 6.46 eV when At-poor. The first start shown for this charge has a formation energy lower by 0.546 eV, and that one counts.

##### Charge −3

VASP printed this energy after each step of the relaxation, in eV, and then these last iterations.

```
   1 F= -.24336874E+04 E0= -.24336874E+04  d E =-.823013E-09  mag=     1.0002
   1 F= -.24347360E+04 E0= -.24347360E+04  d E =-.243474E+04  mag=     1.0000
   2 F= -.24351538E+04 E0= -.24351538E+04  d E =-.243515E+04  mag=     1.0000
   3 F= -.24352992E+04 E0= -.24352992E+04  d E =-.243530E+04  mag=     1.0000
   4 F= -.24354035E+04 E0= -.24354035E+04  d E =-.243540E+04  mag=     1.0000
   5 F= -.24354808E+04 E0= -.24354808E+04  d E =-.243548E+04  mag=     1.0000
   6 F= -.24355674E+04 E0= -.24355674E+04  d E =-.243557E+04  mag=     1.0000
   7 F= -.24355841E+04 E0= -.24355841E+04  d E =-.243558E+04  mag=     1.0000
   8 F= -.24356555E+04 E0= -.24356555E+04  d E =-.243566E+04  mag=     1.0000
   9 F= -.24357476E+04 E0= -.24357476E+04  d E =-.243575E+04  mag=     1.0000
  10 F= -.24357895E+04 E0= -.24357895E+04  d E =-.243579E+04  mag=     1.0000
  11 F= -.24359563E+04 E0= -.24359563E+04  d E =-.243596E+04  mag=     1.0000
  12 F= -.24359988E+04 E0= -.24359988E+04  d E =-.243600E+04  mag=     1.0000
  13 F= -.24360258E+04 E0= -.24360258E+04  d E =-.243603E+04  mag=     1.0000
  14 F= -.24360407E+04 E0= -.24360407E+04  d E =-.243604E+04  mag=     1.0000
  15 F= -.24360507E+04 E0= -.24360507E+04  d E =-.243605E+04  mag=     1.0000
  16 F= -.24360540E+04 E0= -.24360540E+04  d E =-.243605E+04  mag=     1.0000
  17 F= -.24360558E+04 E0= -.24360558E+04  d E =-.243606E+04  mag=     1.0000
   1 F= -.24360592E+04 E0= -.24360592E+04  d E =-.584743E-11  mag=     1.0000

       N       E                     dE             d eps       ncg     rms          rms(c)
...
DAV:   2    -0.243614744442E+04    0.10759E+00   -0.71678E-01   720   0.164E+00    0.128E+00
DAV:   3    -0.243608118371E+04    0.66261E-01   -0.10406E-01   736   0.652E-01    0.907E-01
DAV:   4    -0.243605693755E+04    0.24246E-01   -0.13092E-01   732   0.683E-01    0.430E-01
DAV:   5    -0.243605956546E+04   -0.26279E-02   -0.38065E-02   736   0.326E-01    0.589E-01
DAV:   6    -0.243605928968E+04    0.27578E-03   -0.27887E-03   760   0.103E-01    0.451E-01
DAV:   7    -0.243605924273E+04    0.46951E-04   -0.21874E-04   464   0.357E-02
   1 F= -.24360592E+04 E0= -.24360592E+04  d E =-.584743E-11  mag=     1.0000

  free  energy   TOTEN  =     -2436.05924273 eV
  energy  without entropy=    -2436.05924273  energy(sigma->0) =    -2436.05924273
```

It started from the perfect crystal's positions, slightly shaken. In 19 steps F fell by 2.37 eV, E0 ended at −2436.0592 eV, and the largest force ended at 0.038 eV/Å. The cell's moment is 1.00 μB.

Its atoms are Mg 1 to 8, Al 9 to 17 and At 18 to 56. These are the relaxed atoms nearest to the defect, and any others that moved far or hold much spin, with the moments that VASP found in their spheres.

| Atom | From the defect (Å) | Offset x, y, z (Å) | Moved (Å) | Moment (μB) |
|---|---|---|---|---|
| Al13 (the defect's) | 0.00 | 0.00 0.00 0.00 | 0.28 | 0.14 |
| Al9 | 2.53 | 0.86 2.23 0.83 | 0.34 | 0.02 |
| Al16 | 2.54 | −2.38 −0.07 0.90 | 0.37 | 0.02 |
| At53 | 2.78 | 0.76 −1.48 2.24 | 1.31 | 0.02 |
| At38 | 4.28 | −0.11 −4.25 −0.50 | 0.34 | 0.00 |
| At54 | 4.32 | 3.85 −1.93 −0.32 | 0.28 | 0.01 |
| At52 | 4.41 | 1.14 −2.01 −3.76 | 0.06 | 0.01 |
| At18 | 4.44 | 1.04 2.61 3.44 | 0.34 | 0.03 |
| At34 | 4.46 | −3.98 −2.03 −0.09 | 0.25 | 0.00 |
| At28 | 4.47 | 3.70 2.51 −0.10 | 0.18 | 0.00 |
| At42 | 4.50 | −2.56 0.14 −3.71 | 0.11 | 0.00 |
| At48 | 4.51 | −3.81 2.40 −0.17 | 0.04 | 0.01 |
| At47 | 4.51 | −2.87 0.38 3.46 | 0.30 | 0.03 |
| At26 | 4.52 | 1.13 2.32 −3.72 | 0.07 | 0.00 |
| Al17 | 5.75 | 1.42 −1.91 5.23 | 0.70 | 0.01 |
| At43 | 6.60 | −2.85 4.79 3.53 | 0.35 | 0.00 |
| At37 | 7.06 | 0.89 −6.12 3.40 | 0.40 | 0.00 |
| At51 | 8.88 | 2.41 −4.37 7.35 | 0.38 | 0.01 |

These pairs are much closer than any of their kind in the perfect crystal: Al–Al at 2.53 Å and Al–Al at 2.54 Å.

VASP's levels round the last filled one were these, in eV.

```
 spin component 1
 k-point     1 :       0.2300   -0.2300    0.4580
  band No.  band energies     occupation
    155       2.4051      1.00000
    156       2.5588      1.00000
    157       2.6435      1.00000
    158       3.0168      1.00000
    159       3.1800      1.00000
    160       3.6274      1.00000
    161       4.9307      0.00000
    162       4.9563      0.00000
    163       4.9755      0.00000
    164       5.0510      0.00000
    165       5.1428      0.00000
    166       5.3222      0.00000
 spin component 2
 k-point     1 :       0.2300   -0.2300    0.4580
  band No.  band energies     occupation
    154       2.2607      1.00000
    155       2.4175      1.00000
    156       2.5755      1.00000
    157       2.6566      1.00000
    158       3.0914      1.00000
    159       3.2822      1.00000
    160       4.7347      0.00000
    161       4.9410      0.00000
    162       4.9639      0.00000
    163       4.9940      0.00000
    164       5.0782      0.00000
    165       5.1926      0.00000
```

The mean potential at the atoms differs from the perfect cell's so that +0.040 eV is added to each, and the perfect cell's highest filled level, 2.488 eV, is taken away. The shares are from VASP's projections on the atoms.

| Spin | Band | Level (eV) | Filling | Atoms spanned | Largest shares |
|---|---|---|---|---|---|
| up | 156 | 0.11 | 1.00 | 5 | At18 36%, At53 21%, At47 10% |
| up | 157 | 0.20 | 1.00 | 6.3 | At47 31%, At53 15%, At18 12% |
| up | 158 | 0.57 | 1.00 | 11.9 | At53 14%, At18 13%, Al9 10% |
| up | 159 | 0.73 | 1.00 | 10.4 | Al17 18%, At25 14%, At53 13% |
| up | 160 | 1.18 | 1.00 | 8.8 | Al13 23%, At53 18%, Al17 10% |
| up | 161 | 2.48 | 0.00 | 26.3 | Mg2 10%, Mg5 7%, Mg4 6% |
| down | 156 | 0.13 | 1.00 | 5 | At18 36%, At53 22%, At47 10% |
| down | 157 | 0.21 | 1.00 | 6.1 | At47 32%, At53 15%, At18 12% |
| down | 158 | 0.64 | 1.00 | 11.9 | At53 15%, At34 11%, At18 10% |
| down | 159 | 0.83 | 1.00 | 7.7 | Al17 22%, At53 18%, At25 17% |
| down | 160 | 2.29 | 0.00 | 18.9 | Al13 17%, At47 6%, Mg7 5% |

VASP's potentials at the atoms were these, in eV.

```
       1 -43.5824       2 -43.6399       3 -43.6158       4 -43.6028       5 -43.5800
       6 -43.6004       7 -43.5973       8 -43.5794       9 -80.0968      10 -81.3338
      11 -81.4533      12 -81.5213      13 -79.1411      14 -81.3783      15 -81.3797
      16 -80.1073      17 -79.9833      18 -93.4093      19 -93.8578      20 -95.1195
      21 -95.1331      22 -94.2885      23 -95.1154      24 -93.9102      25 -93.4561
      26 -95.1030      27 -94.0381      28 -94.7947      29 -95.1129      30 -95.1293
      31 -95.2071      32 -95.1131      33 -94.0421      34 -93.8230      35 -94.5037
      36 -95.1271      37 -94.0092      38 -94.2340      39 -95.1102      40 -95.1078
      41 -94.2788      42 -95.1035      43 -94.0434      44 -95.1842      45 -94.3973
      46 -95.1026      47 -93.3877      48 -94.7405      49 -95.0958      50 -95.1121
      51 -94.4935      52 -95.1166      53 -93.5561      54 -94.3221      55 -95.2100
      56 -95.1057
```

Al17, 5.8 Å away, lies 1.8 V from the far atoms' median. So the alignment leaves out At25, At35, Al17 and At51.

The point-charge model gives +1.692 eV for the images. Beyond 5.72 Å the 36 remaining far atoms' potentials differ from the model's by +0.005 V, with a scatter of 0.324 V. So E_corr = 1.692 − (−3)(0.005) = +1.708 eV.

E_defect − E_perfect = −2436.0592 − (−2503.1048) = 67.046 eV.

With the second sampling of k the same atoms gave this.

```
   1 F= -.24360128E+04 E0= -.24360128E+04  d E =-.393952E-13  mag=     1.0000
```

There the difference is −2436.0128 − (−2503.0579) = 67.045 eV. The error bar is √(0.001² + 0.973² + 0.002²), which is rounded to 0.97 eV.

Against the pure elements, with E_F = 0, E_f = 67.046 + (1.708) − (−6.666) + (−59.500) + (−3)(2.164) = 9.43 ± 0.97 eV. It becomes 9.43 − (−1.93) + (0.01) = 11.37 eV when At-rich and 9.43 − (0.01) + (−0.63) = 8.78 eV when At-poor.

Another start, from the atoms of charge −2, ended at nearly the same energy.

```
1 F= -.24360581E+04 E0= -.24360581E+04  d E =-.386743E-16  mag=     1.0000
```

##### Charge −4

VASP printed this energy after each step of the relaxation, in eV, and then these last iterations.

```
   1 F= -.24287543E+04 E0= -.24287533E+04  d E =-.216657E-02
   1 F= -.24299376E+04 E0= -.24299376E+04  d E =-.242994E+04
   2 F= -.24304390E+04 E0= -.24304390E+04  d E =-.243044E+04
   3 F= -.24307625E+04 E0= -.24307625E+04  d E =-.243076E+04
   4 F= -.24310051E+04 E0= -.24310051E+04  d E =-.243101E+04
   5 F= -.24312476E+04 E0= -.24312476E+04  d E =-.243125E+04
   6 F= -.24314408E+04 E0= -.24314408E+04  d E =-.243144E+04
   7 F= -.24316756E+04 E0= -.24316756E+04  d E =-.243168E+04
   8 F= -.24318059E+04 E0= -.24318059E+04  d E =-.243181E+04
   9 F= -.24318484E+04 E0= -.24318484E+04  d E =-.243185E+04
  10 F= -.24318704E+04 E0= -.24318704E+04  d E =-.243187E+04
  11 F= -.24318829E+04 E0= -.24318829E+04  d E =-.243188E+04
  12 F= -.24318904E+04 E0= -.24318904E+04  d E =-.243189E+04
  13 F= -.24318962E+04 E0= -.24318962E+04  d E =-.243190E+04
  14 F= -.24318998E+04 E0= -.24318998E+04  d E =-.243190E+04
  15 F= -.24319026E+04 E0= -.24319026E+04  d E =-.243190E+04
  16 F= -.24319061E+04 E0= -.24319061E+04  d E =-.243191E+04
  17 F= -.24319095E+04 E0= -.24319095E+04  d E =-.243191E+04
  18 F= -.24319143E+04 E0= -.24319143E+04  d E =-.243191E+04
  19 F= -.24319182E+04 E0= -.24319182E+04  d E =-.243192E+04
  20 F= -.24319258E+04 E0= -.24319258E+04  d E =-.243193E+04
  21 F= -.24319323E+04 E0= -.24319323E+04  d E =-.243193E+04
  22 F= -.24319409E+04 E0= -.24319409E+04  d E =-.243194E+04
  23 F= -.24319450E+04 E0= -.24319450E+04  d E =-.243194E+04
  24 F= -.24319496E+04 E0= -.24319496E+04  d E =-.243195E+04
  25 F= -.24319525E+04 E0= -.24319525E+04  d E =-.243195E+04
   1 F= -.24319544E+04 E0= -.24319544E+04  d E =-.286916E-26

       N       E                     dE             d eps       ncg     rms          rms(c)
...
DAV:   2    -0.243200657003E+04    0.68650E-01   -0.47288E-01   356   0.146E+00    0.108E+00
DAV:   3    -0.243196416890E+04    0.42401E-01   -0.67877E-02   368   0.594E-01    0.790E-01
DAV:   4    -0.243195175939E+04    0.12410E-01   -0.90289E-02   376   0.601E-01    0.317E-01
DAV:   5    -0.243195452005E+04   -0.27607E-02   -0.27000E-02   360   0.288E-01    0.473E-01
DAV:   6    -0.243195439777E+04    0.12228E-03   -0.94663E-04   352   0.679E-02    0.364E-01
DAV:   7    -0.243195438793E+04    0.98373E-05   -0.74102E-05   200   0.198E-02
   1 F= -.24319544E+04 E0= -.24319544E+04  d E =-.286916E-26

  free  energy   TOTEN  =     -2431.95438793 eV
  energy  without entropy=    -2431.95438793  energy(sigma->0) =    -2431.95438793
```

It started from the perfect crystal's positions, slightly shaken. In 27 steps F fell by 3.20 eV, E0 ended at −2431.9544 eV, and the largest force ended at 0.038 eV/Å. Its electrons are even in number, and this run had no unpaired spins.

Its atoms are Mg 1 to 8, Al 9 to 17 and At 18 to 56. These are the relaxed atoms nearest to the defect, and any others that moved far.

| Atom | From the defect (Å) | Offset x, y, z (Å) | Moved (Å) |
|---|---|---|---|
| Al13 (the defect's) | 0.00 | 0.00 0.00 0.00 | 0.58 |
| Al9 | 2.54 | 0.14 2.12 1.39 | 0.96 |
| Al16 | 2.58 | −2.19 0.12 1.36 | 0.66 |
| At53 | 2.99 | 0.41 −1.29 2.67 | 1.33 |
| At52 | 3.99 | 1.07 −1.81 −3.39 | 0.14 |
| At38 | 4.00 | −0.27 −3.99 −0.14 | 0.39 |
| At54 | 4.06 | 3.67 −1.75 0.14 | 0.20 |
| At42 | 4.25 | −2.65 0.36 −3.30 | 0.14 |
| At26 | 4.31 | 1.05 2.55 −3.31 | 0.12 |
| At34 | 4.42 | −4.04 −1.75 0.32 | 0.20 |
| At28 | 4.47 | 3.56 2.71 0.25 | 0.14 |
| At19 | 4.61 | −0.26 4.60 0.22 | 0.20 |
| Al11 | 4.73 | 4.54 0.48 1.22 | 0.23 |
| At48 | 4.80 | −3.99 2.66 0.18 | 0.09 |
| At47 | 4.98 | −3.12 0.58 3.84 | 0.42 |
| Al17 | 5.72 | 2.00 −1.09 5.24 | 1.51 |
| At37 | 6.98 | 0.71 −5.86 3.73 | 0.48 |
| At25 | 8.03 | 2.15 0.62 7.71 | 0.32 |

These pairs are much closer than any of their kind in the perfect crystal: Al–Al at 2.54 Å, Al–Al at 2.58 Å and Al–Al at 3.08 Å.

VASP's levels round the last filled one were these, in eV.

```
 k-point     1 :       0.2300   -0.2300    0.4580
  band No.  band energies     occupation
    155       2.4888      2.00000
    156       2.6492      2.00000
    157       2.7610      2.00000
    158       3.1384      2.00000
    159       3.4444      2.00000
    160       3.7007      2.00000
    161       4.8107      0.00000
    162       4.8505      0.00000
    163       4.8605      0.00000
    164       5.0052      0.00000
    165       5.0881      0.00000
    166       5.3077      0.00000
```

The mean potential at the atoms differs from the perfect cell's so that +0.041 eV is added to each, and the perfect cell's highest filled level, 2.488 eV, is taken away. The shares are from VASP's projections on the atoms.

| Band | Level (eV) | Filling | Atoms spanned | Largest shares |
|---|---|---|---|---|
| 156 | 0.20 | 1.00 | 5.4 | At18 30%, At47 24%, At53 16% |
| 157 | 0.31 | 1.00 | 4.3 | At47 43%, At18 12%, At53 10% |
| 158 | 0.69 | 1.00 | 10.2 | At25 19%, Al17 17%, At53 10% |
| 159 | 1.00 | 1.00 | 8.5 | Al13 24%, At47 14%, Al16 13% |
| 160 | 1.25 | 1.00 | 11.9 | At53 14%, At34 12%, Al9 11% |
| 161 | 2.36 | 0.00 | 23.5 | Mg2 9%, Mg3 8%, Mg4 7% |

VASP's potentials at the atoms were these, in eV.

```
       1 -43.7365       2 -43.7909       3 -43.7545       4 -43.7642       5 -43.7093
       6 -43.7346       7 -43.6851       8 -43.7258       9 -79.6626      10 -81.2781
      11 -81.3366      12 -81.5653      13 -78.7126      14 -81.2114      15 -81.3743
      16 -79.7769      17 -80.0018      18 -93.3148      19 -93.5998      20 -95.2759
      21 -95.2853      22 -94.2921      23 -95.2532      24 -93.8894      25 -93.3619
      26 -95.2063      27 -94.3049      28 -94.2449      29 -95.2718      30 -95.2694
      31 -95.2043      32 -95.2419      33 -94.0869      34 -93.4313      35 -94.2813
      36 -95.2505      37 -93.9483      38 -94.1189      39 -95.2519      40 -95.2299
      41 -94.2988      42 -95.2126      43 -94.0768      44 -95.0628      45 -94.4654
      46 -95.2196      47 -93.1840      48 -94.3731      49 -95.2463      50 -95.2467
      51 -94.3938      52 -95.2298      53 -93.6549      54 -94.2368      55 -95.2732
      56 -95.2213
```

Al17, 5.7 Å away, lies 1.8 V from the far atoms' median. So the alignment leaves out At25, At27 and At51. At35, 7.6 Å away, lies 1.6 V from the far atoms' median. So the alignment leaves out Al10 and At35. At51, 8.9 Å away, lies 1.6 V from the far atoms' median. So the alignment leaves out Al15.

The point-charge model gives +3.007 eV for the images. Beyond 5.72 Å the 31 remaining far atoms' potentials differ from the model's by +0.029 V, with a scatter of 0.434 V. So E_corr = 3.007 − (−4)(0.029) = +3.122 eV.

E_defect − E_perfect = −2431.9544 − (−2503.1048) = 71.150 eV.

With the second sampling of k the same atoms gave this.

```
   1 F= -.24318750E+04 E0= -.24318750E+04  d E =-.469865E-24
```

There the difference is −2431.8750 − (−2503.0579) = 71.183 eV. The error bar is √(0.032² + 1.734² + 0.002²), which is rounded to 1.74 eV.

Against the pure elements, with E_F = 0, E_f = 71.150 + (3.122) − (−6.666) + (−59.500) + (−4)(2.164) = 12.78 ± 1.74 eV. It becomes 12.78 − (−1.93) + (0.01) = 14.73 eV when At-rich and 12.78 − (0.01) + (−0.63) = 12.14 eV when At-poor.

##### Its transition levels

Its lowest states cross where E_F = (6.56 − (2.40))/2 = 2.08 eV, from 0 to −2.

#### The At vacancy, on site At3

##### Charge +1

VASP printed this energy after each step of the relaxation, in eV, and then these last iterations.

```
   1 F= -.24441143E+04 E0= -.24441143E+04  d E =-.641181E-24
   1 F= -.24446635E+04 E0= -.24446635E+04  d E =-.244466E+04
   2 F= -.24447172E+04 E0= -.24447172E+04  d E =-.244472E+04
   3 F= -.24447327E+04 E0= -.24447327E+04  d E =-.244473E+04
   4 F= -.24447347E+04 E0= -.24447347E+04  d E =-.244473E+04
   1 F= -.24447352E+04 E0= -.24447352E+04  d E =-.275093E-18

       N       E                     dE             d eps       ncg     rms          rms(c)
...
DAV:   2    -0.244476615983E+04    0.42396E-01   -0.28314E-01   344   0.113E+00    0.824E-01
DAV:   3    -0.244474099110E+04    0.25169E-01   -0.44013E-02   360   0.498E-01    0.685E-01
DAV:   4    -0.244473336269E+04    0.76284E-02   -0.59504E-02   368   0.508E-01    0.288E-01
DAV:   5    -0.244473536952E+04   -0.20068E-02   -0.20414E-02   360   0.261E-01    0.453E-01
DAV:   6    -0.244473520326E+04    0.16626E-03   -0.90385E-04   368   0.644E-02    0.324E-01
DAV:   7    -0.244473519040E+04    0.12864E-04   -0.56848E-05   200   0.200E-02
   1 F= -.24447352E+04 E0= -.24447352E+04  d E =-.275093E-18

  free  energy   TOTEN  =     -2444.73519040 eV
  energy  without entropy=    -2444.73519040  energy(sigma->0) =    -2444.73519040
```

At this charge every ion could keep its nominal one. It started from the perfect crystal's positions, slightly shaken. In 6 steps F fell by 0.62 eV, E0 ended at −2444.7352 eV, and the largest force ended at 0.026 eV/Å. Its electrons are even in number, and this run had no unpaired spins.

Its atoms are Mg 1 to 8, Al 9 to 16 and At 17 to 55. These are the relaxed atoms nearest to the defect, and any others that moved far.

| Atom | From the defect (Å) | Offset x, y, z (Å) | Moved (Å) |
|---|---|---|---|
| Mg1 | 3.34 | 2.75 −0.02 1.88 | 0.32 |
| Mg3 | 3.40 | −1.40 2.45 1.90 | 0.37 |
| Mg4 | 3.41 | −1.42 −2.48 1.87 | 0.37 |
| At25 | 4.10 | −2.39 −0.03 3.33 | 0.15 |
| At21 | 4.11 | 1.16 −2.11 3.32 | 0.17 |
| At35 | 4.13 | 1.17 2.10 3.36 | 0.17 |
| At39 | 4.23 | 3.67 2.11 0.01 | 0.07 |
| At19 | 4.23 | −3.63 2.17 −0.02 | 0.06 |
| At28 | 4.25 | −3.63 −2.21 −0.06 | 0.06 |
| At48 | 4.26 | 3.68 −2.15 −0.01 | 0.05 |
| At20 | 4.28 | 1.15 −2.14 −3.52 | 0.07 |
| At29 | 4.33 | −0.03 4.33 −0.02 | 0.05 |
| At30 | 4.38 | −2.45 −0.02 −3.63 | 0.01 |
| At49 | 4.38 | −0.03 −4.38 −0.02 | 0.04 |

VASP's levels round the last filled one were these, in eV.

```
 k-point     1 :       0.2300   -0.2300    0.4580
  band No.  band energies     occupation
    151       2.1044      2.00000
    152       2.1087      2.00000
    153       2.1393      2.00000
    154       2.1417      2.00000
    155       2.3048      2.00000
    156       2.5689      2.00000
    157       4.6652      0.00000
    158       4.8700      0.00000
    159       4.9349      0.00000
    160       4.9691      0.00000
    161       5.0118      0.00000
    162       5.1105      0.00000
```

The mean potential at the atoms differs from the perfect cell's so that +0.174 eV is added to each, and the perfect cell's highest filled level, 2.488 eV, is taken away. The shares are from VASP's projections on the atoms.

| Band | Level (eV) | Filling | Atoms spanned | Largest shares |
|---|---|---|---|---|
| 156 | 0.25 | 1.00 | 8.9 | At42 12%, At22 12%, At32 12% |
| 157 | 2.35 | 0.00 | 24.5 | At25 8%, At35 8%, Mg3 7% |

VASP's potentials at the atoms were these, in eV.

```
       1 -43.5649       2 -43.5281       3 -43.5834       4 -43.5658       5 -43.4353
       6 -43.5285       7 -43.5054       8 -43.5093       9 -81.4566      10 -81.4515
      11 -81.4642      12 -81.4513      13 -81.4655      14 -81.4579      15 -81.4650
      16 -81.4502      17 -93.9317      18 -94.3076      19 -95.0548      20 -94.3174
      21 -95.1346      22 -93.9296      23 -95.1809      24 -94.3087      25 -95.0808
      26 -93.9346      27 -95.1776      28 -95.0436      29 -95.0547      30 -95.1903
      31 -95.1051      32 -93.9194      33 -94.3156      34 -95.1827      35 -95.1217
      36 -93.9249      37 -94.3242      38 -94.9740      39 -95.0578      40 -94.3161
      41 -94.9436      42 -93.9172      43 -95.1861      44 -94.3053      45 -95.0785
      46 -93.9254      47 -95.1861      48 -95.0420      49 -95.0480      50 -95.1784
      51 -95.1034      52 -93.9200      53 -94.3161      54 -95.1855      55 -94.9335
```

The point-charge model gives +0.188 eV for the images. Beyond 5.72 Å the 36 far atoms' potentials differ from the model's by +0.171 V, with a scatter of 0.147 V. So E_corr = 0.188 − (+1)(0.171) = +0.017 eV.

E_defect − E_perfect = −2444.7352 − (−2503.1048) = 58.370 eV.

With the second sampling of k the same atoms gave this.

```
   1 F= -.24447017E+04 E0= -.24447017E+04  d E =-.171319E-14
```

There the difference is −2444.7017 − (−2503.0579) = 58.356 eV. The error bar is √(0.013² + 0.147² + 0.001²), which is rounded to 0.15 eV.

Against the pure elements, with E_F = 0, E_f = 58.370 + (0.017) + (−59.500) + (+1)(2.164) = 1.05 ± 0.15 eV. It becomes 1.05 + (0.01) = 1.06 eV when At-rich and 1.05 + (−0.63) = 0.42 eV when At-poor.

##### Charge 0, from the atoms of charge −1

VASP printed this energy after each step of the relaxation, in eV, and then these last iterations.

```
   1 F= -.24394941E+04 E0= -.24394941E+04  d E =-.224370E-26  mag=     1.0000
   1 F= -.24401325E+04 E0= -.24401325E+04  d E =-.244013E+04  mag=     1.0000
   2 F= -.24403473E+04 E0= -.24403473E+04  d E =-.244035E+04  mag=     1.0000
   3 F= -.24404568E+04 E0= -.24404568E+04  d E =-.244046E+04  mag=     1.0000
   4 F= -.24404752E+04 E0= -.24404752E+04  d E =-.244048E+04  mag=     1.0000
   5 F= -.24404837E+04 E0= -.24404837E+04  d E =-.244048E+04  mag=     1.0000
   6 F= -.24404864E+04 E0= -.24404864E+04  d E =-.244049E+04  mag=     1.0000
   7 F= -.24404890E+04 E0= -.24404890E+04  d E =-.244049E+04  mag=     1.0000
   8 F= -.24404923E+04 E0= -.24404923E+04  d E =-.244049E+04  mag=     1.0000
   9 F= -.24404952E+04 E0= -.24404952E+04  d E =-.244050E+04  mag=     1.0000
  10 F= -.24404982E+04 E0= -.24404982E+04  d E =-.244050E+04  mag=     1.0000
  11 F= -.24405002E+04 E0= -.24405002E+04  d E =-.244050E+04  mag=     1.0000
   1 F= -.24405018E+04 E0= -.24405018E+04  d E =-.104693E-26  mag=     1.0000

       N       E                     dE             d eps       ncg     rms          rms(c)
...
DAV:   2    -0.244056769831E+04    0.10632E+00   -0.56350E-01   692   0.152E+00    0.106E+00
DAV:   3    -0.244051435980E+04    0.53339E-01   -0.98635E-02   720   0.625E-01    0.786E-01
DAV:   4    -0.244049925720E+04    0.15103E-01   -0.94921E-02   736   0.587E-01    0.337E-01
DAV:   5    -0.244050201749E+04   -0.27603E-02   -0.28425E-02   736   0.273E-01    0.502E-01
DAV:   6    -0.244050177889E+04    0.23861E-03   -0.14684E-03   736   0.818E-02    0.382E-01
DAV:   7    -0.244050177990E+04   -0.10118E-05   -0.10585E-04   400   0.235E-02
   1 F= -.24405018E+04 E0= -.24405018E+04  d E =-.104693E-26  mag=     1.0000

  free  energy   TOTEN  =     -2440.50177990 eV
  energy  without entropy=    -2440.50177990  energy(sigma->0) =    -2440.50177990
```

It has 1 electron more than the nominal charges would give. It started from an earlier relaxed structure of charge −1, whose atoms had ended in other places. In 13 steps F fell by 1.01 eV, E0 ended at −2440.5018 eV, and the largest force ended at 0.027 eV/Å. The cell's moment is 1.00 μB.

Its atoms are Mg 1 to 8, Al 9 to 16 and At 17 to 55. These are the relaxed atoms nearest to the defect, and any others that moved far or hold much spin, with the moments that VASP found in their spheres.

| Atom | From the defect (Å) | Offset x, y, z (Å) | Moved (Å) | Moment (μB) |
|---|---|---|---|---|
| Mg1 | 2.77 | 2.22 0.02 1.66 | 0.25 | 0.05 |
| Mg3 | 2.95 | −1.09 2.11 1.75 | 0.15 | 0.03 |
| Mg4 | 3.14 | −1.20 −2.27 1.82 | 0.13 | 0.01 |
| At19 | 4.15 | −3.58 2.12 0.00 | 0.13 | 0.01 |
| At28 | 4.17 | −3.57 −2.16 −0.03 | 0.14 | 0.00 |
| At25 | 4.20 | −2.39 −0.04 3.45 | 0.08 | 0.03 |
| At39 | 4.24 | 3.65 2.16 0.00 | 0.04 | 0.01 |
| At48 | 4.25 | 3.64 −2.18 −0.04 | 0.05 | 0.01 |
| At20 | 4.27 | 1.12 −2.13 −3.53 | 0.08 | 0.00 |
| At21 | 4.31 | 1.25 −2.23 3.48 | 0.05 | 0.04 |
| At29 | 4.34 | 0.04 4.34 −0.02 | 0.05 | 0.01 |
| At30 | 4.38 | −2.46 0.00 −3.62 | 0.03 | 0.00 |
| At35 | 4.39 | 1.27 2.23 3.56 | 0.10 | 0.05 |
| At34 | 4.40 | 1.23 2.18 −3.62 | 0.02 | 0.00 |

VASP's levels round the last filled one were these, in eV.

```
 spin component 1
 k-point     1 :       0.2300   -0.2300    0.4580
  band No.  band energies     occupation
    152       1.8768      1.00000
    153       1.9040      1.00000
    154       1.9080      1.00000
    155       2.0747      1.00000
    156       2.3316      1.00000
    157       3.5560      1.00000
    158       4.7164      0.00000
    159       4.8119      0.00000
    160       4.8646      0.00000
    161       4.8887      0.00000
    162       4.9991      0.00000
    163       5.0360      0.00000
 spin component 2
 k-point     1 :       0.2300   -0.2300    0.4580
  band No.  band energies     occupation
    151       1.8716      1.00000
    152       1.8770      1.00000
    153       1.9042      1.00000
    154       1.9083      1.00000
    155       2.0750      1.00000
    156       2.3318      1.00000
    157       4.5815      0.00000
    158       4.7223      0.00000
    159       4.8405      0.00000
    160       4.8734      0.00000
    161       4.9251      0.00000
    162       5.0330      0.00000
```

The mean potential at the atoms differs from the perfect cell's so that +0.163 eV is added to each, and the perfect cell's highest filled level, 2.488 eV, is taken away. The shares are from VASP's projections on the atoms.

| Spin | Band | Level (eV) | Filling | Atoms spanned | Largest shares |
|---|---|---|---|---|---|
| up | 157 | 1.23 | 1.00 | 9.6 | At35 19%, At21 14%, Mg1 14% |
| up | 158 | 2.39 | 0.00 | 30.4 | At47 5%, At23 5%, At50 5% |
| down | 156 | 0.01 | 1.00 | 9.1 | At22 12%, At46 12%, At52 12% |
| down | 157 | 2.26 | 0.00 | 22.8 | At35 8%, Mg1 8%, At21 8% |

E_defect − E_perfect = −2440.5018 − (−2503.1048) = 62.603 eV.

With the second sampling of k the same atoms gave this.

```
   1 F= -.24404549E+04 E0= -.24404549E+04  d E =-.320048E-19  mag=     1.0004
```

There the difference is −2440.4549 − (−2503.0579) = 62.603 eV. The error bar is √(0.000² + 0.002²), which is rounded to 0.01 eV.

Against the pure elements, with E_F = 0, E_f = 62.603 + (−59.500) = 3.10 ± 0.01 eV. It becomes 3.10 + (0.01) = 3.12 eV when At-rich and 3.10 + (−0.63) = 2.47 eV when At-poor.

Another start ended at nearly the same energy.

```
1 F= -.24404993E+04 E0= -.24404993E+04  d E =-.504514E-14  mag=     1.0000
```

##### Charge −1

VASP printed this energy after each step of the relaxation, in eV, and then these last iterations.

```
   1 F= -.24357273E+04 E0= -.24357272E+04  d E =-.217111E-03
   1 F= -.24360903E+04 E0= -.24360903E+04  d E =-.243609E+04
   2 F= -.24363815E+04 E0= -.24363815E+04  d E =-.243638E+04
   3 F= -.24364420E+04 E0= -.24364420E+04  d E =-.243644E+04
   4 F= -.24365984E+04 E0= -.24365984E+04  d E =-.243660E+04
   5 F= -.24366672E+04 E0= -.24366672E+04  d E =-.243667E+04
   6 F= -.24367067E+04 E0= -.24367067E+04  d E =-.243671E+04
   7 F= -.24367282E+04 E0= -.24367282E+04  d E =-.243673E+04
   8 F= -.24367453E+04 E0= -.24367453E+04  d E =-.243675E+04
   9 F= -.24367544E+04 E0= -.24367544E+04  d E =-.243675E+04
  10 F= -.24367586E+04 E0= -.24367586E+04  d E =-.243676E+04
  11 F= -.24367593E+04 E0= -.24367593E+04  d E =-.243676E+04
  12 F= -.24367590E+04 E0= -.24367590E+04  d E =-.243676E+04
  13 F= -.24367610E+04 E0= -.24367610E+04  d E =-.243676E+04
   1 F= -.24367618E+04 E0= -.24367618E+04  d E =-.225394E-22

       N       E                     dE             d eps       ncg     rms          rms(c)
DAV:   1    -0.243676177496E+04   -0.24368E+04   -0.73307E-05   184   0.231E-02    0.130E-02
DAV:   2    -0.243676177649E+04   -0.15330E-05   -0.18339E-05   172   0.114E-02    0.184E-02
DAV:   3    -0.243676177699E+04   -0.49765E-06   -0.46706E-06   172   0.609E-03
   1 F= -.24367618E+04 E0= -.24367618E+04  d E =-.225394E-22

  free  energy   TOTEN  =     -2436.76177699 eV
  energy  without entropy=    -2436.76177699  energy(sigma->0) =    -2436.76177699
```

It has 2 electrons more than the nominal charges would give. It started from the perfect crystal's positions, slightly shaken. In 15 steps F fell by 1.03 eV, E0 ended at −2436.7618 eV, and the largest force ended at 0.033 eV/Å. Its electrons are even in number, and this run had no unpaired spins.

Its atoms are Mg 1 to 8, Al 9 to 16 and At 17 to 55. These are the relaxed atoms nearest to the defect, and any others that moved far.

| Atom | From the defect (Å) | Offset x, y, z (Å) | Moved (Å) |
|---|---|---|---|
| Mg3 | 2.22 | −0.85 1.56 1.33 | 0.83 |
| Mg4 | 2.23 | −0.87 −1.59 1.31 | 0.83 |
| Mg1 | 2.36 | 1.88 −0.02 1.42 | 0.66 |
| At19 | 4.16 | −3.58 2.12 0.02 | 0.13 |
| At28 | 4.16 | −3.57 −2.15 −0.03 | 0.15 |
| At39 | 4.19 | 3.62 2.11 0.01 | 0.10 |
| At48 | 4.22 | 3.63 −2.16 −0.02 | 0.08 |
| At20 | 4.24 | 1.13 −2.12 −3.49 | 0.10 |
| At25 | 4.25 | −2.45 −0.03 3.47 | 0.02 |
| At21 | 4.28 | 1.20 −2.20 3.47 | 0.03 |
| At35 | 4.30 | 1.20 2.18 3.51 | 0.03 |
| At29 | 4.31 | 0.04 4.31 0.02 | 0.05 |
| At30 | 4.34 | −2.45 0.01 −3.58 | 0.05 |
| At49 | 4.37 | 0.04 −4.37 0.03 | 0.05 |

These pairs are much closer than any of their kind in the perfect crystal: Mg–Mg at 3.15 Å, Mg–Mg at 3.16 Å and Mg–Mg at 3.17 Å.

VASP's levels round the last filled one were these, in eV.

```
 k-point     1 :       0.2300   -0.2300    0.4580
  band No.  band energies     occupation
    152       1.6833      2.00000
    153       1.7155      2.00000
    154       1.8530      2.00000
    155       1.8763      2.00000
    156       2.1047      2.00000
    157       2.9096      2.00000
    158       4.5633      0.00000
    159       4.6882      0.00000
    160       4.7187      0.00000
    161       4.7235      0.00000
    162       4.8711      0.00000
    163       4.8789      0.00000
```

The mean potential at the atoms differs from the perfect cell's so that +0.128 eV is added to each, and the perfect cell's highest filled level, 2.488 eV, is taken away. The shares are from VASP's projections on the atoms.

| Band | Level (eV) | Filling | Atoms spanned | Largest shares |
|---|---|---|---|---|
| 157 | 0.55 | 1.00 | 10.1 | At21 15%, At35 15%, At25 14% |
| 158 | 2.20 | 0.00 | 26.7 | At50 7%, Al14 6%, At54 6% |

VASP's potentials at the atoms were these, in eV.

```
       1 -42.6990       2 -42.9873       3 -42.6506       4 -42.6726       5 -42.9807
       6 -42.9806       7 -42.9495       8 -42.9553       9 -81.8253      10 -81.8534
      11 -81.8258      12 -81.8529      13 -81.8097      14 -81.8555      15 -81.8199
      16 -81.8595      17 -94.3786      18 -94.6198      19 -94.5586      20 -94.6758
      21 -94.4088      22 -94.4029      23 -95.5319      24 -94.6626      25 -94.3728
      26 -94.3809      27 -95.5287      28 -94.5406      29 -94.4898      30 -95.5746
      31 -94.1490      32 -94.3962      33 -94.6218      34 -95.5783      35 -94.3868
      36 -94.3714      37 -94.5899      38 -94.5133      39 -94.5570      40 -94.6584
      41 -94.5286      42 -94.3910      43 -95.5210      44 -94.6631      45 -94.1568
      46 -94.3760      47 -95.5130      48 -94.5480      49 -94.4775      50 -95.5728
      51 -94.1450      52 -94.3918      53 -94.6211      54 -95.5707      55 -94.5061
```

The point-charge model gives +0.188 eV for the images. Beyond 5.72 Å the 36 far atoms' potentials differ from the model's by +0.116 V, with a scatter of 0.198 V. So E_corr = 0.188 − (−1)(0.116) = +0.304 eV.

E_defect − E_perfect = −2436.7618 − (−2503.1048) = 66.343 eV.

With the second sampling of k the same atoms gave this.

```
   1 F= -.24367206E+04 E0= -.24367206E+04  d E =-.617001E-18
```

There the difference is −2436.7206 − (−2503.0579) = 66.337 eV. The error bar is √(0.006² + 0.198² + 0.001²), which is rounded to 0.20 eV.

Against the pure elements, with E_F = 0, E_f = 66.343 + (0.304) + (−59.500) + (−1)(2.164) = 4.98 ± 0.20 eV. It becomes 4.98 + (0.01) = 5.00 eV when At-rich and 4.98 + (−0.63) = 4.35 eV when At-poor.

Another start, from the atoms of charge 0, ended at nearly the same energy.

```
1 F= -.24367610E+04 E0= -.24367610E+04  d E =-.157206E-21
```

##### Its transition levels

Its lowest states cross where E_F = (4.98 − (1.05))/2 = 1.97 eV, from +1 to −1.

#### The At interstitial, from void 2

##### Charge +1

VASP printed this energy after each step of the relaxation, in eV, and then these last iterations.

```
   1 F= -.25626856E+04 E0= -.25626854E+04  d E =-.288185E-03  mag=     0.0014
   1 F= -.25629798E+04 E0= -.25629797E+04  d E =-.256298E+04  mag=    -0.0000
   2 F= -.25630809E+04 E0= -.25630809E+04  d E =-.256308E+04  mag=     0.0000
   3 F= -.25631509E+04 E0= -.25631509E+04  d E =-.256315E+04  mag=     0.0000
   4 F= -.25632340E+04 E0= -.25632340E+04  d E =-.256323E+04  mag=    -0.0000
   5 F= -.25633128E+04 E0= -.25633128E+04  d E =-.256331E+04  mag=    -0.0000
   6 F= -.25633713E+04 E0= -.25633713E+04  d E =-.256337E+04  mag=     0.0000
   7 F= -.25634107E+04 E0= -.25634107E+04  d E =-.256341E+04  mag=     0.0000
   8 F= -.25634189E+04 E0= -.25634189E+04  d E =-.256342E+04  mag=    -0.0000
   9 F= -.25634887E+04 E0= -.25634887E+04  d E =-.256349E+04  mag=     0.0000
  10 F= -.25635264E+04 E0= -.25635264E+04  d E =-.256353E+04  mag=     0.0000
  11 F= -.25635481E+04 E0= -.25635481E+04  d E =-.256355E+04  mag=     0.0000
  12 F= -.25636048E+04 E0= -.25636048E+04  d E =-.256360E+04  mag=    -0.0000
  13 F= -.25636419E+04 E0= -.25636419E+04  d E =-.256364E+04  mag=     0.0000
  14 F= -.25636893E+04 E0= -.25636893E+04  d E =-.256369E+04  mag=    -0.0000
  15 F= -.25637120E+04 E0= -.25637120E+04  d E =-.256371E+04  mag=     0.0000
  16 F= -.25637331E+04 E0= -.25637331E+04  d E =-.256373E+04  mag=    -0.0000
  17 F= -.25637607E+04 E0= -.25637607E+04  d E =-.256376E+04  mag=    -0.0000
  18 F= -.25637758E+04 E0= -.25637758E+04  d E =-.256378E+04  mag=    -0.0000
  19 F= -.25637867E+04 E0= -.25637867E+04  d E =-.256379E+04  mag=    -0.0000
  20 F= -.25638153E+04 E0= -.25638153E+04  d E =-.256382E+04  mag=     0.0000
  21 F= -.25638408E+04 E0= -.25638408E+04  d E =-.256384E+04  mag=    -0.0000
  22 F= -.25638840E+04 E0= -.25638840E+04  d E =-.256388E+04  mag=     0.0000
  23 F= -.25639265E+04 E0= -.25639265E+04  d E =-.256393E+04  mag=     0.0000
  24 F= -.25639550E+04 E0= -.25639550E+04  d E =-.256396E+04  mag=     0.0000
  25 F= -.25639735E+04 E0= -.25639735E+04  d E =-.256397E+04  mag=    -0.0000
  26 F= -.25639751E+04 E0= -.25639751E+04  d E =-.256398E+04  mag=    -0.0000
  27 F= -.25639583E+04 E0= -.25639583E+04  d E =-.256396E+04  mag=    -0.0000
  28 F= -.25639860E+04 E0= -.25639860E+04  d E =-.256399E+04  mag=     0.0000
  29 F= -.25639859E+04 E0= -.25639859E+04  d E =-.256399E+04  mag=    -0.0000
  30 F= -.25639872E+04 E0= -.25639872E+04  d E =-.256399E+04  mag=     0.0000
  31 F= -.25639878E+04 E0= -.25639878E+04  d E =-.256399E+04  mag=     0.0000
  32 F= -.25639865E+04 E0= -.25639865E+04  d E =-.256399E+04  mag=    -0.0000
  33 F= -.25639918E+04 E0= -.25639918E+04  d E =-.256399E+04  mag=    -0.0000
  34 F= -.25639907E+04 E0= -.25639907E+04  d E =-.256399E+04  mag=     0.0000
   1 F= -.25639927E+04 E0= -.25639927E+04  d E =-.180849E-16  mag=    -0.0000

       N       E                     dE             d eps       ncg     rms          rms(c)
DAV:   1    -0.256399270125E+04   -0.25640E+04   -0.80205E-05   400   0.232E-02    0.962E-03
DAV:   2    -0.256399270256E+04   -0.13141E-05   -0.15501E-05   352   0.103E-02    0.139E-02
DAV:   3    -0.256399270294E+04   -0.37432E-06   -0.40673E-06   352   0.546E-03
   1 F= -.25639927E+04 E0= -.25639927E+04  d E =-.180849E-16  mag=    -0.0000

  free  energy   TOTEN  =     -2563.99270294 eV
  energy  without entropy=    -2563.99270294  energy(sigma->0) =    -2563.99270294
```

It has 2 holes more than the nominal charges would give. It started from PET-MAD's structure, with the bonds round one or two ions bent to hold the extra charge, slightly shaken. In 36 steps F fell by 1.31 eV, E0 ended at −2563.9927 eV, and the largest force ended at 0.027 eV/Å. The cell's moment is 0.00 μB.

Its atoms are Mg 1 to 8, Al 9 to 16 and At 17 to 57. These are the relaxed atoms nearest to the defect, and any others that moved far or hold much spin, with the moments that VASP found in their spheres.

| Atom | From the defect (Å) | Offset x, y, z (Å) | Moved (Å) | Moment (μB) |
|---|---|---|---|---|
| At57 (the defect's) | 0.00 | 0.00 0.00 0.00 |  | 0.00 |
| Al9 | 2.78 | 0.61 2.71 0.14 | 0.58 | 0.00 |
| At24 | 2.98 | −1.69 0.31 −2.43 | 1.25 | 0.00 |
| At53 | 3.33 | 0.61 −2.23 2.40 | 0.62 | 0.00 |
| At17 | 3.89 | 0.57 2.74 2.70 | 0.56 | 0.00 |
| At47 | 3.91 | −3.38 0.54 1.89 | 0.34 | 0.00 |
| Al15 | 3.94 | −3.89 0.26 −0.60 | 0.52 | 0.00 |
| Al11 | 4.04 | 4.01 0.27 −0.34 | 0.15 | 0.00 |
| At54 | 4.04 | 3.21 −1.89 −1.57 | 0.44 | 0.00 |
| At38 | 4.14 | −0.91 −3.79 −1.41 | 0.18 | 0.00 |
| At28 | 4.16 | 2.93 2.63 −1.35 | 0.19 | 0.00 |
| At27 | 4.58 | 3.99 0.41 2.21 | 0.13 | 0.00 |
| At18 | 4.58 | −0.91 4.31 −1.23 | 0.52 | 0.00 |
| Al16 | 5.26 | 0.48 −1.72 4.95 | 0.38 | 0.00 |
| At34 | 5.58 | −5.04 −1.89 −1.49 | 0.52 | 0.00 |

These pairs are much closer than any of their kind in the perfect crystal: At–At at 2.98 Å, At–At at 3.31 Å and At–At at 3.33 Å.

VASP's levels round the last filled one were these, in eV. The second spin's were the same.

```
 spin component 1
 k-point     1 :       0.2300   -0.2300    0.4580
  band No.  band energies     occupation
    158       2.1158      1.00000
    159       2.1582      1.00000
    160       2.2229      1.00000
    161       2.3173      1.00000
    162       2.4362      1.00000
    163       2.6125      1.00000
    164       3.4141      0.00000
    165       5.0558      0.00000
    166       5.1350      0.00000
    167       5.2033      0.00000
    168       5.2629      0.00000
    169       5.3229      0.00000
```

The mean potential at the atoms differs from the perfect cell's so that −0.167 eV is added to each, and the perfect cell's highest filled level, 2.488 eV, is taken away. The shares are from VASP's projections on the atoms.

| Band | Level (eV) | Filling | Atoms spanned | Largest shares |
|---|---|---|---|---|
| 163 | −0.04 | 1.00 | 8.5 | At43 16%, At33 15%, At23 15% |
| 164 | 0.76 | 0.00 | 4.1 | At57 34%, At24 33%, At42 10% |

VASP's potentials at the atoms were these, in eV.

```
       1 -42.7763       2 -42.8900       3 -42.7989       4 -42.7920       5 -42.8281
       6 -42.7998       7 -42.8056       8 -42.8795       9 -81.2845      10 -81.2948
      11 -81.2724      12 -81.2529      13 -81.2834      14 -81.2812      15 -81.3945
      16 -81.4394      17 -93.9274      18 -94.1725      19 -94.3207      20 -94.3508
      21 -94.0920      22 -94.3319      23 -93.8254      24 -95.6644      25 -94.1999
      26 -94.3568      27 -93.8561      28 -95.0338      29 -94.3532      30 -94.3903
      31 -94.9915      32 -94.3634      33 -93.8078      34 -94.1845      35 -95.0725
      36 -94.3357      37 -93.8961      38 -94.1823      39 -94.3807      40 -94.3772
      41 -94.0767      42 -94.8077      43 -93.7968      44 -95.0092      45 -94.0768
      46 -94.3585      47 -93.9422      48 -95.0772      49 -94.3781      50 -94.3331
      51 -95.0581      52 -94.3785      53 -94.4014      54 -94.1059      55 -94.9901
      56 -94.3530      57 -95.5423
```

The point-charge model gives +0.188 eV for the images. Beyond 5.72 Å the 40 far atoms' potentials differ from the model's by −0.094 V, with a scatter of 0.107 V. So E_corr = 0.188 − (+1)(−0.094) = +0.282 eV.

E_defect − E_perfect = −2563.9927 − (−2503.1048) = −60.888 eV.

With the second sampling of k the same atoms gave this.

```
   1 F= -.25639241E+04 E0= -.25639241E+04  d E =-.430372E-14  mag=    -0.0000
```

There the difference is −2563.9241 − (−2503.0579) = −60.866 eV. The error bar is √(0.022² + 0.107² + 0.002²), which is rounded to 0.11 eV.

Against the pure elements, with E_F = 0, E_f = −60.888 + (0.282) − (−59.500) + (+1)(2.164) = 1.06 ± 0.11 eV. It becomes 1.06 − (0.01) = 1.04 eV when At-rich and 1.06 − (−0.63) = 1.69 eV when At-poor.

##### Charge 0

VASP printed this energy after each step of the relaxation, in eV, and then these last iterations.

```
   1 F= -.25603003E+04 E0= -.25603003E+04  d E =-.159747E-04  mag=     1.0004
   1 F= -.25605111E+04 E0= -.25605111E+04  d E =-.256051E+04  mag=     1.0000
   2 F= -.25605966E+04 E0= -.25605966E+04  d E =-.256060E+04  mag=     1.0000
   3 F= -.25606338E+04 E0= -.25606338E+04  d E =-.256063E+04  mag=     1.0000
   4 F= -.25606673E+04 E0= -.25606673E+04  d E =-.256067E+04  mag=     1.0000
   5 F= -.25606963E+04 E0= -.25606963E+04  d E =-.256070E+04  mag=     1.0000
   6 F= -.25607282E+04 E0= -.25607282E+04  d E =-.256073E+04  mag=     1.0000
   7 F= -.25607339E+04 E0= -.25607339E+04  d E =-.256073E+04  mag=     1.0000
   8 F= -.25607711E+04 E0= -.25607711E+04  d E =-.256077E+04  mag=     1.0000
   9 F= -.25607935E+04 E0= -.25607935E+04  d E =-.256079E+04  mag=     1.0000
  10 F= -.25608095E+04 E0= -.25608095E+04  d E =-.256081E+04  mag=     1.0000
  11 F= -.25608292E+04 E0= -.25608292E+04  d E =-.256083E+04  mag=     1.0000
  12 F= -.25608385E+04 E0= -.25608385E+04  d E =-.256084E+04  mag=     1.0000
  13 F= -.25608489E+04 E0= -.25608489E+04  d E =-.256085E+04  mag=     1.0000
  14 F= -.25608539E+04 E0= -.25608539E+04  d E =-.256085E+04  mag=     1.0000
  15 F= -.25608582E+04 E0= -.25608582E+04  d E =-.256086E+04  mag=     1.0000
  16 F= -.25608613E+04 E0= -.25608613E+04  d E =-.256086E+04  mag=     1.0000
  17 F= -.25608642E+04 E0= -.25608642E+04  d E =-.256086E+04  mag=     1.0000
  18 F= -.25608662E+04 E0= -.25608662E+04  d E =-.256087E+04  mag=     1.0000
   1 F= -.25608676E+04 E0= -.25608676E+04  d E =-.845023E-15  mag=     1.0000

       N       E                     dE             d eps       ncg     rms          rms(c)
...
DAV:   8    -0.256086793584E+04    0.15781E-02   -0.49450E-03   768   0.213E-01    0.557E-01
DAV:   9    -0.256086802352E+04   -0.87681E-04   -0.27635E-03   760   0.808E-02    0.465E-01
DAV:  10    -0.256086787576E+04    0.14775E-03   -0.26442E-04   408   0.329E-02    0.319E-01
DAV:  11    -0.256086768505E+04    0.19071E-03   -0.33763E-04   488   0.529E-02    0.114E-01
DAV:  12    -0.256086768231E+04    0.27374E-05   -0.15021E-03   816   0.101E-01    0.320E-01
DAV:  13    -0.256086759903E+04    0.83285E-04   -0.77293E-04   728   0.634E-02
   1 F= -.25608676E+04 E0= -.25608676E+04  d E =-.845023E-15  mag=     1.0000

  free  energy   TOTEN  =     -2560.86759903 eV
  energy  without entropy=    -2560.86759903  energy(sigma->0) =    -2560.86759903
```

It has 1 hole more than the nominal charges would give. It started from PET-MAD's structure, slightly shaken. In 20 steps F fell by 0.57 eV, E0 ended at −2560.8676 eV, and the largest force ended at 0.025 eV/Å. The cell's moment is 1.00 μB.

Its atoms are Mg 1 to 8, Al 9 to 16 and At 17 to 57. These are the relaxed atoms nearest to the defect, and any others that moved far or hold much spin, with the moments that VASP found in their spheres.

| Atom | From the defect (Å) | Offset x, y, z (Å) | Moved (Å) | Moment (μB) |
|---|---|---|---|---|
| At57 (the defect's) | 0.00 | 0.00 0.00 0.00 |  | 0.23 |
| Al9 | 2.72 | −0.15 2.58 0.84 | 0.85 | 0.00 |
| Al11 | 3.12 | 3.06 0.37 0.49 | 0.36 | 0.00 |
| At24 | 3.21 | −2.92 0.05 −1.35 | 1.19 | 0.30 |
| At54 | 3.62 | 2.91 −2.02 −0.73 | 1.31 | 0.08 |
| At53 | 3.80 | −0.75 −1.91 3.20 | 0.29 | 0.00 |
| At28 | 3.81 | 2.35 2.98 −0.29 | 0.91 | 0.03 |
| At38 | 4.01 | −1.64 −3.63 −0.46 | 0.56 | 0.01 |
| At27 | 4.28 | 2.97 0.38 3.06 | 0.21 | 0.07 |
| At17 | 4.29 | −0.57 2.58 3.38 | 0.39 | 0.00 |
| At18 | 4.51 | −1.74 4.13 −0.51 | 0.67 | 0.02 |
| At52 | 4.71 | −0.91 −1.83 −4.25 | 0.10 | 0.00 |
| Al15 | 4.91 | −4.88 0.17 0.48 | 0.29 | 0.00 |
| At26 | 4.99 | −0.93 2.51 −4.22 | 0.08 | 0.00 |
| At47 | 5.23 | −4.30 0.47 2.95 | 0.34 | 0.00 |
| At44 | 5.66 | 5.59 0.72 −0.59 | 0.47 | 0.00 |
| Al13 | 5.91 | −0.77 −5.82 0.67 | 0.33 | 0.00 |
| At34 | 6.52 | −6.22 −1.89 −0.43 | 0.52 | 0.04 |

These pairs are much closer than any of their kind in the perfect crystal: At–At at 3.21 Å and At–At at 3.57 Å.

VASP's levels round the last filled one were these, in eV.

```
 spin component 1
 k-point     1 :       0.2300   -0.2300    0.4580
  band No.  band energies     occupation
    159       2.2272      1.00000
    160       2.2875      1.00000
    161       2.3388      1.00000
    162       2.4564      1.00000
    163       2.5178      1.00000
    164       2.6720      1.00000
    165       4.9465      0.00000
    166       5.0725      0.00000
    167       5.2171      0.00000
    168       5.2531      0.00000
    169       5.4285      0.00000
    170       5.4656      0.00000
 spin component 2
 k-point     1 :       0.2300   -0.2300    0.4580
  band No.  band energies     occupation
    158       2.1871      1.00000
    159       2.2580      1.00000
    160       2.3082      1.00000
    161       2.3553      1.00000
    162       2.4690      1.00000
    163       2.6385      1.00000
    164       3.0462      0.00000
    165       4.9841      0.00000
    166       5.0749      0.00000
    167       5.2183      0.00000
    168       5.2548      0.00000
    169       5.4395      0.00000
```

The mean potential at the atoms differs from the perfect cell's so that −0.173 eV is added to each, and the perfect cell's highest filled level, 2.488 eV, is taken away. The shares are from VASP's projections on the atoms.

| Spin | Band | Level (eV) | Filling | Atoms spanned | Largest shares |
|---|---|---|---|---|---|
| up | 164 | 0.01 | 1.00 | 11.4 | At27 16%, At33 11%, At17 11% |
| up | 165 | 2.29 | 0.00 | 7 | Al11 28%, At28 15%, At54 13% |
| down | 163 | −0.02 | 1.00 | 9.4 | At17 15%, At23 14%, At53 13% |
| down | 164 | 0.39 | 0.00 | 5.2 | At24 33%, At57 26%, At54 9% |

E_defect − E_perfect = −2560.8676 − (−2503.1048) = −57.763 eV.

With the second sampling of k the same atoms gave this.

```
   1 F= -.25608263E+04 E0= -.25608263E+04  d E =-.183423E-16  mag=     1.0000
```

There the difference is −2560.8263 − (−2503.0579) = −57.768 eV. The error bar is √(0.006² + 0.001²), which is rounded to 0.01 eV.

Against the pure elements, with E_F = 0, E_f = −57.763 − (−59.500) = 1.74 ± 0.01 eV. It becomes 1.74 − (0.01) = 1.72 eV when At-rich and 1.74 − (−0.63) = 2.37 eV when At-poor.

##### Charge 0, another start, from the atoms of charge −1

VASP printed this energy after each step of the relaxation, in eV, and then these last iterations.

```
   1 F= -.25607379E+04 E0= -.25607345E+04  d E =-.682530E-02  mag=     1.0014
   1 F= -.25607760E+04 E0= -.25607744E+04  d E =-.256078E+04  mag=     1.0000
   2 F= -.25607894E+04 E0= -.25607882E+04  d E =-.256079E+04  mag=     1.0000
   3 F= -.25607975E+04 E0= -.25607970E+04  d E =-.256080E+04  mag=     1.0000
   4 F= -.25608029E+04 E0= -.25608026E+04  d E =-.256080E+04  mag=     1.0000
   5 F= -.25608070E+04 E0= -.25608069E+04  d E =-.256081E+04  mag=     1.0000
   6 F= -.25608100E+04 E0= -.25608100E+04  d E =-.256081E+04  mag=     1.0000
   7 F= -.25608126E+04 E0= -.25608126E+04  d E =-.256081E+04  mag=     1.0000
   8 F= -.25608147E+04 E0= -.25608147E+04  d E =-.256081E+04  mag=     1.0000
   9 F= -.25608155E+04 E0= -.25608155E+04  d E =-.256082E+04  mag=     1.0000
  10 F= -.25608168E+04 E0= -.25608168E+04  d E =-.256082E+04  mag=     1.0000
   1 F= -.25608179E+04 E0= -.25608179E+04  d E =-.316593E-05  mag=     0.9997

       N       E                     dE             d eps       ncg     rms          rms(c)
...
DAV:   2    -0.256083912616E+04    0.39158E-01   -0.31497E-01   720   0.106E+00    0.824E-01
DAV:   3    -0.256082482206E+04    0.14304E-01   -0.40073E-02   736   0.437E-01    0.571E-01
DAV:   4    -0.256081982713E+04    0.49949E-02   -0.20276E-02   752   0.267E-01    0.327E-01
DAV:   5    -0.256081803179E+04    0.17953E-02   -0.74893E-03   824   0.187E-01    0.164E-01
DAV:   6    -0.256081784827E+04    0.18352E-03   -0.36012E-03   784   0.108E-01    0.190E-01
DAV:   7    -0.256081785960E+04   -0.11333E-04   -0.40624E-04   520   0.383E-02
   1 F= -.25608179E+04 E0= -.25608179E+04  d E =-.316593E-05  mag=     0.9997

  free  energy   TOTEN  =     -2560.81785960 eV
  energy  without entropy=    -2560.81785643  energy(sigma->0) =    -2560.81785802
```

It started from an earlier relaxed structure of charge −1, whose atoms had ended in other places. In 12 steps F fell by 0.08 eV, E0 ended at −2560.8179 eV, and the largest force ended at 0.013 eV/Å. The cell's moment is 1.00 μB.

Its atoms are Mg 1 to 8, Al 9 to 16 and At 17 to 57. These are the relaxed atoms nearest to the defect, and any others that moved far or hold much spin, with the moments that VASP found in their spheres.

| Atom | From the defect (Å) | Offset x, y, z (Å) | Moved (Å) | Moment (μB) |
|---|---|---|---|---|
| At57 (the defect's) | 0.00 | 0.00 0.00 0.00 |  | 0.02 |
| Al11 | 2.71 | 2.31 −0.72 1.23 | 0.38 | 0.00 |
| Al9 | 2.73 | −0.62 2.34 1.26 | 1.04 | 0.00 |
| At24 | 3.75 | −3.60 −0.97 −0.35 | 1.15 | 0.01 |
| At54 | 3.78 | 2.32 −2.98 −0.04 | 1.40 | 0.02 |
| At28 | 4.03 | 1.53 3.71 0.35 | 1.95 | 0.29 |
| At18 | 4.10 | −2.55 3.21 −0.23 | 0.85 | 0.03 |
| At44 | 4.29 | 4.23 0.64 −0.22 | 1.08 | 0.07 |
| At22 | 4.31 | 2.20 −0.36 −3.68 | 0.09 | 0.00 |
| At17 | 4.34 | −1.26 1.87 3.71 | 0.26 | 0.01 |
| At26 | 4.39 | −1.48 1.77 −3.74 | 0.16 | 0.00 |
| At27 | 4.42 | 2.35 −0.26 3.74 | 0.16 | 0.01 |
| At53 | 4.57 | −1.43 −2.46 3.57 | 0.16 | 0.01 |
| At38 | 4.61 | −1.95 −4.18 0.09 | 0.91 | 0.01 |
| Al15 | 5.82 | −5.69 −0.54 1.13 | 0.43 | 0.00 |
| At23 | 6.14 | 2.36 4.18 3.83 | 0.36 | 0.03 |
| Al13 | 6.48 | 5.94 2.28 1.24 | 0.37 | 0.00 |
| At34 | 6.69 | −0.30 6.68 0.14 | 1.40 | 0.30 |
| Al10 | 7.90 | 2.40 4.01 6.37 | 0.33 | 0.00 |

These pairs are much closer than any of their kind in the perfect crystal: At–At at 3.50 Å.

VASP's levels round the last filled one were these, in eV.

```
 spin component 1
 k-point     1 :       0.2300   -0.2300    0.4580
  band No.  band energies     occupation
    159       2.1871      1.00000
    160       2.2572      1.00000
    161       2.2871      1.00000
    162       2.3881      1.00000
    163       2.4404      1.00000
    164       2.6000      1.00000
    165       5.0473      0.00000
    166       5.1870      0.00000
    167       5.2077      0.00000
    168       5.2442      0.00000
    169       5.4545      0.00000
    170       5.4731      0.00000
 spin component 2
 k-point     1 :       0.2300   -0.2300    0.4580
  band No.  band energies     occupation
    158       2.1885      1.00000
    159       2.2497      1.00000
    160       2.2934      1.00000
    161       2.3767      1.00000
    162       2.4499      1.00000
    163       2.6144      0.99997
    164       2.7288      0.00003
    165       5.0493      0.00000
    166       5.1896      0.00000
    167       5.2102      0.00000
    168       5.2516      0.00000
    169       5.4572      0.00000
```

The mean potential at the atoms differs from the perfect cell's so that −0.181 eV is added to each, and the perfect cell's highest filled level, 2.488 eV, is taken away. The shares are from VASP's projections on the atoms.

| Spin | Band | Level (eV) | Filling | Atoms spanned | Largest shares |
|---|---|---|---|---|---|
| up | 164 | −0.07 | 1.00 | 9.1 | At27 13%, At37 13%, At47 12% |
| up | 165 | 2.38 | 0.00 | 16.4 | At35 9%, At31 9%, Al16 9% |
| down | 163 | −0.05 | 1.00 | 10.7 | At27 12%, At37 11%, At47 11% |
| down | 164 | 0.06 | 0.00 | 4.4 | At34 33%, At28 33%, At44 8% |

The orbital that holds the hole, or part of it, spans 4.4 atoms and lies near the valence band's edge, so the hole has gone to the band. Another start for this charge left no carrier in a band, and that one counts as the defect's own state. Its cell's energy is 0.05 eV lower than this.

##### Charge 0, another start, started as an atom caged in void 2

VASP printed this energy after each step of the relaxation, in eV, and then these last iterations.

```
   1 F= -.25570729E+04 E0= -.25570729E+04  d E =-.119944E-11  mag=     1.0000
   1 F= -.25586413E+04 E0= -.25586413E+04  d E =-.255864E+04  mag=     1.0000
   2 F= -.25597235E+04 E0= -.25597235E+04  d E =-.255972E+04  mag=     1.0001
   3 F= -.25600041E+04 E0= -.25600041E+04  d E =-.256000E+04  mag=     1.0000
   4 F= -.25600933E+04 E0= -.25600933E+04  d E =-.256009E+04  mag=     1.0000
   5 F= -.25601288E+04 E0= -.25601288E+04  d E =-.256013E+04  mag=     1.0000
   6 F= -.25601634E+04 E0= -.25601634E+04  d E =-.256016E+04  mag=     1.0000
   7 F= -.25601927E+04 E0= -.25601927E+04  d E =-.256019E+04  mag=     1.0001
   8 F= -.25602286E+04 E0= -.25602286E+04  d E =-.256023E+04  mag=     1.0001
   9 F= -.25602529E+04 E0= -.25602529E+04  d E =-.256025E+04  mag=     1.0001
  10 F= -.25602662E+04 E0= -.25602662E+04  d E =-.256027E+04  mag=     1.0001
  11 F= -.25602829E+04 E0= -.25602829E+04  d E =-.256028E+04  mag=     1.0000
  12 F= -.25602985E+04 E0= -.25602985E+04  d E =-.256030E+04  mag=     1.0000
  13 F= -.25603401E+04 E0= -.25603401E+04  d E =-.256034E+04  mag=     1.0000
  14 F= -.25603891E+04 E0= -.25603891E+04  d E =-.256039E+04  mag=     1.0000
  15 F= -.25603684E+04 E0= -.25603684E+04  d E =-.256037E+04  mag=     1.0001
  16 F= -.25604764E+04 E0= -.25604764E+04  d E =-.256048E+04  mag=     1.0001
  17 F= -.25605387E+04 E0= -.25605387E+04  d E =-.256054E+04  mag=     1.0000
  18 F= -.25605701E+04 E0= -.25605701E+04  d E =-.256057E+04  mag=     1.0000
  19 F= -.25605822E+04 E0= -.25605822E+04  d E =-.256058E+04  mag=     1.0000
  20 F= -.25605874E+04 E0= -.25605874E+04  d E =-.256059E+04  mag=     1.0000
  21 F= -.25605911E+04 E0= -.25605911E+04  d E =-.256059E+04  mag=     1.0000
  22 F= -.25605939E+04 E0= -.25605939E+04  d E =-.256059E+04  mag=     1.0000
  23 F= -.25605955E+04 E0= -.25605955E+04  d E =-.256060E+04  mag=     1.0000
   1 F= -.25605968E+04 E0= -.25605968E+04  d E =-.641406E-25  mag=     1.0000

       N       E                     dE             d eps       ncg     rms          rms(c)
DAV:   1    -0.256065351095E+04   -0.25607E+04   -0.13751E+00   704   0.213E+00    0.254E+00
DAV:   2    -0.256061784376E+04    0.35667E-01   -0.17948E-01   704   0.859E-01    0.584E-01
DAV:   3    -0.256060064562E+04    0.17198E-01   -0.33810E-02   720   0.352E-01    0.414E-01
DAV:   4    -0.256059621787E+04    0.44277E-02   -0.29318E-02   736   0.308E-01    0.176E-01
DAV:   5    -0.256059686524E+04   -0.64737E-03   -0.64009E-03   736   0.133E-01    0.238E-01
DAV:   6    -0.256059679863E+04    0.66616E-04   -0.37306E-04   520   0.401E-02
   1 F= -.25605968E+04 E0= -.25605968E+04  d E =-.641406E-25  mag=     1.0000

  free  energy   TOTEN  =     -2560.59679863 eV
  energy  without entropy=    -2560.59679863  energy(sigma->0) =    -2560.59679863
```

It has 1 hole more than the nominal charges would give. It started from the perfect crystal's positions, slightly shaken. In 25 steps F fell by 3.52 eV, E0 ended at −2560.5968 eV, and the largest force ended at 0.027 eV/Å. The cell's moment is 1.00 μB.

Its atoms are Mg 1 to 8, Al 9 to 16 and At 17 to 57. These are the relaxed atoms nearest to the defect, and any others that moved far or hold much spin, with the moments that VASP found in their spheres.

| Atom | From the defect (Å) | Offset x, y, z (Å) | Moved (Å) | Moment (μB) |
|---|---|---|---|---|
| At57 (the defect's) | 0.00 | 0.00 0.00 0.00 |  | 0.23 |
| Al11 | 2.75 | 1.49 1.05 2.05 | 0.17 | 0.00 |
| At54 | 3.29 | 1.40 −1.71 2.44 | 2.02 | 0.39 |
| At52 | 3.67 | −2.11 −0.87 −2.87 | 0.16 | 0.01 |
| At22 | 3.72 | 1.74 1.42 −2.96 | 0.30 | 0.01 |
| At24 | 3.72 | −3.37 1.34 0.85 | 0.09 | 0.00 |
| At28 | 3.88 | 0.60 3.68 1.06 | 0.33 | 0.00 |
| At44 | 4.32 | 4.05 1.25 0.87 | 0.07 | 0.00 |
| At56 | 4.38 | 1.65 −3.00 −2.73 | 0.11 | 0.00 |
| At38 | 4.48 | −3.16 −3.05 0.84 | 0.10 | 0.00 |
| Al9 | 4.51 | −1.99 3.58 1.89 | 0.23 | 0.00 |
| At26 | 4.84 | −1.99 3.43 −2.78 | 0.12 | 0.00 |
| Mg4 | 4.85 | −0.80 1.35 −4.59 | 0.17 | 0.00 |
| At53 | 5.02 | −2.00 −1.09 4.47 | 0.16 | 0.00 |
| At18 | 5.46 | 4.42 −3.15 0.55 | 0.44 | 0.00 |
| At43 | 6.45 | 1.64 −3.73 5.01 | 0.96 | 0.15 |
| Al14 | 8.32 | 1.68 −3.18 7.51 | 0.57 | 0.00 |
| At41 | 10.26 | −4.55 3.46 8.52 | 0.43 | 0.03 |

These pairs are much closer than any of their kind in the perfect crystal: At–At at 3.27 Å and At–At at 3.29 Å.

VASP's levels round the last filled one were these, in eV.

```
 spin component 1
 k-point     1 :       0.2300   -0.2300    0.4580
  band No.  band energies     occupation
    159       2.2056      1.00000
    160       2.3042      1.00000
    161       2.4301      1.00000
    162       2.6059      1.00000
    163       2.6852      1.00000
    164       3.0653      1.00000
    165       4.8918      0.00000
    166       5.0188      0.00000
    167       5.1175      0.00000
    168       5.1484      0.00000
    169       5.2266      0.00000
    170       5.3427      0.00000
 spin component 2
 k-point     1 :       0.2300   -0.2300    0.4580
  band No.  band energies     occupation
    158       2.1903      1.00000
    159       2.2256      1.00000
    160       2.3478      1.00000
    161       2.4687      1.00000
    162       2.6621      1.00000
    163       2.7147      1.00000
    164       3.7330      0.00000
    165       4.9070      0.00000
    166       5.0387      0.00000
    167       5.1250      0.00000
    168       5.1590      0.00000
    169       5.2328      0.00000
```

The mean potential at the atoms differs from the perfect cell's so that −0.166 eV is added to each, and the perfect cell's highest filled level, 2.488 eV, is taken away. The shares are from VASP's projections on the atoms.

| Spin | Band | Level (eV) | Filling | Atoms spanned | Largest shares |
|---|---|---|---|---|---|
| up | 164 | 0.41 | 1.00 | 4.3 | At54 35%, At57 23%, At43 22% |
| up | 165 | 2.24 | 0.00 | 16.4 | Al14 13%, At51 11%, At55 9% |
| down | 163 | 0.06 | 1.00 | 8.4 | At27 22%, At17 16%, At54 13% |
| down | 164 | 1.08 | 0.00 | 3.5 | At54 43%, At57 26%, At43 18% |
| down | 165 | 2.25 | 0.00 | 16 | Al14 14%, At51 11%, At55 9% |

E_defect − E_perfect = −2560.5968 − (−2503.1048) = −57.492 eV.

With the second sampling of k the same atoms gave this.

```
   1 F= -.25605629E+04 E0= -.25605629E+04  d E =-.187035E-12  mag=     1.0000
```

There the difference is −2560.5629 − (−2503.0579) = −57.505 eV. The error bar is √(0.013² + 0.001²), which is rounded to 0.02 eV.

Against the pure elements, with E_F = 0, E_f = −57.492 − (−59.500) = 2.01 ± 0.02 eV. It becomes 2.01 − (0.01) = 1.99 eV when At-rich and 2.01 − (−0.63) = 2.64 eV when At-poor. The first start shown for this charge has a formation energy lower by 0.271 eV, and that one counts.

Another start, started as an atom caged in void 4, ended at nearly the same energy.

```
1 F= -.25605955E+04 E0= -.25605955E+04  d E =-.154838E-15  mag=     1.0000
```

Another start, started as an atom caged in void 3, ended at nearly the same energy.

```
1 F= -.25605941E+04 E0= -.25605941E+04  d E =-.173674E-20  mag=     1.0000
```

Another start, started as an atom caged in void 1, ended at nearly the same energy.

```
1 F= -.25605897E+04 E0= -.25605897E+04  d E =-.292368E-21  mag=     1.0000
```

##### Charge −1

VASP printed this energy after each step of the relaxation, in eV, and then these last iterations.

```
   1 F= -.25575265E+04 E0= -.25575265E+04  d E =-.256885E-14
   1 F= -.25577692E+04 E0= -.25577692E+04  d E =-.255777E+04
   2 F= -.25578637E+04 E0= -.25578637E+04  d E =-.255786E+04
   3 F= -.25579022E+04 E0= -.25579022E+04  d E =-.255790E+04
   4 F= -.25579485E+04 E0= -.25579485E+04  d E =-.255795E+04
   5 F= -.25579865E+04 E0= -.25579865E+04  d E =-.255799E+04
   6 F= -.25580119E+04 E0= -.25580119E+04  d E =-.255801E+04
   7 F= -.25580287E+04 E0= -.25580287E+04  d E =-.255803E+04
   8 F= -.25580412E+04 E0= -.25580412E+04  d E =-.255804E+04
   9 F= -.25580483E+04 E0= -.25580483E+04  d E =-.255805E+04
  10 F= -.25580562E+04 E0= -.25580562E+04  d E =-.255806E+04
  11 F= -.25580602E+04 E0= -.25580602E+04  d E =-.255806E+04
  12 F= -.25580660E+04 E0= -.25580660E+04  d E =-.255807E+04
  13 F= -.25580650E+04 E0= -.25580650E+04  d E =-.255806E+04
  14 F= -.25580729E+04 E0= -.25580729E+04  d E =-.255807E+04
  15 F= -.25580672E+04 E0= -.25580672E+04  d E =-.255807E+04
  16 F= -.25580776E+04 E0= -.25580776E+04  d E =-.255808E+04
  17 F= -.25580672E+04 E0= -.25580672E+04  d E =-.255807E+04
  18 F= -.25580789E+04 E0= -.25580789E+04  d E =-.255808E+04
  19 F= -.25580706E+04 E0= -.25580706E+04  d E =-.255807E+04
  20 F= -.25580816E+04 E0= -.25580816E+04  d E =-.255808E+04
  21 F= -.25580638E+04 E0= -.25580638E+04  d E =-.255806E+04
  22 F= -.25580833E+04 E0= -.25580833E+04  d E =-.255808E+04
  23 F= -.25580819E+04 E0= -.25580819E+04  d E =-.255808E+04
   1 F= -.25580840E+04 E0= -.25580840E+04  d E =-.135388E-18

       N       E                     dE             d eps       ncg     rms          rms(c)
DAV:   1    -0.255808397005E+04   -0.25581E+04   -0.13262E-04   192   0.292E-02    0.137E-02
DAV:   2    -0.255808397242E+04   -0.23680E-05   -0.27258E-05   176   0.132E-02    0.194E-02
DAV:   3    -0.255808397310E+04   -0.68301E-06   -0.70268E-06   176   0.699E-03
   1 F= -.25580840E+04 E0= -.25580840E+04  d E =-.135388E-18

  free  energy   TOTEN  =     -2558.08397310 eV
  energy  without entropy=    -2558.08397310  energy(sigma->0) =    -2558.08397310
```

At this charge every ion could keep its nominal one. It started from PET-MAD's structure, slightly shaken. In 25 steps F fell by 0.56 eV, E0 ended at −2558.0840 eV, and the largest force ended at 0.035 eV/Å. Its electrons are even in number, and this run had no unpaired spins.

Its atoms are Mg 1 to 8, Al 9 to 16 and At 17 to 57. These are the relaxed atoms nearest to the defect, and any others that moved far.

| Atom | From the defect (Å) | Offset x, y, z (Å) | Moved (Å) |
|---|---|---|---|
| At57 (the defect's) | 0.00 | 0.00 0.00 0.00 |  |
| Al11 | 2.69 | 2.41 −0.50 1.09 | 0.39 |
| Al9 | 2.75 | −0.45 2.43 1.20 | 1.13 |
| At24 | 3.60 | −3.50 −0.72 −0.42 | 1.09 |
| At54 | 3.75 | 2.44 −2.85 −0.03 | 1.48 |
| At28 | 3.96 | 1.82 3.49 0.44 | 1.71 |
| At18 | 4.15 | −2.36 3.41 −0.27 | 0.86 |
| At22 | 4.32 | 2.23 −0.19 −3.69 | 0.09 |
| At17 | 4.34 | −1.22 2.03 3.64 | 0.25 |
| At27 | 4.35 | 2.42 −0.06 3.61 | 0.20 |
| At53 | 4.44 | −1.37 −2.31 3.53 | 0.13 |
| At38 | 4.44 | −1.92 −4.01 0.00 | 0.88 |
| At26 | 4.45 | −1.45 1.91 −3.75 | 0.17 |
| At44 | 4.48 | 4.41 0.66 −0.38 | 0.93 |
| Al15 | 5.73 | −5.62 −0.37 1.06 | 0.42 |
| At23 | 6.30 | 2.39 4.39 3.84 | 0.38 |
| Al13 | 6.54 | 5.99 2.41 1.07 | 0.33 |
| At34 | 6.82 | −0.10 6.82 0.14 | 1.25 |
| Al10 | 8.01 | 2.42 4.22 6.36 | 0.34 |

These pairs are much closer than any of their kind in the perfect crystal: At–At at 3.56 Å.

VASP's levels round the last filled one were these, in eV.

```
 k-point     1 :       0.2300   -0.2300    0.4580
  band No.  band energies     occupation
    159       2.4057      2.00000
    160       2.4438      2.00000
    161       2.5236      2.00000
    162       2.6311      2.00000
    163       2.7260      2.00000
    164       2.7974      2.00000
    165       4.9623      0.00000
    166       5.1142      0.00000
    167       5.1224      0.00000
    168       5.3216      0.00000
    169       5.3875      0.00000
    170       5.5017      0.00000
```

The mean potential at the atoms differs from the perfect cell's so that −0.186 eV is added to each, and the perfect cell's highest filled level, 2.488 eV, is taken away. The shares are from VASP's projections on the atoms.

| Band | Level (eV) | Filling | Atoms spanned | Largest shares |
|---|---|---|---|---|
| 164 | 0.12 | 1.00 | 5.1 | At34 30%, At28 29%, At44 12% |
| 165 | 2.29 | 0.00 | 15.8 | Al16 10%, At35 10%, At51 9% |

VASP's potentials at the atoms were these, in eV.

```
       1 -43.1137       2 -43.1117       3 -43.1043       4 -43.0352       5 -43.0658
       6 -43.0906       7 -43.0653       8 -43.0355       9 -80.6141      10 -81.2939
      11 -81.0503      12 -81.3693      13 -81.0537      14 -81.4302      15 -80.7430
      16 -81.4455      17 -93.4889      18 -93.6319      19 -94.6462      20 -94.6294
      21 -94.2988      22 -94.6188      23 -93.8035      24 -93.7445      25 -94.2965
      26 -94.5657      27 -93.8132      28 -93.6726      29 -94.6198      30 -94.6199
      31 -95.1686      32 -94.5855      33 -93.8745      34 -93.7042      35 -95.1888
      36 -94.5887      37 -93.7997      38 -93.9300      39 -94.5857      40 -94.6429
      41 -94.3182      42 -94.5983      43 -93.9097      44 -94.7854      45 -94.2786
      46 -94.6312      47 -93.5621      48 -94.6949      49 -94.6435      50 -94.6763
      51 -95.2044      52 -94.6045      53 -93.9221      54 -93.8796      55 -95.1846
      56 -94.6152      57 -94.6093
```

The point-charge model gives +0.188 eV for the images. Beyond 5.72 Å the 41 far atoms' potentials differ from the model's by −0.178 V, with a scatter of 0.140 V. So E_corr = 0.188 − (−1)(−0.178) = +0.010 eV.

E_defect − E_perfect = −2558.0840 − (−2503.1048) = −54.979 eV.

With the second sampling of k the same atoms gave this.

```
   1 F= -.25581508E+04 E0= -.25581508E+04  d E =-.813851E-23
```

There the difference is −2558.1508 − (−2503.0579) = −55.093 eV. The error bar is √(0.114² + 0.140² + 0.003²), which is rounded to 0.18 eV.

Against the pure elements, with E_F = 0, E_f = −54.979 + (0.010) − (−59.500) + (−1)(2.164) = 2.37 ± 0.18 eV. It becomes 2.37 − (0.01) = 2.35 eV when At-rich and 2.37 − (−0.63) = 3.00 eV when At-poor.

Another start, started in void 1, away from the host's anions, ended at nearly the same energy.

```
1 F= -.25580834E+04 E0= -.25580834E+04  d E =-.154007E-18
```

Another start, from the atoms of charge 0, ended at nearly the same energy.

```
1 F= -.25580687E+04 E0= -.25580687E+04  d E =-.189104E-16
```

##### Its transition levels

Its lowest states cross where E_F = (2.37 − (1.06))/2 = 0.65 eV, from +1 to −1.

#### The At-on-Al antisite, on site Al3

##### Charge +3

VASP printed this energy after each step of the relaxation, in eV, and then these last iterations.

```
   1 F= -.25558742E+04 E0= -.25558694E+04  d E =-.964559E-02  mag=     0.9925
   1 F= -.25586917E+04 E0= -.25586874E+04  d E =-.255869E+04  mag=     0.9955
   2 F= -.25592265E+04 E0= -.25592239E+04  d E =-.255923E+04  mag=     0.9932
   3 F= -.25594104E+04 E0= -.25594085E+04  d E =-.255941E+04  mag=     0.9958
   4 F= -.25594798E+04 E0= -.25594775E+04  d E =-.255948E+04  mag=     0.9950
   5 F= -.25594981E+04 E0= -.25594961E+04  d E =-.255950E+04  mag=     0.9973
   6 F= -.25595960E+04 E0= -.25595938E+04  d E =-.255960E+04  mag=     0.9982
   7 F= -.25596634E+04 E0= -.25596617E+04  d E =-.255966E+04  mag=     0.9980
   8 F= -.25596761E+04 E0= -.25596748E+04  d E =-.255968E+04  mag=     0.9974
   9 F= -.25597299E+04 E0= -.25597283E+04  d E =-.255973E+04  mag=     0.9950
  10 F= -.25597245E+04 E0= -.25597227E+04  d E =-.255972E+04  mag=     0.9965
  11 F= -.25597528E+04 E0= -.25597506E+04  d E =-.255975E+04  mag=     0.9971
  12 F= -.25597556E+04 E0= -.25597533E+04  d E =-.255976E+04  mag=     0.9972
  13 F= -.25597632E+04 E0= -.25597609E+04  d E =-.255976E+04  mag=     0.9975
  14 F= -.25597076E+04 E0= -.25597053E+04  d E =-.255971E+04  mag=     0.9985
  15 F= -.25597694E+04 E0= -.25597667E+04  d E =-.255977E+04  mag=     0.9974
  16 F= -.25597724E+04 E0= -.25597694E+04  d E =-.255977E+04  mag=     0.9975
  17 F= -.25597512E+04 E0= -.25597474E+04  d E =-.255975E+04  mag=     0.9984
  18 F= -.25597800E+04 E0= -.25597764E+04  d E =-.255978E+04  mag=     0.9991
  19 F= -.25597846E+04 E0= -.25597804E+04  d E =-.255978E+04  mag=     0.9993
  20 F= -.25597954E+04 E0= -.25597911E+04  d E =-.255980E+04  mag=     0.9997
  21 F= -.25598162E+04 E0= -.25598118E+04  d E =-.255982E+04  mag=     0.9995
  22 F= -.25598449E+04 E0= -.25598407E+04  d E =-.255984E+04  mag=     0.9985
  23 F= -.25598779E+04 E0= -.25598739E+04  d E =-.255988E+04  mag=     0.9349
  24 F= -.25599079E+04 E0= -.25599047E+04  d E =-.255991E+04  mag=     0.7336
  25 F= -.25600175E+04 E0= -.25600157E+04  d E =-.256002E+04  mag=     0.8759
  26 F= -.25600747E+04 E0= -.25600746E+04  d E =-.256007E+04  mag=     0.9992
  27 F= -.25601833E+04 E0= -.25601833E+04  d E =-.256018E+04  mag=     1.0000
  28 F= -.25602278E+04 E0= -.25602278E+04  d E =-.256023E+04  mag=     1.0000
  29 F= -.25602436E+04 E0= -.25602436E+04  d E =-.256024E+04  mag=     1.0000
  30 F= -.25602551E+04 E0= -.25602551E+04  d E =-.256026E+04  mag=     1.0000
  31 F= -.25602632E+04 E0= -.25602632E+04  d E =-.256026E+04  mag=     1.0000
  32 F= -.25602646E+04 E0= -.25602646E+04  d E =-.256026E+04  mag=     1.0000
  33 F= -.25602700E+04 E0= -.25602700E+04  d E =-.256027E+04  mag=     1.0000
  34 F= -.25602711E+04 E0= -.25602711E+04  d E =-.256027E+04  mag=     1.0000
  35 F= -.25602721E+04 E0= -.25602721E+04  d E =-.256027E+04  mag=     1.0000
  36 F= -.25602733E+04 E0= -.25602733E+04  d E =-.256027E+04  mag=     1.0000
  37 F= -.25602705E+04 E0= -.25602705E+04  d E =-.256027E+04  mag=     1.0000
  38 F= -.25602721E+04 E0= -.25602721E+04  d E =-.256027E+04  mag=     1.0000
  39 F= -.25602680E+04 E0= -.25602680E+04  d E =-.256027E+04  mag=     1.0000
  40 F= -.25602743E+04 E0= -.25602743E+04  d E =-.256027E+04  mag=     1.0000
   1 F= -.25602745E+04 E0= -.25602745E+04  d E =-.321488E-16  mag=     1.0000

       N       E                     dE             d eps       ncg     rms          rms(c)
DAV:   1    -0.256027446948E+04   -0.25603E+04   -0.71484E-07   352   0.194E-03    0.889E-04
DAV:   2    -0.256027446949E+04   -0.15636E-07   -0.17111E-07   352   0.975E-04    0.110E-03
DAV:   3    -0.256027446950E+04   -0.50641E-08   -0.43942E-08   352   0.519E-04
   1 F= -.25602745E+04 E0= -.25602745E+04  d E =-.321488E-16  mag=     1.0000

  free  energy   TOTEN  =     -2560.27446950 eV
  energy  without entropy=    -2560.27446950  energy(sigma->0) =    -2560.27446950
```

It started from the perfect crystal's positions, slightly shaken. In 42 steps F fell by 4.40 eV, E0 ended at −2560.2745 eV, and the largest force ended at 0.034 eV/Å. The cell's moment is 1.00 μB.

Its atoms are Mg 1 to 8, Al 9 to 15 and At 16 to 56. These are the relaxed atoms nearest to the defect, and any others that moved far or hold much spin, with the moments that VASP found in their spheres.

| Atom | From the defect (Å) | Offset x, y, z (Å) | Moved (Å) | Moment (μB) |
|---|---|---|---|---|
| At16 (the defect's) | 0.00 | 0.00 0.00 0.00 | 0.82 | 0.00 |
| At54 | 2.98 | −2.33 −1.80 −0.49 | 1.23 | 0.00 |
| At27 | 3.06 | 0.12 1.63 2.58 | 0.79 | 0.00 |
| At44 | 3.33 | 2.87 0.59 −1.59 | 0.86 | 0.00 |
| At28 | 4.00 | −1.40 3.55 −1.20 | 0.55 | 0.00 |
| At43 | 4.08 | −0.78 −2.79 2.88 | 0.98 | 0.22 |
| At18 | 4.09 | 2.05 −3.46 −0.75 | 0.44 | 0.00 |
| At33 | 4.55 | 2.88 −2.16 2.78 | 1.01 | 0.24 |
| Al12 | 4.67 | 3.82 2.67 −0.31 | 0.72 | 0.00 |
| At22 | 4.69 | −0.17 0.79 −4.62 | 0.09 | 0.00 |
| At17 | 4.89 | −3.81 2.15 2.20 | 0.90 | 0.01 |
| Al9 | 5.00 | −3.82 3.21 −0.36 | 0.48 | 0.00 |
| At24 | 5.27 | −4.91 1.02 −1.63 | 0.63 | 0.00 |
| At37 | 5.35 | 4.43 1.99 2.24 | 1.39 | 0.00 |
| At38 | 5.48 | 2.41 4.86 −0.80 | 0.42 | 0.00 |
| At53 | 5.82 | −4.51 −2.36 2.83 | 1.19 | 0.22 |
| At48 | 5.91 | −1.20 −5.57 −1.56 | 0.57 | 0.00 |
| At21 | 6.32 | 0.83 3.08 5.46 | 0.70 | 0.00 |
| Al13 | 6.40 | −0.32 −3.46 5.38 | 0.48 | 0.00 |
| Al11 | 6.44 | 3.33 −1.51 5.30 | 0.47 | 0.00 |
| At25 | 6.54 | −2.82 0.61 5.86 | 0.34 | 0.00 |
| At34 | 6.59 | 6.40 −1.27 −0.91 | 0.43 | 0.00 |
| At55 | 6.72 | 0.90 −1.29 6.53 | 0.44 | 0.00 |
| At23 | 6.75 | −0.83 6.15 2.66 | 1.09 | 0.22 |

These pairs are much closer than any of their kind in the perfect crystal: At–At at 2.98 Å, At–At at 3.06 Å, At–At at 3.20 Å and At–At at 3.29 Å.

VASP's levels round the last filled one were these, in eV.

```
 spin component 1
 k-point     1 :       0.2300   -0.2300    0.4580
  band No.  band energies     occupation
    156       1.9464      1.00000
    157       2.0005      1.00000
    158       2.0196      1.00000
    159       2.0707      1.00000
    160       2.2533      1.00000
    161       2.3541      1.00000
    162       2.5948      0.00000
    163       3.0382      0.00000
    164       3.7862      0.00000
    165       4.7991      0.00000
    166       4.8649      0.00000
    167       4.9546      0.00000
 spin component 2
 k-point     1 :       0.2300   -0.2300    0.4580
  band No.  band energies     occupation
    155       1.9032      1.00000
    156       1.9481      1.00000
    157       2.0032      1.00000
    158       2.0238      1.00000
    159       2.0717      1.00000
    160       2.2549      1.00000
    161       2.5997      0.00000
    162       2.8646      0.00000
    163       3.0397      0.00000
    164       3.7880      0.00000
    165       4.8027      0.00000
    166       4.8775      0.00000
```

The mean potential at the atoms differs from the perfect cell's so that −0.044 eV is added to each, and the perfect cell's highest filled level, 2.488 eV, is taken away. The shares are from VASP's projections on the atoms.

| Spin | Band | Level (eV) | Filling | Atoms spanned | Largest shares |
|---|---|---|---|---|---|
| up | 161 | −0.18 | 1.00 | 4.7 | At33 24%, At23 23%, At43 23% |
| up | 162 | 0.06 | 0.00 | 4.2 | At47 33%, At17 28%, At37 20% |
| up | 163 | 0.51 | 0.00 | 4.8 | At27 32%, At16 27%, At21 13% |
| up | 164 | 1.25 | 0.00 | 4 | At54 34%, At16 33%, At27 11% |
| up | 165 | 2.27 | 0.00 | 9.1 | Al14 23%, At47 13%, At34 12% |
| down | 160 | −0.28 | 1.00 | 16.7 | At36 8%, At29 7%, At52 7% |
| down | 161 | 0.07 | 0.00 | 4.1 | At47 34%, At17 28%, At37 20% |
| down | 162 | 0.33 | 0.00 | 4.5 | At33 25%, At43 24%, At23 23% |
| down | 163 | 0.51 | 0.00 | 4.8 | At27 32%, At16 27%, At21 13% |
| down | 164 | 1.26 | 0.00 | 4 | At54 34%, At16 33%, At27 11% |
| down | 165 | 2.27 | 0.00 | 8.2 | Al14 24%, At47 14%, At34 13% |

The orbital that holds the hole, or part of it, spans 4.2 atoms and lies near the valence band's edge, so the hole has gone to the band. From this start the defect doesn't localise that carrier, so this isn't counted as a charge state of its own. The carrier is taken as free, which leaves out any weaker binding.

##### Charge +2

VASP printed this energy after each step of the relaxation, in eV, and then these last iterations.

```
   1 F= -.25536993E+04 E0= -.25536993E+04  d E =-.746035E-15
   1 F= -.25565968E+04 E0= -.25565968E+04  d E =-.255660E+04
   2 F= -.25570619E+04 E0= -.25570619E+04  d E =-.255706E+04
   3 F= -.25573876E+04 E0= -.25573874E+04  d E =-.255739E+04
   4 F= -.25574905E+04 E0= -.25574901E+04  d E =-.255749E+04
   5 F= -.25575274E+04 E0= -.25575270E+04  d E =-.255753E+04
   6 F= -.25575533E+04 E0= -.25575530E+04  d E =-.255755E+04
   7 F= -.25575657E+04 E0= -.25575655E+04  d E =-.255757E+04
   8 F= -.25575734E+04 E0= -.25575732E+04  d E =-.255757E+04
   9 F= -.25575756E+04 E0= -.25575754E+04  d E =-.255758E+04
  10 F= -.25575765E+04 E0= -.25575764E+04  d E =-.255758E+04
   1 F= -.25575776E+04 E0= -.25575775E+04  d E =-.885582E-04

       N       E                     dE             d eps       ncg     rms          rms(c)
...
DAV:   4    -0.255758689296E+04    0.21763E-01   -0.52652E-02   384   0.641E-01    0.680E-01
DAV:   5    -0.255758254614E+04    0.43468E-02   -0.46999E-02   384   0.426E-01    0.501E-01
DAV:   6    -0.255757907903E+04    0.34671E-02   -0.34909E-02   384   0.343E-01    0.251E-01
DAV:   7    -0.255757720315E+04    0.18759E-02   -0.13263E-02   384   0.217E-01    0.276E-01
DAV:   8    -0.255757753053E+04   -0.32738E-03   -0.28709E-03   384   0.975E-02    0.302E-01
DAV:   9    -0.255757755345E+04   -0.22915E-04   -0.27047E-04   200   0.311E-02
   1 F= -.25575776E+04 E0= -.25575775E+04  d E =-.885582E-04

  free  energy   TOTEN  =     -2557.57755345 eV
  energy  without entropy=    -2557.57746489  energy(sigma->0) =    -2557.57750917
```

It started from the perfect crystal's positions, slightly shaken. In 12 steps F fell by 3.88 eV, E0 ended at −2557.5775 eV, and the largest force ended at 0.038 eV/Å. Its electrons are even in number, and this run had no unpaired spins.

Its atoms are Mg 1 to 8, Al 9 to 15 and At 16 to 56. These are the relaxed atoms nearest to the defect, and any others that moved far.

| Atom | From the defect (Å) | Offset x, y, z (Å) | Moved (Å) |
|---|---|---|---|
| At16 (the defect's) | 0.00 | 0.00 0.00 0.00 | 0.77 |
| At27 | 2.96 | 1.02 0.53 2.73 | 0.71 |
| At54 | 2.96 | −0.65 −2.32 −1.72 | 0.43 |
| At28 | 3.26 | −0.66 2.72 −1.68 | 0.44 |
| At44 | 3.86 | 3.43 0.05 −1.76 | 0.34 |
| Al9 | 4.10 | −3.12 2.61 −0.52 | 0.25 |
| At53 | 4.29 | −3.04 −2.31 1.96 | 0.21 |
| At17 | 4.30 | −2.98 2.30 2.07 | 0.10 |
| At24 | 4.43 | −4.13 0.26 −1.60 | 0.14 |
| At43 | 4.49 | 0.68 −3.95 2.01 | 0.20 |
| Al12 | 4.98 | 4.42 2.21 −0.67 | 0.35 |
| At23 | 5.10 | 0.70 4.66 1.96 | 0.08 |
| At22 | 5.20 | 0.71 0.16 −5.15 | 0.04 |
| At33 | 5.28 | 4.35 −2.21 2.02 | 0.15 |
| At37 | 5.37 | 4.57 1.99 1.98 | 0.34 |

These pairs are much closer than any of their kind in the perfect crystal: At–At at 2.96 Å, At–At at 2.96 Å, At–At at 3.26 Å and At–At at 3.47 Å.

VASP's levels round the last filled one were these, in eV.

```
 k-point     1 :       0.2300   -0.2300    0.4580
  band No.  band energies     occupation
    156       1.8492      2.00000
    157       1.8582      2.00000
    158       1.8904      2.00000
    159       1.9528      2.00000
    160       2.0141      2.00000
    161       2.0470      1.99913
    162       2.1411      0.00087
    163       2.6017      0.00000
    164       3.7738      0.00000
    165       4.8284      0.00000
    166       4.9577      0.00000
    167       4.9777      0.00000
```

The mean potential at the atoms differs from the perfect cell's so that −0.059 eV is added to each, and the perfect cell's highest filled level, 2.488 eV, is taken away. The shares are from VASP's projections on the atoms.

| Band | Level (eV) | Filling | Atoms spanned | Largest shares |
|---|---|---|---|---|
| 161 | −0.50 | 1.00 | 27 | At44 6%, At46 6%, At32 5% |
| 162 | −0.41 | 0.00 | 12.8 | At37 15%, At27 11%, At47 11% |
| 164 | 1.23 | 0.00 | 3.7 | At16 37%, At27 29%, At54 21% |
| 165 | 2.28 | 0.00 | 14.9 | Al10 12%, At31 10%, At35 10% |

The orbital that holds the hole, or part of it, spans 12.8 atoms and lies near the valence band's edge, so the hole has gone to the band. From this start the defect doesn't localise that carrier, so this isn't counted as a charge state of its own. The carrier is taken as free, which leaves out any weaker binding.

##### Charge +1

VASP printed this energy after each step of the relaxation, in eV, and then these last iterations.

```
   1 F= -.25510754E+04 E0= -.25510754E+04  d E =-.236298E-20  mag=     1.0000
   1 F= -.25541793E+04 E0= -.25541793E+04  d E =-.255418E+04  mag=     1.0000
   2 F= -.25549462E+04 E0= -.25549462E+04  d E =-.255495E+04  mag=     1.0000
   3 F= -.25552236E+04 E0= -.25552236E+04  d E =-.255522E+04  mag=     1.0000
   4 F= -.25553535E+04 E0= -.25553535E+04  d E =-.255535E+04  mag=     1.0000
   5 F= -.25553926E+04 E0= -.25553926E+04  d E =-.255539E+04  mag=     1.0000
   6 F= -.25554181E+04 E0= -.25554181E+04  d E =-.255542E+04  mag=     1.0000
   7 F= -.25554216E+04 E0= -.25554216E+04  d E =-.255542E+04  mag=     1.0000
   8 F= -.25554270E+04 E0= -.25554270E+04  d E =-.255543E+04  mag=     1.0000
   9 F= -.25554291E+04 E0= -.25554291E+04  d E =-.255543E+04  mag=     1.0000
  10 F= -.25554303E+04 E0= -.25554303E+04  d E =-.255543E+04  mag=     1.0000
  11 F= -.25553756E+04 E0= -.25553756E+04  d E =-.255538E+04  mag=     1.0000
  12 F= -.25554312E+04 E0= -.25554312E+04  d E =-.255543E+04  mag=     1.0000
  13 F= -.25554325E+04 E0= -.25554325E+04  d E =-.255543E+04  mag=     1.0000
  14 F= -.25554314E+04 E0= -.25554314E+04  d E =-.255543E+04  mag=     1.0000
  15 F= -.25554324E+04 E0= -.25554324E+04  d E =-.255543E+04  mag=     1.0000
   1 F= -.25554321E+04 E0= -.25554321E+04  d E =-.135128E-10  mag=     1.0000

       N       E                     dE             d eps       ncg     rms          rms(c)
DAV:   1    -0.255543209150E+04   -0.25554E+04   -0.17484E-04   432   0.314E-02    0.205E-02
DAV:   2    -0.255543209322E+04   -0.17133E-05   -0.34286E-05   400   0.155E-02    0.259E-02
DAV:   3    -0.255543209384E+04   -0.62138E-06   -0.88741E-06   352   0.817E-03
   1 F= -.25554321E+04 E0= -.25554321E+04  d E =-.135128E-10  mag=     1.0000

  free  energy   TOTEN  =     -2555.43209384 eV
  energy  without entropy=    -2555.43209384  energy(sigma->0) =    -2555.43209384
```

It started from the perfect crystal's positions, slightly shaken. In 17 steps F fell by 4.36 eV, E0 ended at −2555.4321 eV, and the largest force ended at 0.042 eV/Å. The cell's moment is 1.00 μB.

Its atoms are Mg 1 to 8, Al 9 to 15 and At 16 to 56. These are the relaxed atoms nearest to the defect, and any others that moved far or hold much spin, with the moments that VASP found in their spheres.

| Atom | From the defect (Å) | Offset x, y, z (Å) | Moved (Å) | Moment (μB) |
|---|---|---|---|---|
| At16 (the defect's) | 0.00 | 0.00 0.00 0.00 | 0.79 | 0.01 |
| At27 | 2.94 | 1.00 0.44 2.73 | 0.68 | 0.10 |
| At54 | 2.96 | −0.58 −2.33 −1.73 | 0.39 | 0.02 |
| At28 | 3.26 | −0.64 2.69 −1.72 | 0.45 | 0.00 |
| At44 | 3.93 | 3.52 0.01 −1.74 | 0.38 | 0.02 |
| Al9 | 4.06 | −3.08 2.59 −0.53 | 0.24 | 0.00 |
| At53 | 4.18 | −2.99 −2.18 1.95 | 0.08 | 0.05 |
| At17 | 4.24 | −2.95 2.26 2.04 | 0.10 | 0.07 |
| At24 | 4.40 | −4.09 0.22 −1.58 | 0.13 | 0.00 |
| At43 | 4.54 | 0.74 −4.02 1.96 | 0.14 | 0.08 |
| Al12 | 4.98 | 4.42 2.21 −0.65 | 0.32 | 0.00 |
| At23 | 5.01 | 0.78 4.57 1.91 | 0.03 | 0.06 |
| At22 | 5.20 | 0.73 0.14 −5.15 | 0.04 | 0.00 |
| At33 | 5.31 | 4.45 −2.14 1.95 | 0.01 | 0.08 |
| At37 | 5.44 | 4.58 2.16 1.99 | 0.21 | 0.19 |
| At47 | 6.92 | −6.60 0.30 2.07 | 0.11 | 0.15 |

These pairs are much closer than any of their kind in the perfect crystal: At–At at 2.94 Å, At–At at 2.96 Å, At–At at 3.26 Å and At–At at 3.52 Å.

VASP's levels round the last filled one were these, in eV.

```
 spin component 1
 k-point     1 :       0.2300   -0.2300    0.4580
  band No.  band energies     occupation
    157       1.8788      1.00000
    158       1.9230      1.00000
    159       1.9895      1.00000
    160       2.0476      1.00000
    161       2.0964      1.00000
    162       2.1695      1.00000
    163       2.7445      0.00000
    164       3.8894      0.00000
    165       4.8609      0.00000
    166       5.0032      0.00000
    167       5.0178      0.00000
    168       5.2039      0.00000
 spin component 2
 k-point     1 :       0.2300   -0.2300    0.4580
  band No.  band energies     occupation
    156       1.8678      1.00000
    157       1.9296      1.00000
    158       1.9726      1.00000
    159       2.0298      1.00000
    160       2.0823      1.00000
    161       2.1709      1.00000
    162       2.3531      0.00000
    163       2.7598      0.00000
    164       3.9161      0.00000
    165       4.8660      0.00000
    166       5.0090      0.00000
    167       5.0233      0.00000
```

The mean potential at the atoms differs from the perfect cell's so that −0.069 eV is added to each, and the perfect cell's highest filled level, 2.488 eV, is taken away. The shares are from VASP's projections on the atoms.

| Spin | Band | Level (eV) | Filling | Atoms spanned | Largest shares |
|---|---|---|---|---|---|
| up | 162 | −0.39 | 1.00 | 14.1 | At27 12%, At37 12%, At54 9% |
| up | 163 | 0.19 | 0.00 | 5.1 | At16 31%, At28 19%, At54 19% |
| up | 164 | 1.33 | 0.00 | 3.7 | At16 38%, At27 30%, At54 20% |
| down | 161 | −0.39 | 1.00 | 13.3 | At44 15%, At16 12%, At17 9% |
| down | 162 | −0.20 | 0.00 | 8.9 | At37 21%, At47 16%, At27 11% |
| down | 163 | 0.20 | 0.00 | 5.2 | At16 31%, At54 19%, At28 18% |
| down | 164 | 1.36 | 0.00 | 3.6 | At16 37%, At27 30%, At54 20% |

The orbital that holds the hole, or part of it, spans 8.9 atoms and lies near the valence band's edge, so the hole has gone to the band. From this start the defect doesn't localise that carrier, so this isn't counted as a charge state of its own. The carrier is taken as free, which leaves out any weaker binding.

##### Charge 0

VASP printed this energy after each step of the relaxation, in eV, and then these last iterations.

```
   1 F= -.25527581E+04 E0= -.25527575E+04  d E =-.123166E-02
   1 F= -.25528833E+04 E0= -.25528833E+04  d E =-.255288E+04
   2 F= -.25529524E+04 E0= -.25529524E+04  d E =-.255295E+04
   3 F= -.25529753E+04 E0= -.25529753E+04  d E =-.255298E+04
   4 F= -.25530046E+04 E0= -.25530046E+04  d E =-.255300E+04
   5 F= -.25530101E+04 E0= -.25530101E+04  d E =-.255301E+04
   6 F= -.25530189E+04 E0= -.25530189E+04  d E =-.255302E+04
   7 F= -.25530168E+04 E0= -.25530168E+04  d E =-.255302E+04
   8 F= -.25530225E+04 E0= -.25530225E+04  d E =-.255302E+04
   9 F= -.25530136E+04 E0= -.25530136E+04  d E =-.255301E+04
  10 F= -.25530210E+04 E0= -.25530210E+04  d E =-.255302E+04
  11 F= -.25530147E+04 E0= -.25530147E+04  d E =-.255301E+04
  12 F= -.25530240E+04 E0= -.25530240E+04  d E =-.255302E+04
   1 F= -.25530240E+04 E0= -.25530240E+04  d E =-.787221E-12

       N       E                     dE             d eps       ncg     rms          rms(c)
DAV:   1    -0.255302394897E+04   -0.25530E+04   -0.14696E-04   200   0.326E-02    0.154E-02
DAV:   2    -0.255302395129E+04   -0.23197E-05   -0.33977E-05   176   0.146E-02    0.185E-02
DAV:   3    -0.255302395180E+04   -0.50993E-06   -0.80799E-06   176   0.760E-03
   1 F= -.25530240E+04 E0= -.25530240E+04  d E =-.787221E-12

  free  energy   TOTEN  =     -2553.02395180 eV
  energy  without entropy=    -2553.02395180  energy(sigma->0) =    -2553.02395180
```

It started from PET-MAD's structure, slightly shaken. In 14 steps F fell by 0.27 eV, E0 ended at −2553.0239 eV, and the largest force ended at 0.025 eV/Å. Its electrons are even in number, and this run had no unpaired spins.

Its atoms are Mg 1 to 8, Al 9 to 15 and At 16 to 56. These are the relaxed atoms nearest to the defect, and any others that moved far.

| Atom | From the defect (Å) | Offset x, y, z (Å) | Moved (Å) |
|---|---|---|---|
| At16 (the defect's) | 0.00 | 0.00 0.00 0.00 | 1.18 |
| At27 | 2.96 | 0.82 1.48 2.42 | 0.92 |
| At54 | 3.01 | −1.11 −1.52 −2.35 | 0.59 |
| At44 | 3.63 | 2.90 0.80 −2.02 | 0.20 |
| At53 | 3.96 | −3.33 −1.45 1.58 | 0.11 |
| At43 | 3.96 | 0.25 −3.58 1.68 | 0.27 |
| At28 | 4.04 | −0.99 3.30 −2.12 | 0.30 |
| At33 | 4.46 | 3.91 −1.43 1.59 | 0.17 |
| At17 | 4.66 | −3.20 2.96 1.66 | 0.20 |
| At18 | 4.67 | 2.61 −3.42 −1.81 | 0.29 |
| Al9 | 4.78 | −3.32 3.31 −0.93 | 0.22 |
| Al12 | 5.03 | 3.90 3.01 −0.99 | 0.31 |
| At24 | 5.04 | −4.56 0.95 −1.94 | 0.04 |
| At37 | 5.19 | 3.97 2.91 1.66 | 0.19 |
| At21 | 6.65 | 1.62 3.37 5.49 | 0.31 |

These pairs are much closer than any of their kind in the perfect crystal: At–At at 2.96 Å, At–At at 3.01 Å and At–At at 3.54 Å.

VASP's levels round the last filled one were these, in eV.

```
 k-point     1 :       0.2300   -0.2300    0.4580
  band No.  band energies     occupation
    157       1.9902      2.00000
    158       2.0612      2.00000
    159       2.1177      2.00000
    160       2.1972      2.00000
    161       2.3091      2.00000
    162       2.4081      2.00000
    163       2.6044      0.00000
    164       4.6153      0.00000
    165       4.8075      0.00000
    166       4.9832      0.00000
    167       4.9984      0.00000
    168       5.2091      0.00000
```

The mean potential at the atoms differs from the perfect cell's so that −0.061 eV is added to each, and the perfect cell's highest filled level, 2.488 eV, is taken away. The shares are from VASP's projections on the atoms.

| Band | Level (eV) | Filling | Atoms spanned | Largest shares |
|---|---|---|---|---|
| 162 | −0.14 | 1.00 | 8.8 | At16 20%, At27 15%, At28 15% |
| 163 | 0.05 | 0.00 | 7.5 | At27 22%, At16 21%, At37 15% |
| 164 | 2.07 | 0.00 | 4 | At16 38%, At27 24%, At54 22% |
| 165 | 2.26 | 0.00 | 13.7 | Al15 15%, At35 11%, At51 10% |

The orbital that holds the hole, or part of it, spans 7.5 atoms and lies near the valence band's edge, so the hole has gone to the band. From this start the defect doesn't localise that carrier, so this isn't counted as a charge state of its own. The carrier is taken as free, which leaves out any weaker binding.

##### Charge −1

VASP printed this energy after each step of the relaxation, in eV, and then these last iterations.

```
   1 F= -.25432276E+04 E0= -.25432276E+04  d E =-.193735E-21  mag=     1.0000
   1 F= -.25474667E+04 E0= -.25474667E+04  d E =-.254747E+04  mag=     1.0001
   2 F= -.25488539E+04 E0= -.25488539E+04  d E =-.254885E+04  mag=     1.0001
   3 F= -.25496413E+04 E0= -.25496413E+04  d E =-.254964E+04  mag=     0.9999
   4 F= -.25500630E+04 E0= -.25500630E+04  d E =-.255006E+04  mag=     0.9999
   5 F= -.25502453E+04 E0= -.25502453E+04  d E =-.255025E+04  mag=     1.0000
   6 F= -.25503025E+04 E0= -.25503025E+04  d E =-.255030E+04  mag=     0.9998
   7 F= -.25503293E+04 E0= -.25503293E+04  d E =-.255033E+04  mag=     0.9999
   8 F= -.25503476E+04 E0= -.25503476E+04  d E =-.255035E+04  mag=     1.0000
   9 F= -.25503667E+04 E0= -.25503667E+04  d E =-.255037E+04  mag=     1.0000
  10 F= -.25503816E+04 E0= -.25503816E+04  d E =-.255038E+04  mag=     0.9999
  11 F= -.25503913E+04 E0= -.25503913E+04  d E =-.255039E+04  mag=     0.9999
  12 F= -.25503993E+04 E0= -.25503993E+04  d E =-.255040E+04  mag=     1.0000
  13 F= -.25504061E+04 E0= -.25504061E+04  d E =-.255041E+04  mag=     1.0000
  14 F= -.25504098E+04 E0= -.25504098E+04  d E =-.255041E+04  mag=     1.0000
  15 F= -.25504121E+04 E0= -.25504121E+04  d E =-.255041E+04  mag=     1.0000
   1 F= -.25504134E+04 E0= -.25504134E+04  d E =-.688400E-13  mag=     1.0000

       N       E                     dE             d eps       ncg     rms          rms(c)
...
DAV:   2    -0.255044186764E+04    0.40383E-01   -0.24349E-01   720   0.101E+00    0.761E-01
DAV:   3    -0.255041905645E+04    0.22811E-01   -0.37779E-02   736   0.391E-01    0.477E-01
DAV:   4    -0.255041278312E+04    0.62733E-02   -0.34434E-02   736   0.346E-01    0.211E-01
DAV:   5    -0.255041358996E+04   -0.80685E-03   -0.82058E-03   768   0.149E-01    0.250E-01
DAV:   6    -0.255041345350E+04    0.13647E-03   -0.56527E-04   656   0.505E-02    0.169E-01
DAV:   7    -0.255041342657E+04    0.26926E-04   -0.83175E-05   400   0.221E-02
   1 F= -.25504134E+04 E0= -.25504134E+04  d E =-.688400E-13  mag=     1.0000

  free  energy   TOTEN  =     -2550.41342657 eV
  energy  without entropy=    -2550.41342657  energy(sigma->0) =    -2550.41342657
```

It started from the perfect crystal's positions, slightly shaken. In 17 steps F fell by 7.19 eV, E0 ended at −2550.4134 eV, and the largest force ended at 0.032 eV/Å. The cell's moment is 1.00 μB.

Its atoms are Mg 1 to 8, Al 9 to 15 and At 16 to 56. These are the relaxed atoms nearest to the defect, and any others that moved far or hold much spin, with the moments that VASP found in their spheres.

| Atom | From the defect (Å) | Offset x, y, z (Å) | Moved (Å) | Moment (μB) |
|---|---|---|---|---|
| At16 (the defect's) | 0.00 | 0.00 0.00 0.00 | 1.21 | 0.26 |
| At27 | 2.95 | 0.76 1.35 2.51 | 0.88 | 0.23 |
| At54 | 3.04 | −0.92 −1.45 −2.50 | 0.62 | 0.07 |
| At44 | 3.80 | 3.04 0.88 −2.10 | 0.24 | 0.07 |
| At53 | 3.92 | −3.28 −1.43 1.60 | 0.11 | 0.03 |
| At43 | 3.93 | 0.43 −3.53 1.67 | 0.21 | 0.02 |
| At28 | 4.02 | −0.85 3.31 −2.12 | 0.28 | 0.01 |
| At33 | 4.52 | 4.02 −1.36 1.54 | 0.11 | 0.00 |
| At17 | 4.63 | −3.15 2.97 1.63 | 0.18 | 0.01 |
| Al9 | 4.70 | −3.19 3.32 −0.94 | 0.25 | 0.00 |
| At18 | 4.75 | 2.77 −3.39 −1.85 | 0.23 | 0.00 |
| At24 | 4.92 | −4.42 0.96 −1.94 | 0.09 | 0.00 |
| Al12 | 5.14 | 4.03 3.04 −0.99 | 0.26 | 0.00 |
| At37 | 5.33 | 4.12 2.98 1.62 | 0.16 | 0.09 |

These pairs are much closer than any of their kind in the perfect crystal: At–At at 2.95 Å and At–At at 3.04 Å.

VASP's levels round the last filled one were these, in eV.

```
 spin component 1
 k-point     1 :       0.2300   -0.2300    0.4580
  band No.  band energies     occupation
    158       2.1697      1.00000
    159       2.2676      1.00000
    160       2.3175      1.00000
    161       2.4644      1.00000
    162       2.5964      1.00000
    163       2.6529      1.00000
    164       4.7795      0.00000
    165       4.9118      0.00000
    166       4.9844      0.00000
    167       5.0175      0.00000
    168       5.2031      0.00000
    169       5.3918      0.00000
 spin component 2
 k-point     1 :       0.2300   -0.2300    0.4580
  band No.  band energies     occupation
    157       2.1754      1.00000
    158       2.2255      1.00000
    159       2.3113      1.00000
    160       2.3747      1.00000
    161       2.5273      1.00000
    162       2.6907      1.00000
    163       3.0062      0.00000
    164       4.7965      0.00000
    165       4.9583      0.00000
    166       5.0118      0.00000
    167       5.0405      0.00000
    168       5.2071      0.00000
```

The mean potential at the atoms differs from the perfect cell's so that −0.057 eV is added to each, and the perfect cell's highest filled level, 2.488 eV, is taken away. The shares are from VASP's projections on the atoms.

| Spin | Band | Level (eV) | Filling | Atoms spanned | Largest shares |
|---|---|---|---|---|---|
| up | 163 | 0.11 | 1.00 | 9.1 | At16 20%, At27 17%, At54 13% |
| up | 164 | 2.23 | 0.00 | 17.9 | At16 11%, At51 8%, Al15 8% |
| down | 162 | 0.15 | 1.00 | 7 | At16 25%, At27 22%, At54 11% |
| down | 163 | 0.46 | 0.00 | 5.4 | At16 30%, At27 26%, At37 10% |
| down | 164 | 2.25 | 0.00 | 17.5 | Al15 10%, At51 10%, Al13 8% |

VASP's potentials at the atoms were these, in eV.

```
       1 -43.1164       2 -43.1225       3 -43.1082       4 -43.1620       5 -43.0872
       6 -43.1666       7 -43.1426       8 -43.1479       9 -80.9367      10 -81.5922
      11 -81.5716      12 -81.0446      13 -81.5686      14 -81.1815      15 -81.6502
      16 -94.8343      17 -93.6733      18 -93.8939      19 -94.6742      20 -94.6604
      21 -94.5258      22 -94.6276      23 -94.0749      24 -94.7966      25 -94.4937
      26 -94.6137      27 -94.1867      28 -93.8231      29 -94.6808      30 -94.6865
      31 -95.3017      32 -94.6540      33 -94.0534      34 -94.0083      35 -95.3339
      36 -94.6100      37 -93.9563      38 -93.9318      39 -94.6697      40 -94.6800
      41 -94.4083      42 -94.6440      43 -94.1190      44 -94.0351      45 -94.4258
      46 -94.6357      47 -93.8204      48 -94.8669      49 -94.6955      50 -94.6938
      51 -95.3459      52 -94.6593      53 -94.1922      54 -93.7114      55 -95.3019
      56 -94.6447
```

The point-charge model gives +0.188 eV for the images. Beyond 5.72 Å the 38 far atoms' potentials differ from the model's by −0.080 V, with a scatter of 0.086 V. So E_corr = 0.188 − (−1)(−0.080) = +0.108 eV.

E_defect − E_perfect = −2550.4134 − (−2503.1048) = −47.309 eV.

With the second sampling of k the same atoms gave this.

```
   1 F= -.25503618E+04 E0= -.25503618E+04  d E =-.113229E-16  mag=     1.0000
```

There the difference is −2550.3618 − (−2503.0579) = −47.304 eV. The error bar is √(0.005² + 0.086² + 0.001²), which is rounded to 0.09 eV.

Against the pure elements, with E_F = 0, E_f = −47.309 + (0.108) + (−6.666) − (−59.500) + (−1)(2.164) = 3.47 ± 0.09 eV. It becomes 3.47 + (−1.93) − (0.01) = 1.53 eV when At-rich and 3.47 + (0.01) − (−0.63) = 4.12 eV when At-poor.

##### Charge −2

VASP printed this energy after each step of the relaxation, in eV, and then these last iterations.

```
   1 F= -.25382616E+04 E0= -.25382593E+04  d E =-.467886E-02
   1 F= -.25427941E+04 E0= -.25427929E+04  d E =-.254279E+04
   2 F= -.25447297E+04 E0= -.25447297E+04  d E =-.254473E+04
   3 F= -.25459753E+04 E0= -.25459753E+04  d E =-.254598E+04
   4 F= -.25467126E+04 E0= -.25467126E+04  d E =-.254671E+04
   5 F= -.25471269E+04 E0= -.25471269E+04  d E =-.254713E+04
   6 F= -.25472415E+04 E0= -.25472415E+04  d E =-.254724E+04
   7 F= -.25472815E+04 E0= -.25472815E+04  d E =-.254728E+04
   8 F= -.25472976E+04 E0= -.25472976E+04  d E =-.254730E+04
   9 F= -.25473087E+04 E0= -.25473087E+04  d E =-.254731E+04
  10 F= -.25473143E+04 E0= -.25473143E+04  d E =-.254731E+04
  11 F= -.25472941E+04 E0= -.25472941E+04  d E =-.254729E+04
  12 F= -.25473224E+04 E0= -.25473224E+04  d E =-.254732E+04
  13 F= -.25473270E+04 E0= -.25473270E+04  d E =-.254733E+04
  14 F= -.25473243E+04 E0= -.25473243E+04  d E =-.254732E+04
  15 F= -.25473322E+04 E0= -.25473322E+04  d E =-.254733E+04
  16 F= -.25473284E+04 E0= -.25473284E+04  d E =-.254733E+04
  17 F= -.25473344E+04 E0= -.25473344E+04  d E =-.254733E+04
  18 F= -.25473070E+04 E0= -.25473070E+04  d E =-.254731E+04
  19 F= -.25473355E+04 E0= -.25473355E+04  d E =-.254734E+04
   1 F= -.25473362E+04 E0= -.25473362E+04  d E =-.343377E-12

       N       E                     dE             d eps       ncg     rms          rms(c)
DAV:   1    -0.254733621174E+04   -0.25473E+04   -0.70571E-05   176   0.209E-02    0.101E-02
DAV:   2    -0.254733621308E+04   -0.13324E-05   -0.15557E-05   176   0.973E-03    0.132E-02
DAV:   3    -0.254733621345E+04   -0.37669E-06   -0.40727E-06   176   0.511E-03
   1 F= -.25473362E+04 E0= -.25473362E+04  d E =-.343377E-12

  free  energy   TOTEN  =     -2547.33621345 eV
  energy  without entropy=    -2547.33621345  energy(sigma->0) =    -2547.33621345
```

It started from the perfect crystal's positions, slightly shaken. In 21 steps F fell by 9.07 eV, E0 ended at −2547.3362 eV, and the largest force ended at 0.055 eV/Å. Its electrons are even in number, and this run had no unpaired spins.

Its atoms are Mg 1 to 8, Al 9 to 15 and At 16 to 56. These are the relaxed atoms nearest to the defect, and any others that moved far.

| Atom | From the defect (Å) | Offset x, y, z (Å) | Moved (Å) |
|---|---|---|---|
| At16 (the defect's) | 0.00 | 0.00 0.00 0.00 | 1.22 |
| At27 | 2.98 | 0.60 1.13 2.69 | 0.89 |
| At54 | 3.08 | −0.67 −1.35 −2.68 | 0.78 |
| At43 | 3.90 | 0.51 −3.45 1.76 | 0.20 |
| At53 | 3.91 | −3.22 −1.38 1.73 | 0.16 |
| At44 | 3.98 | 3.20 0.97 −2.15 | 0.35 |
| At28 | 4.04 | −0.72 3.39 −2.07 | 0.32 |
| At33 | 4.57 | 4.10 −1.31 1.56 | 0.13 |
| At17 | 4.64 | −3.10 3.04 1.65 | 0.17 |
| Al9 | 4.66 | −3.07 3.39 −0.91 | 0.31 |
| At18 | 4.77 | 2.88 −3.33 −1.82 | 0.21 |
| At24 | 4.77 | −4.27 0.99 −1.88 | 0.15 |
| Al12 | 5.25 | 4.14 3.08 −0.94 | 0.24 |
| At37 | 5.42 | 4.20 3.00 1.64 | 0.17 |
| At55 | 5.98 | 1.81 −1.46 5.51 | 0.33 |
| At25 | 6.05 | −2.26 0.92 5.54 | 0.34 |

These pairs are much closer than any of their kind in the perfect crystal: At–At at 2.98 Å and At–At at 3.08 Å.

VASP's levels round the last filled one were these, in eV.

```
 k-point     1 :       0.2300   -0.2300    0.4580
  band No.  band energies     occupation
    158       2.4426      2.00000
    159       2.4912      2.00000
    160       2.5268      2.00000
    161       2.6751      2.00000
    162       3.0344      2.00000
    163       3.1892      2.00000
    164       4.7927      0.00000
    165       4.9501      0.00000
    166       5.0277      0.00000
    167       5.1350      0.00000
    168       5.2302      0.00000
    169       5.3309      0.00000
```

The mean potential at the atoms differs from the perfect cell's so that −0.039 eV is added to each, and the perfect cell's highest filled level, 2.488 eV, is taken away. The shares are from VASP's projections on the atoms.

| Band | Level (eV) | Filling | Atoms spanned | Largest shares |
|---|---|---|---|---|
| 161 | 0.15 | 1.00 | 10.7 | At27 14%, At17 13%, At37 12% |
| 162 | 0.51 | 1.00 | 4.3 | At16 34%, At27 30%, At54 13% |
| 163 | 0.66 | 1.00 | 4.2 | At16 39%, At27 25%, At54 12% |
| 164 | 2.27 | 0.00 | 16.8 | At51 10%, Al13 9%, At55 9% |

VASP's potentials at the atoms were these, in eV.

```
       1 -43.2273       2 -43.2717       3 -43.2672       4 -43.3343       5 -43.2251
       6 -43.3495       7 -43.3084       8 -43.3258       9 -80.9220      10 -81.5710
      11 -81.6000      12 -80.8959      13 -81.5324      14 -81.1855      15 -81.5758
      16 -93.7594      17 -93.6234      18 -93.8951      19 -94.8240      20 -94.8227
      21 -94.4802      22 -94.7790      23 -94.0281      24 -94.8107      25 -94.4312
      26 -94.7858      27 -93.2392      28 -93.7962      29 -94.8640      30 -94.8659
      31 -95.3120      32 -94.8219      33 -94.0461      34 -94.0216      35 -95.3022
      36 -94.7688      37 -93.5986      38 -93.8552      39 -94.8365      40 -94.8519
      41 -94.4484      42 -94.8101      43 -94.0163      44 -93.7561      45 -94.4765
      46 -94.7810      47 -93.7997      48 -94.8073      49 -94.8566      50 -94.8694
      51 -95.3508      52 -94.8138      53 -94.0393      54 -93.2190      55 -95.3093
      56 -94.8009
```

The point-charge model gives +0.752 eV for the images. Beyond 5.72 Å the 38 far atoms' potentials differ from the model's by −0.103 V, with a scatter of 0.066 V. So E_corr = 0.752 − (−2)(−0.103) = +0.545 eV.

E_defect − E_perfect = −2547.3362 − (−2503.1048) = −44.231 eV.

With the second sampling of k the same atoms gave this.

```
   1 F= -.25472859E+04 E0= -.25472859E+04  d E =-.901840E-14
```

There the difference is −2547.2859 − (−2503.0579) = −44.228 eV. The error bar is √(0.003² + 0.131² + 0.001²), which is rounded to 0.13 eV.

Against the pure elements, with E_F = 0, E_f = −44.231 + (0.545) + (−6.666) − (−59.500) + (−2)(2.164) = 4.82 ± 0.13 eV. It becomes 4.82 + (−1.93) − (0.01) = 2.88 eV when At-rich and 4.82 + (0.01) − (−0.63) = 5.47 eV when At-poor.

##### Its transition levels

Its lowest states cross where E_F = (4.82 − (3.47))/1 = 1.35 eV, from −1 to −2.

### Self-trapping

A carrier can trap itself in the perfect crystal, if the ions' relaxation pays for its confinement. To test that, it's added to the perfect supercell and started on one ion of the kind that makes up its band's edge, which needn't be the best site.

#### An added hole

VASP printed this energy after each step of the relaxation, in eV, and then these last iterations.

```
   1 F= -.25053777E+04 E0= -.25053777E+04  d E =-.333038E-11  mag=     1.0000
   1 F= -.25054673E+04 E0= -.25054673E+04  d E =-.250547E+04  mag=     1.0000
   2 F= -.25054765E+04 E0= -.25054765E+04  d E =-.250548E+04  mag=     1.0000
   3 F= -.25054810E+04 E0= -.25054810E+04  d E =-.250548E+04  mag=     0.9999
   1 F= -.25054855E+04 E0= -.25054855E+04  d E =-.347932E-13  mag=     1.0000

       N       E                     dE             d eps       ncg     rms          rms(c)
...
DAV:   2    -0.250561606519E+04    0.12594E+00   -0.10755E+00   696   0.211E+00    0.167E+00
DAV:   3    -0.250551906906E+04    0.96996E-01   -0.12012E-01   720   0.779E-01    0.112E+00
DAV:   4    -0.250548140307E+04    0.37666E-01   -0.18442E-01   720   0.886E-01    0.521E-01
DAV:   5    -0.250548605256E+04   -0.46495E-02   -0.59661E-02   736   0.419E-01    0.673E-01
DAV:   6    -0.250548553121E+04    0.52135E-03   -0.44813E-03   720   0.137E-01    0.504E-01
DAV:   7    -0.250548549500E+04    0.36207E-04   -0.35152E-04   488   0.500E-02
   1 F= -.25054855E+04 E0= -.25054855E+04  d E =-.347932E-13  mag=     1.0000

  free  energy   TOTEN  =     -2505.48549500 eV
  energy  without entropy=    -2505.48549500  energy(sigma->0) =    -2505.48549500
```

It started from the perfect crystal's positions, with the bonds round one or two ions bent to hold the extra charge, slightly shaken. In 5 steps F fell by 0.11 eV, E0 ended at −2505.4855 eV, and the largest force ended at 0.038 eV/Å. The cell's moment is 1.00 μB.

Its atoms are Mg 1 to 8, Al 9 to 16 and At 17 to 56. None ended more than 0.08 Å from its place in the perfect crystal.

VASP's levels round the last filled one were these, in eV.

```
 spin component 1
 k-point     1 :       0.2300   -0.2300    0.4580
  band No.  band energies     occupation
    155       1.7169      1.00000
    156       1.7739      1.00000
    157       1.7948      1.00000
    158       1.8331      1.00000
    159       1.9538      1.00000
    160       2.0809      1.00000
    161       4.7816      0.00000
    162       4.9061      0.00000
    163       4.9184      0.00000
    164       4.9309      0.00000
    165       5.0840      0.00000
    166       5.0871      0.00000
 spin component 2
 k-point     1 :       0.2300   -0.2300    0.4580
  band No.  band energies     occupation
    154       1.8034      1.00000
    155       1.8113      1.00000
    156       1.8327      1.00000
    157       1.8461      1.00000
    158       1.8616      1.00000
    159       1.9831      1.00000
    160       2.2954      0.00000
    161       4.7876      0.00000
    162       4.9137      0.00000
    163       4.9256      0.00000
    164       4.9384      0.00000
    165       5.0922      0.00000
```

The mean potential at the atoms differs from the perfect cell's so that +0.012 eV is added to each, and the perfect cell's highest filled level, 2.488 eV, is taken away. The shares are from VASP's projections on the atoms.

| Spin | Band | Level (eV) | Filling | Atoms spanned | Largest shares |
|---|---|---|---|---|---|
| up | 160 | −0.40 | 1.00 | 9.7 | At27 11%, At23 11%, At33 11% |
| up | 161 | 2.31 | 0.00 | 28 | At28 6%, At24 6%, At44 6% |
| down | 159 | −0.49 | 1.00 | 11.7 | At23 11%, At27 10%, At33 10% |
| down | 160 | −0.18 | 0.00 | 9.2 | At23 12%, At33 12%, At53 12% |

The orbital that holds the hole, or part of it, spans 9.2 atoms and lies near the valence band's edge, so the hole has gone to the band. It didn't trap itself from this one start, though another start might find a trapped state.

#### An added electron

VASP printed this energy after each step of the relaxation, in eV, and then these last iterations.

```
   1 F= -.24981144E+04 E0= -.24981144E+04  d E =-.851234E-04  mag=     1.0014
   1 F= -.24982576E+04 E0= -.24982576E+04  d E =-.249826E+04  mag=     1.0000
   2 F= -.24982677E+04 E0= -.24982677E+04  d E =-.249827E+04  mag=     1.0000
   3 F= -.24982710E+04 E0= -.24982710E+04  d E =-.249827E+04  mag=     1.0000
   4 F= -.24982809E+04 E0= -.24982809E+04  d E =-.249828E+04  mag=     1.0000
   5 F= -.24980870E+04 E0= -.24980870E+04  d E =-.249809E+04  mag=     1.0000
   6 F= -.24982900E+04 E0= -.24982900E+04  d E =-.249829E+04  mag=     1.0000
   7 F= -.24982389E+04 E0= -.24982389E+04  d E =-.249824E+04  mag=     1.0000
   8 F= -.24983322E+04 E0= -.24983322E+04  d E =-.249833E+04  mag=     0.9999
   9 F= -.24983703E+04 E0= -.24983703E+04  d E =-.249837E+04  mag=     1.0000
  10 F= -.24984097E+04 E0= -.24984097E+04  d E =-.249841E+04  mag=     1.0000
  11 F= -.24984623E+04 E0= -.24984623E+04  d E =-.249846E+04  mag=     1.0000
  12 F= -.24984821E+04 E0= -.24984821E+04  d E =-.249848E+04  mag=     1.0000
  13 F= -.24984856E+04 E0= -.24984856E+04  d E =-.249849E+04  mag=     1.0000
  14 F= -.24984880E+04 E0= -.24984880E+04  d E =-.249849E+04  mag=     1.0000
   1 F= -.24984896E+04 E0= -.24984896E+04  d E =-.198754E-20  mag=     1.0000

       N       E                     dE             d eps       ncg     rms          rms(c)
...
DAV:   2    -0.249854677699E+04    0.81644E-01   -0.47682E-01   736   0.136E+00    0.108E+00
DAV:   3    -0.249850122506E+04    0.45552E-01   -0.74207E-02   752   0.525E-01    0.701E-01
DAV:   4    -0.249848825802E+04    0.12967E-01   -0.74186E-02   736   0.493E-01    0.296E-01
DAV:   5    -0.249848984095E+04   -0.15829E-02   -0.17274E-02   744   0.214E-01    0.402E-01
DAV:   6    -0.249848965001E+04    0.19093E-03   -0.11188E-03   728   0.682E-02    0.286E-01
DAV:   7    -0.249848960940E+04    0.40618E-04   -0.13674E-04   424   0.272E-02
   1 F= -.24984896E+04 E0= -.24984896E+04  d E =-.198754E-20  mag=     1.0000

  free  energy   TOTEN  =     -2498.48960940 eV
  energy  without entropy=    -2498.48960940  energy(sigma->0) =    -2498.48960940
```

It started from the perfect crystal's positions, with the bonds round one or two ions bent to hold the extra charge, slightly shaken. In 16 steps F fell by 0.38 eV, E0 ended at −2498.4896 eV, and the largest force ended at 0.026 eV/Å. The cell's moment is 1.00 μB.

Its atoms are Mg 1 to 8, Al 9 to 16 and At 17 to 56. These are the relaxed atoms nearest to the carrier, which is placed at the centre of the change in the moments, and any others that moved far or hold much spin, with the moments that VASP found in their spheres.

| Atom | From the carrier (Å) | Offset x, y, z (Å) | Moved (Å) | Moment (μB) |
|---|---|---|---|---|
| Al13 | 0.23 | −0.20 −0.11 −0.03 | 0.14 | 0.20 |
| At37 | 2.63 | −0.33 −0.14 2.61 | 0.14 | 0.09 |
| At38 | 2.75 | −1.53 1.99 −1.13 | 0.13 | 0.07 |
| At48 | 2.96 | 2.70 0.05 −1.21 | 0.52 | 0.09 |
| At44 | 3.22 | −1.61 −2.54 −1.16 | 0.26 | 0.05 |
| Al15 | 4.12 | 3.45 −2.25 −0.07 | 0.20 | 0.00 |
| At43 | 4.68 | 3.44 2.11 2.38 | 0.04 | 0.00 |
| At46 | 4.70 | −0.23 −0.18 −4.69 | 0.05 | 0.00 |
| At54 | 4.73 | 2.08 4.10 −1.09 | 0.27 | 0.02 |
| At53 | 4.78 | −0.28 4.13 2.38 | 0.06 | 0.00 |
| At47 | 4.80 | 3.43 −2.23 2.51 | 0.08 | 0.00 |
| Al11 | 4.80 | −4.04 −2.60 −0.04 | 0.21 | 0.01 |
| At34 | 5.04 | 2.30 −4.33 −1.16 | 0.14 | 0.00 |
| At23 | 5.07 | −3.96 2.13 2.34 | 0.06 | 0.00 |

VASP's levels round the last filled one were these, in eV.

```
 spin component 1
 k-point     1 :       0.2300   -0.2300    0.4580
  band No.  band energies     occupation
    156       2.1224      1.00000
    157       2.2130      1.00000
    158       2.2332      1.00000
    159       2.4157      1.00000
    160       2.6088      1.00000
    161       4.1811      1.00000
    162       4.8357      0.00000
    163       4.9958      0.00000
    164       5.0045      0.00000
    165       5.1530      0.00000
    166       5.2643      0.00000
    167       5.3623      0.00000
 spin component 2
 k-point     1 :       0.2300   -0.2300    0.4580
  band No.  band energies     occupation
    155       2.0908      1.00000
    156       2.1339      1.00000
    157       2.2190      1.00000
    158       2.2448      1.00000
    159       2.4410      1.00000
    160       2.6274      1.00000
    161       4.8324      0.00000
    162       4.9810      0.00000
    163       5.0016      0.00000
    164       5.1322      0.00000
    165       5.1902      0.00000
    166       5.2839      0.00000
```

The mean potential at the atoms differs from the perfect cell's so that −0.017 eV is added to each, and the perfect cell's highest filled level, 2.488 eV, is taken away. The shares are from VASP's projections on the atoms.

| Spin | Band | Level (eV) | Filling | Atoms spanned | Largest shares |
|---|---|---|---|---|---|
| up | 160 | 0.10 | 1.00 | 7.4 | At37 25%, At27 13%, At47 13% |
| up | 161 | 1.68 | 1.00 | 5.8 | Al13 27%, At48 19%, At37 15% |
| up | 162 | 2.33 | 0.00 | 17 | At51 9%, At35 8%, Al14 8% |
| down | 160 | 0.12 | 1.00 | 6.8 | At37 28%, At47 13%, At27 12% |
| down | 161 | 2.33 | 0.00 | 17.1 | At51 9%, At35 8%, At55 8% |

VASP's potentials at the atoms were these, in eV.

```
       1 -43.2287       2 -43.2356       3 -43.2178       4 -43.2178       5 -43.2120
       6 -43.2341       7 -43.2366       8 -43.2315       9 -81.3511      10 -81.5733
      11 -81.1632      12 -81.5593      13 -80.2644      14 -81.5787      15 -81.1747
      16 -81.5664      17 -93.9330      18 -94.1894      19 -94.7398      20 -94.7560
      21 -94.4169      22 -94.7340      23 -94.0419      24 -95.0273      25 -94.4380
      26 -94.7214      27 -93.8161      28 -95.0180      29 -94.7457      30 -94.7535
      31 -95.3069      32 -94.7353      33 -94.0349      34 -94.1013      35 -95.3171
      36 -94.7206      37 -93.4141      38 -93.7391      39 -94.7569      40 -94.7665
      41 -94.4338      42 -94.7265      43 -94.0456      44 -94.5311      45 -94.4104
      46 -94.7114      47 -93.7947      48 -94.4344      49 -94.7645      50 -94.7524
      51 -95.3095      52 -94.7371      53 -94.0320      54 -94.1247      55 -95.3129
      56 -94.7295
```

The point-charge model gives +0.188 eV for the images. Beyond 5.72 Å the 39 far atoms' potentials differ from the model's by −0.004 V, with a scatter of 0.043 V. So E_corr = 0.188 − (−1)(−0.004) = +0.183 eV.

E_defect − E_perfect = −2498.4896 − (−2503.1048) = 4.615 eV.

With the second sampling of k the same atoms gave this.

```
   1 F= -.24984073E+04 E0= -.24984073E+04  d E =-.176487E-13  mag=     1.0000
```

There the difference is −2498.4073 − (−2503.0579) = 4.651 eV. The error bar is √(0.035² + 0.043² + 0.001²), which is rounded to 0.06 eV.

Against a free electron at the band's edge its energy is 4.615 + 0.183 + (−1)(4.335) = +0.46 ± 0.06 eV, or +0.45 eV with the edge of r²SCAN+rVV10. A negative value means that it traps itself.

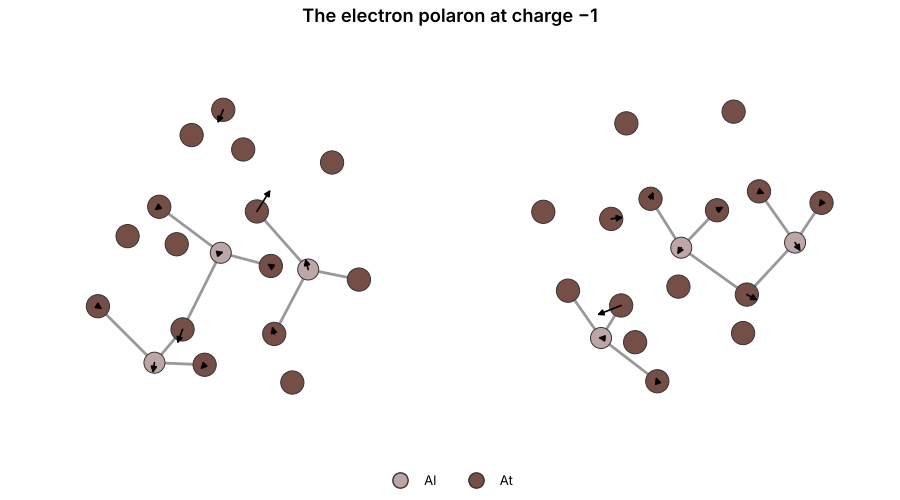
The relaxed atoms within 6.3 Å of the electron polaron at charge −1, in two views. An arrow starts at an atom's new place and shows the move that brought it there, 2 times enlarged, where that is over 0.1 Å.

### All the formation energies

| Defect | Charge | At-rich (eV) | At-poor (eV) | Error bar (eV) |
|---|---|---|---|---|
| Mg vacancy | −2 | 2.30 | 3.59 | 0.26 |
| Mg interstitial | +2 | 1.09 | −0.21 | 0.27 |
| Mg interstitial | +1 | 2.73 | 1.43 | 0.23 |
| Mg interstitial | 0 | 3.14 | 1.84 | 0.05 |
| Mg-on-Al antisite | −1 | 1.24 | 1.89 | 0.06 |
| Al vacancy | −1 | 1.25 | 3.19 | 0.07 |
| Al vacancy | −2 | 1.82 | 3.77 | 0.70 |
| Al vacancy | −3 | 3.09 | 5.03 | 1.25 |
| Al interstitial | +3 | 2.32 | 0.38 | 0.69 |
| Al interstitial | +2 | 2.46 | 0.52 | 0.32 |
| Al interstitial | +1 | 2.76 | 0.82 | 0.08 |
| Al-on-Mg antisite | +1 | 0.38 | −0.27 | 0.07 |
| Al-on-Mg antisite | 0 | 1.52 | 0.88 | 0.02 |
| Al-on-Mg antisite | −1 | 3.42 | 2.77 | 0.08 |
| Al-on-At antisite | 0 | 4.34 | 1.75 | 0.01 |
| Al-on-At antisite | −1 | 6.53 | 3.93 | 0.11 |
| Al-on-At antisite | −2 | 8.50 | 5.91 | 0.46 |
| Al-on-At antisite | −3 | 11.37 | 8.78 | 0.97 |
| Al-on-At antisite | −4 | 14.73 | 12.14 | 1.74 |
| At vacancy | +1 | 1.06 | 0.42 | 0.15 |
| At vacancy | 0 | 3.12 | 2.47 | 0.01 |
| At vacancy | −1 | 5.00 | 4.35 | 0.20 |
| At interstitial | +1 | 1.04 | 1.69 | 0.11 |
| At interstitial | 0 | 1.72 | 2.37 | 0.01 |
| At interstitial | −1 | 2.35 | 3.00 | 0.18 |
| At-on-Al antisite | −1 | 1.53 | 4.12 | 0.09 |
| At-on-Al antisite | −2 | 2.88 | 5.47 | 0.13 |

These are for a Fermi level at the valence band's top, and each grows by its charge times the Fermi level.

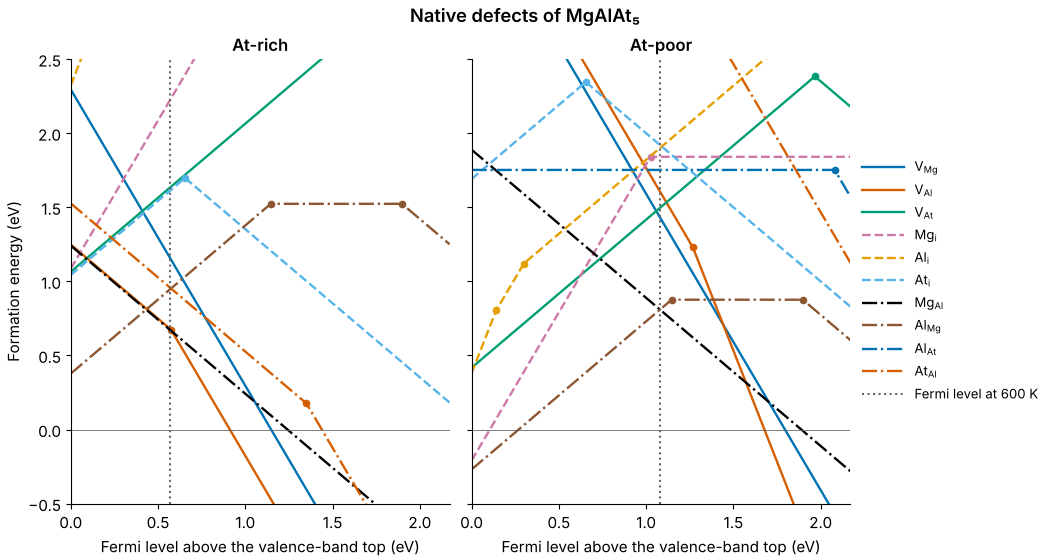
Each defect's formation energy against the Fermi level, in the lowest of the charge states that gave an energy, under At-rich and At-poor conditions. A line's slope is the charge, and a dot is a transition level. Vacancies (V) are solid, interstitials (i) dashed and antisites dash-dotted. The dotted line is the Fermi level at which the undoped crystal is neutral at 600 K. Lines above 2.5 eV or below −0.5 eV are cut off.

| Defect | Transition levels (eV above the valence band's top) |
|---|---|
| Mg vacancy | −2 throughout, of the charges tried |
| Mg interstitial | (+2/0) at 1.03 ± 0.14 |
| Mg-on-Al antisite | −1 throughout, of the charges tried |
| Al vacancy | (−1/−2) at 0.57 ± 0.70; (−2/−3) at 1.27 ± 1.43 |
| Al interstitial | (+3/+2) at 0.14 ± 0.76; (+2/+1) at 0.30 ± 0.33 |
| Al-on-Mg antisite | (+1/0) at 1.15 ± 0.07; (0/−1) at 1.90 ± 0.07 |
| Al-on-At antisite | (0/−2) at 2.08 ± 0.23 |
| At vacancy | (+1/−1) at 1.97 ± 0.12 |
| At interstitial | (+1/−1) at 0.65 ± 0.11 |
| At-on-Al antisite | (−1/−2) at 1.35 ± 0.16 |

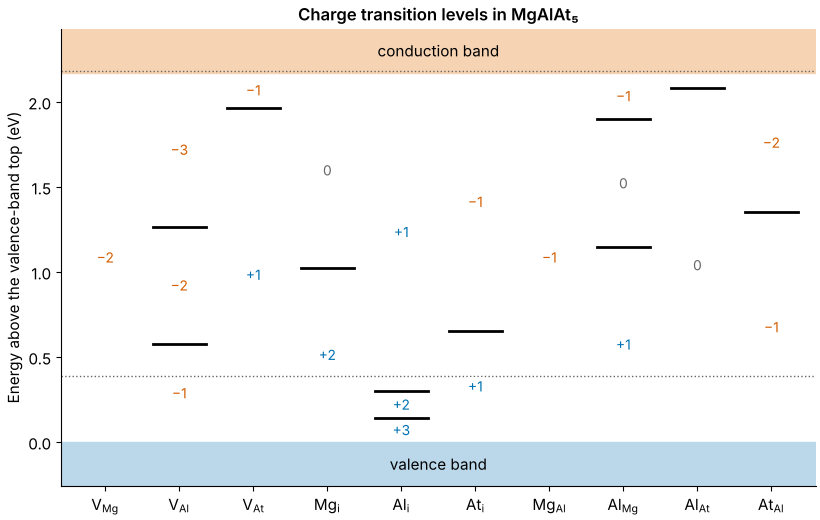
Each defect's transition levels in the gap, as black bars, with the charge that it takes for a Fermi level between them. Only some charges were tried, so a level can be missing, most of all for a dear defect. A defect without a bar keeps one of those charges across the gap, and a range too narrow for a label has none. No error bars are drawn, though for 1 of these levels they exceed 1 eV. The band edges are HSE06's, and the dotted lines are those of r²SCAN+rVV10.

### Disorder that keeps the composition

A set of defects that changes neither the composition nor the charge has an energy that depends on no chemical potential or band edge. Its members are far apart, and take the cheapest of their calculated charges that cancel, one for each kind. Where a charge gave no energy, that can force unlikely ones, and the sum is only an upper bound. In its error bar their changes with k add with their signs.

| Set | Defects | Their E_f against the pure elements (eV) | Sum (eV) | For each defect (eV) |
|---|---|---|---|---|
| Mg–Al exchange | Mg-on-Al antisite at −1, Al-on-Mg antisite at +1 | (0.34) + (1.28) | 1.62 ± 0.09 | 0.81 |
| Schottky set | Al vacancy at −3, 5 × At vacancy at +1, Mg vacancy at −2 | (5.02) + 5 × (1.05) + (5.13), with 7 atoms returned to the crystal at −0.670 each | 10.71 ± 1.48 | 1.53 |
| Mg Frenkel pair | Mg vacancy at −2, Mg interstitial at +2 | (5.13) + (−1.75) | 3.38 ± 0.38 | 1.69 |
| At Frenkel pair | At vacancy at +1, At interstitial at −1 | (1.05) + (2.37) | 3.42 ± 0.24 | 1.71 |
| Al Frenkel pair | Al vacancy at −1, Al interstitial at +1 | (3.18) + (0.84) | 4.01 ± 0.11 | 2.01 |

### A larger supercell

The error bars leave out the supercell's size, so the leading defects were relaxed again in 112 atoms, a cell with edges of 17.16, 17.16 and 18.06 Å. Only the directions in which it grew are tested. Each started from the smaller cell's displacements, with the k-point (0.188, −0.188, −0.208).

VASP's last iterations for it, and its energy in eV, were these.

```
       N       E                     dE             d eps       ncg     rms          rms(c)
DAV:   1    -0.500605635441E+04   -0.50061E+04   -0.46354E-04   368   0.336E-02    0.184E-02
DAV:   2    -0.500605636012E+04   -0.57078E-05   -0.69398E-05   368   0.144E-02    0.266E-02
DAV:   3    -0.500605636175E+04   -0.16315E-05   -0.18015E-05   368   0.685E-03
   1 F= -.50060564E+04 E0= -.50060564E+04  d E =-.179835E-15

  free  energy   TOTEN  =     -5006.05636175 eV
  energy  without entropy=    -5006.05636175  energy(sigma->0) =    -5006.05636175
```

It printed this electrostatic potential at each atom, as an electron's energy in eV. Its atoms are Mg 1 to 16, Al 17 to 32 and At 33 to 112.

```
       1 -43.0447       2 -43.0804       3 -43.0616       4 -43.0625       5 -43.0447
       6 -43.0803       7 -43.0616       8 -43.0626       9 -43.0447      10 -43.0804
      11 -43.0616      12 -43.0626      13 -43.0447      14 -43.0805      15 -43.0616
      16 -43.0625      17 -81.4946      18 -81.4908      19 -81.4928      20 -81.4893
      21 -81.4946      22 -81.4907      23 -81.4929      24 -81.4892      25 -81.4946
      26 -81.4907      27 -81.4929      28 -81.4892      29 -81.4946      30 -81.4907
      31 -81.4929      32 -81.4892      33 -94.0031      34 -94.3175      35 -94.5650
      36 -94.5791      37 -94.3128      38 -94.5821      39 -94.0030      40 -95.2149
      41 -94.3117      42 -94.5680      43 -94.0024      44 -95.2158      45 -94.5660
      46 -94.5805      47 -95.2115      48 -94.5834      49 -94.0036      50 -94.3160
      51 -95.2111      52 -94.5696      53 -94.0031      54 -94.3174      55 -94.5650
      56 -94.5791      57 -94.3128      58 -94.5822      59 -94.0030      60 -95.2150
      61 -94.3118      62 -94.5680      63 -94.0025      64 -95.2158      65 -94.5661
      66 -94.5805      67 -95.2115      68 -94.5833      69 -94.0035      70 -94.3160
      71 -95.2110      72 -94.5695      73 -94.0031      74 -94.3174      75 -94.5650
      76 -94.5791      77 -94.3128      78 -94.5822      79 -94.0029      80 -95.2150
      81 -94.3117      82 -94.5680      83 -94.0024      84 -95.2158      85 -94.5661
      86 -94.5805      87 -95.2115      88 -94.5833      89 -94.0035      90 -94.3159
      91 -95.2111      92 -94.5696      93 -94.0031      94 -94.3175      95 -94.5650
      96 -94.5791      97 -94.3127      98 -94.5821      99 -94.0030     100 -95.2150
     101 -94.3117     102 -94.5680     103 -94.0023     104 -95.2158     105 -94.5660
     106 -94.5806     107 -95.2115     108 -94.5834     109 -94.0035     110 -94.3160
     111 -95.2112     112 -94.5696
```

#### The Mg-on-Al antisite at −1

VASP's energies, step by step, were these.

```
   1 F= -.50010006E+04 E0= -.50010006E+04  d E =-.157244E-16
   1 F= -.50010825E+04 E0= -.50010825E+04  d E =-.500108E+04
   2 F= -.50010943E+04 E0= -.50010943E+04  d E =-.500109E+04
   3 F= -.50010967E+04 E0= -.50010967E+04  d E =-.500110E+04
   1 F= -.50010978E+04 E0= -.50010978E+04  d E =-.109268E-15

  free  energy   TOTEN  =     -5001.09783505 eV
  energy  without entropy=    -5001.09783505  energy(sigma->0) =    -5001.09783505
```

Its potentials at the atoms were these. Its atoms are Mg 1 to 17, Al 18 to 32 and At 33 to 112.

```
       1 -43.1424       2 -43.1904       3 -43.1655       4 -43.1661       5 -41.9505
       6 -43.1564       7 -43.1763       8 -43.1686       9 -43.1726      10 -43.1395
      11 -43.1823      12 -43.1676      13 -43.1761      14 -43.1475      15 -43.1964
      16 -43.1665      17 -43.1777      18 -81.3002      19 -81.5019      20 -81.5552
      21 -81.2932      22 -81.5332      23 -81.4839      24 -81.5465      25 -81.5084
      26 -81.5042      27 -81.5082      28 -81.5142      29 -81.5027      30 -81.5363
      31 -81.4842      32 -81.5081      33 -93.8439      34 -94.1896      35 -94.6744
      36 -94.6989      37 -94.3013      38 -94.6391      39 -93.9822      40 -95.1044
      41 -94.3068      42 -94.6503      43 -92.8263      44 -94.6046      45 -94.6790
      46 -94.7018      47 -95.2625      48 -94.6898      49 -94.0568      50 -94.3301
      51 -95.2564      52 -94.6542      53 -93.8310      54 -94.1744      55 -94.6842
      56 -94.6917      57 -94.3892      58 -94.6901      59 -94.0315      60 -94.5869
      61 -94.3576      62 -94.6521      63 -94.0060      64 -95.1008      65 -94.6817
      66 -94.6982      67 -95.2752      68 -94.6839      69 -94.0421      70 -94.3143
      71 -95.2487      72 -94.6652      73 -94.0336      74 -94.2841      75 -94.6798
      76 -94.6917      77 -94.3705      78 -94.6834      79 -93.9831      80 -95.2166
      81 -94.4023      82 -94.6694      83 -94.0371      84 -95.2268      85 -94.6930
      86 -94.6897      87 -95.2484      88 -94.6505      89 -93.9899      90 -93.3456
      91 -95.2160      92 -94.6452      93 -94.0424      94 -94.3129      95 -94.6868
      96 -94.6875      97 -94.3788      98 -94.6770      99 -94.0383     100 -95.2288
     101 -94.3908     102 -94.6681     103 -94.0069     104 -95.2230     105 -94.6912
     106 -94.7018     107 -95.2598     108 -94.6715     109 -93.9834     110 -94.2902
     111 -95.2851     112 -94.6751
```

The difference from the perfect cell is −5001.0978 − (−5006.0564) = 4.959 eV, and E_corr = 0.176 − (−1)(0.014) = +0.190 eV. So the formation energy changes by (5.148) − (5.138) = +0.01 eV.

#### The Al vacancy at −1

VASP's energies, step by step, were these.

```
   1 F= -.49937326E+04 E0= -.49937326E+04  d E =-.559528E-22  mag=    -0.0002
   1 F= -.49941755E+04 E0= -.49941755E+04  d E =-.499418E+04  mag=     0.0000
   2 F= -.49942492E+04 E0= -.49942492E+04  d E =-.499425E+04  mag=    -0.0000
   3 F= -.49942612E+04 E0= -.49942612E+04  d E =-.499426E+04  mag=     0.0000
   4 F= -.49942674E+04 E0= -.49942674E+04  d E =-.499427E+04  mag=    -0.0000
   5 F= -.49942703E+04 E0= -.49942703E+04  d E =-.499427E+04  mag=    -0.0000
   6 F= -.49942719E+04 E0= -.49942719E+04  d E =-.499427E+04  mag=     0.0000
   7 F= -.49942733E+04 E0= -.49942733E+04  d E =-.499427E+04  mag=     0.0000
   1 F= -.49942752E+04 E0= -.49942752E+04  d E =-.264126E-19  mag=     0.0000

  free  energy   TOTEN  =     -4994.27515363 eV
  energy  without entropy=    -4994.27515363  energy(sigma->0) =    -4994.27515363
```

Its potentials at the atoms were these. Its atoms are Mg 1 to 16, Al 17 to 31 and At 32 to 111.

```
       1 -43.1553       2 -43.1846       3 -43.1834       4 -43.1823       5 -43.1723
       6 -43.1793       7 -43.1644       8 -43.2083       9 -43.1671      10 -43.2146
      11 -43.2085      12 -43.1577      13 -43.1656      14 -43.1653      15 -43.1830
      16 -43.1862      17 -81.6179      18 -81.5998      19 -81.1384      20 -81.5664
      21 -81.4408      22 -81.6318      23 -81.0309      24 -81.6292      25 -81.5072
      26 -81.6087      27 -81.5288      28 -81.6139      29 -81.4544      30 -81.6006
      31 -81.5488      32 -94.0826      33 -94.4468      34 -94.6456      35 -94.6611
      36 -94.6865      37 -94.7102      38 -94.5098      39 -95.3552      40 -94.3587
      41 -94.6972      42 -94.1033      43 -95.3457      44 -94.6699      45 -94.6693
      46 -93.9106      47 -94.6744      48 -93.9737      49 -94.4419      50 -93.9068
      51 -94.6916      52 -94.0828      53 -94.4095      54 -94.6857      55 -94.6573
      56 -94.2819      57 -94.7103      58 -93.9976      59 -95.3427      60 -94.4116
      61 -94.6931      62 -94.1337      63 -95.3526      64 -94.7045      65 -94.6888
      66 -94.9547      67 -94.6943      68 -93.7272      69 -94.4370      70 -95.2005
      71 -94.7152      72 -94.1274      73 -94.4832      74 -94.6873      75 -94.7074
      76 -94.3055      77 -94.6989      78 -94.0724      79 -95.3342      80 -94.0710
      81 -94.6980      82 -94.0893      83 -95.3612      84 -94.6761      85 -94.7231
      86 -95.2624      87 -94.7131      88 -94.0721      89 -94.4557      90 -95.2749
      91 -94.7089      92 -94.1013      93 -94.4657      94 -94.6830      95 -94.7084
      96 -94.2394      97 -94.7028      98 -94.0007      99 -95.3304     100 -94.0026
     101 -94.6968     102 -94.0849     103 -95.3420     104 -94.6774     105 -94.6972
     106 -95.2278     107 -94.7198     108 -94.0811     109 -94.4570     110 -95.0270
     111 -94.6819
```

The difference from the perfect cell is −4994.2752 − (−5006.0564) = 11.781 eV, and E_corr = 0.176 − (−1)(0.043) = +0.218 eV. So the formation energy changes by (12.000) − (12.007) = −0.01 eV.

#### The Al-on-Mg antisite at +1

VASP's energies, step by step, were these.

```
   1 F= -.50097919E+04 E0= -.50097919E+04  d E =-.226512E-23
   1 F= -.50098134E+04 E0= -.50098134E+04  d E =-.500981E+04
   2 F= -.50098202E+04 E0= -.50098202E+04  d E =-.500982E+04
   1 F= -.50098218E+04 E0= -.50098218E+04  d E =-.703309E-11

  free  energy   TOTEN  =     -5009.82182811 eV
  energy  without entropy=    -5009.82182811  energy(sigma->0) =    -5009.82182811
```

Its potentials at the atoms were these. Its atoms are Mg 1 to 15, Al 16 to 32 and At 33 to 112.

```
       1 -43.2514       2 -43.2283       3 -43.2228       4 -43.1164       5 -43.1873
       6 -43.2229       7 -43.2295       8 -43.1470       9 -43.2513      10 -43.1370
      11 -43.1370      12 -43.1156      13 -43.1928      14 -43.1360      15 -43.1370
      16 -82.3806      17 -81.3873      18 -81.3923      19 -81.4023      20 -81.3876
      21 -81.3956      22 -81.3837      23 -81.3885      24 -81.3995      25 -81.3819
      26 -81.3825      27 -81.3914      28 -81.3798      29 -81.3868      30 -81.3784
      31 -81.3818      32 -81.3891      33 -93.8756      34 -94.2191      35 -95.0448
      36 -94.6755      37 -94.2399      38 -95.0621      39 -93.8856      40 -95.1061
      41 -94.2114      42 -94.6836      43 -93.8915      44 -95.1188      45 -94.6619
      46 -94.7018      47 -95.1280      48 -94.6863      49 -93.8785      50 -94.2399
      51 -95.1239      52 -95.0361      53 -93.8865      54 -94.2423      55 -94.6818
      56 -95.0587      57 -94.2161      58 -94.6775      59 -93.8744      60 -95.1259
      61 -94.2382      62 -95.0462      63 -93.8764      64 -95.1296      65 -95.0352
      66 -94.6857      67 -95.1154      68 -94.7068      69 -93.8919      70 -94.2117
      71 -95.1043      72 -94.6644      73 -93.8694      74 -94.2138      75 -94.6288
      76 -94.6451      77 -94.2119      78 -94.6804      79 -93.8725      80 -95.1074
      81 -94.2163      82 -94.6212      83 -93.8727      84 -95.1060      85 -94.6349
      86 -94.7039      87 -95.1019      88 -94.6875      89 -93.8719      90 -94.2629
      91 -95.1063      92 -94.6748      93 -93.8737      94 -94.2145      95 -94.6202
      96 -94.6793      97 -94.2105      98 -94.6457      99 -93.8684     100 -95.1087
     101 -94.2615     102 -94.6314     103 -93.8706     104 -95.1037     105 -94.6727
     106 -94.6855     107 -95.1038     108 -94.7028     109 -93.8737     110 -94.2168
     111 -95.1056     112 -94.6358
```

The difference from the perfect cell is −5009.8218 − (−5006.0564) = −3.765 eV, and E_corr = 0.176 − (+1)(−0.003) = +0.179 eV. So the formation energy changes by (−3.587) − (−3.519) = −0.07 eV.

#### The Al vacancy at −2

VASP's energies, step by step, were these.

```
   1 F= -.49898613E+04 E0= -.49898613E+04  d E =-.599794E-20  mag=     1.0000
   1 F= -.49904569E+04 E0= -.49904569E+04  d E =-.499046E+04  mag=     1.0000
   2 F= -.49905727E+04 E0= -.49905727E+04  d E =-.499057E+04  mag=     1.0000
   3 F= -.49906514E+04 E0= -.49906514E+04  d E =-.499065E+04  mag=     1.0000
   4 F= -.49906926E+04 E0= -.49906926E+04  d E =-.499069E+04  mag=     1.0000
   5 F= -.49906916E+04 E0= -.49906916E+04  d E =-.499069E+04  mag=     1.0000
   6 F= -.49907139E+04 E0= -.49907139E+04  d E =-.499071E+04  mag=     1.0000
   7 F= -.49907102E+04 E0= -.49907102E+04  d E =-.499071E+04  mag=     1.0000
   8 F= -.49907162E+04 E0= -.49907162E+04  d E =-.499072E+04  mag=     1.0000
   9 F= -.49907153E+04 E0= -.49907153E+04  d E =-.499072E+04  mag=     1.0000
  10 F= -.49907190E+04 E0= -.49907190E+04  d E =-.499072E+04  mag=     1.0000
  11 F= -.49907182E+04 E0= -.49907182E+04  d E =-.499072E+04  mag=     1.0000
  12 F= -.49907185E+04 E0= -.49907185E+04  d E =-.499072E+04  mag=     1.0000
   1 F= -.49907194E+04 E0= -.49907194E+04  d E =-.154958E-17  mag=     1.0000

  free  energy   TOTEN  =     -4990.71943404 eV
  energy  without entropy=    -4990.71943404  energy(sigma->0) =    -4990.71943404
```

Its potentials at the atoms were these. Its atoms are Mg 1 to 16, Al 17 to 31 and At 32 to 111.

```
       1 -43.2643       2 -43.3213       3 -43.2906       4 -43.2867       5 -43.2987
       6 -43.3080       7 -43.2894       8 -43.3111       9 -43.3076      10 -43.3284
      11 -43.3193      12 -43.2925      13 -43.2908      14 -43.2993      15 -43.3252
      16 -43.3207      17 -81.5633      18 -81.5193      19 -80.9898      20 -81.5240
      21 -81.4492      22 -81.6461      23 -80.9932      24 -81.6638      25 -81.5251
      26 -81.5926      27 -81.5096      28 -81.6675      29 -81.4609      30 -81.6361
      31 -81.5403      32 -94.0020      33 -94.4412      34 -94.7127      35 -94.7682
      36 -92.9117      37 -94.8129      38 -92.6661      39 -95.3560      40 -94.3161
      41 -94.8037      42 -93.9766      43 -95.2702      44 -94.7730      45 -94.7788
      46 -93.7669      47 -94.7955      48 -93.6834      49 -94.4134      50 -93.8124
      51 -94.7988      52 -93.9752      53 -94.3738      54 -94.8038      55 -94.7696
      56 -94.3132      57 -94.8243      58 -94.0027      59 -95.2981      60 -94.3121
      61 -94.8028      62 -94.1320      63 -95.3408      64 -94.7701      65 -94.8200
      66 -94.9399      67 -94.8284      68 -93.6465      69 -94.4867      70 -95.2205
      71 -94.8227      72 -94.1498      73 -94.5174      74 -94.8149      75 -94.8286
      76 -94.3409      77 -94.8263      78 -94.0838      79 -95.3817      80 -94.0138
      81 -94.8144      82 -94.0511      83 -95.3802      84 -94.8017      85 -94.7931
      86 -95.2676      87 -94.8207      88 -94.0750      89 -94.4577      90 -95.2674
      91 -94.8269      92 -94.1524      93 -94.5233      94 -94.8115      95 -94.8312
      96 -94.2610      97 -94.8303      98 -94.0100      99 -95.3677     100 -94.0075
     101 -94.8369     102 -94.1201     103 -95.3936     104 -94.8109     105 -94.8185
     106 -95.2286     107 -94.8405     108 -94.0823     109 -94.5009     110 -94.9550
     111 -94.8158
```

The difference from the perfect cell is −4990.7194 − (−5006.0564) = 15.337 eV, and E_corr = 0.704 − (−2)(0.058) = +0.819 eV. So the formation energy changes by (16.156) − (14.745) = +1.41 eV. That is so large that the two runs may have ended in different states.

The tables and diagrams keep the smaller cell's energies, so that all the defects are treated alike.

### Equilibrium

A charge state's concentration is its sites per cm³ times exp(−E_f/kT), held below the number of sites, which a defect's charges share, and the Fermi level is where all charges cancel. Different defects don't compete for a site. Only the chosen site and its equivalents are counted. The entropy of vibrations and of spins is left out, as are clusters of defects. Free carriers follow Boltzmann's statistics in one parabolic valley, whose mass comes from the curvatures along x, y and z at the band's very edge. Those are taken from the calculation that relaxed the crystal. In a band this undercounts the states, and so the carriers, if there are several valleys, other bands near the edge, or a heavy direction between the axes. For holes the inverse masses along x, y and z are 2.982, 0.525 and 0.000, of which any under 0.02 in size counts as that, so the mass is (1² × 0.34 × 1.90 × 50.00)^(1/3) = 3.17, where the first factor is the edge's degeneracy. For electrons the inverse masses along x, y and z are 4.840, 4.745 and 3.801, so the mass is (1² × 0.21 × 0.21 × 0.26)^(1/3) = 0.23, where the first factor is the edge's degeneracy. A band then offers 2(2πmkT/h²)^(3/2) states, which at 600 K is 4.0×10²⁰ cm⁻³ for holes and 7.6×10¹⁸ cm⁻³ for electrons. The temperatures are chosen to show the trend, and aren't a recipe for growth. In molecular dynamics with a machine-learned potential this polymorph melts at or below 980 K, and it may decompose sooner, so any figure for that temperature or above is for a crystal that wouldn't exist.

#### At-rich

|  | 450 K | 600 K | 750 K | 900 K | E_f at 600 K (eV) |
|---|---|---|---|---|---|
| Fermi level (eV) | 0.57 | 0.57 | 0.57 | 0.57 |  |
| Mg-on-Al antisite at −1 (cm⁻³) | 2.9×10¹³ | 1.9×10¹⁵ | 2.5×10¹⁶ | 1.4×10¹⁷ | 0.67 |
| Al vacancy at −1 (cm⁻³) | 2.4×10¹³ | 1.7×10¹⁵ | 2.3×10¹⁶ | 1.3×10¹⁷ | 0.68 |
| Al vacancy at −2 (cm⁻³) | 2.3×10¹³ | 1.5×10¹⁵ | 2.0×10¹⁶ | 1.2×10¹⁷ | 0.68 |
| Al-on-Mg antisite at +1 (cm⁻³) | 1.9×10¹⁰ | 9.8×10¹² | 3.9×10¹⁴ | 4.6×10¹⁵ | 0.95 |
| At-on-Al antisite at −1 (cm⁻³) | 1.8×10¹⁰ | 7.9×10¹² | 3.1×10¹⁴ | 3.6×10¹⁵ | 0.96 |
| Mg vacancy at −2 (cm⁻³) | 1.2×10⁸ | 1.6×10¹¹ | 1.3×10¹³ | 2.6×10¹⁴ | 1.16 |
| Al vacancy at −3 (cm⁻³) | 3.9×10⁵ | 2.1×10⁹ | 3.9×10¹¹ | 1.4×10¹³ | 1.38 |
| Al-on-Mg antisite at 0 (cm⁻³) | 7.5×10³ | 1.4×10⁸ | 5.0×10¹⁰ | 2.5×10¹² | 1.52 |
| At interstitial at +1 (cm⁻³) | 6.8×10² | 2.5×10⁷ | 1.3×10¹⁰ | 8.5×10¹¹ | 1.61 |
| At vacancy at +1 (cm⁻³) | 3.9×10² | 1.7×10⁷ | 9.5×10⁹ | 6.5×10¹¹ | 1.63 |
| At interstitial at 0 (cm⁻³) | 4.4×10¹ | 2.9×10⁶ | 2.3×10⁹ | 2.0×10¹¹ | 1.72 |
| At-on-Al antisite at −2 (cm⁻³) | 3.6×10¹ | 2.1×10⁶ | 1.7×10⁹ | 1.4×10¹¹ | 1.74 |
| At interstitial at −1 (cm⁻³) | 1.0×10¹ | 9.1×10⁵ | 8.6×10⁸ | 8.5×10¹⁰ | 1.78 |
| Mg interstitial at +2 (cm⁻³) | under 1 | 1.8×10² | 1.1×10⁶ | 3.3×10⁸ | 2.22 |
| Free holes (cm⁻³) | 9.9×10¹³ | 6.7×10¹⁵ | 8.8×10¹⁶ | 5.0×10¹⁷ |  |
| Free electrons (cm⁻³) | 6.4×10⁰ | 2.7×10⁵ | 1.8×10⁸ | 1.4×10¹⁰ |  |
| Fermi level after cooling to 300 K (eV) | 0.37 | 0.26 | 0.20 | 0.15 |  |
| Free holes after cooling (cm⁻³) | 7.6×10¹³ | 5.2×10¹⁵ | 6.8×10¹⁶ | 3.9×10¹⁷ |  |
| Free electrons after cooling (cm⁻³) | under 1 | under 1 | under 1 | under 1 |  |

For example, the Mg-on-Al antisite at −1 has 8.7×10²⁰ sites per cm³, and at 600 K it costs 0.673 eV, where kT is 0.0517 eV. That gives 1.9×10¹⁵ cm⁻³.

The neutrality was solved again 300 times, with each formation energy drawn independently from its error bar. The middle 68% of those put the Fermi level at 600 K at 0.25 to 0.57 eV and the Mg-on-Al antisite at −1 at 3.8×10¹² to 2.8×10¹⁵ cm⁻³, and after cooling gave 5.1×10¹⁵ to 3.4×10¹⁸ free holes and under 1 free electrons per cm³.

#### At-poor

|  | 450 K | 600 K | 750 K | 900 K | E_f at 600 K (eV) |
|---|---|---|---|---|---|
| Fermi level (eV) | 1.08 | 1.08 | 1.08 | 1.08 |  |
| Mg-on-Al antisite at −1 (cm⁻³) | 7.5×10¹¹ | 1.4×10¹⁴ | 3.2×10¹⁵ | 2.6×10¹⁶ | 0.81 |
| Al-on-Mg antisite at +1 (cm⁻³) | 7.5×10¹¹ | 1.4×10¹⁴ | 3.1×10¹⁵ | 2.5×10¹⁶ | 0.81 |
| Al-on-Mg antisite at 0 (cm⁻³) | 1.3×10¹¹ | 3.8×10¹³ | 1.1×10¹⁵ | 1.1×10¹⁶ | 0.88 |
| Mg vacancy at −2 (cm⁻³) | 7.9×10⁴ | 8.1×10⁸ | 2.1×10¹¹ | 8.5×10¹² | 1.43 |
| At vacancy at +1 (cm⁻³) | 1.5×10⁴ | 2.3×10⁸ | 7.6×10¹⁰ | 3.6×10¹² | 1.50 |
| Al vacancy at −2 (cm⁻³) | 8.8×10² | 2.8×10⁷ | 1.4×10¹⁰ | 9.0×10¹¹ | 1.61 |
| Al-on-Mg antisite at −1 (cm⁻³) | 9.1×10¹ | 5.1×10⁶ | 3.6×10⁹ | 2.8×10¹¹ | 1.69 |
| Al-on-At antisite at 0 (cm⁻³) | 2.1×10¹ | 1.7×10⁶ | 1.5×10⁹ | 1.3×10¹¹ | 1.75 |
| Al vacancy at −3 (cm⁻³) | 6.9×10⁰ | 7.3×10⁵ | 7.6×10⁸ | 8.0×10¹⁰ | 1.79 |
| Mg interstitial at 0 (cm⁻³) | 2.1×10⁰ | 3.0×10⁵ | 3.7×10⁸ | 4.3×10¹⁰ | 1.84 |
| Al interstitial at +1 (cm⁻³) | under 1 | 9.5×10⁴ | 1.5×10⁸ | 2.0×10¹⁰ | 1.90 |
| At interstitial at −1 (cm⁻³) | under 1 | 6.4×10⁴ | 1.1×10⁸ | 1.5×10¹⁰ | 1.92 |
| Mg interstitial at +2 (cm⁻³) | under 1 | 3.7×10⁴ | 6.9×10⁷ | 1.0×10¹⁰ | 1.95 |
| Al vacancy at −1 (cm⁻³) | under 1 | 1.6×10³ | 5.6×10⁶ | 1.3×10⁹ | 2.11 |
| Free holes (cm⁻³) | 2.1×10⁸ | 3.4×10¹¹ | 3.1×10¹³ | 6.6×10¹⁴ |  |
| Free electrons (cm⁻³) | 3.0×10⁶ | 5.2×10⁹ | 4.9×10¹¹ | 1.1×10¹³ |  |
| Fermi level after cooling to 300 K (eV) | 1.10 | 1.11 | 1.12 | 1.12 |  |
| Free holes after cooling (cm⁻³) | 4.4×10¹ | 2.9×10¹ | 2.3×10¹ | 2.0×10¹ |  |
| Free electrons after cooling (cm⁻³) | 2.9×10⁰ | 4.5×10⁰ | 5.7×10⁰ | 6.4×10⁰ |  |

For example, the Mg-on-Al antisite at −1 has 8.7×10²⁰ sites per cm³, and at 600 K it costs 0.809 eV, where kT is 0.0517 eV. That gives 1.4×10¹⁴ cm⁻³.

The neutrality was solved again 300 times, with each formation energy drawn independently from its error bar. The middle 68% of those put the Fermi level at 600 K at 0.91 to 1.11 eV and the Mg-on-Al antisite at −1 at 4.4×10¹² to 2.5×10¹⁴ cm⁻³, and after cooling gave 6.4×10⁰ to 2.2×10³ free holes and under 1 to 2.0×10¹ free electrons per cm³.

In cooling, each kind of defect keeps the number that it had when hot, and only its charge changes.

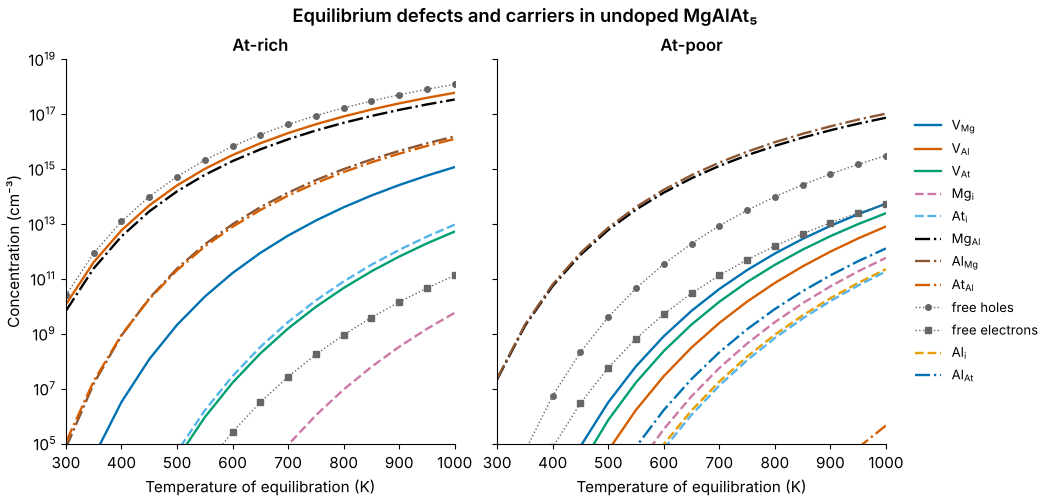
The concentrations of defects, summed over their charge states, and of carriers, if the crystal reaches equilibrium at each temperature. The formation energies and chemical potentials are those at 0 K. Two defects that compensate each other have nearly the same curve, so one can hide the other. What stays below the axis is left out.

#### With the masses of the whole bands

The calculation of the carriers' transport fitted the whole of its own r²SCAN bands, and gave density-of-states masses at 300 K of 2.00 for holes and 0.24 for electrons. Such masses change with the temperature, but held at those values they make 2(2πmkT/h²)^(3/2) at 600 K 2.0×10²⁰ and 8.3×10¹⁸ cm⁻³. Solving the neutrality again with them shows how much the masses matter.

| Condition | Fermi level at 600 K (eV) | Free holes (cm⁻³) | Free electrons (cm⁻³) | Holes after cooling (cm⁻³) | Electrons after cooling (cm⁻³) |
|---|---|---|---|---|---|
| At-rich | 0.55 | 4.5×10¹⁵ | 2.2×10⁵ | 3.6×10¹⁵ | under 1 |
| At-poor | 1.08 | 1.7×10¹¹ | 5.7×10⁹ | 1.4×10¹ | 4.9×10⁰ |

Everything else here keeps the masses at the edges.

### Limits on doping

Doping moves the Fermi level towards a band, which makes the defects of opposite sign cheaper, and it stops where one of them costs nothing. Each limit is taken at the point of the chemical potentials' region that favours it most, which a linear programme finds, and which can lie between corners. For p-type doping that is Δμ = −2.83 eV for Mg, −1.93 eV for Al and 0.01 eV for At. For n-type doping that is Δμ = −1.54 eV for Mg, 0.01 eV for Al and −0.63 eV for At. No native donor forbids p-type doping under the best conditions: the first, the Al-on-Mg antisite at +1, would cost nothing only with the Fermi level 0.38 eV inside the band. Even under the best conditions for n-type doping, the Al vacancy at −3 costs nothing once the Fermi level rises to 1.68 eV, which is 0.49 eV short of the conduction band. This says nothing of whether a suitable dopant exists.

### Limits

The supercell has 56 atoms. In 112 atoms the energy changed by +0.01 eV for the Mg-on-Al antisite at −1, −0.01 eV for the Al vacancy at −1, −0.07 eV for the Al-on-Mg antisite at +1 and +1.41 eV for the Al vacancy at −2. Each kind was calculated on one site, from one start for each charge, except for the few that were started again, where the lowest corrected formation energy counts. Clusters and impurities are left out, so the commonest defect is only that among defects of single atoms. The error bars cover the k-points, the charge correction and the unfinished relaxation, and leave out the cell's size, the functional and any lower minimum that no start found. The two functionals put the valence and conduction edges 0.39 and 0.01 eV apart. A level's distance from an edge depends on the functional by at least that much, and by more for any that gives a wider gap than HSE06. A level outside the semilocal gap is in the gap only by that shift, and may really be shallow. Charges beyond those listed weren't tried. Semilocal DFT tends to bind holes too weakly.

## Dopants and hydrogen in polymorph S5 of MgAlAt₅

### The set-up

A dopant is useful if it takes a site as an ion of another charge, and leaves its spare electron or hole in a band. For each of the crystal's ions, the ion of one charge more or less that is nearest to it in tabulated radius, from a list of common dopants, was tried where one was near enough. Hydrogen, which gets into most crystals, was put between the sites.

The supercell of 56 atoms, the settings of VASP's r²SCAN+rVV10, the formation energy and the crystal's chemical potentials are those of the native point defects. There the perfect cell's energy was −2503.1048 eV, and HSE06's band edges gave E_v = 2.164 eV and a gap of 2.17 eV.

### The dopants' chemical potentials

Each dopant is as rich as it can be without forming its pure element, or one of a few of its binaries with the crystal's elements. Unlike the crystal's own competing phases, these keep their calculated energies. Its other compounds weren't calculated, and any that form first would raise its formation energy, so these values favour dissolving it. The transition levels don't depend on that. A substitute was tried ionised and neutral, and with one more carrier if the neutral one kept its first, since two carriers together can be cheaper than one.

VASP's last line for each pure dopant is this, with the cell that it's for.

```
Ge2     1 F= -.27568360E+02 E0= -.27568359E+02  d E =-.189328E-05
Sc2     1 F= -.22179520E+02 E0= -.22170399E+02  d E =-.182421E-01
Li1     1 F= -.23163638E+01 E0= -.23147652E+01  d E =-.319722E-02
Zn2     1 F= -.17116649E+02 E0= -.17116188E+02  d E =-.922897E-03
H2      1 F= -.67942095E+01 E0= -.67942095E+01  d E =-.125739E-33
```

So for each atom they have −13.7842 eV for Ge, −11.0852 eV for Sc, −2.3148 eV for Li, −8.5581 eV for Zn and −3.3971 eV for H.

For the binaries it printed these.

```
Ge4At16     1 F= -.10095338E+04 E0= -.10095338E+04  d E =-.211241E-25
Sc2At6      1 F= -.38841169E+03 E0= -.38841169E+03  d E =-.793139E-32
Li2At2      1 F= -.12822427E+03 E0= -.12822427E+03  d E =-.182334E-15
Zn2At4      1 F= -.25786334E+03 E0= -.25786334E+03  d E =-.222020E-21
Mg2H4       1 F= -.23337854E+02 E0= -.23337854E+02  d E =-.268785E-23
Al2H6       1 F= -.34372718E+02 E0= -.34372718E+02  d E =-.371285E-25
```

A binary D_m X_n with a formation energy ΔH from the pure elements allows at most Δμ(D) = (ΔH − n Δμ(X))/m.

| Binary | ΔH (eV for its formula) | Most Δμ of the dopant, At-rich (eV) | Most Δμ of the dopant, At-poor (eV) |
|---|---|---|---|
| GeAt₄ | −0.60 | −0.66 | 1.93 |
| ScAt₃ | −4.62 | −4.66 | −2.72 |
| LiAt | −2.30 | −2.31 | −1.66 |
| ZnAt₂ | −1.37 | −1.40 | −0.11 |
| MgH₂ | −0.85 | 0.99 | 0.35 |
| AlH₃ | −0.33 | 0.53 | −0.11 |

The lowest limit counts, and the pure element's is 0.

| Dopant | Δμ, At-rich (eV) | Δμ, At-poor (eV) |
|---|---|---|
| Ge | −0.66, by GeAt₄ | 0.00, by Ge |
| Sc | −4.66, by ScAt₃ | −2.72, by ScAt₃ |
| Li | −2.31, by LiAt | −1.66, by LiAt |
| Zn | −1.40, by ZnAt₂ | −0.11, by ZnAt₂ |
| H | 0.00, by H | −0.11, by AlH₃ |

### Choosing each dopant's site

Each was first relaxed on every distinct site, neutral, in the potential PET-MAD, which returned these energies in eV. A star marks a relaxation that hadn't ended. An element's distinct sites are numbered, and so are the voids between the atoms, the widest first.

| Dopant | Sites |
|---|---|
| Ge-on-Al substitute | Al1 −143.331; Al2 −143.300; Al3 −143.323; Al4 −143.312 |
| Sc-on-Mg substitute | Mg1 −147.923; Mg2 −147.909; Mg3 −147.916; Mg4 −147.917 |
| Li-on-Mg substitute | Mg1 −144.220; Mg2 −144.232; Mg3 −144.224; Mg4 −144.225 |
| Zn-on-Al substitute | Al1 −141.231; Al2 −141.230; Al3 −141.233; Al4 −141.222 |
| H interstitial | void 1 −145.311*; void 2 −145.265; void 3 −145.298*; void 4 −145.283; void 5 −145.659*; void 6 −145.657; void 7 −145.673*; void 8 −145.600 |

Together these 24 relaxations took 36 s of wall time on 60 CPU cores.

### The dopants, one by one

Each cell's orbitals, correction and error bar are found as for the native defects.

#### The Ge-on-Al substitute, on site Al1

##### Charge +1

VASP printed this energy after each step of the relaxation, in eV, and then these last iterations.

```
   1 F= -.25108783E+04 E0= -.25108783E+04  d E =-.720975E-13
   1 F= -.25109371E+04 E0= -.25109371E+04  d E =-.251094E+04
   2 F= -.25109486E+04 E0= -.25109486E+04  d E =-.251095E+04
   3 F= -.25109500E+04 E0= -.25109500E+04  d E =-.251095E+04
   4 F= -.25109485E+04 E0= -.25109485E+04  d E =-.251095E+04
   5 F= -.25109517E+04 E0= -.25109517E+04  d E =-.251095E+04
   6 F= -.25109522E+04 E0= -.25109522E+04  d E =-.251095E+04
   7 F= -.25109434E+04 E0= -.25109434E+04  d E =-.251094E+04
   8 F= -.25109520E+04 E0= -.25109520E+04  d E =-.251095E+04
   9 F= -.25106294E+04 E0= -.25106294E+04  d E =-.251063E+04
  10 F= -.25109514E+04 E0= -.25109514E+04  d E =-.251095E+04
  11 F= -.25109529E+04 E0= -.25109529E+04  d E =-.251095E+04
  12 F= -.25109488E+04 E0= -.25109488E+04  d E =-.251095E+04
   1 F= -.25109502E+04 E0= -.25109502E+04  d E =-.200784E-17

       N       E                     dE             d eps       ncg     rms          rms(c)
DAV:   1    -0.251095018817E+04   -0.25110E+04   -0.98864E-05   184   0.254E-02    0.996E-03
DAV:   2    -0.251095018970E+04   -0.15301E-05   -0.17986E-05   184   0.113E-02    0.164E-02
DAV:   3    -0.251095019017E+04   -0.47246E-06   -0.52231E-06   184   0.612E-03
   1 F= -.25109502E+04 E0= -.25109502E+04  d E =-.200784E-17

  free  energy   TOTEN  =     -2510.95019017 eV
  energy  without entropy=    -2510.95019017  energy(sigma->0) =    -2510.95019017
```

At this charge every ion could keep its nominal one. It started from the perfect crystal's positions, slightly shaken. In 14 steps F fell by 0.07 eV, E0 ended at −2510.9502 eV, and the largest force ended at 0.053 eV/Å. Its electrons are even in number, and this run had no unpaired spins.

Its atoms are Mg 1 to 8, Al 9 to 15, Ge 16 and At 17 to 56. These are the relaxed atoms nearest to the defect, and any others that moved far.

| Atom | From the defect (Å) | Offset x, y, z (Å) | Moved (Å) |
|---|---|---|---|
| Ge16 (the defect's) | 0.00 | 0.00 0.00 0.00 | 0.10 |
| At17 | 2.57 | 0.00 −0.13 2.56 | 0.08 |
| At18 | 2.61 | −1.11 2.08 −1.12 | 0.11 |
| At24 | 2.76 | −1.22 −2.19 −1.15 | 0.04 |
| At28 | 2.76 | 2.53 −0.01 −1.12 | 0.06 |
| Al10 | 4.38 | 3.70 −2.35 0.01 | 0.11 |
| Al14 | 4.43 | −3.82 −2.25 0.01 | 0.10 |
| At26 | 4.77 | 0.03 −0.03 −4.77 | 0.03 |
| At33 | 4.86 | 0.04 4.27 2.31 | 0.01 |
| At43 | 4.89 | −3.67 2.28 2.30 | 0.03 |
| At23 | 4.92 | 3.71 2.25 2.32 | 0.04 |
| At27 | 4.94 | 3.69 −2.09 2.54 | 0.05 |
| At47 | 4.95 | −3.68 −2.11 2.54 | 0.05 |
| At53 | 5.02 | 0.02 −4.48 2.28 | 0.04 |

VASP's levels round the last filled one were these, in eV.

```
 k-point     1 :       0.2300   -0.2300    0.4580
  band No.  band energies     occupation
    155       1.8543      2.00000
    156       1.9300      2.00000
    157       1.9736      2.00000
    158       2.0016      2.00000
    159       2.1353      2.00000
    160       2.3694      2.00000
    161       2.7864      0.00000
    162       4.7318      0.00000
    163       4.7783      0.00000
    164       4.9282      0.00000
    165       4.9726      0.00000
    166       5.1028      0.00000
```

The mean potential at the atoms differs from the perfect cell's so that +0.015 eV is added to each, and the perfect cell's highest filled level, 2.488 eV, is taken away. The shares are from VASP's projections on the atoms.

| Band | Level (eV) | Filling | Atoms spanned | Largest shares |
|---|---|---|---|---|
| 160 | −0.10 | 1.00 | 8.3 | At33 15%, At23 15%, At37 14% |
| 161 | 0.31 | 0.00 | 6.3 | Ge16 23%, At17 18%, At18 16% |
| 162 | 2.26 | 0.00 | 13.1 | Ge16 18%, At28 10%, Al10 8% |

VASP's potentials at the atoms were these, in eV.

```
       1 -42.8697       2 -42.9055       3 -42.8977       4 -42.8923       5 -42.8749
       6 -42.9159       7 -42.8935       8 -42.8912       9 -81.4520      10 -81.6687
      11 -81.4784      12 -81.5728      13 -81.4863      14 -81.6679      15 -81.5048
      16 -39.4814      17 -95.1602      18 -95.2565      19 -94.3906      20 -94.4104
      21 -94.2513      22 -94.4228      23 -94.0071      24 -95.8327      25 -94.3936
      26 -94.4206      27 -94.1818      28 -95.8384      29 -94.3962      30 -94.4181
      31 -95.1858      32 -94.4376      33 -94.0339      34 -94.5271      35 -95.1777
      36 -94.4186      37 -94.0654      38 -94.4326      39 -94.3967      40 -94.4144
      41 -94.3645      42 -94.4218      43 -94.0261      44 -95.3511      45 -94.2699
      46 -94.4077      47 -94.1611      48 -95.3503      49 -94.3996      50 -94.4186
      51 -95.2069      52 -94.4249      53 -94.0344      54 -94.5076      55 -95.1761
      56 -94.4230
```

The point-charge model gives +0.188 eV for the images. Beyond 5.72 Å the 39 far atoms' potentials differ from the model's by +0.022 V, with a scatter of 0.070 V. So E_corr = 0.188 − (+1)(0.022) = +0.166 eV.

E_defect − E_perfect = −2510.9502 − (−2503.1048) = −7.845 eV.

With the second sampling of k the same atoms gave this.

```
   1 F= -.25109071E+04 E0= -.25109071E+04  d E =-.433607E-27
```

There the difference is −2510.9071 − (−2503.0579) = −7.849 eV. The error bar is √(0.004² + 0.070² + 0.009²), which is rounded to 0.07 eV.

Against the pure elements, with E_F = 0, E_f = −7.845 + (0.166) + (−6.666) − (−13.784) + (+1)(2.164) = 1.60 ± 0.07 eV. It becomes 1.60 + (−1.93) − (−0.66) = 0.33 eV when At-rich and 1.60 + (0.01) − (0.00) = 1.62 eV when At-poor.

##### Charge 0

VASP printed this energy after each step of the relaxation, in eV, and then these last iterations.

```
   1 F= -.25077393E+04 E0= -.25077393E+04  d E =-.310465E-04  mag=     1.0000
   1 F= -.25082206E+04 E0= -.25082206E+04  d E =-.250822E+04  mag=     1.0000
   2 F= -.25082244E+04 E0= -.25082244E+04  d E =-.250822E+04  mag=     1.0000
   3 F= -.25082968E+04 E0= -.25082968E+04  d E =-.250830E+04  mag=     1.0000
   4 F= -.25083023E+04 E0= -.25083023E+04  d E =-.250830E+04  mag=     1.0000
   5 F= -.25083050E+04 E0= -.25083050E+04  d E =-.250830E+04  mag=     1.0000
   6 F= -.25083092E+04 E0= -.25083092E+04  d E =-.250831E+04  mag=     1.0000
   7 F= -.25083064E+04 E0= -.25083064E+04  d E =-.250831E+04  mag=     1.0000
   8 F= -.25083120E+04 E0= -.25083120E+04  d E =-.250831E+04  mag=     1.0000
   9 F= -.25083082E+04 E0= -.25083082E+04  d E =-.250831E+04  mag=     1.0000
  10 F= -.25083128E+04 E0= -.25083128E+04  d E =-.250831E+04  mag=     1.0000
  11 F= -.25083088E+04 E0= -.25083088E+04  d E =-.250831E+04  mag=     1.0000
  12 F= -.25083119E+04 E0= -.25083119E+04  d E =-.250831E+04  mag=     1.0000
  13 F= -.25083073E+04 E0= -.25083073E+04  d E =-.250831E+04  mag=     1.0000
   1 F= -.25083076E+04 E0= -.25083076E+04  d E =-.158720E-21  mag=     1.0000

       N       E                     dE             d eps       ncg     rms          rms(c)
DAV:   1    -0.250830758038E+04   -0.25083E+04   -0.33522E-06   352   0.363E-03    0.215E-03
DAV:   2    -0.250830758044E+04   -0.57429E-07   -0.70931E-07   352   0.151E-03    0.174E-03
DAV:   3    -0.250830758045E+04   -0.94369E-08   -0.14211E-07   352   0.756E-04
   1 F= -.25083076E+04 E0= -.25083076E+04  d E =-.158720E-21  mag=     1.0000

  free  energy   TOTEN  =     -2508.30758045 eV
  energy  without entropy=    -2508.30758045  energy(sigma->0) =    -2508.30758045
```

It has 1 electron more than the nominal charges would give. It started from PET-MAD's structure, with the bonds round one or two ions bent to hold the extra charge, slightly shaken. In 15 steps F fell by 0.57 eV, E0 ended at −2508.3076 eV, and the largest force ended at 0.059 eV/Å. The cell's moment is 1.00 μB.

Its atoms are Mg 1 to 8, Al 9 to 15, Ge 16 and At 17 to 56. These are the relaxed atoms nearest to the defect, and any others that moved far or hold much spin, with the moments that VASP found in their spheres.

| Atom | From the defect (Å) | Offset x, y, z (Å) | Moved (Å) | Moment (μB) |
|---|---|---|---|---|
| Ge16 (the defect's) | 0.00 | 0.00 0.00 0.00 | 0.11 | 0.15 |
| At17 | 2.63 | −0.05 0.00 2.63 | 0.14 | 0.17 |
| At18 | 2.70 | −1.25 2.16 −1.04 | 0.15 | 0.15 |
| At24 | 2.96 | −1.30 −2.39 −1.15 | 0.25 | 0.14 |
| At28 | 2.97 | 2.74 0.10 −1.12 | 0.26 | 0.14 |
| Al10 | 4.31 | 3.71 −2.20 0.02 | 0.09 | 0.00 |
| Al14 | 4.45 | −3.77 −2.36 0.02 | 0.11 | 0.00 |
| At26 | 4.67 | 0.04 −0.03 −4.67 | 0.04 | 0.00 |
| At33 | 4.92 | 0.02 4.29 2.41 | 0.05 | 0.00 |
| At43 | 4.95 | −3.67 2.30 2.38 | 0.05 | 0.00 |
| At27 | 4.95 | 3.69 −2.06 2.57 | 0.07 | 0.00 |
| At47 | 4.96 | −3.68 −2.11 2.56 | 0.05 | 0.00 |
| At23 | 4.97 | 3.71 2.27 2.41 | 0.04 | 0.00 |
| At48 | 5.00 | −4.87 −0.05 −1.10 | 0.06 | 0.00 |

VASP's levels round the last filled one were these, in eV.

```
 spin component 1
 k-point     1 :       0.2300   -0.2300    0.4580
  band No.  band energies     occupation
    156       1.9979      1.00000
    157       2.0209      1.00000
    158       2.0452      1.00000
    159       2.2016      1.00000
    160       2.4267      1.00000
    161       2.5312      1.00000
    162       4.8840      0.00000
    163       4.9368      0.00000
    164       4.9872      0.00000
    165       5.0439      0.00000
    166       5.1023      0.00000
    167       5.2124      0.00000
 spin component 2
 k-point     1 :       0.2300   -0.2300    0.4580
  band No.  band energies     occupation
    155       1.9890      1.00000
    156       2.0099      1.00000
    157       2.0346      1.00000
    158       2.0512      1.00000
    159       2.2116      1.00000
    160       2.4515      1.00000
    161       3.0180      0.00000
    162       4.9015      0.00000
    163       4.9980      0.00000
    164       5.0335      0.00000
    165       5.0704      0.00000
    166       5.1229      0.00000
```

The mean potential at the atoms differs from the perfect cell's so that +0.015 eV is added to each, and the perfect cell's highest filled level, 2.488 eV, is taken away. The shares are from VASP's projections on the atoms.

| Spin | Band | Level (eV) | Filling | Atoms spanned | Largest shares |
|---|---|---|---|---|---|
| up | 161 | 0.06 | 1.00 | 8.7 | At17 17%, Ge16 16%, At18 14% |
| up | 162 | 2.41 | 0.00 | 19.9 | Ge16 15%, At35 5%, At51 5% |
| down | 160 | −0.02 | 1.00 | 9.2 | At37 13%, At43 13%, At53 13% |
| down | 161 | 0.54 | 0.00 | 6.2 | Ge16 22%, At17 20%, At18 18% |

E_defect − E_perfect = −2508.3076 − (−2503.1048) = −5.203 eV.

With the second sampling of k the same atoms gave this.

```
   1 F= -.25082422E+04 E0= -.25082422E+04  d E =-.189901E-14  mag=     1.0000
```

There the difference is −2508.2422 − (−2503.0579) = −5.184 eV. The error bar is √(0.018² + 0.011²), which is rounded to 0.02 eV.

Against the pure elements, with E_F = 0, E_f = −5.203 + (−6.666) − (−13.784) = 1.92 ± 0.02 eV. It becomes 1.92 + (−1.93) − (−0.66) = 0.64 eV when At-rich and 1.92 + (0.01) − (0.00) = 1.93 eV when At-poor.

##### Charge −1

VASP printed this energy after each step of the relaxation, in eV, and then these last iterations.

```
   1 F= -.25050687E+04 E0= -.25050687E+04  d E =-.115595E-25
   1 F= -.25053113E+04 E0= -.25053113E+04  d E =-.250531E+04
   2 F= -.25053650E+04 E0= -.25053650E+04  d E =-.250537E+04
   3 F= -.25053765E+04 E0= -.25053765E+04  d E =-.250538E+04
   4 F= -.25053817E+04 E0= -.25053817E+04  d E =-.250538E+04
   5 F= -.25053840E+04 E0= -.25053840E+04  d E =-.250538E+04
   6 F= -.25053878E+04 E0= -.25053878E+04  d E =-.250539E+04
   7 F= -.25053867E+04 E0= -.25053867E+04  d E =-.250539E+04
   8 F= -.25053896E+04 E0= -.25053896E+04  d E =-.250539E+04
   9 F= -.25053898E+04 E0= -.25053898E+04  d E =-.250539E+04
  10 F= -.25053901E+04 E0= -.25053901E+04  d E =-.250539E+04
  11 F= -.25053911E+04 E0= -.25053911E+04  d E =-.250539E+04
   1 F= -.25053922E+04 E0= -.25053922E+04  d E =-.523679E-18

       N       E                     dE             d eps       ncg     rms          rms(c)
DAV:   1    -0.250539223924E+04   -0.25054E+04   -0.46709E-05   192   0.175E-02    0.879E-03
DAV:   2    -0.250539224010E+04   -0.86525E-06   -0.99968E-06   176   0.804E-03    0.121E-02
DAV:   3    -0.250539224036E+04   -0.25521E-06   -0.26705E-06   176   0.430E-03
   1 F= -.25053922E+04 E0= -.25053922E+04  d E =-.523679E-18

  free  energy   TOTEN  =     -2505.39224036 eV
  energy  without entropy=    -2505.39224036  energy(sigma->0) =    -2505.39224036
```

It has 2 electrons more than the nominal charges would give. It started from the neutral state's atoms. In 13 steps F fell by 0.32 eV, E0 ended at −2505.3922 eV, and the largest force ended at 0.021 eV/Å. Its electrons are even in number, and this run had no unpaired spins.

Its atoms are Mg 1 to 8, Al 9 to 15, Ge 16 and At 17 to 56. These are the relaxed atoms nearest to the defect, and any others that moved far.

| Atom | From the defect (Å) | Offset x, y, z (Å) | Moved (Å) |
|---|---|---|---|
| Ge16 (the defect's) | 0.00 | 0.00 0.00 0.00 | 0.30 |
| At17 | 2.71 | −0.22 0.24 2.69 | 0.23 |
| At18 | 2.80 | −1.38 2.20 −1.05 | 0.18 |
| At28 | 3.16 | 2.90 0.39 −1.19 | 0.60 |
| At24 | 3.16 | −1.57 −2.44 −1.26 | 0.50 |
| Al10 | 4.08 | 3.60 −1.93 −0.06 | 0.23 |
| Al14 | 4.57 | −3.93 −2.35 −0.04 | 0.26 |
| At26 | 4.68 | −0.10 0.11 −4.67 | 0.05 |
| At27 | 4.74 | 3.53 −1.90 2.52 | 0.11 |
| At54 | 4.83 | 2.44 −4.01 −1.15 | 0.16 |
| At53 | 4.84 | −0.13 −4.22 2.37 | 0.09 |
| At23 | 4.94 | 3.57 2.42 2.40 | 0.04 |
| At34 | 4.98 | 2.14 4.38 −1.05 | 0.36 |
| At47 | 5.00 | −3.84 −2.00 2.51 | 0.11 |
| At38 | 6.55 | −0.97 −6.38 −1.14 | 0.30 |

VASP's levels round the last filled one were these, in eV.

```
 k-point     1 :       0.2300   -0.2300    0.4580
  band No.  band energies     occupation
    156       2.1458      2.00000
    157       2.2161      2.00000
    158       2.2444      2.00000
    159       2.4199      2.00000
    160       2.5874      2.00000
    161       2.8643      2.00000
    162       4.8321      0.00000
    163       4.9861      0.00000
    164       5.0069      0.00000
    165       5.1289      0.00000
    166       5.2234      0.00000
    167       5.3242      0.00000
```

The mean potential at the atoms differs from the perfect cell's so that +0.019 eV is added to each, and the perfect cell's highest filled level, 2.488 eV, is taken away. The shares are from VASP's projections on the atoms.

| Band | Level (eV) | Filling | Atoms spanned | Largest shares |
|---|---|---|---|---|
| 160 | 0.12 | 1.00 | 8.7 | At17 23%, At47 14%, At27 10% |
| 161 | 0.39 | 1.00 | 6.6 | At17 27%, Ge16 16%, At18 15% |
| 162 | 2.36 | 0.00 | 16.8 | Al9 9%, At31 9%, At35 8% |

VASP's potentials at the atoms were these, in eV.

```
       1 -43.2406       2 -43.2675       3 -43.2771       4 -43.2647       5 -43.2679
       6 -43.2702       7 -43.2482       8 -43.2434       9 -81.5885      10 -81.1587
      11 -81.5588      12 -81.3336      13 -81.5786      14 -81.1653      15 -81.5719
      16 -37.5348      17 -93.4852      18 -93.7182      19 -94.7940      20 -94.7987
      21 -94.4455      22 -94.7592      23 -94.0557      24 -94.4235      25 -94.4101
      26 -94.7429      27 -93.8000      28 -94.4125      29 -94.7917      30 -94.7790
      31 -95.3118      32 -94.7664      33 -94.0321      34 -94.1170      35 -95.3214
      36 -94.7613      37 -93.9263      38 -94.1814      39 -94.7659      40 -94.7829
      41 -94.4245      42 -94.7702      43 -94.0401      44 -95.0310      45 -94.4369
      46 -94.7512      47 -93.8300      48 -95.0162      49 -94.7782      50 -94.7821
      51 -95.3100      52 -94.7719      53 -94.0476      54 -94.1106      55 -95.3128
      56 -94.7507
```

The point-charge model gives +0.188 eV for the images. Beyond 5.72 Å the 39 far atoms' potentials differ from the model's by +0.015 V, with a scatter of 0.055 V. So E_corr = 0.188 − (−1)(0.015) = +0.202 eV.

E_defect − E_perfect = −2505.3922 − (−2503.1048) = −2.287 eV.

With the second sampling of k the same atoms gave this.

```
   1 F= -.25053039E+04 E0= -.25053039E+04  d E =-.103788E-16
```

There the difference is −2505.3038 − (−2503.0579) = −2.246 eV. The error bar is √(0.041² + 0.055² + 0.001²), which is rounded to 0.07 eV.

Against the pure elements, with E_F = 0, E_f = −2.287 + (0.202) + (−6.666) − (−13.784) + (−1)(2.164) = 2.87 ± 0.07 eV. It becomes 2.87 + (−1.93) − (−0.66) = 1.60 eV when At-rich and 2.87 + (0.01) − (0.00) = 2.88 eV when At-poor.

##### Charge −1, another start, with two parallel spins

VASP printed this energy after each step of the relaxation, in eV, and then these last iterations.

```
   1 F= -.25034161E+04 E0= -.25034149E+04  d E =-.242272E-02  mag=     2.0000
   1 F= -.25035292E+04 E0= -.25035287E+04  d E =-.250353E+04  mag=     2.0000
   2 F= -.25036222E+04 E0= -.25036217E+04  d E =-.250362E+04  mag=     2.0000
   3 F= -.25037004E+04 E0= -.25037004E+04  d E =-.250370E+04  mag=     2.0000
   4 F= -.25037314E+04 E0= -.25037314E+04  d E =-.250373E+04  mag=     2.0000
   5 F= -.25037358E+04 E0= -.25037358E+04  d E =-.250374E+04  mag=     2.0000
   6 F= -.25037417E+04 E0= -.25037417E+04  d E =-.250374E+04  mag=     2.0000
   7 F= -.25037494E+04 E0= -.25037494E+04  d E =-.250375E+04  mag=     2.0000
   8 F= -.25037737E+04 E0= -.25037737E+04  d E =-.250377E+04  mag=     2.0000
   9 F= -.25037766E+04 E0= -.25037766E+04  d E =-.250378E+04  mag=     2.0000
  10 F= -.25038260E+04 E0= -.25038260E+04  d E =-.250383E+04  mag=     2.0000
  11 F= -.25038716E+04 E0= -.25038716E+04  d E =-.250387E+04  mag=     2.0000
  12 F= -.25039464E+04 E0= -.25039464E+04  d E =-.250395E+04  mag=     2.0000
  13 F= -.25039683E+04 E0= -.25039683E+04  d E =-.250397E+04  mag=     2.0000
  14 F= -.25039788E+04 E0= -.25039788E+04  d E =-.250398E+04  mag=     2.0000
  15 F= -.25039829E+04 E0= -.25039829E+04  d E =-.250398E+04  mag=     2.0000
   1 F= -.25039852E+04 E0= -.25039852E+04  d E =-.294593E-12  mag=     2.0000

       N       E                     dE             d eps       ncg     rms          rms(c)
DAV:   1    -0.250398524779E+04   -0.25040E+04   -0.12135E-04   424   0.248E-02    0.115E-02
DAV:   2    -0.250398524951E+04   -0.17214E-05   -0.19941E-05   424   0.102E-02    0.142E-02
DAV:   3    -0.250398524992E+04   -0.40473E-06   -0.47920E-06   432   0.502E-03
   1 F= -.25039852E+04 E0= -.25039852E+04  d E =-.294593E-12  mag=     2.0000

  free  energy   TOTEN  =     -2503.98524992 eV
  energy  without entropy=    -2503.98524992  energy(sigma->0) =    -2503.98524992
```

It has 2 electrons more than the nominal charges would give. It started from the neutral state's atoms. In 17 steps F fell by 0.57 eV, E0 ended at −2503.9853 eV, and the largest force ended at 0.026 eV/Å. The cell's moment was held at 2.00 μB.

Its atoms are Mg 1 to 8, Al 9 to 15, Ge 16 and At 17 to 56. These are the relaxed atoms nearest to the defect, and any others that moved far or hold much spin, with the moments that VASP found in their spheres.

| Atom | From the defect (Å) | Offset x, y, z (Å) | Moved (Å) | Moment (μB) |
|---|---|---|---|---|
| Ge16 (the defect's) | 0.00 | 0.00 0.00 0.00 | 0.90 | 0.50 |
| At17 | 2.68 | −0.48 −0.83 2.51 | 0.28 | 0.27 |
| At18 | 2.73 | −1.79 1.44 −1.48 | 0.26 | 0.23 |
| At28 | 2.97 | 2.40 −0.73 −1.59 | 0.36 | 0.16 |
| At24 | 3.84 | −1.68 −3.09 −1.54 | 0.17 | 0.02 |
| At33 | 4.05 | −0.40 3.46 2.06 | 0.05 | 0.00 |
| At23 | 4.11 | 3.26 1.46 2.04 | 0.07 | 0.00 |
| At34 | 4.26 | 1.97 3.49 −1.43 | 0.22 | 0.01 |
| Al10 | 4.45 | 3.26 −3.01 −0.41 | 0.13 | 0.00 |
| At43 | 4.80 | −4.10 1.46 2.03 | 0.04 | 0.00 |
| At27 | 4.85 | 3.25 −2.88 2.15 | 0.12 | 0.00 |
| At26 | 5.11 | −0.40 −0.81 −5.03 | 0.04 | 0.00 |
| Al14 | 5.20 | −4.05 −3.23 −0.43 | 0.25 | 0.00 |
| At47 | 5.50 | −4.13 −2.94 2.13 | 0.13 | 0.00 |

VASP's levels round the last filled one were these, in eV.

```
 spin component 1
 k-point     1 :       0.2300   -0.2300    0.4580
  band No.  band energies     occupation
    157       2.1519      1.00000
    158       2.1814      1.00000
    159       2.3037      1.00000
    160       2.5355      1.00000
    161       2.7161      1.00000
    162       4.1157      1.00000
    163       4.8264      0.00000
    164       4.9704      0.00000
    165       5.0070      0.00000
    166       5.1241      0.00000
    167       5.2366      0.00000
    168       5.3274      0.00000
 spin component 2
 k-point     1 :       0.2300   -0.2300    0.4580
  band No.  band energies     occupation
    155       2.0905      1.00000
    156       2.1035      1.00000
    157       2.1830      1.00000
    158       2.2211      1.00000
    159       2.3607      1.00000
    160       2.5855      1.00000
    161       3.5074      0.00000
    162       4.8252      0.00000
    163       4.9767      0.00000
    164       4.9886      0.00000
    165       5.1291      0.00000
    166       5.2405      0.00000
```

The mean potential at the atoms differs from the perfect cell's so that +0.033 eV is added to each, and the perfect cell's highest filled level, 2.488 eV, is taken away. The shares are from VASP's projections on the atoms.

| Spin | Band | Level (eV) | Filling | Atoms spanned | Largest shares |
|---|---|---|---|---|---|
| up | 161 | 0.26 | 1.00 | 6 | At17 26%, At18 22%, At28 15% |
| up | 162 | 1.66 | 1.00 | 2.7 | Ge16 59%, At17 11%, At18 8% |
| up | 163 | 2.37 | 0.00 | 16.8 | At55 9%, Al13 8%, At51 8% |
| down | 160 | 0.13 | 1.00 | 8.2 | At17 20%, At47 18%, At37 10% |
| down | 161 | 1.05 | 0.00 | 4.8 | At17 27%, At18 24%, Ge16 23% |

VASP's potentials at the atoms were these, in eV.

```
       1 -43.2478       2 -43.2771       3 -43.2704       4 -43.2763       5 -43.2622
       6 -43.2765       7 -43.2544       8 -43.2466       9 -81.5755      10 -81.2915
      11 -81.5615      12 -81.3042      13 -81.6100      14 -81.0362      15 -81.5793
      16 -37.1558      17 -93.8602      18 -94.0808      19 -94.7915      20 -94.8015
      21 -94.4447      22 -94.7869      23 -94.0655      24 -93.9522      25 -94.4520
      26 -94.7468      27 -93.9043      28 -94.8007      29 -94.7987      30 -94.7804
      31 -95.2920      32 -94.7692      33 -94.0588      34 -94.0090      35 -95.3154
      36 -94.7694      37 -93.8987      38 -94.1607      39 -94.7751      40 -94.7904
      41 -94.4778      42 -94.7555      43 -94.0731      44 -95.0543      45 -94.4382
      46 -94.7588      47 -93.7146      48 -94.9095      49 -94.7815      50 -94.7887
      51 -95.3346      52 -94.7621      53 -94.0514      54 -94.1998      55 -95.3365
      56 -94.7693
```

The point-charge model gives +0.188 eV for the images. Beyond 5.72 Å the 40 far atoms' potentials differ from the model's by +0.019 V, with a scatter of 0.047 V. So E_corr = 0.188 − (−1)(0.019) = +0.206 eV.

E_defect − E_perfect = −2503.9853 − (−2503.1048) = −0.880 eV.

With the second sampling of k the same atoms gave this.

```
   1 F= -.25039245E+04 E0= -.25039245E+04  d E =-.215829E-22  mag=     2.0001
```

There the difference is −2503.9245 − (−2503.0579) = −0.867 eV. The error bar is √(0.014² + 0.047² + 0.002²), which is rounded to 0.05 eV.

Against the pure elements, with E_F = 0, E_f = −0.880 + (0.206) + (−6.666) − (−13.784) + (−1)(2.164) = 4.28 ± 0.05 eV. It becomes 4.28 + (−1.93) − (−0.66) = 3.01 eV when At-rich and 4.28 + (0.01) − (0.00) = 4.29 eV when At-poor. The first start shown for this charge has a formation energy lower by 1.411 eV, and that one counts.

##### Its transition levels

Its lowest states cross where E_F = (1.92 − (1.60))/1 = 0.31 eV, from +1 to 0 and E_F = (2.87 − (1.92))/1 = 0.95 eV, from 0 to −1.

#### The Sc-on-Mg substitute, on site Mg1

##### Charge +1

VASP printed this energy after each step of the relaxation, in eV, and then these last iterations.

```
   1 F= -.25140409E+04 E0= -.25140409E+04  d E =-.134458E-26
   1 F= -.25141124E+04 E0= -.25141124E+04  d E =-.251411E+04
   2 F= -.25141229E+04 E0= -.25141229E+04  d E =-.251412E+04
   3 F= -.25141250E+04 E0= -.25141250E+04  d E =-.251412E+04
   1 F= -.25141254E+04 E0= -.25141254E+04  d E =-.187236E-26
   1 F= -.25141251E+04 E0= -.25141251E+04  d E =-.128034E-27
   1 F= -.25141254E+04 E0= -.25141254E+04  d E =-.873953E-30
   1 F= -.25141254E+04 E0= -.25141254E+04  d E =-.621382E-27
   1 F= -.25141250E+04 E0= -.25141250E+04  d E =-.229159E-27

       N       E                     dE             d eps       ncg     rms          rms(c)
DAV:   1    -0.251412504135E+04   -0.25141E+04   -0.16749E-04   216   0.411E-02    0.115E-02
DAV:   2    -0.251412504437E+04   -0.30174E-05   -0.32735E-05   208   0.266E-02    0.146E-02
DAV:   3    -0.251412504555E+04   -0.11779E-05   -0.11406E-05   224   0.143E-02
   1 F= -.25141250E+04 E0= -.25141250E+04  d E =-.229159E-27

  free  energy   TOTEN  =     -2514.12504555 eV
  energy  without entropy=    -2514.12504555  energy(sigma->0) =    -2514.12504555
```

At this charge every ion could keep its nominal one. It started from the perfect crystal's positions, slightly shaken. In 9 steps F fell by 0.08 eV, E0 ended at −2514.1251 eV, and the largest force ended at 0.017 eV/Å. Its electrons are even in number, and this run had no unpaired spins.

Its atoms are Mg 1 to 7, Al 8 to 15, Sc 16 and At 17 to 56. These are the relaxed atoms nearest to the defect, and any others that moved far.

| Atom | From the defect (Å) | Offset x, y, z (Å) | Moved (Å) |
|---|---|---|---|
| Sc16 (the defect's) | 0.00 | 0.00 0.00 0.00 | 0.00 |
| At19 | 3.00 | −2.43 0.01 −1.76 | 0.04 |
| At46 | 3.00 | 2.43 −0.01 1.76 | 0.04 |
| At22 | 3.02 | −1.22 −2.15 1.73 | 0.03 |
| At40 | 3.02 | 1.22 2.15 −1.73 | 0.03 |
| At36 | 3.03 | −1.21 2.15 1.75 | 0.04 |
| At49 | 3.03 | 1.22 −2.15 −1.75 | 0.04 |
| Mg2 | 4.33 | −3.73 2.20 0.00 | 0.05 |
| Mg7 | 4.33 | 3.73 −2.20 0.00 | 0.06 |
| Mg3 | 4.35 | −3.75 −2.20 −0.02 | 0.06 |
| Mg6 | 4.35 | 3.76 2.20 0.02 | 0.06 |
| Mg5 | 4.43 | 0.00 −4.43 0.01 | 0.07 |
| Mg1 | 4.44 | 0.01 4.44 −0.01 | 0.07 |
| At26 | 5.19 | −4.90 −0.01 1.71 | 0.02 |

VASP's levels round the last filled one were these, in eV.

```
 k-point     1 :       0.2300   -0.2300    0.4580
  band No.  band energies     occupation
    159       2.2737      2.00000
    160       2.2775      2.00000
    161       2.3080      2.00000
    162       2.3095      2.00000
    163       2.4746      2.00000
    164       2.7380      2.00000
    165       3.7641      0.00000
    166       3.7667      0.00000
    167       3.8036      0.00000
    168       4.7204      0.00000
    169       4.7755      0.00000
    170       5.0583      0.00000
```

The mean potential at the atoms differs from the perfect cell's so that −0.001 eV is added to each, and the perfect cell's highest filled level, 2.488 eV, is taken away. The shares are from VASP's projections on the atoms.

| Band | Level (eV) | Filling | Atoms spanned | Largest shares |
|---|---|---|---|---|
| 164 | 0.25 | 1.00 | 9 | At33 12%, At47 12%, At43 12% |
| 165 | 1.28 | 0.00 | 1.2 | Sc16 90% |
| 166 | 1.28 | 0.00 | 1.2 | Sc16 91% |
| 167 | 1.32 | 0.00 | 1.2 | Sc16 91% |
| 168 | 2.23 | 0.00 | 1.6 | Sc16 79%, At36 5%, At49 5% |
| 169 | 2.29 | 0.00 | 1.6 | Sc16 79%, At19 5%, At46 5% |

VASP's potentials at the atoms were these, in eV.

```
       1 -43.3519       2 -43.3241       3 -43.3186       4 -43.2278       5 -43.3463
       6 -43.3199       7 -43.3207       8 -81.2845       9 -81.2916      10 -81.2905
      11 -81.2891      12 -81.2915      13 -81.2849      14 -81.2884      15 -81.2916
      16 -54.3008      17 -93.7547      18 -94.1314      19 -95.0302      20 -94.7841
      21 -94.1528      22 -95.0312      23 -93.7592      24 -95.0080      25 -94.1511
      26 -94.7663      27 -93.7600      28 -95.0139      29 -94.7782      30 -94.8223
      31 -95.0184      32 -94.8191      33 -93.7530      34 -94.1459      35 -95.0202
      36 -95.0290      37 -93.7601      38 -94.1539      39 -94.7680      40 -95.0331
      41 -94.1310      42 -94.7805      43 -93.7536      44 -95.0202      45 -94.1451
      46 -95.0258      47 -93.7528      48 -95.0196      49 -95.0318      50 -94.8228
      51 -95.0125      52 -94.8216      53 -93.7596      54 -94.1508      55 -95.0089
      56 -94.7734
```

The point-charge model gives +0.188 eV for the images. Beyond 5.72 Å the 37 far atoms' potentials differ from the model's by −0.040 V, with a scatter of 0.064 V. So E_corr = 0.188 − (+1)(−0.040) = +0.228 eV.

E_defect − E_perfect = −2514.1251 − (−2503.1048) = −11.020 eV.

With the second sampling of k the same atoms gave this.

```
   1 F= -.25140876E+04 E0= -.25140876E+04  d E =-.461441E-18
```

There the difference is −2514.0876 − (−2503.0579) = −11.030 eV. The error bar is √(0.010² + 0.064² + 0.001²), which is rounded to 0.07 eV.

Against the pure elements, with E_F = 0, E_f = −11.020 + (0.228) + (−4.028) − (−11.085) + (+1)(2.164) = −1.57 ± 0.07 eV. It becomes −1.57 + (−2.83) − (−4.66) = 0.26 eV when At-rich and −1.57 + (−1.54) − (−2.72) = −0.39 eV when At-poor.

##### Charge 0

VASP printed this energy after each step of the relaxation, in eV, and then these last iterations.

```
   1 F= -.25100979E+04 E0= -.25100979E+04  d E =-.687026E-77  mag=     1.0011
   1 F= -.25101434E+04 E0= -.25101434E+04  d E =-.251014E+04  mag=     1.0091
   2 F= -.25101654E+04 E0= -.25101654E+04  d E =-.251017E+04  mag=     1.0065
   1 F= -.25101667E+04 E0= -.25101667E+04  d E =-.889905E-16  mag=     1.0000
   1 F= -.25101126E+04 E0= -.25101126E+04  d E =-.695886E-17  mag=     1.0000
   1 F= -.25101667E+04 E0= -.25101667E+04  d E =-.145663E-13  mag=     1.0017

       N       E                     dE             d eps       ncg     rms          rms(c)
...
DAV:  13    -0.251019198013E+04    0.12407E-01   -0.15514E-02  1112   0.293E-01    0.425E+00
DAV:  14    -0.251016439786E+04    0.27582E-01   -0.17295E-01  1008   0.948E-01    0.533E-01
DAV:  15    -0.251016638016E+04   -0.19823E-02   -0.18132E-02   840   0.294E-01    0.809E-01
DAV:  16    -0.251016655911E+04   -0.17895E-03   -0.14451E-02  1144   0.278E-01    0.251E-01
DAV:  17    -0.251016664930E+04   -0.90185E-04   -0.16643E-03   904   0.111E-01    0.266E-01
DAV:  18    -0.251016672532E+04   -0.76020E-04   -0.93253E-04   776   0.657E-02
   1 F= -.25101667E+04 E0= -.25101667E+04  d E =-.145663E-13  mag=     1.0017

  free  energy   TOTEN  =     -2510.16672532 eV
  energy  without entropy=    -2510.16672532  energy(sigma->0) =    -2510.16672532
```

It has 1 electron more than the nominal charges would give. It started from PET-MAD's structure, with the bonds round one or two ions bent to hold the extra charge, slightly shaken. In 6 steps F fell by 0.07 eV, E0 ended at −2510.1667 eV, and the largest force ended at 0.026 eV/Å. The cell's moment is 1.00 μB.

Its atoms are Mg 1 to 7, Al 8 to 15, Sc 16 and At 17 to 56. These are the relaxed atoms nearest to the defect, and any others that moved far or hold much spin, with the moments that VASP found in their spheres.

| Atom | From the defect (Å) | Offset x, y, z (Å) | Moved (Å) | Moment (μB) |
|---|---|---|---|---|
| Sc16 (the defect's) | 0.00 | 0.00 0.00 0.00 | 0.01 | 0.72 |
| At46 | 3.05 | 2.51 −0.01 1.74 | 0.05 | −0.01 |
| At19 | 3.06 | −2.51 0.00 −1.74 | 0.04 | −0.01 |
| At40 | 3.07 | 1.26 2.20 −1.74 | 0.05 | −0.01 |
| At22 | 3.08 | −1.27 −2.20 1.73 | 0.04 | −0.01 |
| At36 | 3.09 | −1.26 2.20 1.77 | 0.04 | −0.01 |
| At49 | 3.09 | 1.25 −2.20 −1.78 | 0.04 | −0.01 |
| Mg7 | 4.29 | 3.70 −2.18 0.00 | 0.02 | 0.01 |
| Mg2 | 4.29 | −3.70 2.17 0.00 | 0.01 | 0.01 |
| Mg6 | 4.31 | 3.72 2.18 0.01 | 0.02 | 0.01 |
| Mg3 | 4.32 | −3.72 −2.18 −0.02 | 0.01 | 0.01 |
| Mg1 | 4.36 | 0.00 4.36 0.00 | 0.01 | 0.00 |
| Mg5 | 4.37 | −0.01 −4.37 0.00 | 0.00 | 0.00 |
| At39 | 5.23 | 4.94 0.00 −1.73 | 0.02 | 0.00 |

VASP's levels round the last filled one were these, in eV.

```
 spin component 1
 k-point     1 :       0.2300   -0.2300    0.4580
  band No.  band energies     occupation
    160       2.0407      1.00000
    161       2.0698      1.00000
    162       2.0723      1.00000
    163       2.2407      1.00000
    164       2.4973      1.00000
    165       4.3494      1.00000
    166       4.8882      0.00000
    167       4.9799      0.00000
    168       5.0180      0.00000
    169       5.0292      0.00000
    170       5.0648      0.00000
    171       5.1122      0.00000
 spin component 2
 k-point     1 :       0.2300   -0.2300    0.4580
  band No.  band energies     occupation
    159       2.0369      1.00000
    160       2.0407      1.00000
    161       2.0698      1.00000
    162       2.0723      1.00000
    163       2.2407      1.00000
    164       2.4972      1.00000
    165       4.8857      0.00000
    166       4.9899      0.00000
    167       5.0247      0.00000
    168       5.0398      0.00000
    169       5.1901      0.00000
    170       5.1925      0.00000
```

The mean potential at the atoms differs from the perfect cell's so that −0.019 eV is added to each, and the perfect cell's highest filled level, 2.488 eV, is taken away. The shares are from VASP's projections on the atoms.

| Spin | Band | Level (eV) | Filling | Atoms spanned | Largest shares |
|---|---|---|---|---|---|
| up | 165 | 1.84 | 1.00 | 1.2 | Sc16 90% |
| up | 166 | 2.38 | 0.00 | 30.8 | At28 5%, At48 5%, At44 5% |
| down | 164 | −0.01 | 1.00 | 9.2 | At17 12%, At33 12%, At43 12% |
| down | 165 | 2.38 | 0.00 | 30.7 | At28 5%, At44 5%, At35 4% |

E_defect − E_perfect = −2510.1667 − (−2503.1048) = −7.062 eV.

With the second sampling of k the same atoms gave this.

```
   1 F= -.25101342E+04 E0= -.25101342E+04  d E =-.909111E-21  mag=     0.9999
```

There the difference is −2510.1342 − (−2503.0579) = −7.076 eV. The error bar is √(0.014² + 0.001²), which is rounded to 0.02 eV.

Against the pure elements, with E_F = 0, E_f = −7.062 + (−4.028) − (−11.085) = 0.00 ± 0.02 eV. It becomes 0.00 + (−2.83) − (−4.66) = 1.83 eV when At-rich and 0.00 + (−1.54) − (−2.72) = 1.18 eV when At-poor.

##### Charge −1, with two parallel spins

VASP printed this energy after each step of the relaxation, in eV, and then these last iterations.

```
   1 F= -.25052014E+04 E0= -.25051955E+04  d E =-.117974E-01  mag=     2.0000
   1 F= -.25052294E+04 E0= -.25052237E+04  d E =-.250523E+04  mag=     2.0000
   2 F= -.25052324E+04 E0= -.25052268E+04  d E =-.250523E+04  mag=     2.0000
   1 F= -.25052337E+04 E0= -.25052283E+04  d E =-.107753E-01  mag=     2.0000

       N       E                     dE             d eps       ncg     rms          rms(c)
...
DAV:  23    -0.250523391037E+04   -0.55520E-03   -0.56376E-04   488   0.405E-02    0.310E-01
DAV:  24    -0.250523357430E+04    0.33607E-03   -0.22792E-04   448   0.267E-02    0.214E-01
DAV:  25    -0.250523381022E+04   -0.23592E-03   -0.11013E-04   408   0.166E-02    0.281E-01
DAV:  26    -0.250523363686E+04    0.17336E-03   -0.82102E-05   400   0.137E-02    0.224E-01
DAV:  27    -0.250523374948E+04   -0.11262E-03   -0.15692E-05   392   0.111E-02    0.232E-01
DAV:  28    -0.250523370551E+04    0.43969E-04   -0.48383E-04   464   0.162E-02
   1 F= -.25052337E+04 E0= -.25052283E+04  d E =-.107753E-01  mag=     2.0000

  free  energy   TOTEN  =     -2505.23370551 eV
  energy  without entropy=    -2505.22293020  energy(sigma->0) =    -2505.22831786
```

It has 2 electrons more than the nominal charges would give. It started from the neutral state's atoms. In 4 steps F fell by 0.03 eV, E0 ended at −2505.2283 eV, and the largest force ended at 0.023 eV/Å. The cell's moment was held at 2.00 μB.

Its atoms are Mg 1 to 7, Al 8 to 15, Sc 16 and At 17 to 56. These are the relaxed atoms nearest to the defect, and any others that moved far or hold much spin, with the moments that VASP found in their spheres.

| Atom | From the defect (Å) | Offset x, y, z (Å) | Moved (Å) | Moment (μB) |
|---|---|---|---|---|
| Sc16 (the defect's) | 0.00 | 0.00 0.00 0.00 | 0.01 | 0.84 |
| At46 | 3.06 | 2.52 −0.01 1.74 | 0.06 | −0.01 |
| At19 | 3.06 | −2.52 0.01 −1.74 | 0.05 | −0.01 |
| At40 | 3.08 | 1.26 2.22 −1.72 | 0.06 | −0.01 |
| At22 | 3.08 | −1.26 −2.22 1.72 | 0.05 | −0.01 |
| At49 | 3.09 | 1.26 −2.22 −1.74 | 0.05 | −0.01 |
| At36 | 3.09 | −1.26 2.22 1.75 | 0.05 | −0.01 |
| Mg7 | 4.29 | 3.69 −2.18 0.00 | 0.02 | 0.01 |
| Mg2 | 4.29 | −3.70 2.18 0.00 | 0.01 | 0.01 |
| Mg6 | 4.31 | 3.71 2.18 0.01 | 0.02 | 0.01 |
| Mg3 | 4.31 | −3.72 −2.18 −0.01 | 0.01 | 0.01 |
| Mg1 | 4.36 | 0.00 4.36 0.00 | 0.01 | 0.01 |
| Mg5 | 4.37 | 0.00 −4.37 0.00 | 0.00 | 0.01 |
| At39 | 5.23 | 4.93 0.01 −1.73 | 0.02 | 0.00 |

VASP's levels round the last filled one were these, in eV.

```
 spin component 1
 k-point     1 :       0.2300   -0.2300    0.4580
  band No.  band energies     occupation
    161       2.0598      1.00000
    162       2.0634      1.00000
    163       2.2354      1.00000
    164       2.4862      1.00000
    165       4.7552      0.98546
    166       4.7796      0.67623
    167       4.7919      0.33831
    168       4.8835      0.00000
    169       4.9580      0.00000
    170       4.9802      0.00000
    171       5.1166      0.00000
    172       5.1194      0.00000
 spin component 2
 k-point     1 :       0.2300   -0.2300    0.4580
  band No.  band energies     occupation
    159       2.0355      1.00000
    160       2.0388      1.00000
    161       2.0632      1.00000
    162       2.0670      1.00000
    163       2.2388      1.00000
    164       2.4904      1.00000
    165       4.8913      0.00000
    166       5.0042      0.00000
    167       5.0328      0.00000
    168       5.0527      0.00000
    169       5.2041      0.00000
    170       5.2052      0.00000
```

The mean potential at the atoms differs from the perfect cell's so that −0.040 eV is added to each, and the perfect cell's highest filled level, 2.488 eV, is taken away. The shares are from VASP's projections on the atoms.

| Spin | Band | Level (eV) | Filling | Atoms spanned | Largest shares |
|---|---|---|---|---|---|
| up | 165 | 2.23 | 0.99 | 3.7 | Sc16 51%, Al8 3% |
| up | 166 | 2.25 | 0.68 | 1.5 | Sc16 83% |
| up | 167 | 2.26 | 0.34 | 5.4 | Sc16 42% |
| down | 164 | −0.04 | 1.00 | 9.2 | At17 12%, At43 12%, At47 12% |
| down | 165 | 2.36 | 0.00 | 30.8 | At35 5%, At31 4%, At44 4% |

Some of these orbitals are only partly filled, so a further distortion or another spin state could lower the energy.

VASP's potentials at the atoms were these, in eV.

```
       1 -43.0066       2 -42.9624       3 -42.9685       4 -43.0379       5 -43.0057
       6 -42.9692       7 -42.9626       8 -81.3379       9 -81.4657      10 -81.4261
      11 -81.3997      12 -81.4674      13 -81.3457      14 -81.3929      15 -81.4216
      16 -51.2007      17 -93.9647      18 -94.2758      19 -94.5395      20 -94.5838
      21 -94.3348      22 -94.5579      23 -94.0195      24 -95.1192      25 -94.3088
      26 -94.5608      27 -94.0001      28 -95.1296      29 -94.5748      30 -94.5660
      31 -95.1701      32 -94.5667      33 -93.9922      34 -94.3029      35 -95.1795
      36 -94.5587      37 -94.0201      38 -94.3350      39 -94.5609      40 -94.5590
      41 -94.2787      42 -94.5837      43 -93.9678      44 -95.1820      45 -94.3058
      46 -94.5402      47 -93.9890      48 -95.1698      49 -94.5570      50 -94.5666
      51 -95.1303      52 -94.5671      53 -93.9982      54 -94.3108      55 -95.1261
      56 -94.5749
```

The point-charge model gives +0.188 eV for the images. Beyond 5.72 Å the 37 far atoms' potentials differ from the model's by −0.150 V, with a scatter of 0.105 V. So E_corr = 0.188 − (−1)(−0.150) = +0.038 eV.

E_defect − E_perfect = −2505.2283 − (−2503.1048) = −2.123 eV.

With the second sampling of k the same atoms gave this.

```
   1 F= -.25052606E+04 E0= -.25052574E+04  d E =-.640331E-02  mag=     2.0000
```

There the difference is −2505.2574 − (−2503.0579) = −2.200 eV. The error bar is √(0.076² + 0.105² + 0.002²), which is rounded to 0.13 eV.

Against the pure elements, with E_F = 0, E_f = −2.123 + (0.038) + (−4.028) − (−11.085) + (−1)(2.164) = 2.81 ± 0.13 eV. It becomes 2.81 + (−2.83) − (−4.66) = 4.64 eV when At-rich and 2.81 + (−1.54) − (−2.72) = 3.99 eV when At-poor.

##### Charge −1, another start

VASP printed this energy after each step of the relaxation, in eV, and then these last iterations.

```
   1 F= -.25048444E+04 E0= -.25048340E+04  d E =-.208432E-01
   1 F= -.25048810E+04 E0= -.25048759E+04  d E =-.250488E+04
   2 F= -.25042564E+04 E0= -.25042563E+04  d E =-.250426E+04
   3 F= -.25048643E+04 E0= -.25048620E+04  d E =-.250486E+04
   4 F= -.25048787E+04 E0= -.25048772E+04  d E =-.250488E+04
   5 F= -.25048936E+04 E0= -.25048921E+04  d E =-.250489E+04
   6 F= -.25048703E+04 E0= -.25048685E+04  d E =-.250487E+04
   7 F= -.25048936E+04 E0= -.25048922E+04  d E =-.250489E+04
   8 F= -.25048830E+04 E0= -.25048814E+04  d E =-.250488E+04
   9 F= -.25049027E+04 E0= -.25049015E+04  d E =-.250490E+04
  10 F= -.25046658E+04 E0= -.25046648E+04  d E =-.250467E+04
  11 F= -.25049023E+04 E0= -.25049010E+04  d E =-.250490E+04
  12 F= -.25047335E+04 E0= -.25047324E+04  d E =-.250473E+04
  13 F= -.25048963E+04 E0= -.25048951E+04  d E =-.250490E+04
  14 F= -.25048702E+04 E0= -.25048692E+04  d E =-.250487E+04
  15 F= -.25048950E+04 E0= -.25048940E+04  d E =-.250490E+04
  16 F= -.25048688E+04 E0= -.25048678E+04  d E =-.250487E+04
   1 F= -.25048998E+04 E0= -.25048988E+04  d E =-.205099E-02

       N       E                     dE             d eps       ncg     rms          rms(c)
DAV:   1    -0.250490072733E+04   -0.25049E+04   -0.16466E-02   272   0.256E-01    0.793E-01
DAV:   2    -0.250489937483E+04    0.13525E-02   -0.67821E-03   224   0.135E-01    0.242E-01
DAV:   3    -0.250489983600E+04   -0.46117E-03   -0.78566E-04   192   0.784E-02
   1 F= -.25048998E+04 E0= -.25048988E+04  d E =-.205099E-02

  free  energy   TOTEN  =     -2504.89983600 eV
  energy  without entropy=    -2504.89778501  energy(sigma->0) =    -2504.89881050
```

It has 2 electrons more than the nominal charges would give. It started from the neutral state's atoms. In 18 steps F fell by 0.06 eV, E0 ended at −2504.8988 eV, and the largest force ended at 0.131 eV/Å. Its electrons are even in number, and this run had no unpaired spins.

Its atoms are Mg 1 to 7, Al 8 to 15, Sc 16 and At 17 to 56. These are the relaxed atoms nearest to the defect, and any others that moved far.

| Atom | From the defect (Å) | Offset x, y, z (Å) | Moved (Å) |
|---|---|---|---|
| Sc16 (the defect's) | 0.00 | 0.00 0.00 0.00 | 0.12 |
| At46 | 2.99 | 2.49 −0.01 1.66 | 0.09 |
| At19 | 3.04 | −2.49 0.01 −1.75 | 0.09 |
| At36 | 3.05 | −1.30 2.19 1.68 | 0.02 |
| At22 | 3.06 | −1.30 −2.20 1.68 | 0.07 |
| At40 | 3.06 | 1.21 2.17 −1.79 | 0.05 |
| At49 | 3.06 | 1.22 −2.16 −1.79 | 0.07 |
| Mg7 | 4.29 | 3.69 −2.19 −0.09 | 0.07 |
| Mg6 | 4.30 | 3.70 2.19 −0.08 | 0.06 |
| Mg2 | 4.36 | −3.77 2.19 −0.06 | 0.04 |
| Mg3 | 4.37 | −3.78 −2.18 −0.07 | 0.05 |
| Mg5 | 4.37 | −0.05 −4.37 −0.07 | 0.03 |
| Mg1 | 4.37 | −0.04 4.37 −0.08 | 0.03 |
| At52 | 5.22 | 2.40 4.33 1.66 | 0.05 |

VASP's levels round the last filled one were these, in eV.

```
 k-point     1 :       0.2300   -0.2300    0.4580
  band No.  band energies     occupation
    160       2.1356      2.00000
    161       2.1522      2.00000
    162       2.1591      2.00000
    163       2.3356      2.00000
    164       2.5834      2.00000
    165       4.7819      1.97176
    166       4.8442      0.02738
    167       4.8601      0.00087
    168       4.8812      0.00000
    169       4.9425      0.00000
    170       5.0713      0.00000
    171       5.0851      0.00000
```

The mean potential at the atoms differs from the perfect cell's so that −0.043 eV is added to each, and the perfect cell's highest filled level, 2.488 eV, is taken away. The shares are from VASP's projections on the atoms.

| Band | Level (eV) | Filling | Atoms spanned | Largest shares |
|---|---|---|---|---|
| 165 | 2.25 | 0.99 | 5.1 | Sc16 43%, Al8 4%, Al13 4% |
| 166 | 2.31 | 0.01 | 2.7 | Sc16 61% |

VASP's potentials at the atoms were these, in eV.

```
       1 -43.1933       2 -42.9586       3 -43.0446       4 -43.1379       5 -43.2074
       6 -43.0530       7 -42.9818       8 -81.1425       9 -81.4344      10 -81.3777
      11 -81.2507      12 -81.4226      13 -81.1366      14 -81.2536      15 -81.3850
      16 -52.3168      17 -93.8362      18 -94.1511      19 -94.6673      20 -94.6919
      21 -94.2933      22 -94.7586      23 -93.9547      24 -94.9701      25 -94.2580
      26 -94.6448      27 -93.9331      28 -95.0169      29 -94.6880      30 -94.6774
      31 -95.0828      32 -94.6656      33 -93.8689      34 -94.2203      35 -95.1467
      36 -94.7336      37 -93.9592      38 -94.2981      39 -94.6590      40 -94.7683
      41 -94.1548      42 -94.6937      43 -93.8266      44 -95.1458      45 -94.2207
      46 -94.7165      47 -93.8817      48 -95.0840      49 -94.7409      50 -94.7008
      51 -95.0203      52 -94.6910      53 -93.9271      54 -94.2608      55 -94.9713
      56 -94.6868
```

The point-charge model gives +0.188 eV for the images. Beyond 5.72 Å the 37 far atoms' potentials differ from the model's by −0.216 V, with a scatter of 0.184 V. So E_corr = 0.188 − (−1)(−0.216) = −0.028 eV.

E_defect − E_perfect = −2504.8988 − (−2503.1048) = −1.794 eV.

With the second sampling of k the same atoms gave this.

```
   1 F= -.25048287E+04 E0= -.25048256E+04  d E =-.621189E-02
```

There the difference is −2504.8256 − (−2503.0579) = −1.768 eV. The error bar is √(0.026² + 0.184² + 0.009²), which is rounded to 0.19 eV.

Against the pure elements, with E_F = 0, E_f = −1.794 + (−0.028) + (−4.028) − (−11.085) + (−1)(2.164) = 3.07 ± 0.19 eV. It becomes 3.07 + (−2.83) − (−4.66) = 4.90 eV when At-rich and 3.07 + (−1.54) − (−2.72) = 4.25 eV when At-poor. The first start shown for this charge has a formation energy lower by 0.264 eV, and that one counts.

##### Its transition levels

Its lowest states cross where E_F = (0.00 − (−1.57))/1 = 1.57 eV, from +1 to 0.

#### The Li-on-Mg substitute, on site Mg2

##### Charge 0

VASP printed this energy after each step of the relaxation, in eV, and then these last iterations.

```
   1 F= -.25003357E+04 E0= -.25003307E+04  d E =-.987411E-02  mag=     0.9792
   1 F= -.25004254E+04 E0= -.25004195E+04  d E =-.250043E+04  mag=     0.7798
   2 F= -.25004477E+04 E0= -.25004426E+04  d E =-.250045E+04  mag=     0.8071
   3 F= -.25004555E+04 E0= -.25004507E+04  d E =-.250046E+04  mag=     0.8086
   4 F= -.25004590E+04 E0= -.25004541E+04  d E =-.250046E+04  mag=     0.8231
   1 F= -.25004607E+04 E0= -.25004567E+04  d E =-.805452E-02  mag=     0.8905

       N       E                     dE             d eps       ncg     rms          rms(c)
...
DAV:  10    -0.250046112817E+04   -0.32963E-02   -0.14312E-02   744   0.326E-01    0.525E-01
DAV:  11    -0.250046199138E+04   -0.86320E-03   -0.58965E-03   728   0.137E-01    0.514E-01
DAV:  12    -0.250045930804E+04    0.26833E-02   -0.12377E-03   696   0.790E-02    0.276E-01
DAV:  13    -0.250045999397E+04   -0.68592E-03   -0.57999E-04   600   0.687E-02    0.112E-01
DAV:  14    -0.250046060794E+04   -0.61397E-03   -0.64302E-04   624   0.644E-02    0.870E-02
DAV:  15    -0.250046069601E+04   -0.88075E-04   -0.25795E-04   392   0.393E-02
   1 F= -.25004607E+04 E0= -.25004567E+04  d E =-.805452E-02  mag=     0.8905

  free  energy   TOTEN  =     -2500.46069601 eV
  energy  without entropy=    -2500.45264149  energy(sigma->0) =    -2500.45666875
```

It started from PET-MAD's structure, with the bonds round one or two ions bent to hold the extra charge, slightly shaken. In 6 steps F fell by 0.12 eV, E0 ended at −2500.4567 eV, and the largest force ended at 0.024 eV/Å. The cell's moment is 0.91 μB.

Its atoms are Li 1, Mg 2 to 8, Al 9 to 16 and At 17 to 56. These are the relaxed atoms nearest to the defect, and any others that moved far or hold much spin, with the moments that VASP found in their spheres.

| Atom | From the defect (Å) | Offset x, y, z (Å) | Moved (Å) | Moment (μB) |
|---|---|---|---|---|
| Li1 (the defect's) | 0.00 | 0.00 0.00 0.00 | 0.02 | 0.00 |
| At30 | 3.04 | −2.49 0.00 −1.74 | 0.05 | 0.01 |
| At52 | 3.07 | 2.51 0.00 1.77 | 0.04 | 0.01 |
| At40 | 3.08 | 1.25 −2.23 −1.72 | 0.04 | 0.01 |
| At42 | 3.08 | −1.22 2.23 1.74 | 0.04 | 0.01 |
| At29 | 3.11 | 1.26 2.22 −1.77 | 0.06 | 0.01 |
| At36 | 3.11 | −1.23 −2.23 1.79 | 0.05 | 0.01 |
| Mg3 | 4.21 | −3.61 −2.16 0.02 | 0.07 | 0.00 |
| Mg4 | 4.22 | 3.64 2.15 0.02 | 0.07 | 0.00 |
| Mg8 | 4.23 | −3.63 2.16 0.00 | 0.06 | 0.00 |
| Mg7 | 4.24 | 3.66 −2.15 0.04 | 0.07 | 0.00 |
| Mg5 | 4.31 | 0.02 4.31 0.00 | 0.05 | 0.00 |
| Mg2 | 4.31 | 0.01 −4.31 0.02 | 0.06 | 0.00 |
| At32 | 5.22 | −4.91 0.00 1.76 | 0.02 | 0.00 |

VASP's levels round the last filled one were these, in eV.

```
 spin component 1
 k-point     1 :       0.2300   -0.2300    0.4580
  band No.  band energies     occupation
    155       1.7637      1.00000
    156       1.7684      1.00000
    157       1.8313      1.00000
    158       1.9138      1.00000
    159       1.9280      1.00000
    160       2.0559      0.95490
    161       4.6432      0.00000
    162       4.7599      0.00000
    163       4.7723      0.00000
    164       4.7821      0.00000
    165       4.9261      0.00000
    166       4.9299      0.00000
 spin component 2
 k-point     1 :       0.2300   -0.2300    0.4580
  band No.  band energies     occupation
    154       1.7026      1.00000
    155       1.7733      1.00000
    156       1.7784      1.00000
    157       1.8475      1.00000
    158       1.9285      1.00000
    159       2.0641      0.86748
    160       2.0930      0.17762
    161       4.6482      0.00000
    162       4.7661      0.00000
    163       4.7785      0.00000
    164       4.7884      0.00000
    165       4.9328      0.00000
```

The mean potential at the atoms differs from the perfect cell's so that +0.031 eV is added to each, and the perfect cell's highest filled level, 2.488 eV, is taken away. The shares are from VASP's projections on the atoms.

| Spin | Band | Level (eV) | Filling | Atoms spanned | Largest shares |
|---|---|---|---|---|---|
| up | 160 | −0.40 | 0.95 | 15.8 | At30 8%, At40 8%, At52 8% |
| up | 161 | 2.19 | 0.00 | 30.2 | At24 5%, At28 5%, At44 5% |
| down | 159 | −0.39 | 0.87 | 15.8 | At30 8%, At40 8%, At52 8% |
| down | 160 | −0.36 | 0.18 | 9.4 | At33 12%, At27 12%, At43 12% |
| down | 161 | 2.19 | 0.00 | 30.2 | At24 5%, At28 5%, At44 5% |

The orbital that holds the hole, or part of it, spans 9.4 atoms and lies near the valence band's edge, so the hole has gone to the band. From this start the defect doesn't localise that carrier, so this isn't counted as a charge state of its own. The carrier is taken as free, which leaves out any weaker binding.

##### Charge −1

VASP printed this energy after each step of the relaxation, in eV, and then these last iterations.

```
   1 F= -.24982465E+04 E0= -.24982465E+04  d E =-.659275E-22
   1 F= -.24983100E+04 E0= -.24983100E+04  d E =-.249831E+04
   2 F= -.24983191E+04 E0= -.24983191E+04  d E =-.249832E+04
   3 F= -.24983220E+04 E0= -.24983220E+04  d E =-.249832E+04
   1 F= -.24983225E+04 E0= -.24983225E+04  d E =-.120949E-18

       N       E                     dE             d eps       ncg     rms          rms(c)
DAV:   1    -0.249838179639E+04   -0.24984E+04   -0.11908E+00   360   0.210E+00    0.260E+00
DAV:   2    -0.249834459129E+04    0.37205E-01   -0.19564E-01   356   0.912E-01    0.591E-01
DAV:   3    -0.249832662784E+04    0.17963E-01   -0.36966E-02   360   0.399E-01    0.518E-01
DAV:   4    -0.249832131958E+04    0.53083E-02   -0.37681E-02   360   0.397E-01    0.226E-01
DAV:   5    -0.249832253436E+04   -0.12148E-02   -0.12756E-02   368   0.192E-01    0.376E-01
DAV:   6    -0.249832245776E+04    0.76604E-04   -0.47822E-04   312   0.499E-02
   1 F= -.24983225E+04 E0= -.24983225E+04  d E =-.120949E-18

  free  energy   TOTEN  =     -2498.32245776 eV
  energy  without entropy=    -2498.32245776  energy(sigma->0) =    -2498.32245776
```

At this charge every ion could keep its nominal one. It started from the perfect crystal's positions, slightly shaken. In 5 steps F fell by 0.08 eV, E0 ended at −2498.3225 eV, and the largest force ended at 0.023 eV/Å. Its electrons are even in number, and this run had no unpaired spins.

Its atoms are Li 1, Mg 2 to 8, Al 9 to 16 and At 17 to 56. These are the relaxed atoms nearest to the defect, and any others that moved far.

| Atom | From the defect (Å) | Offset x, y, z (Å) | Moved (Å) |
|---|---|---|---|
| Li1 (the defect's) | 0.00 | 0.00 0.00 0.00 | 0.02 |
| At30 | 3.04 | −2.48 −0.02 −1.75 | 0.04 |
| At52 | 3.06 | 2.51 −0.01 1.74 | 0.04 |
| At42 | 3.07 | −1.23 2.22 1.72 | 0.04 |
| At40 | 3.10 | 1.25 −2.24 −1.74 | 0.04 |
| At36 | 3.11 | −1.24 −2.24 1.78 | 0.06 |
| At29 | 3.12 | 1.27 2.21 −1.79 | 0.06 |
| Mg3 | 4.22 | −3.61 −2.17 0.00 | 0.06 |
| Mg8 | 4.22 | −3.63 2.15 −0.03 | 0.06 |
| Mg4 | 4.23 | 3.64 2.15 −0.01 | 0.06 |
| Mg7 | 4.25 | 3.66 −2.17 0.00 | 0.07 |
| Mg5 | 4.29 | 0.02 4.29 −0.02 | 0.06 |
| Mg2 | 4.31 | 0.01 −4.31 0.00 | 0.07 |
| At32 | 5.22 | −4.92 −0.01 1.74 | 0.02 |

VASP's levels round the last filled one were these, in eV.

```
 k-point     1 :       0.2300   -0.2300    0.4580
  band No.  band energies     occupation
    155       1.8096      2.00000
    156       1.8119      2.00000
    157       1.8370      2.00000
    158       1.9233      2.00000
    159       1.9948      2.00000
    160       2.2321      2.00000
    161       4.6999      0.00000
    162       4.8156      0.00000
    163       4.8392      0.00000
    164       4.8507      0.00000
    165       4.9940      0.00000
    166       4.9983      0.00000
```

The mean potential at the atoms differs from the perfect cell's so that +0.013 eV is added to each, and the perfect cell's highest filled level, 2.488 eV, is taken away. The shares are from VASP's projections on the atoms.

| Band | Level (eV) | Filling | Atoms spanned | Largest shares |
|---|---|---|---|---|
| 160 | −0.24 | 1.00 | 9.2 | At33 12%, At43 12%, At27 12% |
| 161 | 2.23 | 0.00 | 30.4 | At24 5%, At35 5%, At48 5% |

VASP's potentials at the atoms were these, in eV.

```
       1 -29.4533       2 -42.7842       3 -42.8306       4 -42.8295       5 -42.7871
       6 -42.9004       7 -42.8316       8 -42.8318       9 -81.7149      10 -81.7129
      11 -81.7062      12 -81.7031      13 -81.7098      14 -81.7074      15 -81.7144
      16 -81.7143      17 -94.2645      18 -94.5265      19 -94.3739      20 -94.3958
      21 -94.5289      22 -94.3854      23 -94.2627      24 -95.4186      25 -94.5105
      26 -94.3662      27 -94.2612      28 -95.4178      29 -94.1255      30 -94.1441
      31 -95.4224      32 -94.4130      33 -94.2608      34 -94.5034      35 -95.4236
      36 -94.1252      37 -94.2656      38 -94.5105      39 -94.3729      40 -94.1289
      41 -94.5139      42 -94.1284      43 -94.2638      44 -95.4220      45 -94.5144
      46 -94.3740      47 -94.2637      48 -95.4201      49 -94.3826      50 -94.4141
      51 -95.4203      52 -94.1323      53 -94.2622      54 -94.5094      55 -95.4232
      56 -94.3726
```

The point-charge model gives +0.188 eV for the images. Beyond 5.72 Å the 37 far atoms' potentials differ from the model's by +0.051 V, with a scatter of 0.068 V. So E_corr = 0.188 − (−1)(0.051) = +0.239 eV.

E_defect − E_perfect = −2498.3225 − (−2503.1048) = 4.782 eV.

With the second sampling of k the same atoms gave this.

```
   1 F= -.24982760E+04 E0= -.24982760E+04  d E =-.414610E-21
```

There the difference is −2498.2760 − (−2503.0579) = 4.782 eV. The error bar is √(0.000² + 0.068² + 0.000²), which is rounded to 0.07 eV.

Against the pure elements, with E_F = 0, E_f = 4.782 + (0.239) + (−4.028) − (−2.315) + (−1)(2.164) = 1.14 ± 0.07 eV. It becomes 1.14 + (−2.83) − (−2.31) = 0.62 eV when At-rich and 1.14 + (−1.54) − (−1.66) = 1.27 eV when At-poor.

##### Its transition levels

Only charge −1 counts as a state of its own, so no level is found.

#### The Zn-on-Al substitute, on site Al3

##### Charge 0

VASP printed this energy after each step of the relaxation, in eV, and then these last iterations.

```
   1 F= -.25040121E+04 E0= -.25040121E+04  d E =-.704391E-17  mag=     1.0000
   1 F= -.25041030E+04 E0= -.25041030E+04  d E =-.250410E+04  mag=     1.0000
   2 F= -.25041177E+04 E0= -.25041177E+04  d E =-.250412E+04  mag=     1.0000
   3 F= -.25041253E+04 E0= -.25041253E+04  d E =-.250413E+04  mag=     1.0000
   4 F= -.25041293E+04 E0= -.25041293E+04  d E =-.250413E+04  mag=     1.0000
   1 F= -.25041305E+04 E0= -.25041305E+04  d E =-.178388E-22  mag=     1.0000

       N       E                     dE             d eps       ncg     rms          rms(c)
DAV:   1    -0.250413053485E+04   -0.25041E+04   -0.69400E-05   456   0.243E-02    0.124E-02
DAV:   2    -0.250413053646E+04   -0.16139E-05   -0.15940E-05   424   0.106E-02    0.184E-02
DAV:   3    -0.250413053695E+04   -0.48342E-06   -0.50993E-06   432   0.594E-03
   1 F= -.25041305E+04 E0= -.25041305E+04  d E =-.178388E-22  mag=     1.0000

  free  energy   TOTEN  =     -2504.13053695 eV
  energy  without entropy=    -2504.13053695  energy(sigma->0) =    -2504.13053695
```

It started from PET-MAD's structure, with the bonds round one or two ions bent to hold the extra charge, slightly shaken. In 6 steps F fell by 0.12 eV, E0 ended at −2504.1305 eV, and the largest force ended at 0.026 eV/Å. The cell's moment is 1.00 μB.

Its atoms are Mg 1 to 8, Al 9 to 15, Zn 16 and At 17 to 56. These are the relaxed atoms nearest to the defect, and any others that moved far or hold much spin, with the moments that VASP found in their spheres.

| Atom | From the defect (Å) | Offset x, y, z (Å) | Moved (Å) | Moment (μB) |
|---|---|---|---|---|
| Zn16 (the defect's) | 0.00 | 0.00 0.00 0.00 | 0.12 | 0.00 |
| At54 | 2.60 | −1.11 −2.06 −1.14 | 0.13 | 0.00 |
| At27 | 2.63 | 0.17 0.43 2.59 | 0.18 | 0.33 |
| At44 | 2.84 | 2.59 0.07 −1.15 | 0.11 | 0.01 |
| At28 | 2.86 | −1.08 2.37 −1.18 | 0.08 | 0.00 |
| Al9 | 4.29 | −3.54 2.42 −0.09 | 0.14 | 0.00 |
| Al12 | 4.33 | 3.68 2.29 −0.09 | 0.21 | 0.00 |
| At53 | 4.67 | −3.43 −2.11 2.36 | 0.10 | 0.06 |
| At22 | 4.74 | 0.13 0.15 −4.73 | 0.02 | 0.00 |
| At17 | 4.75 | −3.42 2.16 2.50 | 0.17 | 0.13 |
| At43 | 4.76 | 0.17 −4.12 2.38 | 0.01 | 0.05 |
| At24 | 4.91 | −4.77 0.13 −1.14 | 0.04 | 0.00 |
| At37 | 4.96 | 3.71 2.12 2.52 | 0.22 | 0.14 |
| At33 | 4.98 | 3.81 −2.14 2.38 | 0.06 | 0.05 |

VASP's levels round the last filled one were these, in eV.

```
 spin component 1
 k-point     1 :       0.2300   -0.2300    0.4580
  band No.  band energies     occupation
    160       1.8275      1.00000
    161       1.8724      1.00000
    162       1.9462      1.00000
    163       1.9678      1.00000
    164       2.0532      1.00000
    165       2.1941      1.00000
    166       4.7715      0.00000
    167       4.9203      0.00000
    168       4.9297      0.00000
    169       5.0298      0.00000
    170       5.1366      0.00000
    171       5.2210      0.00000
 spin component 2
 k-point     1 :       0.2300   -0.2300    0.4580
  band No.  band energies     occupation
    159       1.8610      1.00000
    160       1.9024      1.00000
    161       1.9331      1.00000
    162       1.9900      1.00000
    163       2.0357      1.00000
    164       2.1141      1.00000
    165       2.5048      0.00000
    166       4.7751      0.00000
    167       4.9246      0.00000
    168       4.9336      0.00000
    169       5.0360      0.00000
    170       5.1416      0.00000
```

The mean potential at the atoms differs from the perfect cell's so that +0.055 eV is added to each, and the perfect cell's highest filled level, 2.488 eV, is taken away. The shares are from VASP's projections on the atoms.

| Spin | Band | Level (eV) | Filling | Atoms spanned | Largest shares |
|---|---|---|---|---|---|
| up | 165 | −0.24 | 1.00 | 11.4 | At53 12%, At43 11%, At27 11% |
| up | 166 | 2.34 | 0.00 | 17.5 | At35 8%, At51 8%, Al15 8% |
| down | 164 | −0.32 | 1.00 | 9.8 | At27 22%, At54 12%, At23 11% |
| down | 165 | 0.07 | 0.00 | 5.2 | At27 36%, At37 16%, At17 14% |

The orbital that holds the hole, or part of it, spans 5.2 atoms and lies near the valence band's edge, so the hole has gone to the band. From this start the defect doesn't localise that carrier, so this isn't counted as a charge state of its own. The carrier is taken as free, which leaves out any weaker binding.

##### Charge −1

VASP printed this energy after each step of the relaxation, in eV, and then these last iterations.

```
   1 F= -.25014019E+04 E0= -.25014019E+04  d E =-.409598E-25
   1 F= -.25015149E+04 E0= -.25015149E+04  d E =-.250151E+04
   2 F= -.25015301E+04 E0= -.25015301E+04  d E =-.250153E+04
   3 F= -.25015337E+04 E0= -.25015337E+04  d E =-.250153E+04
   4 F= -.25015372E+04 E0= -.25015372E+04  d E =-.250154E+04
   5 F= -.25015368E+04 E0= -.25015368E+04  d E =-.250154E+04
   6 F= -.25015382E+04 E0= -.25015382E+04  d E =-.250154E+04
   7 F= -.25015384E+04 E0= -.25015384E+04  d E =-.250154E+04
   8 F= -.25015299E+04 E0= -.25015299E+04  d E =-.250153E+04
   9 F= -.25015387E+04 E0= -.25015387E+04  d E =-.250154E+04
  10 F= -.25013712E+04 E0= -.25013712E+04  d E =-.250137E+04
  11 F= -.25015361E+04 E0= -.25015361E+04  d E =-.250154E+04
  12 F= -.25015394E+04 E0= -.25015394E+04  d E =-.250154E+04
   1 F= -.25015397E+04 E0= -.25015397E+04  d E =-.303185E-17

       N       E                     dE             d eps       ncg     rms          rms(c)
DAV:   1    -0.250153969379E+04   -0.25015E+04   -0.29057E-06   192   0.535E-03    0.333E-03
DAV:   2    -0.250153969388E+04   -0.98495E-07   -0.11315E-06   192   0.227E-03    0.185E-03
DAV:   3    -0.250153969389E+04   -0.98844E-08   -0.17651E-07   192   0.111E-03
   1 F= -.25015397E+04 E0= -.25015397E+04  d E =-.303185E-17

  free  energy   TOTEN  =     -2501.53969389 eV
  energy  without entropy=    -2501.53969389  energy(sigma->0) =    -2501.53969389
```

At this charge every ion could keep its nominal one. It started from the perfect crystal's positions, slightly shaken. In 14 steps F fell by 0.14 eV, E0 ended at −2501.5397 eV, and the largest force ended at 0.034 eV/Å. Its electrons are even in number, and this run had no unpaired spins.

Its atoms are Mg 1 to 8, Al 9 to 15, Zn 16 and At 17 to 56. These are the relaxed atoms nearest to the defect, and any others that moved far.

| Atom | From the defect (Å) | Offset x, y, z (Å) | Moved (Å) |
|---|---|---|---|
| Zn16 (the defect's) | 0.00 | 0.00 0.00 0.00 | 0.16 |
| At27 | 2.56 | 0.18 0.29 2.54 | 0.08 |
| At54 | 2.63 | −1.04 −2.00 −1.34 | 0.11 |
| At28 | 2.90 | −1.07 2.39 −1.25 | 0.03 |
| At44 | 2.91 | 2.64 0.15 −1.23 | 0.04 |
| Al9 | 4.33 | −3.54 2.50 −0.16 | 0.11 |
| Al12 | 4.42 | 3.74 2.35 −0.14 | 0.13 |
| At53 | 4.62 | −3.49 −2.06 2.22 | 0.05 |
| At43 | 4.63 | 0.17 −4.05 2.23 | 0.05 |
| At22 | 4.84 | 0.15 0.18 −4.84 | 0.02 |
| At17 | 4.86 | −3.54 2.32 2.40 | 0.07 |
| At24 | 4.89 | −4.73 0.19 −1.23 | 0.03 |
| At33 | 4.92 | 3.87 −2.06 2.25 | 0.03 |
| At18 | 5.09 | 2.61 −4.19 −1.23 | 0.09 |

VASP's levels round the last filled one were these, in eV.

```
 k-point     1 :       0.2300   -0.2300    0.4580
  band No.  band energies     occupation
    160       2.0930      2.00000
    161       2.1358      2.00000
    162       2.1901      2.00000
    163       2.2657      2.00000
    164       2.5803      2.00000
    165       2.7331      2.00000
    166       4.8085      0.00000
    167       4.9586      0.00000
    168       4.9743      0.00000
    169       5.1161      0.00000
    170       5.1345      0.00000
    171       5.2853      0.00000
```

The mean potential at the atoms differs from the perfect cell's so that +0.055 eV is added to each, and the perfect cell's highest filled level, 2.488 eV, is taken away. The shares are from VASP's projections on the atoms.

| Band | Level (eV) | Filling | Atoms spanned | Largest shares |
|---|---|---|---|---|
| 164 | 0.15 | 1.00 | 2.5 | At27 62%, At43 7%, At23 7% |
| 165 | 0.30 | 1.00 | 4.1 | At27 46%, At37 12%, At17 10% |
| 166 | 2.38 | 0.00 | 17.1 | At31 8%, At55 8%, At51 8% |

VASP's potentials at the atoms were these, in eV.

```
       1 -43.2761       2 -43.3083       3 -43.2963       4 -43.3042       5 -43.2737
       6 -43.3176       7 -43.2959       8 -43.3033       9 -81.2911      10 -81.5944
      11 -81.6066      12 -81.2882      13 -81.5934      14 -81.4292      15 -81.5989
      16 -41.5433      17 -93.8641      18 -94.1846      19 -94.8110      20 -94.8205
      21 -94.4309      22 -94.7856      23 -94.0559      24 -95.0961      25 -94.4294
      26 -94.7878      27 -93.2186      28 -94.6302      29 -94.8128      30 -94.8283
      31 -95.3361      32 -94.8050      33 -94.0640      34 -94.2669      35 -95.3259
      36 -94.7880      37 -93.8534      38 -94.1633      39 -94.8102      40 -94.8190
      41 -94.4643      42 -94.8100      43 -94.0516      44 -94.6039      45 -94.4655
      46 -94.7885      47 -93.9767      48 -95.0831      49 -94.8186      50 -94.8287
      51 -95.3338      52 -94.7970      53 -94.0614      54 -93.6463      55 -95.3183
      56 -94.7859
```

The point-charge model gives +0.188 eV for the images. Beyond 5.72 Å the 39 far atoms' potentials differ from the model's by +0.048 V, with a scatter of 0.051 V. So E_corr = 0.188 − (−1)(0.048) = +0.236 eV.

E_defect − E_perfect = −2501.5397 − (−2503.1048) = 1.565 eV.

With the second sampling of k the same atoms gave this.

```
   1 F= -.25014858E+04 E0= -.25014858E+04  d E =-.261897E-20
```

There the difference is −2501.4858 − (−2503.0579) = 1.572 eV. The error bar is √(0.007² + 0.051² + 0.003²), which is rounded to 0.05 eV.

Against the pure elements, with E_F = 0, E_f = 1.565 + (0.236) + (−6.666) − (−8.558) + (−1)(2.164) = 1.53 ± 0.05 eV. It becomes 1.53 + (−1.93) − (−1.40) = 1.00 eV when At-rich and 1.53 + (0.01) − (−0.11) = 1.65 eV when At-poor.

##### Its transition levels

Only charge −1 counts as a state of its own, so no level is found.

#### The H interstitial, from void 7

##### Charge +1

VASP printed this energy after each step of the relaxation, in eV, and then these last iterations.

```
   1 F= -.25077564E+04 E0= -.25077564E+04  d E =-.283213E-14
   1 F= -.25077293E+04 E0= -.25077293E+04  d E =-.250773E+04
   2 F= -.25078764E+04 E0= -.25078764E+04  d E =-.250788E+04
   3 F= -.25079981E+04 E0= -.25079981E+04  d E =-.250800E+04
   4 F= -.25080308E+04 E0= -.25080308E+04  d E =-.250803E+04
   5 F= -.25080389E+04 E0= -.25080389E+04  d E =-.250804E+04
   6 F= -.25080415E+04 E0= -.25080415E+04  d E =-.250804E+04
   7 F= -.25080429E+04 E0= -.25080429E+04  d E =-.250804E+04
   1 F= -.25080427E+04 E0= -.25080427E+04  d E =-.890040E-15
   1 F= -.25080437E+04 E0= -.25080437E+04  d E =-.146730E-13

       N       E                     dE             d eps       ncg     rms          rms(c)
DAV:   1    -0.250809839537E+04   -0.25081E+04   -0.16521E+00   348   0.247E+00    0.271E+00
DAV:   2    -0.250806645274E+04    0.31943E-01   -0.20852E-01   360   0.942E-01    0.719E-01
DAV:   3    -0.250804773606E+04    0.18717E-01   -0.31328E-02   356   0.387E-01    0.517E-01
DAV:   4    -0.250804269716E+04    0.50389E-02   -0.37257E-02   368   0.377E-01    0.202E-01
DAV:   5    -0.250804372487E+04   -0.10277E-02   -0.10104E-02   360   0.179E-01    0.315E-01
DAV:   6    -0.250804365659E+04    0.68288E-04   -0.38148E-04   256   0.442E-02
   1 F= -.25080437E+04 E0= -.25080437E+04  d E =-.146730E-13

  free  energy   TOTEN  =     -2508.04365659 eV
  energy  without entropy=    -2508.04365659  energy(sigma->0) =    -2508.04365659
```

At this charge every ion could keep its nominal one. It started from PET-MAD's structure, slightly shaken. In 10 steps F fell by 0.29 eV, E0 ended at −2508.0437 eV, and the largest force ended at 0.038 eV/Å. Its electrons are even in number, and this run had no unpaired spins.

Its atoms are H 1, Mg 2 to 9, Al 10 to 17 and At 18 to 57. These are the relaxed atoms nearest to the defect, and any others that moved far.

| Atom | From the defect (Å) | Offset x, y, z (Å) | Moved (Å) |
|---|---|---|---|
| H1 (the defect's) | 0.00 | 0.00 0.00 0.00 |  |
| At35 | 1.79 | 1.50 0.60 −0.77 | 0.26 |
| At19 | 2.62 | −2.10 −1.49 −0.49 | 0.34 |
| At34 | 3.26 | −1.27 0.46 2.97 | 0.08 |
| At45 | 3.74 | −2.43 2.78 −0.56 | 0.04 |
| Al16 | 3.84 | 2.46 2.88 0.66 | 0.23 |
| Al10 | 3.91 | −1.18 −3.67 0.65 | 0.15 |
| At24 | 4.13 | 2.47 −1.59 2.90 | 0.06 |
| At29 | 4.15 | 1.27 −3.91 −0.58 | 0.11 |
| At33 | 4.40 | −1.23 0.56 −4.18 | 0.01 |
| At48 | 4.81 | 2.39 2.72 3.17 | 0.15 |
| At37 | 5.11 | 2.47 −1.64 −4.16 | 0.00 |
| At49 | 5.12 | 1.21 4.94 −0.58 | 0.05 |
| At18 | 5.22 | −1.26 −3.94 3.18 | 0.08 |

VASP's levels round the last filled one were these, in eV.

```
 k-point     1 :       0.2300   -0.2300    0.4580
  band No.  band energies     occupation
    155       1.9602      2.00000
    156       1.9804      2.00000
    157       2.0455      2.00000
    158       2.0592      2.00000
    159       2.2074      2.00000
    160       2.4450      2.00000
    161       4.2470      0.00000
    162       4.6449      0.00000
    163       4.8479      0.00000
    164       4.9982      0.00000
    165       5.0326      0.00000
    166       5.1874      0.00000
```

The mean potential at the atoms differs from the perfect cell's so that −0.006 eV is added to each, and the perfect cell's highest filled level, 2.488 eV, is taken away. The shares are from VASP's projections on the atoms.

| Band | Level (eV) | Filling | Atoms spanned | Largest shares |
|---|---|---|---|---|
| 160 | −0.05 | 1.00 | 8.5 | At44 16%, At54 15%, At28 13% |
| 161 | 1.75 | 0.00 | 8.9 | At35 22%, H1 13%, At25 12% |
| 162 | 2.15 | 0.00 | 8.3 | Al16 21%, At35 17%, At48 13% |

VASP's potentials at the atoms were these, in eV.

```
       1 -38.0582       2 -42.8711       3 -42.9087       4 -42.8941       5 -42.8849
       6 -42.8853       7 -42.9092       8 -42.8910       9 -42.8929      10 -81.7483
      11 -81.4318      12 -81.5417      13 -81.4320      14 -81.6177      15 -81.3929
      16 -82.0534      17 -81.3809      18 -94.1581      19 -94.8050      20 -94.3960
      21 -94.4201      22 -94.1934      23 -94.4156      24 -93.9921      25 -95.5641
      26 -94.1946      27 -94.4137      28 -94.0292      29 -95.3555      30 -94.4018
      31 -94.4196      32 -95.1216      33 -94.4475      34 -94.0060      35 -96.1185
      36 -95.1120      37 -94.4444      38 -94.0818      39 -94.4346      40 -94.4029
      41 -94.4150      42 -94.2040      43 -94.4806      44 -93.9340      45 -95.3241
      46 -94.2433      47 -94.4103      48 -94.3855      49 -95.5250      50 -94.4059
      51 -94.4102      52 -95.0886      53 -94.4219      54 -93.9148      55 -94.3452
      56 -95.1073      57 -94.4151
```

The point-charge model gives +0.188 eV for the images. Beyond 5.72 Å the 37 far atoms' potentials differ from the model's by −0.013 V, with a scatter of 0.061 V. So E_corr = 0.188 − (+1)(−0.013) = +0.201 eV.

E_defect − E_perfect = −2508.0437 − (−2503.1048) = −4.939 eV.

With the second sampling of k the same atoms gave this.

```
   1 F= -.25079815E+04 E0= -.25079815E+04  d E =-.146937E-20
```

There the difference is −2507.9815 − (−2503.0579) = −4.924 eV. The error bar is √(0.015² + 0.061² + 0.001²), which is rounded to 0.06 eV.

Against the pure elements, with E_F = 0, E_f = −4.939 + (0.201) − (−3.397) + (+1)(2.164) = 0.82 ± 0.06 eV. It becomes 0.82 − (0.00) = 0.82 eV when At-rich and 0.82 − (−0.11) = 0.94 eV when At-poor.

##### Charge 0

VASP printed this energy after each step of the relaxation, in eV, and then these last iterations.

```
   1 F= -.25039144E+04 E0= -.25039144E+04  d E =-.114624E-17  mag=     1.0000
   1 F= -.25042616E+04 E0= -.25042616E+04  d E =-.250426E+04  mag=     1.0000
   2 F= -.25043053E+04 E0= -.25043053E+04  d E =-.250431E+04  mag=     1.0000
   3 F= -.25043251E+04 E0= -.25043251E+04  d E =-.250433E+04  mag=     1.0000
   4 F= -.25043350E+04 E0= -.25043350E+04  d E =-.250433E+04  mag=     1.0000
   5 F= -.25043438E+04 E0= -.25043438E+04  d E =-.250434E+04  mag=     1.0000
   6 F= -.25043680E+04 E0= -.25043680E+04  d E =-.250437E+04  mag=     1.0000
   7 F= -.25043865E+04 E0= -.25043865E+04  d E =-.250439E+04  mag=     1.0000
   8 F= -.25044389E+04 E0= -.25044389E+04  d E =-.250444E+04  mag=     1.0000
   9 F= -.25045271E+04 E0= -.25045271E+04  d E =-.250453E+04  mag=     1.0000
  10 F= -.25046322E+04 E0= -.25046322E+04  d E =-.250463E+04  mag=     1.0000
  11 F= -.25046825E+04 E0= -.25046825E+04  d E =-.250468E+04  mag=     1.0000
  12 F= -.25047493E+04 E0= -.25047493E+04  d E =-.250475E+04  mag=     1.0000
  13 F= -.25048380E+04 E0= -.25048380E+04  d E =-.250484E+04  mag=     1.0000
  14 F= -.25048828E+04 E0= -.25048828E+04  d E =-.250488E+04  mag=     1.0000
  15 F= -.25049033E+04 E0= -.25049033E+04  d E =-.250490E+04  mag=     1.0000
  16 F= -.25049114E+04 E0= -.25049114E+04  d E =-.250491E+04  mag=     1.0000
  17 F= -.25049236E+04 E0= -.25049236E+04  d E =-.250492E+04  mag=     1.0000
  18 F= -.25049331E+04 E0= -.25049331E+04  d E =-.250493E+04  mag=     1.0000
  19 F= -.25049443E+04 E0= -.25049443E+04  d E =-.250494E+04  mag=     1.0000
  20 F= -.25049492E+04 E0= -.25049492E+04  d E =-.250495E+04  mag=     1.0000
  21 F= -.25049559E+04 E0= -.25049559E+04  d E =-.250496E+04  mag=     1.0000
  22 F= -.25049709E+04 E0= -.25049709E+04  d E =-.250497E+04  mag=     1.0000
  23 F= -.25049927E+04 E0= -.25049927E+04  d E =-.250499E+04  mag=     1.0000
  24 F= -.25050208E+04 E0= -.25050208E+04  d E =-.250502E+04  mag=     1.0000
  25 F= -.25050571E+04 E0= -.25050571E+04  d E =-.250506E+04  mag=     1.0000
  26 F= -.25051106E+04 E0= -.25051106E+04  d E =-.250511E+04  mag=     1.0000
  27 F= -.25051623E+04 E0= -.25051623E+04  d E =-.250516E+04  mag=     1.0000
  28 F= -.25051785E+04 E0= -.25051785E+04  d E =-.250518E+04  mag=     1.0000
  29 F= -.25052114E+04 E0= -.25052114E+04  d E =-.250521E+04  mag=     1.0000
  30 F= -.25052209E+04 E0= -.25052209E+04  d E =-.250522E+04  mag=     1.0000
  31 F= -.25052301E+04 E0= -.25052301E+04  d E =-.250523E+04  mag=     1.0000
  32 F= -.25052374E+04 E0= -.25052374E+04  d E =-.250524E+04  mag=     1.0000
  33 F= -.25052408E+04 E0= -.25052408E+04  d E =-.250524E+04  mag=     1.0000
   1 F= -.25052429E+04 E0= -.25052429E+04  d E =-.748356E-16  mag=     1.0000

       N       E                     dE             d eps       ncg     rms          rms(c)
...
DAV:   2    -0.250530662323E+04    0.84134E-01   -0.54884E-01   736   0.154E+00    0.116E+00
DAV:   3    -0.250525542911E+04    0.51194E-01   -0.78761E-02   744   0.582E-01    0.747E-01
DAV:   4    -0.250524117097E+04    0.14258E-01   -0.84004E-02   752   0.543E-01    0.315E-01
DAV:   5    -0.250524309487E+04   -0.19239E-02   -0.19341E-02   744   0.238E-01    0.415E-01
DAV:   6    -0.250524290124E+04    0.19364E-03   -0.14240E-03   768   0.789E-02    0.279E-01
DAV:   7    -0.250524286774E+04    0.33492E-04   -0.14852E-04   400   0.272E-02
   1 F= -.25052429E+04 E0= -.25052429E+04  d E =-.748356E-16  mag=     1.0000

  free  energy   TOTEN  =     -2505.24286774 eV
  energy  without entropy=    -2505.24286774  energy(sigma->0) =    -2505.24286774
```

It started from PET-MAD's structure, with the bonds round one or two ions bent to hold the extra charge, slightly shaken. In 35 steps F fell by 1.33 eV, E0 ended at −2505.2429 eV, and the largest force ended at 0.037 eV/Å. The cell's moment is 1.00 μB.

Its atoms are H 1, Mg 2 to 9, Al 10 to 17 and At 18 to 57. These are the relaxed atoms nearest to the defect, and any others that moved far or hold much spin, with the moments that VASP found in their spheres.

| Atom | From the defect (Å) | Offset x, y, z (Å) | Moved (Å) | Moment (μB) |
|---|---|---|---|---|
| H1 (the defect's) | 0.00 | 0.00 0.00 0.00 |  | 0.00 |
| Al10 | 1.56 | −0.98 −1.14 −0.38 | 1.31 | 0.00 |
| At24 | 2.86 | 2.27 0.01 1.75 | 0.17 | 0.04 |
| At35 | 3.00 | 0.75 2.17 −1.93 | 0.28 | 0.01 |
| At34 | 3.04 | −1.51 2.02 1.71 | 0.11 | 0.06 |
| At29 | 3.36 | 0.83 −2.45 −2.13 | 0.32 | 0.00 |
| At19 | 3.51 | −2.91 −0.29 −1.95 | 0.26 | 0.01 |
| At18 | 3.56 | −1.63 −2.71 1.65 | 0.36 | 0.23 |
| Al16 | 4.75 | 2.17 4.12 −0.94 | 0.24 | 0.00 |
| Al11 | 4.88 | 2.31 −0.18 4.29 | 0.14 | 0.00 |
| At39 | 4.92 | 4.58 −0.20 −1.79 | 0.15 | 0.00 |
| Al13 | 4.98 | −1.42 2.13 4.27 | 0.11 | 0.00 |
| At28 | 5.02 | 2.05 −4.24 1.74 | 0.23 | 0.13 |
| Al12 | 5.03 | 1.97 −4.55 −0.84 | 0.18 | 0.00 |
| At48 | 5.20 | 2.19 4.41 1.69 | 0.17 | 0.19 |

VASP's levels round the last filled one were these, in eV.

```
 spin component 1
 k-point     1 :       0.2300   -0.2300    0.4580
  band No.  band energies     occupation
    156       1.8684      1.00000
    157       1.9101      1.00000
    158       1.9522      1.00000
    159       2.0321      1.00000
    160       2.1301      1.00000
    161       2.2092      1.00000
    162       4.8006      0.00000
    163       4.9391      0.00000
    164       4.9540      0.00000
    165       5.0717      0.00000
    166       5.1701      0.00000
    167       5.2796      0.00000
 spin component 2
 k-point     1 :       0.2300   -0.2300    0.4580
  band No.  band energies     occupation
    155       1.8616      1.00000
    156       1.9086      1.00000
    157       1.9473      1.00000
    158       2.0060      1.00000
    159       2.0634      1.00000
    160       2.2057      1.00000
    161       2.4628      0.00000
    162       4.8043      0.00000
    163       4.9431      0.00000
    164       4.9583      0.00000
    165       5.0786      0.00000
    166       5.1756      0.00000
```

The mean potential at the atoms differs from the perfect cell's so that −0.012 eV is added to each, and the perfect cell's highest filled level, 2.488 eV, is taken away. The shares are from VASP's projections on the atoms.

| Spin | Band | Level (eV) | Filling | Atoms spanned | Largest shares |
|---|---|---|---|---|---|
| up | 161 | −0.29 | 1.00 | 10.5 | At54 16%, At24 15%, At44 11% |
| up | 162 | 2.30 | 0.00 | 16.1 | At56 10%, Al13 9%, Al15 9% |
| down | 160 | −0.29 | 1.00 | 11.8 | At54 16%, At24 15%, At35 10% |
| down | 161 | −0.04 | 0.00 | 6.6 | At18 25%, At48 21%, At28 14% |

The defect, or an ion beside it, has taken one or more electrons from the host, each of which leaves a hole. The orbital that holds the hole, or part of it, spans 6.6 atoms and lies near the valence band's edge, so the hole has gone to the band. From this start the defect doesn't localise that carrier, so this isn't counted as a charge state of its own. The carrier is taken as free, which leaves out any weaker binding.

##### Charge −1

VASP printed this energy after each step of the relaxation, in eV, and then these last iterations.

```
   1 F= -.24989124E+04 E0= -.24989109E+04  d E =-.306228E-02
   1 F= -.24996848E+04 E0= -.24996848E+04  d E =-.249968E+04
   2 F= -.25001275E+04 E0= -.25001275E+04  d E =-.250013E+04
   3 F= -.25003623E+04 E0= -.25003623E+04  d E =-.250036E+04
   4 F= -.25006119E+04 E0= -.25006119E+04  d E =-.250061E+04
   5 F= -.25009390E+04 E0= -.25009390E+04  d E =-.250094E+04
   6 F= -.25007998E+04 E0= -.25007998E+04  d E =-.250080E+04
   7 F= -.25011760E+04 E0= -.25011760E+04  d E =-.250118E+04
   8 F= -.25015048E+04 E0= -.25015048E+04  d E =-.250150E+04
   9 F= -.25016884E+04 E0= -.25016884E+04  d E =-.250169E+04
  10 F= -.25018237E+04 E0= -.25018237E+04  d E =-.250182E+04
  11 F= -.25019463E+04 E0= -.25019463E+04  d E =-.250195E+04
  12 F= -.25019843E+04 E0= -.25019843E+04  d E =-.250198E+04
  13 F= -.25020136E+04 E0= -.25020136E+04  d E =-.250201E+04
  14 F= -.25020447E+04 E0= -.25020447E+04  d E =-.250204E+04
  15 F= -.25020830E+04 E0= -.25020830E+04  d E =-.250208E+04
  16 F= -.25021207E+04 E0= -.25021207E+04  d E =-.250212E+04
  17 F= -.25021702E+04 E0= -.25021702E+04  d E =-.250217E+04
  18 F= -.25022423E+04 E0= -.25022423E+04  d E =-.250224E+04
  19 F= -.25023628E+04 E0= -.25023628E+04  d E =-.250236E+04
  20 F= -.25024630E+04 E0= -.25024630E+04  d E =-.250246E+04
  21 F= -.25025122E+04 E0= -.25025122E+04  d E =-.250251E+04
  22 F= -.25026142E+04 E0= -.25026142E+04  d E =-.250261E+04
  23 F= -.25026276E+04 E0= -.25026276E+04  d E =-.250263E+04
  24 F= -.25026643E+04 E0= -.25026643E+04  d E =-.250266E+04
  25 F= -.25026900E+04 E0= -.25026900E+04  d E =-.250269E+04
  26 F= -.25027056E+04 E0= -.25027056E+04  d E =-.250271E+04
  27 F= -.25027168E+04 E0= -.25027168E+04  d E =-.250272E+04
  28 F= -.25027222E+04 E0= -.25027222E+04  d E =-.250272E+04
  29 F= -.25027269E+04 E0= -.25027269E+04  d E =-.250273E+04
  30 F= -.25027294E+04 E0= -.25027294E+04  d E =-.250273E+04
   1 F= -.25027306E+04 E0= -.25027306E+04  d E =-.922358E-22

       N       E                     dE             d eps       ncg     rms          rms(c)
DAV:   1    -0.250279120031E+04   -0.25028E+04   -0.17409E+00   352   0.242E+00    0.283E+00
DAV:   2    -0.250275474870E+04    0.36452E-01   -0.21378E-01   352   0.927E-01    0.688E-01
DAV:   3    -0.250273531058E+04    0.19438E-01   -0.34382E-02   368   0.367E-01    0.494E-01
DAV:   4    -0.250272966303E+04    0.56476E-02   -0.34316E-02   376   0.354E-01    0.191E-01
DAV:   5    -0.250273061241E+04   -0.94938E-03   -0.94670E-03   376   0.160E-01    0.293E-01
DAV:   6    -0.250273056223E+04    0.50179E-04   -0.35831E-04   256   0.425E-02
   1 F= -.25027306E+04 E0= -.25027306E+04  d E =-.922358E-22

  free  energy   TOTEN  =     -2502.73056223 eV
  energy  without entropy=    -2502.73056223  energy(sigma->0) =    -2502.73056223
```

It has 2 electrons more than the nominal charges would give. It started from PET-MAD's structure, slightly shaken. In 32 steps F fell by 3.82 eV, E0 ended at −2502.7306 eV, and the largest force ended at 0.021 eV/Å. Its electrons are even in number, and this run had no unpaired spins.

Its atoms are H 1, Mg 2 to 9, Al 10 to 17 and At 18 to 57. These are the relaxed atoms nearest to the defect, and any others that moved far.

| Atom | From the defect (Å) | Offset x, y, z (Å) | Moved (Å) |
|---|---|---|---|
| H1 (the defect's) | 0.00 | 0.00 0.00 0.00 |  |
| Al10 | 1.56 | −0.99 −1.18 −0.22 | 1.43 |
| At24 | 2.87 | 2.22 −0.20 1.81 | 0.11 |
| At35 | 2.97 | 0.81 2.05 −1.99 | 0.27 |
| At34 | 3.05 | −1.59 1.91 1.77 | 0.12 |
| At29 | 3.33 | 0.91 −2.55 −1.94 | 0.19 |
| At19 | 3.47 | −2.86 −0.41 −1.92 | 0.20 |
| At18 | 3.59 | −1.65 −2.63 1.81 | 0.17 |
| Al16 | 4.58 | 2.19 3.94 −0.81 | 0.23 |
| Al11 | 4.90 | 2.24 −0.36 4.34 | 0.08 |
| At48 | 4.93 | 2.09 4.10 1.77 | 0.17 |
| At39 | 4.97 | 4.64 −0.30 −1.74 | 0.06 |
| Al13 | 4.97 | −1.48 1.99 4.31 | 0.07 |
| Al12 | 5.15 | 2.00 −4.69 −0.69 | 0.09 |

VASP's levels round the last filled one were these, in eV.

```
 k-point     1 :       0.2300   -0.2300    0.4580
  band No.  band energies     occupation
    156       2.1051      2.00000
    157       2.1459      2.00000
    158       2.2117      2.00000
    159       2.2804      2.00000
    160       2.3934      2.00000
    161       2.6188      2.00000
    162       4.8075      0.00000
    163       4.9562      0.00000
    164       4.9740      0.00000
    165       5.1472      0.00000
    166       5.1956      0.00000
    167       5.3308      0.00000
```

The mean potential at the atoms differs from the perfect cell's so that −0.019 eV is added to each, and the perfect cell's highest filled level, 2.488 eV, is taken away. The shares are from VASP's projections on the atoms.

| Band | Level (eV) | Filling | Atoms spanned | Largest shares |
|---|---|---|---|---|
| 161 | 0.11 | 1.00 | 7 | At18 24%, At48 20%, At28 12% |
| 162 | 2.30 | 0.00 | 16.4 | At56 9%, Al13 8%, At32 8% |

VASP's potentials at the atoms were these, in eV.

```
       1 -33.7578       2 -43.2299       3 -43.2570       4 -43.2422       5 -43.2463
       6 -43.2097       7 -43.2511       8 -43.2325       9 -43.2241      10 -80.1305
      11 -81.5671      12 -81.3029      13 -81.6089      14 -81.3106      15 -81.6056
      16 -80.9908      17 -81.5818      18 -93.5710      19 -93.8285      20 -94.7655
      21 -94.7737      22 -94.4574      23 -94.7625      24 -94.0417      25 -93.8779
      26 -94.4399      27 -94.7136      28 -93.8937      29 -94.6913      30 -94.7615
      31 -94.7673      32 -95.3257      33 -94.7446      34 -94.1032      35 -93.8986
      36 -95.3416      37 -94.7353      38 -93.8908      39 -94.1373      40 -94.7485
      41 -94.7755      42 -94.4457      43 -94.7166      44 -94.0728      45 -95.0328
      46 -94.4659      47 -94.7392      48 -93.6965      49 -94.8872      50 -94.7574
      51 -94.7758      52 -95.3444      53 -94.7349      54 -94.0577      55 -94.1415
      56 -95.3549      57 -94.7433
```

The point-charge model gives +0.188 eV for the images. Beyond 5.72 Å the 39 far atoms' potentials differ from the model's by −0.029 V, with a scatter of 0.202 V. So E_corr = 0.188 − (−1)(−0.029) = +0.159 eV.

E_defect − E_perfect = −2502.7306 − (−2503.1048) = 0.374 eV.

With the second sampling of k the same atoms gave this.

```
   1 F= -.25026697E+04 E0= -.25026697E+04  d E =-.426525E-13
```

There the difference is −2502.6697 − (−2503.0579) = 0.388 eV. The error bar is √(0.014² + 0.202² + 0.001²), which is rounded to 0.20 eV.

Against the pure elements, with E_F = 0, E_f = 0.374 + (0.159) − (−3.397) + (−1)(2.164) = 1.77 ± 0.20 eV. It becomes 1.77 − (0.00) = 1.77 eV when At-rich and 1.77 − (−0.11) = 1.88 eV when At-poor.

##### Its transition levels

Its lowest states cross where E_F = (1.77 − (0.82))/2 = 0.47 eV, from +1 to −1.

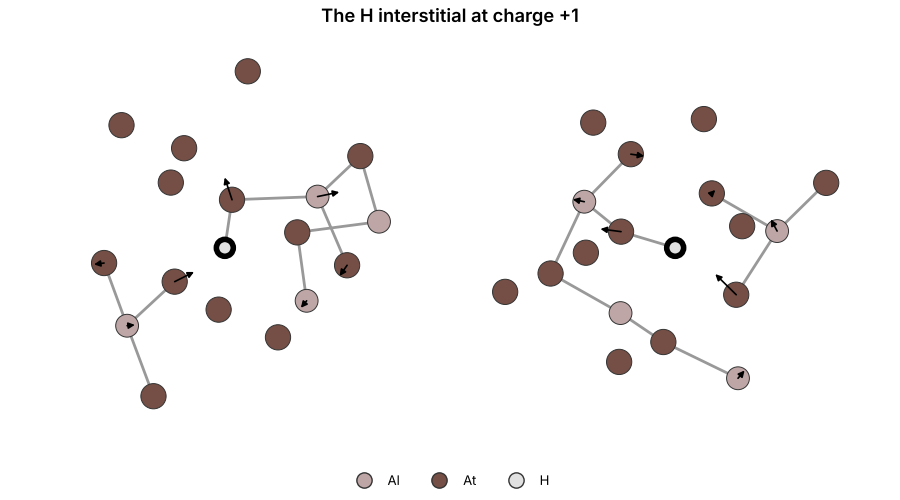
The relaxed atoms within 5.7 Å of the H interstitial at charge +1, in two views. The defect's own atom has a thick black ring. An arrow starts at an atom's new place and shows the move that brought it there, 3 times enlarged, where that is over 0.1 Å.

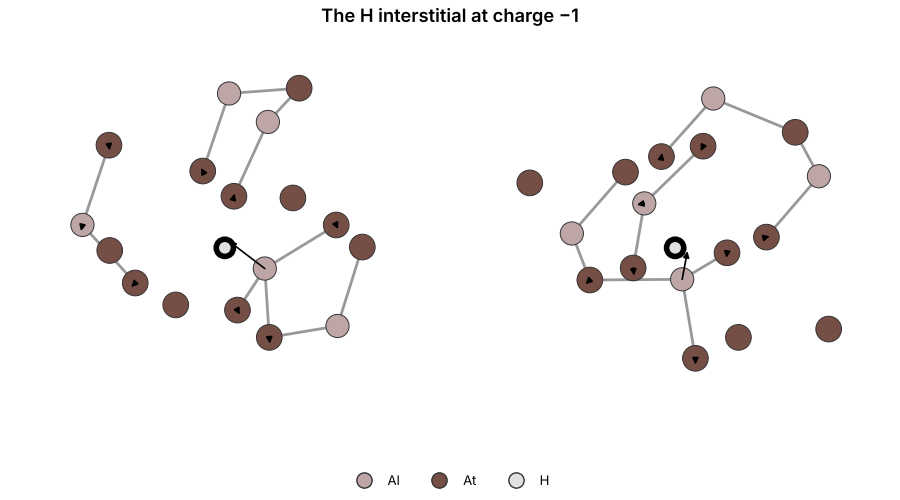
The relaxed atoms within 5.6 Å of the H interstitial at charge −1, in two views. The defect's own atom has a thick black ring. An arrow starts at an atom's new place and shows the move that brought it there, at true scale, where that is over 0.1 Å.

### All the dopants' energies

| Dopant | Charge | At-rich (eV) | At-poor (eV) | Error bar (eV) |
|---|---|---|---|---|
| Ge-on-Al substitute | +1 | 0.33 | 1.62 | 0.07 |
| Ge-on-Al substitute | 0 | 0.64 | 1.93 | 0.02 |
| Ge-on-Al substitute | −1 | 1.60 | 2.88 | 0.07 |
| Sc-on-Mg substitute | +1 | 0.26 | −0.39 | 0.07 |
| Sc-on-Mg substitute | 0 | 1.83 | 1.18 | 0.02 |
| Sc-on-Mg substitute | −1 | 4.64 | 3.99 | 0.13 |
| Li-on-Mg substitute | −1 | 0.62 | 1.27 | 0.07 |
| Zn-on-Al substitute | −1 | 1.00 | 1.65 | 0.05 |
| H interstitial | +1 | 0.82 | 0.94 | 0.06 |
| H interstitial | −1 | 1.77 | 1.88 | 0.20 |

These are for a Fermi level at the valence band's top. A value that stays negative at the crystal's own Fermi level means that the dopant would alloy with it, or form a compound that wasn't counted.

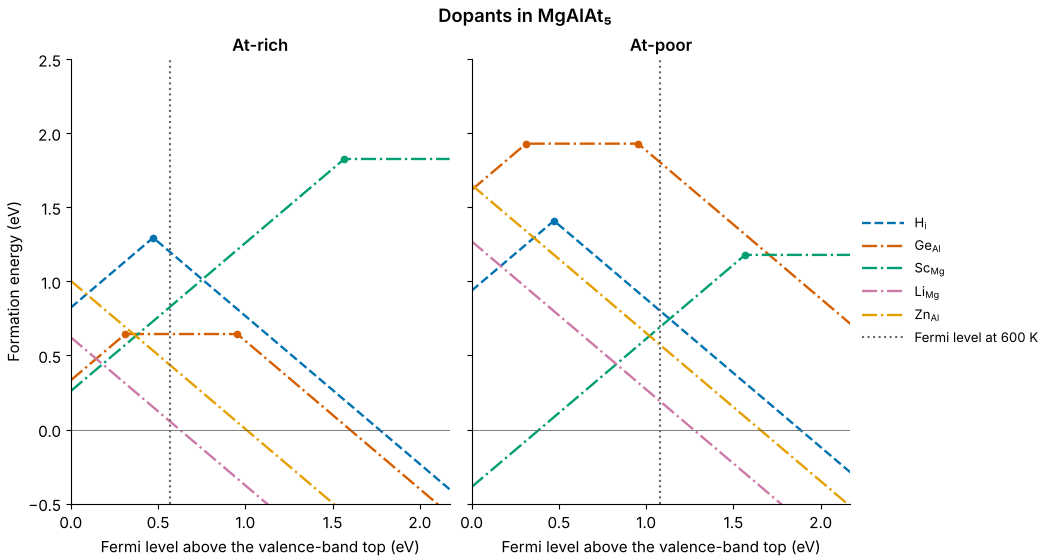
Each dopant's formation energy against the Fermi level, in the lowest of the charge states that gave an energy, under At-rich and At-poor conditions. A line's slope is the charge, and a dot is a transition level. Each dopant is as rich as its element and the binaries that were calculated allow, and its subscript is the site that it takes, or i between the sites. The dotted line is the Fermi level at which the undoped crystal is neutral at 600 K. Lines above 2.5 eV or below −0.5 eV are cut off.

| Dopant | Transition levels (eV above the valence band's top) |
|---|---|
| Ge-on-Al substitute | (+1/0) at 0.31 ± 0.07; (0/−1) at 0.95 ± 0.06 |
| Sc-on-Mg substitute | (+1/0) at 1.57 ± 0.06 |
| Li-on-Mg substitute | −1 throughout, of the charges tried |
| Zn-on-Al substitute | −1 throughout, of the charges tried |
| H interstitial | (+1/−1) at 0.47 ± 0.11 |

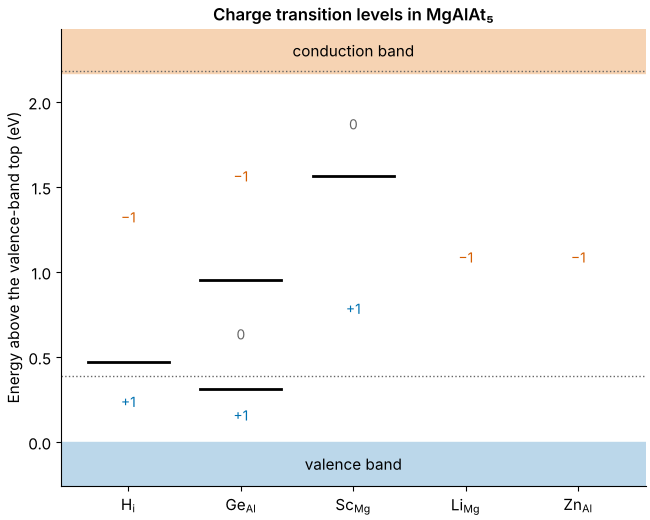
Each dopant's transition levels in the gap, as black bars, with the charge that it takes for a Fermi level between them. Only some charges were tried, so a level can be missing, most of all for a dear defect. One without a bar keeps one of those charges across the gap, and a range too narrow for a label has none. The band edges are HSE06's, and the dotted lines are those of r²SCAN+rVV10.

### What doping would give

For each dopant the neutrality of the crystal was solved again, with 1.0×10¹⁸ of its atoms per cm³ put in whether or not they would dissolve. The native defects reach equilibrium with them at 600 K, and all are then frozen and cooled to 300 K. Where native defects are cheap they take up a dopant's charge, and the carriers stay near the undoped crystal's, which has 5.2×10¹⁵ holes and under 1 electrons per cm³ when At-rich and 2.9×10¹ holes and 4.5×10⁰ electrons per cm³ when At-poor.

| Dopant | Condition | Fermi level at 600 K (eV) | Commonest native defect (cm⁻³) | Fermi level at 300 K (eV) | Free holes (cm⁻³) | Free electrons (cm⁻³) | Self-trapped carriers (cm⁻³) | The sought free carrier, middle 68% of 150 draws from the error bars |
|---|---|---|---|---|---|---|---|---|
| Ge-on-Al substitute | At-rich | 0.58 | Al vacancy, 4.7×10¹⁵ | 0.44 | 5.9×10¹² | under 1 | under 1 | holes, 4.0×10¹² to 1.6×10¹⁸ |
| Ge-on-Al substitute | At-poor | 0.79 | Al-on-Mg antisite, 3.9×10¹⁶ | 0.87 | 3.3×10⁵ | under 1 | under 1 | holes, 3.1×10⁴ to 2.8×10⁶ |
| Sc-on-Mg substitute | At-rich | 0.72 | Al vacancy, 5.0×10¹⁷ | 0.65 | 2.1×10⁹ | under 1 | under 1 | electrons, under 1 |
| Sc-on-Mg substitute | At-poor | 1.51 | Mg-on-Al antisite, 5.7×10¹⁷ | 1.54 | under 1 | 6.4×10⁷ | under 1 | electrons, 1.4×10⁰ to 6.6×10⁷ |
| Li-on-Mg substitute | At-rich | 0.31 | Al-on-Mg antisite, 1.5×10¹⁵ | 0.13 | 1.0×10¹⁸ | under 1 | under 1 | holes, 1.0×10¹⁸ to 1.2×10¹⁸ |
| Li-on-Mg substitute | At-poor | 0.62 | Al-on-Mg antisite, 1.0×10¹⁸ | 0.28 | 2.5×10¹⁵ | under 1 | under 1 | holes, 7.0×10¹⁴ to 9.4×10¹⁵ |
| Zn-on-Al substitute | At-rich | 0.31 | Al-on-Mg antisite, 1.5×10¹⁵ | 0.13 | 1.0×10¹⁸ | under 1 | under 1 | holes, 1.0×10¹⁸ to 1.2×10¹⁸ |
| Zn-on-Al substitute | At-poor | 0.62 | Al-on-Mg antisite, 1.0×10¹⁸ | 0.28 | 2.5×10¹⁵ | under 1 | under 1 | holes, 7.0×10¹⁴ to 9.4×10¹⁵ |
| H interstitial | At-rich | 0.47 | Mg-on-Al antisite, 3.1×10¹⁴ | 0.47 | 1.7×10¹² | under 1 | under 1 | holes, 3.6×10¹¹ to 1.1×10¹⁸ |
| H interstitial | At-poor | 0.62 | Al-on-Mg antisite, 9.9×10¹⁷ | 0.54 | 1.1×10¹¹ | under 1 | under 1 | holes, 1.4×10¹⁰ to 1.1×10¹³ |

### Limits

Each dopant was tried on one site, from one start for each charge, or from two spin states for a second carrier on an anion or in a d shell, and all of hydrogen's charges started from its neutral structure. One that would rather sit elsewhere, or pair with a native defect, could compensate itself, and that wasn't tested. The error bars leave out the cell's size and the functional.
